# Simulated properties of K2CrPdO5, polymorph S43 (part 1 of 2)

The nominal charges in K2CrPdO5 are K +1, Cr +6, Pd +2 and O -2. A structure search gave the polymorphs and their orderings their names. “The learned potential” is the interatomic potential of that search. PET-MAD and PET-OMat are open learned potentials, and are named wherever they're used. Our DFT code, like VASP, is a plane-wave DFT code. These logs supplement a report on the compound, whose other calculations supply the inputs that aren't derived here.

S43, an ordered state, as relaxed in r²SCAN+rVV10 with no U, in fractional coordinates:
P21/m; a 7.180, b 5.441, c 13.857, α 90.0, β 90.5, γ 90.0
K 2e 0.940 0.250 0.845
K 2e 0.983 0.750 0.697
K 2e 0.717 0.250 0.574
K 2e 0.356 0.250 0.075
Cr 2e 0.219 0.750 0.907
Cr 2e 0.230 0.250 0.586
Pd 2e 0.524 0.750 0.205
Pd 2e 0.507 0.750 0.680
O 2e 0.009 0.250 0.091
O 2e 0.060 0.250 0.665
O 2e 0.141 0.250 0.478
O 2e 0.691 0.250 0.983
O 4f 0.652 0.501 0.750
O 4f 0.640 0.001 0.401
O 4f 0.708 0.498 0.150
K has 6 to 9 O at 2.50–3.00 Å (uncounted ones from 3.05); Cr has 4 O at 1.63–1.66 Å; Pd has 4 O at 1.96–2.05 Å.
By those neighbours, the K polyhedra share corners, edges and faces with one another and form sheets; no two Cr share an anion; the Pd polyhedra share corners with one another and form chains. All the bonds between cations and anions together form a three-dimensional network.

A calculation below may use another cell or other axes, or relax the structure again.

## Magnetism of K2CrPdO5, polymorph S43

The report has this polymorph's magnetic study, which fixed its Hubbard U as follows.

Our DFT code, linear response in r²SCAN+U, polymorph S43, in a first state, with U in = Pd 4.0 eV, cell repeated 2×1×1
Crystal: 72 atoms, lattice volume = 1082.697 Å³
Pd (atom 32 and its equivalents): n₀ = 8.7477, χ₀ = -0.1831 eV⁻¹, χ = -0.0999 eV⁻¹, U = 4.547 eV
Pd (atom 34 and its equivalents): n₀ = 8.7515, χ₀ = -0.1765 eV⁻¹, χ = -0.0982 eV⁻¹, U = 4.506 eV

U by element, polymorph S43. The U used comes from the state before the last search, as the mean over that element's sites, and the last column is how far it moves when recalculated in that search's lowest state
element  U used (eV)  from             change (eV)
Pd       4.53         linear response  no usable value

## Elastic constants of K2CrPdO5, polymorph S43

The elastic tensor says how hard the crystal is to deform in each way, and so whether it is mechanically stable, how stiff a polycrystal or a film of it would be, and how fast sound travels in it. It is found here by straining the cell a little, relaxing the atoms and reading the stress.

### The set-up

The calculations are in VASP, with the projector augmented-wave method, plane waves up to 600 eV and r²SCAN+rVV10. The cell has 36 atoms, and its k-mesh is 4×3×2, centred on Γ. There is no spin polarisation or spin–orbit coupling. Every distorted cell keeps that mesh and the same Fourier grids, of which the finer is 80×108×200, so that the errors of the grids cancel between cells. VASP calculates one fixed geometry at a time, which is called a point, and a quasi-Newton optimiser outside it moves the atoms between points, with a first guess at the curvatures that it corrects as it goes. The first point of a run starts from rough orbitals in PBE.

These settings move the minimum a little, so the cell was relaxed again, from where an earlier relaxation had ended, and then the atoms alone. The points' volumes were 541.35, 552.24, 540.96, 540.96, 540.96, 540.96, 540.96, 540.96 and 540.96 Å³. The second is a deliberate change, which tests the stress against the energy. A soft crystal's stress depends strongly on where its atoms sit, so the limit on forces is 3 meV/Å, or 6 after eight points. VASP's input for the last of these points was:

```
ENCUT = 600
PREC = Normal
LASPH = True
GGA_COMPAT = False
LMAXMIX = 6
LREAL = False
ISIF = 2
ALGO = Normal
EDIFF = 1.8e-06
NELM = 100
NELMIN = 14
NBANDS = 193
ISMEAR = 0
SIGMA = 0.03
NGXF = 80
NGYF = 108
NGZF = 200
NGX = 36
NGY = 48
NGZ = 90
AMIX = 0.4
AMIX_MAG = 0.6
BMIX_MAG = 0.3
AMIN = 0.1
METAGGA = R2SCAN
LUSE_VDW = True
IVDW_NL = 2
BPARAM = 11.95
CPARAM = 0.0093
```

At the first point the electrons settled in these cycles, whose columns are the step, the energy in eV, its change, the change of the band energy, the number of evaluations, and the residuals of the orbitals and of the density:

```
DAV:   1    -0.397627970492E+03   -0.39763E+03   -0.11216E+01  8208   0.605E+01    0.144E+01
DAV:   2    -0.403141692696E+03   -0.55137E+01   -0.15133E+01  8528   0.923E+01    0.372E+01
DAV:   3    -0.394020818702E+03    0.91209E+01   -0.86393E+00  7872   0.870E+01    0.594E+00
DAV:   4    -0.393998252194E+03    0.22567E-01   -0.26853E+00  8984   0.105E+01    0.508E+00
DAV:   5    -0.393644240894E+03    0.35401E+00   -0.48768E-01  9016   0.701E+00    0.339E+00
DAV:   6    -0.393485960806E+03    0.15828E+00   -0.20897E-01  8752   0.782E+00    0.229E+00
DAV:   7    -0.393408627715E+03    0.77333E-01   -0.96009E-02  9168   0.415E+00    0.135E+00
DAV:   8    -0.393394615720E+03    0.14012E-01   -0.37981E-02  8680   0.177E+00    0.114E+00
DAV:   9    -0.393375896034E+03    0.18720E-01   -0.24070E-02  8344   0.239E+00    0.217E-01
DAV:  10    -0.393377549725E+03   -0.16537E-02   -0.26379E-02  8784   0.944E-01    0.227E-01
DAV:  11    -0.393377530942E+03    0.18783E-04   -0.30506E-03  8840   0.613E-01    0.150E-01
DAV:  12    -0.393377720053E+03   -0.18911E-03   -0.11412E-03  8776   0.340E-01    0.102E-01
DAV:  13    -0.393377541112E+03    0.17894E-03   -0.52140E-04  8448   0.396E-01    0.564E-02
DAV:  14    -0.393377544460E+03   -0.33486E-05   -0.15391E-04  8200   0.870E-02    0.177E-02
DAV:  15    -0.393377547692E+03   -0.32315E-05   -0.97411E-06  4456   0.489E-02    0.802E-03
DAV:  16    -0.393377547095E+03    0.59637E-06   -0.10155E-05  5608   0.374E-02
```

For each point the next listing has VASP's last cycle, its energy in eV and its stress, and then the largest force. The stress is in kbar, in the order xx, yy, zz, xy, yz, zx, and is positive in compression. Below, stresses are multiplied by −0.1, to be in GPa and positive in tension, and are put in the order xx, yy, zz, yz, xz, xy.

```
point 1
DAV:  16    -0.393377547095E+03    0.59637E-06   -0.10155E-05  5608   0.374E-02
   1 F= -.39337755E+03 E0= -.39337755E+03  d E =-.639913E-17
  in kB      -5.46799    -5.68040    -5.67684     0.00000     0.00000    -0.09518
  largest force 28.2 meV/Å
point 2
DAV:  14    -0.393349511746E+03    0.14771E-05   -0.50728E-06  3752   0.233E-02
   1 F= -.39334951E+03 E0= -.39334951E+03  d E =-.680024E-45
  in kB     -13.64040   -13.75776   -13.14611     0.00000     0.00000    -0.35628
  largest force 100.2 meV/Å
point 3
DAV:  14    -0.393377835860E+03    0.96712E-07   -0.60433E-06  3792   0.265E-02
   1 F= -.39337784E+03 E0= -.39337784E+03  d E =-.149668E-54
  in kB      -5.02339    -4.94949    -4.82842     0.00000     0.00000    -0.04955
  largest force 14.0 meV/Å
point 4
DAV:   5    -0.393377833832E+03    0.21093E-06   -0.11333E-06  2688   0.130E-02
   1 F= -.39337783E+03 E0= -.39337783E+03  d E =-.928386E-53
  in kB      -5.08571    -5.02017    -4.88889     0.00000     0.00000    -0.05669
  largest force 10.0 meV/Å
point 5
DAV:  13    -0.393377476418E+03    0.87572E-06   -0.88052E-06  4096   0.204E-02
   1 F= -.39337748E+03 E0= -.39337748E+03  d E =-.144044E-47
  in kB      -5.12302    -5.22153    -5.72010     0.00000     0.00000     0.11425
  largest force 14.4 meV/Å
point 6
DAV:  12    -0.393377954847E+03    0.75435E-06   -0.20766E-06  3264   0.203E-02
   1 F= -.39337795E+03 E0= -.39337795E+03  d E =-.223895E-46
  in kB      -5.00378    -5.03619    -5.12490     0.00000     0.00000     0.03634
  largest force 6.5 meV/Å
point 7
DAV:  10    -0.393377823584E+03   -0.88075E-07   -0.12272E-05  4984   0.327E-02
   1 F= -.39337782E+03 E0= -.39337782E+03  d E =-.591548E-44
  in kB      -5.14925    -5.22212    -5.45586     0.00000     0.00000     0.07230
  largest force 17.3 meV/Å
point 8
DAV:  14    -0.393377958313E+03   -0.16343E-06   -0.65476E-07  2688   0.957E-03
   1 F= -.39337796E+03 E0= -.39337796E+03  d E =-.792064E-42
  in kB      -5.07967    -5.13254    -5.23426     0.00000     0.00000     0.03438
  largest force 2.5 meV/Å
point 9
DAV:  14    -0.393377958648E+03   -0.27139E-08   -0.38129E-08  2664   0.219E-03
   1 F= -.39337796E+03 E0= -.39337796E+03  d E =-.995030E-40
  in kB      -5.08124    -5.13329    -5.23496     0.00000     0.00000     0.03449
  largest force 3.8 meV/Å
```

The last point's cell, and its atoms' positions in Å and forces in eV/Å, follow. The atoms are in the order 20 O, 8 K, 4 Cr and 4 Pd.

```
  volume of cell :      540.96
      direct lattice vectors                 reciprocal lattice vectors
    -0.000000000 -5.438975346  0.000000000     0.000000000 -0.183858160 -0.000000000
    -7.177029410  0.000000000 -0.000253269    -0.139333374 -0.000000000 -0.001095204
     0.108929742  0.000000000-13.858195940     0.000002546 -0.000000000 -0.072159445

 POSITION                                       TOTAL-FORCE (eV/Angst)
 -----------------------------------------------------------------------------------
     -7.01500     -1.35974    -12.59491         0.000128     -0.000000      0.000614
     -0.05310     -4.07923     -1.26354        -0.000128      0.000000     -0.000614
     -6.70974     -1.35974     -4.64884         0.000065      0.000000     -0.000432
     -0.35836     -4.07923     -9.20961        -0.000065     -0.000000      0.000432
     -6.10683     -1.35974     -7.23593        -0.000300     -0.000000      0.000649
     -0.96127     -4.07923     -6.62252         0.000300      0.000000     -0.000649
     -2.20653     -1.35974     -0.23709        -0.000696     -0.000000      0.000927
     -4.86157     -4.07923    -13.62136         0.000696      0.000000     -0.000927
     -2.46436     -5.43404     -3.46105         0.000541      0.000107      0.000758
     -2.46436     -2.72443     -3.46105         0.000541     -0.000107      0.000758
     -4.60374     -0.00494    -10.39740        -0.000541     -0.000107     -0.000758
     -4.60374     -2.71455    -10.39740        -0.000541      0.000107     -0.000758
     -2.52365     -2.71697     -8.30177         0.000283     -0.000283      0.000332
     -2.00690     -0.01120    -11.78118        -0.000618      0.000826     -0.000902
     -5.06120     -2.73068     -2.07727         0.000618      0.000826      0.000902
     -4.54445     -5.43646     -5.55668        -0.000283     -0.000283     -0.000332
     -5.06120     -5.42778     -2.07727         0.000618     -0.000826      0.000902
     -4.54445     -2.72201     -5.55668        -0.000283      0.000283     -0.000332
     -2.52365     -0.00252     -8.30177         0.000283      0.000283      0.000332
     -2.00690     -2.70829    -11.78118        -0.000618     -0.000826     -0.000902
     -0.40821     -1.35974     -2.15160         0.000368      0.000000     -0.001627
     -0.08304     -4.07923     -4.20057        -0.000042     -0.000000      0.000548
     -6.98506     -1.35974     -9.65788         0.000042      0.000000     -0.000548
     -6.65989     -4.07923    -11.70685        -0.000368     -0.000000      0.001627
     -1.98083     -1.35974     -5.89859         0.000103      0.000000     -0.000133
     -5.08727     -4.07923     -7.95986        -0.000103     -0.000000      0.000133
     -4.52319     -1.35974    -12.82275         0.000314      0.000000     -0.000861
     -2.54491     -4.07923     -1.03570        -0.000314     -0.000000      0.000861
     -5.59274     -4.07923     -1.28168         0.001096     -0.000000      0.001077
     -5.47759     -1.35974     -5.73203         0.000790      0.000000     -0.001229
     -1.59051     -4.07923     -8.12642        -0.000790     -0.000000      0.001229
     -1.47536     -1.35974    -12.57677        -0.001096      0.000000     -0.001077
     -3.33893     -4.07923    -11.02333         0.003782     -0.000000      0.000674
     -3.72917     -1.35974     -2.83512        -0.003782      0.000000     -0.000674
     -3.50039     -4.07923     -4.43469        -0.000150      0.000000     -0.002320
     -3.56771     -1.35974     -9.42376         0.000150     -0.000000      0.002320
 -----------------------------------------------------------------------------------
    total drift:                               -0.000000     -0.000000     -0.000000
```

This is the unstrained structure of polymorph S43. Reduced by its symmetry, with the conventional cell in Å and degrees and one atom of each site, it is:

```
P21/m; a 7.177, b 5.439, c 13.859, α 90.0, β 90.4, γ 90.0
K 2e 0.941 0.250 0.845
K 2e 0.984 0.750 0.697
K 2e 0.718 0.250 0.574
K 2e 0.356 0.250 0.075
Cr 2e 0.219 0.750 0.908
Cr 2e 0.231 0.250 0.586
Pd 2e 0.523 0.750 0.205
Pd 2e 0.507 0.750 0.680
O 2e 0.009 0.250 0.091
O 2e 0.060 0.250 0.665
O 2e 0.141 0.250 0.478
O 2e 0.692 0.250 0.983
O 4f 0.653 0.501 0.750
O 4f 0.639 0.000 0.401
O 4f 0.707 0.498 0.150
K has 6 to 9 O at 2.50–2.99 Å; Cr has 4 O at 1.63–1.66 Å; Pd has 4 O at 1.96–2.06 Å.
```

Tensors and directions refer to the frame that has x along a and y along b. In it the conventional cell's vectors, in Å, are:

```
a = 7.1770 0.0000 0.0003
b = 0.0000 5.4390 0.0000
c = -0.1089 0.0000 13.8582
```

### The strained cells

Hooke's law in Voigt's notation is σ = C ε, where the indices 1 to 6 stand for xx, yy, zz, yz, xz and xy, and a shear is the engineering strain, twice the tensor's entry. The symmetry of this cell leaves 13 independent constants. Each strain gives six stresses, and 4 strains fix them all. Each is taken with both signs, and half the difference of the two stresses is used, which cancels the stress at rest and the term of second order. In each run the first point has the atoms carried along by the strain, and the later ones relax them at a fixed cell. The last geometry is calculated again, from its own orbitals, since the stress settles later than the energy. The forces' change between such repeats is their noise, and can take them a little over the limit.

Strain 1 is ε₁ = 1%.

```
point 1
DAV:  15    -0.393345603754E+03    0.92972E-07   -0.31892E-06  3632   0.188E-02
   1 F= -.39334560E+03 E0= -.39334560E+03  d E =-.846509E-12
  in kB     -24.84937   -13.49978   -12.48616     0.00000     0.00000     0.93768
  largest force 539.7 meV/Å
point 2
DAV:  14    -0.393364664025E+03   -0.13897E-05   -0.13236E-05  4608   0.261E-02
   1 F= -.39336466E+03 E0= -.39336466E+03  d E =-.953974E-40
  in kB     -12.55916    -7.60325    -7.08020     0.00000     0.00000     0.60142
  largest force 32.0 meV/Å
point 3
DAV:  11    -0.393365650560E+03    0.34392E-06   -0.69648E-06  4224   0.325E-02
   1 F= -.39336565E+03 E0= -.39336565E+03  d E =-.684672E-34
  in kB     -12.51782    -7.51449    -7.01691     0.00000     0.00000     0.48898
  largest force 42.1 meV/Å
point 4
DAV:  13    -0.393365745720E+03   -0.25807E-06   -0.70898E-06  3496   0.176E-02
   1 F= -.39336575E+03 E0= -.39336575E+03  d E =-.131882E-29
  in kB     -12.77712    -7.60880    -7.02001     0.00000     0.00000     0.31926
  largest force 13.9 meV/Å
point 5
DAV:  14    -0.393365817899E+03   -0.42615E-07   -0.66230E-07  2688   0.101E-02
   1 F= -.39336582E+03 E0= -.39336582E+03  d E =-.555558E-27
  in kB     -12.92124    -7.68560    -7.27279     0.00000     0.00000     0.28128
  largest force 17.4 meV/Å
point 6
DAV:  14    -0.393365954440E+03   -0.13075E-07   -0.67205E-07  2688   0.115E-02
   1 F= -.39336595E+03 E0= -.39336595E+03  d E =-.332761E-25
  in kB     -12.93898    -7.65705    -7.32532     0.00000     0.00000     0.30754
  largest force 13.3 meV/Å
point 7
DAV:  14    -0.393365953141E+03   -0.66968E-07   -0.65910E-07  2688   0.931E-03
   1 F= -.39336595E+03 E0= -.39336595E+03  d E =-.100457E-23
  in kB     -12.78220    -7.56889    -7.23289     0.00000     0.00000     0.30027
  largest force 5.2 meV/Å
point 8
DAV:  14    -0.393365964094E+03   -0.67092E-07   -0.64430E-07  2688   0.990E-03
   1 F= -.39336596E+03 E0= -.39336596E+03  d E =-.291645E-23
  in kB     -12.77122    -7.45913    -7.09884     0.00000     0.00000     0.30070
  largest force 10.9 meV/Å
point 9
DAV:  14    -0.393365988585E+03    0.16251E-06   -0.55973E-07  2688   0.111E-02
   1 F= -.39336599E+03 E0= -.39336599E+03  d E =-.690629E-23
  in kB     -12.84726    -7.56715    -7.21851     0.00000     0.00000     0.33300
  largest force 3.4 meV/Å
point 10
DAV:  14    -0.393365988712E+03   -0.72760E-08   -0.57968E-08  2544   0.263E-03
   1 F= -.39336599E+03 E0= -.39336599E+03  d E =-.123733E-22
  in kB     -12.83963    -7.55807    -7.21213     0.00000     0.00000     0.33168
  largest force 2.6 meV/Å
```

The last point's cell, positions and forces are:

```
  volume of cell :      546.37
      direct lattice vectors                 reciprocal lattice vectors
    -0.000000000 -5.438975300  0.000000000     0.000000000 -0.183858162  0.000000000
    -7.248799700 -0.000000000 -0.000253300    -0.137953836  0.000000000 -0.001095203
     0.110019000  0.000000000-13.858195900     0.000002522 -0.000000000 -0.072159445

 POSITION                                       TOTAL-FORCE (eV/Angst)
 -----------------------------------------------------------------------------------
     -7.09908     -1.35974    -12.57356        -0.000449     -0.000000      0.001198
     -0.03970     -4.07923     -1.28489         0.000449     -0.000000     -0.001198
     -6.78277     -1.35974     -4.66137         0.001061     -0.000000      0.000095
     -0.35601     -4.07923     -9.19708        -0.001061     -0.000000     -0.000095
     -6.13686     -1.35974     -7.23989        -0.000679     -0.000000      0.000777
     -1.00192     -4.07923     -6.61856         0.000679     -0.000000     -0.000777
     -2.21582     -1.35974     -0.23052         0.001073     -0.000000     -0.000685
     -4.92296     -4.07923    -13.62793        -0.001073     -0.000000      0.000685
     -2.50288     -5.43430     -3.45566        -0.000406     -0.000067     -0.000496
     -2.50288     -2.72416     -3.45566        -0.000406      0.000067     -0.000496
     -4.63590     -0.00467    -10.40279         0.000406      0.000067      0.000496
     -4.63590     -2.71481    -10.40279         0.000406     -0.000067      0.000496
     -2.53907     -2.71783     -8.31900         0.000075     -0.000684      0.001020
     -2.02907     -0.01039    -11.77730        -0.000211      0.000217     -0.000251
     -5.10971     -2.72987     -2.08115         0.000211      0.000217      0.000251
     -4.59971     -5.43732     -5.53945        -0.000075     -0.000684     -0.001020
     -5.10971     -5.42859     -2.08115         0.000211     -0.000217      0.000251
     -4.59971     -2.72115     -5.53945        -0.000075      0.000684     -0.001020
     -2.53907     -0.00166     -8.31900         0.000075      0.000684      0.001020
     -2.02907     -2.70910    -11.77730        -0.000211     -0.000217     -0.000251
     -0.41867     -1.35974     -2.15710        -0.000030     -0.000000     -0.000843
     -0.10986     -4.07923     -4.20577        -0.000530     -0.000000     -0.000841
     -7.02892     -1.35974     -9.65268         0.000530     -0.000000      0.000841
     -6.72011     -4.07923    -11.70135         0.000030     -0.000000      0.000843
     -2.01945     -1.35974     -5.89539        -0.000145     -0.000000      0.000486
     -5.11933     -4.07923     -7.96305         0.000145     -0.000000     -0.000486
     -4.57540     -1.35974    -12.83215        -0.000436     -0.000000     -0.000275
     -2.56338     -4.07923     -1.02630         0.000436     -0.000000      0.000275
     -5.64792     -4.07923     -1.29173        -0.000531     -0.000000     -0.000441
     -5.53209     -1.35974     -5.72591         0.001409     -0.000000      0.000715
     -1.60669     -4.07923     -8.13254        -0.001409     -0.000000     -0.000715
     -1.49086     -1.35974    -12.56672         0.000531     -0.000000      0.000441
     -3.36878     -4.07923    -11.02701         0.002009     -0.000000      0.001654
     -3.77000     -1.35974     -2.83144        -0.002009     -0.000000     -0.001654
     -3.54514     -4.07923     -4.42466         0.000882     -0.000000     -0.001036
     -3.59364     -1.35974     -9.43379        -0.000882     -0.000000      0.001036
 -----------------------------------------------------------------------------------
    total drift:                                0.000000     -0.000000     -0.000000
```

Strain 1 reversed is ε₁ = −1%.

```
point 1
DAV:  16    -0.393341435474E+03    0.27411E-06   -0.30122E-06  3784   0.236E-02
   1 F= -.39334144E+03 E0= -.39334144E+03  d E =-.229739E-59
  in kB      15.93806     3.64849     2.33818     0.00000     0.00000    -0.98098
  largest force 587.2 meV/Å
point 2
DAV:  15    -0.393357846449E+03    0.41196E-06   -0.15204E-06  3072   0.173E-02
   1 F= -.39335785E+03 E0= -.39335785E+03  d E =-.158086E-57
  in kB       1.72222    -3.30264    -4.68834     0.00000     0.00000    -0.78115
  largest force 91.7 meV/Å
point 3
DAV:  14    -0.393357420185E+03   -0.12097E-05   -0.10572E-05  4872   0.242E-02
   1 F= -.39335742E+03 E0= -.39335742E+03  d E =-.117609E-63
  in kB       1.68336    -3.69606    -3.70880     0.00000     0.00000     0.28314
  largest force 146.1 meV/Å
point 4
DAV:  14    -0.393361533812E+03   -0.13641E-05   -0.16903E-05  5672   0.245E-02
   1 F= -.39336153E+03 E0= -.39336153E+03  d E =-.421660E-55
  in kB       3.14510    -2.57217    -3.35854     0.00000     0.00000    -0.33305
  largest force 20.8 meV/Å
point 5
DAV:  14    -0.393362195961E+03   -0.76237E-07   -0.12067E-06  2688   0.139E-02
   1 F= -.39336220E+03 E0= -.39336220E+03  d E =-.137507E-55
  in kB       3.35958    -2.40563    -3.04096     0.00000     0.00000    -0.31517
  largest force 27.8 meV/Å
point 6
DAV:  14    -0.393361628003E+03    0.33056E-06   -0.53658E-06  3312   0.171E-02
   1 F= -.39336163E+03 E0= -.39336163E+03  d E =-.130134E-55
  in kB       3.60786    -2.45343    -3.52195     0.00000     0.00000    -0.29293
  largest force 33.1 meV/Å
point 7
DAV:  14    -0.393362360012E+03    0.27649E-09   -0.39168E-06  3200   0.138E-02
   1 F= -.39336236E+03 E0= -.39336236E+03  d E =-.454695E-54
  in kB       3.51326    -2.42328    -3.22753     0.00000     0.00000    -0.30883
  largest force 17.8 meV/Å
point 8
DAV:  14    -0.393362355562E+03   -0.28369E-07   -0.55224E-07  2688   0.914E-03
   1 F= -.39336236E+03 E0= -.39336236E+03  d E =-.203777E-53
  in kB       3.49622    -2.48687    -3.32650     0.00000     0.00000    -0.25443
  largest force 10.0 meV/Å
point 9
DAV:  14    -0.393362360344E+03   -0.47585E-07   -0.48965E-07  2688   0.961E-03
   1 F= -.39336236E+03 E0= -.39336236E+03  d E =-.886404E-53
  in kB       3.50066    -2.45990    -3.20601     0.00000     0.00000    -0.31403
  largest force 4.5 meV/Å
point 10
DAV:  14    -0.393362360491E+03   -0.38272E-08   -0.38175E-08  2640   0.227E-03
   1 F= -.39336236E+03 E0= -.39336236E+03  d E =-.258406E-52
  in kB       3.49521    -2.46253    -3.20925     0.00000     0.00000    -0.31420
  largest force 5.0 meV/Å
```

The last point's cell, positions and forces are:

```
  volume of cell :      535.55
      direct lattice vectors                 reciprocal lattice vectors
    -0.000000000 -5.438975300  0.000000000    -0.000000000 -0.183858162  0.000000000
    -7.105259100  0.000000000 -0.000253300    -0.140740782  0.000000000 -0.001095203
     0.107840400 -0.000000000-13.858195900     0.000002572 -0.000000000 -0.072159445

 POSITION                                       TOTAL-FORCE (eV/Angst)
 -----------------------------------------------------------------------------------
     -6.93922     -1.35974    -12.61221         0.000359     -0.000000     -0.001383
     -0.05820     -4.07923     -1.24623        -0.000359     -0.000000      0.001383
     -6.63303     -1.35974     -4.63558         0.000396     -0.000000      0.000172
     -0.36439     -4.07923     -9.22286        -0.000396     -0.000000     -0.000172
     -6.07362     -1.35974     -7.23081         0.000295     -0.000000     -0.000158
     -0.92380     -4.07923     -6.62763        -0.000295     -0.000000      0.000158
     -2.19902     -1.35974     -0.24804        -0.001056     -0.000000      0.000209
     -4.79840     -4.07923    -13.61041         0.001056     -0.000000     -0.000209
     -2.41941     -5.43359     -3.46867         0.000442      0.000736     -0.000661
     -2.41941     -2.72488     -3.46867         0.000442     -0.000736     -0.000661
     -4.57801     -0.00539    -10.38978        -0.000442     -0.000736      0.000661
     -4.57801     -2.71410    -10.38978        -0.000442      0.000736      0.000661
     -2.51086     -2.71602     -8.28580        -0.000411      0.000190      0.000409
     -1.99565     -0.01165    -11.78942         0.000523      0.000176      0.000949
     -5.00177     -2.73113     -2.06903        -0.000523      0.000176     -0.000949
     -4.48656     -5.43551     -5.57265         0.000411      0.000190     -0.000409
     -5.00177     -5.42733     -2.06903        -0.000523     -0.000176     -0.000949
     -4.48656     -2.72296     -5.57265         0.000411     -0.000190     -0.000409
     -2.51086     -0.00347     -8.28580        -0.000411     -0.000190      0.000409
     -1.99565     -2.70784    -11.78942         0.000523     -0.000176      0.000949
     -0.39230     -1.35974     -2.14665         0.000671     -0.000000      0.001801
     -0.05249     -4.07923     -4.19713         0.000295     -0.000000     -0.000580
     -6.94493     -1.35974     -9.66132        -0.000295     -0.000000      0.000580
     -6.60512     -4.07923    -11.71180        -0.000671     -0.000000     -0.001801
     -1.94016     -1.35974     -5.90313         0.001012     -0.000000      0.000111
     -5.05726     -4.07923     -7.95532        -0.001012     -0.000000     -0.000111
     -4.47670     -1.35974    -12.81348        -0.000891     -0.000000      0.002118
     -2.52072     -4.07923     -1.04497         0.000891     -0.000000     -0.002118
     -5.52925     -4.07923     -1.26994         0.000724     -0.000000     -0.003056
     -5.41989     -1.35974     -5.73730         0.000630     -0.000000     -0.001619
     -1.57753     -4.07923     -8.12114        -0.000630     -0.000000      0.001619
     -1.46817     -1.35974    -12.58851        -0.000724     -0.000000      0.003056
     -3.31676     -4.07923    -11.01930         0.002403     -0.000000     -0.002166
     -3.68066     -1.35974     -2.83915        -0.002403     -0.000000      0.002166
     -3.45046     -4.07923     -4.44589        -0.002534     -0.000000      0.004289
     -3.54696     -1.35974     -9.41256         0.002534     -0.000000     -0.004289
 -----------------------------------------------------------------------------------
    total drift:                               -0.000000      0.000000     -0.000000
```

Strain 2 is ε₂ = 1%.

```
point 1
DAV:  14    -0.393339944652E+03   -0.79672E-06   -0.13425E-05  5568   0.332E-02
   1 F= -.39333994E+03 E0= -.39333994E+03  d E =-.508623E-68
  in kB     -13.32294   -27.89145   -11.78588     0.00000     0.00000     0.23369
  largest force 346.3 meV/Å
point 2
DAV:  14    -0.393355475948E+03   -0.54833E-06   -0.11015E-05  4768   0.199E-02
   1 F= -.39335548E+03 E0= -.39335548E+03  d E =-.212640E-53
  in kB      -7.18883   -17.90452    -6.63714     0.00000     0.00000     0.01660
  largest force 17.7 meV/Å
point 3
DAV:  14    -0.393355522058E+03   -0.15628E-06   -0.24143E-06  3512   0.166E-02
   1 F= -.39335552E+03 E0= -.39335552E+03  d E =-.140945E-43
  in kB      -7.00401   -17.67623    -7.52413     0.00000     0.00000     0.02005
  largest force 29.8 meV/Å
point 4
DAV:  11    -0.393356347091E+03    0.47315E-06   -0.83124E-06  4848   0.268E-02
   1 F= -.39335635E+03 E0= -.39335635E+03  d E =-.113028E-43
  in kB      -7.45236   -18.34003    -7.41821     0.00000     0.00000    -0.04015
  largest force 10.8 meV/Å
point 5
DAV:  14    -0.393356228590E+03   -0.43263E-07   -0.62518E-07  2688   0.898E-03
   1 F= -.39335623E+03 E0= -.39335623E+03  d E =-.117742E-40
  in kB      -7.51093   -18.39434    -7.50574     0.00000     0.00000    -0.03741
  largest force 6.7 meV/Å
point 6
DAV:  14    -0.393356309530E+03   -0.88527E-07   -0.71036E-07  2688   0.996E-03
   1 F= -.39335631E+03 E0= -.39335631E+03  d E =-.761249E-39
  in kB      -7.48126   -18.31129    -7.47668     0.00000     0.00000    -0.01542
  largest force 19.6 meV/Å
point 7
DAV:  14    -0.393356317612E+03   -0.59292E-07   -0.60841E-07  2688   0.866E-03
   1 F= -.39335632E+03 E0= -.39335632E+03  d E =-.551714E-37
  in kB      -7.54882   -18.39795    -7.58336     0.00000     0.00000    -0.00790
  largest force 6.0 meV/Å
point 8
DAV:  14    -0.393356333337E+03   -0.43263E-07   -0.45418E-07  2688   0.924E-03
   1 F= -.39335633E+03 E0= -.39335633E+03  d E =-.315985E-35
  in kB      -7.49724   -18.40112    -7.46772     0.00000     0.00000    -0.01571
  largest force 11.9 meV/Å
point 9
DAV:  14    -0.393356322688E+03   -0.18459E-07   -0.62228E-07  2688   0.992E-03
   1 F= -.39335632E+03 E0= -.39335632E+03  d E =-.637909E-34
  in kB      -7.58603   -18.37996    -7.38439     0.00000     0.00000    -0.01008
  largest force 8.7 meV/Å
point 10
DAV:  14    -0.393356355636E+03   -0.32771E-07   -0.58313E-07  2688   0.849E-03
   1 F= -.39335636E+03 E0= -.39335636E+03  d E =-.971181E-33
  in kB      -7.49163   -18.35020    -7.47174     0.00000     0.00000    -0.00422
  largest force 7.4 meV/Å
point 11
DAV:  14    -0.393356367754E+03   -0.27321E-07   -0.33763E-07  2616   0.764E-03
   1 F= -.39335637E+03 E0= -.39335637E+03  d E =-.633401E-32
  in kB      -7.51034   -18.32045    -7.45148     0.00000     0.00000    -0.01637
  largest force 4.9 meV/Å
point 12
DAV:  14    -0.393356367885E+03   -0.40673E-08   -0.39041E-08  2448   0.243E-03
   1 F= -.39335637E+03 E0= -.39335637E+03  d E =-.290810E-31
  in kB      -7.51431   -18.32843    -7.45463     0.00000     0.00000    -0.01690
  largest force 4.6 meV/Å
```

The last point's cell, positions and forces are:

```
  volume of cell :      546.37
      direct lattice vectors                 reciprocal lattice vectors
     0.000000000 -5.493365100  0.000000000    -0.000000000 -0.182037782  0.000000000
    -7.177029400  0.000000000 -0.000253300    -0.139333374 -0.000000000 -0.001095203
     0.108929700 -0.000000000-13.858195900     0.000002547  0.000000000 -0.072159445

 POSITION                                       TOTAL-FORCE (eV/Angst)
 -----------------------------------------------------------------------------------
     -7.02120     -1.37334    -12.56732         0.000028     -0.000000     -0.000292
     -0.04690     -4.12002     -1.29113        -0.000028     -0.000000      0.000292
     -6.70981     -1.37334     -4.64795        -0.000737     -0.000000     -0.000578
     -0.35829     -4.12002     -9.21050         0.000737     -0.000000      0.000578
     -6.09791     -1.37334     -7.22952         0.000378     -0.000000     -0.000471
     -0.97019     -4.12002     -6.62893        -0.000378     -0.000000      0.000471
     -2.19677     -1.37334     -0.23162        -0.000477     -0.000000     -0.000405
     -4.87133     -4.12002    -13.62683         0.000477     -0.000000      0.000405
     -2.47609     -5.48814     -3.46498        -0.000011      0.000186     -0.000214
     -2.47609     -2.75190     -3.46498        -0.000011     -0.000186     -0.000214
     -4.59201     -0.00522    -10.39347         0.000011     -0.000186      0.000214
     -4.59201     -2.74146    -10.39347         0.000011      0.000186      0.000214
     -2.52281     -2.75069     -8.31066         0.000598      0.000560     -0.000766
     -2.01863     -0.01806    -11.78040        -0.000441      0.000956     -0.000162
     -5.04947     -2.76475     -2.07805         0.000441      0.000956      0.000162
     -4.54529     -0.00401     -5.54779        -0.000598      0.000560      0.000766
     -5.04947     -5.47530     -2.07805         0.000441     -0.000956      0.000162
     -4.54529     -2.74267     -5.54779        -0.000598     -0.000560      0.000766
     -2.52281     -5.48935     -8.31066         0.000598     -0.000560     -0.000766
     -2.01863     -2.72862    -11.78040        -0.000441     -0.000956     -0.000162
     -0.40703     -1.37334     -2.15679         0.000224     -0.000000     -0.000325
     -0.09470     -4.12002     -4.20896         0.000165     -0.000000      0.000104
     -6.97340     -1.37334     -9.64948        -0.000165     -0.000000     -0.000104
     -6.66107     -4.12002    -11.70166        -0.000224     -0.000000      0.000325
     -1.98415     -1.37334     -5.90314        -0.000969     -0.000000     -0.000180
     -5.08395     -4.12002     -7.95531         0.000969     -0.000000      0.000180
     -4.52850     -1.37334    -12.82262        -0.000308     -0.000000     -0.000783
     -2.53960     -4.12002     -1.03583         0.000308     -0.000000      0.000783
     -5.58603     -4.12002     -1.29363         0.000693     -0.000000      0.001283
     -5.47200     -1.37334     -5.72444        -0.002577     -0.000000      0.000263
     -1.59610     -4.12002     -8.13401         0.002577     -0.000000     -0.000263
     -1.48207     -1.37334    -12.56482        -0.000693     -0.000000     -0.001283
     -3.33595     -4.12002    -11.02074        -0.002515     -0.000000     -0.000203
     -3.73215     -1.37334     -2.83771         0.002515     -0.000000      0.000203
     -3.50890     -4.12002     -4.43329         0.003275     -0.000000     -0.003273
     -3.55919     -1.37334     -9.42516        -0.003275     -0.000000      0.003273
 -----------------------------------------------------------------------------------
    total drift:                               -0.000000     -0.000000      0.000000
```

Strain 2 reversed is ε₂ = −1%.

```
point 1
DAV:  15    -0.393335513163E+03    0.39339E-06   -0.82502E-06  4704   0.209E-02
   1 F= -.39333551E+03 E0= -.39333551E+03  d E =-.818194E-16
  in kB       3.84350    19.05726     1.82869     0.00000     0.00000    -0.17501
  largest force 375.3 meV/Å
point 2
DAV:  12    -0.393351240389E+03    0.80122E-06   -0.17660E-05  5920   0.388E-02
   1 F= -.39335124E+03 E0= -.39335124E+03  d E =-.418939E-11
  in kB      -3.23237     8.49566    -3.69776     0.00000     0.00000    -0.11678
  largest force 54.4 meV/Å
point 3
DAV:  14    -0.393348963598E+03   -0.90005E-06   -0.10595E-05  4512   0.245E-02
   1 F= -.39334896E+03 E0= -.39334896E+03  d E =-.875513E-73
  in kB      -2.01423     7.95406    -2.04948     0.00000     0.00000    -0.08518
  largest force 62.1 meV/Å
point 4
DAV:  14    -0.393352332826E+03   -0.98859E-06   -0.15206E-05  5264   0.235E-02
   1 F= -.39335233E+03 E0= -.39335233E+03  d E =-.239028E-63
  in kB      -2.28399     8.95717    -2.62219     0.00000     0.00000    -0.01200
  largest force 26.9 meV/Å
point 5
DAV:  14    -0.393352487609E+03   -0.55807E-07   -0.70743E-07  2688   0.107E-02
   1 F= -.39335249E+03 E0= -.39335249E+03  d E =-.132587E-60
  in kB      -2.33980     8.87691    -2.46698     0.00000     0.00000     0.08089
  largest force 10.1 meV/Å
point 6
DAV:  14    -0.393352501958E+03    0.55828E-07   -0.85567E-07  2688   0.979E-03
   1 F= -.39335250E+03 E0= -.39335250E+03  d E =-.596182E-57
  in kB      -2.50648     8.74987    -2.76242     0.00000     0.00000     0.11185
  largest force 14.8 meV/Å
point 7
DAV:  14    -0.393352418184E+03   -0.12260E-07   -0.76386E-07  2688   0.108E-02
   1 F= -.39335242E+03 E0= -.39335242E+03  d E =-.316175E-52
  in kB      -2.77304     8.55597    -3.06046     0.00000     0.00000     0.10195
  largest force 9.9 meV/Å
point 8
DAV:  14    -0.393352504018E+03   -0.33411E-07   -0.62183E-07  2688   0.999E-03
   1 F= -.39335250E+03 E0= -.39335250E+03  d E =-.392538E-46
  in kB      -2.57134     8.69577    -2.76506     0.00000     0.00000     0.08204
  largest force 14.8 meV/Å
point 9
DAV:  14    -0.393352132713E+03    0.27531E-06   -0.10012E-06  2688   0.166E-02
   1 F= -.39335213E+03 E0= -.39335213E+03  d E =-.153735E-41
  in kB      -1.82128     9.28170    -1.86746     0.00000     0.00000     0.04333
  largest force 36.2 meV/Å
point 10
DAV:  14    -0.393352540153E+03    0.16689E-06   -0.68036E-07  2688   0.122E-02
   1 F= -.39335254E+03 E0= -.39335254E+03  d E =-.227098E-41
  in kB      -2.42466     8.81459    -2.63662     0.00000     0.00000     0.08401
  largest force 3.1 meV/Å
point 11
DAV:  14    -0.393352540419E+03   -0.50641E-08   -0.41811E-08  2616   0.247E-03
   1 F= -.39335254E+03 E0= -.39335254E+03  d E =-.415495E-40
  in kB      -2.42371     8.81517    -2.63930     0.00000     0.00000     0.08514
  largest force 2.6 meV/Å
```

The last point's cell, positions and forces are:

```
  volume of cell :      535.55
      direct lattice vectors                 reciprocal lattice vectors
    -0.000000000 -5.384585500  0.000000000     0.000000000 -0.185715316  0.000000000
    -7.177029400 -0.000000000 -0.000253300    -0.139333374  0.000000000 -0.001095203
     0.108929700  0.000000000-13.858195900     0.000002547 -0.000000000 -0.072159445

 POSITION                                       TOTAL-FORCE (eV/Angst)
 -----------------------------------------------------------------------------------
     -7.00954     -1.34615    -12.62127         0.002633     -0.000000      0.000234
     -0.05856     -4.03844     -1.23718        -0.002633     -0.000000     -0.000234
     -6.70777     -1.34615     -4.64954        -0.001484      0.000000      0.001122
     -0.36033     -4.03844     -9.20891         0.001484     -0.000000     -0.001122
     -6.11719     -1.34615     -7.24261        -0.000851      0.000000     -0.001122
     -0.95091     -4.03844     -6.61584         0.000851      0.000000      0.001122
     -2.21658     -1.34615     -0.24169         0.000082     -0.000000     -0.001785
     -4.85152     -4.03844    -13.61676        -0.000082     -0.000000      0.001785
     -2.45304     -5.38004     -3.45848        -0.000253      0.000410     -0.000051
     -2.45304     -2.69683     -3.45848        -0.000253     -0.000410     -0.000051
     -4.61506     -0.00454    -10.39997         0.000253     -0.000410      0.000051
     -4.61506     -2.68775    -10.39997         0.000253      0.000410      0.000051
     -2.52529     -2.68353     -8.29058        -0.000392      0.000050      0.000654
     -1.99540     -0.00444    -11.78137         0.000421      0.000396      0.000780
     -5.07270     -2.69674     -2.07707        -0.000421      0.000396     -0.000780
     -4.54281     -5.37582     -5.56787         0.000392      0.000050     -0.000654
     -5.07270     -5.38014     -2.07707        -0.000421     -0.000396     -0.000780
     -4.54281     -2.70106     -5.56787         0.000392     -0.000050     -0.000654
     -2.52529     -0.00876     -8.29058        -0.000392     -0.000050      0.000654
     -1.99540     -2.68785    -11.78137         0.000421     -0.000396      0.000780
     -0.41072     -1.34615     -2.14793         0.000346      0.000000     -0.000577
     -0.07127     -4.03844     -4.19224        -0.000518     -0.000000      0.000546
     -6.99683     -1.34615     -9.66621         0.000518     -0.000000     -0.000546
     -6.65738     -4.03844    -11.71052        -0.000346      0.000000      0.000577
     -1.97566     -1.34615     -5.89346        -0.000741      0.000000     -0.000034
     -5.09244     -4.03844     -7.96499         0.000741      0.000000      0.000034
     -4.51814     -1.34615    -12.82159        -0.000087      0.000000     -0.000594
     -2.54996     -4.03844     -1.03686         0.000087      0.000000      0.000594
     -5.59888     -4.03844     -1.27043         0.000582     -0.000000      0.000123
     -5.48264     -1.34615     -5.74081        -0.000432      0.000000     -0.000374
     -1.58546     -4.03844     -8.11764         0.000432     -0.000000      0.000374
     -1.46922     -1.34615    -12.58802        -0.000582     -0.000000     -0.000123
     -3.34079     -4.03844    -11.02398        -0.001059      0.000000     -0.002189
     -3.72731     -1.34615     -2.83447         0.001059     -0.000000      0.002189
     -3.49201     -4.03844     -4.43791         0.000354      0.000000      0.000375
     -3.57609     -1.34615     -9.42054        -0.000354     -0.000000     -0.000375
 -----------------------------------------------------------------------------------
    total drift:                                0.000000     -0.000000      0.000000
```

Strain 3 is ε₃ = 1%, ε₄ = 1.5%.

```
point 1
DAV:  15    -0.393326628326E+03   -0.26818E-06   -0.35318E-06  4568   0.188E-02
   1 F= -.39332663E+03 E0= -.39332663E+03  d E =-.290507E-74
  in kB     -12.11015   -11.53043   -23.01992     0.21292    -8.35536    -1.66763
  largest force 525.1 meV/Å
point 2
DAV:  13    -0.393359769180E+03    0.48747E-06   -0.56333E-06  4768   0.250E-02
   1 F= -.39335977E+03 E0= -.39335977E+03  d E =-.201988E-62
  in kB      -7.79642    -7.78551    -9.34638    -0.40984    -2.33117     0.04827
  largest force 74.7 meV/Å
point 3
DAV:  14    -0.393361537485E+03   -0.13213E-05   -0.14969E-05  7296   0.223E-02
   1 F= -.39336154E+03 E0= -.39336154E+03  d E =-.285173E-44
  in kB      -5.78851    -6.87504    -8.78252    -0.60216    -1.66261     0.66269
  largest force 115.0 meV/Å
point 4
DAV:  13    -0.393364414856E+03   -0.18395E-06   -0.31759E-06  4032   0.184E-02
   1 F= -.39336441E+03 E0= -.39336441E+03  d E =-.395291E-35
  in kB      -6.63584    -7.57269    -9.92071    -0.14261    -2.52985     0.18450
  largest force 30.1 meV/Å
point 5
DAV:  15    -0.393363812053E+03    0.67848E-07   -0.31878E-06  4032   0.209E-02
   1 F= -.39336381E+03 E0= -.39336381E+03  d E =-.119338E-31
  in kB      -7.74482    -7.96645   -10.72033    -0.35605    -2.65395    -0.15585
  largest force 37.8 meV/Å
point 6
DAV:  14    -0.393364884775E+03   -0.37545E-06   -0.61084E-06  4288   0.166E-02
   1 F= -.39336488E+03 E0= -.39336488E+03  d E =-.232545E-27
  in kB      -6.99926    -7.68042   -10.14724    -0.18131    -2.38670     0.08268
  largest force 20.7 meV/Å
point 7
DAV:  14    -0.393365003332E+03   -0.79461E-07   -0.67109E-07  3136   0.114E-02
   1 F= -.39336500E+03 E0= -.39336500E+03  d E =-.327353E-26
  in kB      -7.04454    -7.61532   -10.03379    -0.36098    -2.19938     0.03572
  largest force 15.3 meV/Å
point 8
DAV:  14    -0.393365061331E+03   -0.61082E-07   -0.66354E-07  3136   0.949E-03
   1 F= -.39336506E+03 E0= -.39336506E+03  d E =-.412670E-25
  in kB      -6.95064    -7.58542   -10.01754    -0.23972    -2.28780     0.06668
  largest force 7.6 meV/Å
point 9
DAV:  14    -0.393365095061E+03   -0.93445E-07   -0.62601E-07  3136   0.984E-03
   1 F= -.39336510E+03 E0= -.39336510E+03  d E =-.245067E-24
  in kB      -6.82275    -7.61125    -9.93251    -0.18966    -2.24519     0.10579
  largest force 7.8 meV/Å
point 10
DAV:  14    -0.393365221989E+03   -0.20725E-06   -0.15020E-06  3160   0.148E-02
   1 F= -.39336522E+03 E0= -.39336522E+03  d E =-.146779E-24
  in kB      -6.92819    -7.76570   -10.06007    -0.19317    -2.09339     0.07516
  largest force 11.2 meV/Å
point 11
DAV:  14    -0.393365003393E+03   -0.40225E-06   -0.40296E-06  3976   0.208E-02
   1 F= -.39336500E+03 E0= -.39336500E+03  d E =-.125486E-25
  in kB      -7.09950    -7.93906   -10.07607    -0.10527    -1.86908     0.05785
  largest force 15.2 meV/Å
point 12
DAV:  14    -0.393365275024E+03   -0.19526E-06   -0.17349E-06  3160   0.161E-02
   1 F= -.39336528E+03 E0= -.39336528E+03  d E =-.101990E-24
  in kB      -7.03231    -7.73861    -9.96905    -0.20469    -1.98866     0.08171
  largest force 22.4 meV/Å
point 13
DAV:  14    -0.393365254065E+03   -0.51725E-07   -0.60689E-07  3136   0.106E-02
   1 F= -.39336525E+03 E0= -.39336525E+03  d E =-.155195E-24
  in kB      -7.11758    -7.78075    -9.98518    -0.25039    -1.94500     0.07712
  largest force 7.7 meV/Å
point 14
DAV:  14    -0.393365286232E+03    0.10790E-07   -0.54368E-07  3136   0.111E-02
   1 F= -.39336529E+03 E0= -.39336529E+03  d E =-.354127E-24
  in kB      -6.98273    -7.76352    -9.99381    -0.27258    -1.99961     0.11046
  largest force 5.5 meV/Å
point 15
DAV:  14    -0.393365286439E+03   -0.49622E-08   -0.56386E-08  2968   0.298E-03
   1 F= -.39336529E+03 E0= -.39336529E+03  d E =-.399570E-24
  in kB      -6.97573    -7.75396    -9.98764    -0.27438    -2.00070     0.10972
  largest force 5.0 meV/Å
```

The last point's cell, positions and forces are:

```
  volume of cell :      546.34
      direct lattice vectors                 reciprocal lattice vectors
    -0.000000000 -5.438975300 -0.040792300     0.000000000 -0.183868402  0.001365360
    -7.177029400 -0.000001900 -0.000255800    -0.139333374  0.000008133 -0.001084420
     0.108929700 -0.103936500-13.996777900     0.000002546  0.000535867 -0.071448974

 POSITION                                       TOTAL-FORCE (eV/Angst)
 -----------------------------------------------------------------------------------
     -7.00424     -1.40335    -12.67174         0.001029      0.001134      0.001165
     -0.06386     -4.13957     -1.36609        -0.001029     -0.001134     -0.001165
     -6.71833     -1.40034     -4.72074         0.000035     -0.000881      0.000175
     -0.34977     -4.14257     -9.31708        -0.000035      0.000881     -0.000175
     -6.10219     -1.39336     -7.30824        -0.000184     -0.000095     -0.000288
     -0.96591     -4.14956     -6.72958         0.000184      0.000095      0.000288
     -2.16393     -1.40377     -0.22760         0.000293     -0.000637      0.000959
     -4.90417     -4.13915    -13.81023        -0.000293      0.000637     -0.000959
     -2.47396     -0.03929     -3.48174        -0.000484      0.001143     -0.000079
     -2.48086     -2.76896     -3.54431         0.000209      0.001429     -0.000673
     -4.59414     -5.50362    -10.55608         0.000484     -0.001143      0.000079
     -4.58724     -2.77396    -10.49352        -0.000209     -0.001429      0.000673
     -2.50263     -2.75966     -8.40763        -0.000567     -0.001808      0.001651
     -2.03081     -5.47562    -12.02248         0.000685     -0.000817     -0.001027
     -5.07468     -2.81187     -2.19686        -0.000610     -0.000755      0.001137
     -4.53215     -0.06003     -5.60945        -0.000881      0.000555      0.000497
     -5.03729     -0.06729     -2.01534        -0.000685      0.000817      0.001027
     -4.56547     -2.78326     -5.63019         0.000567      0.001808     -0.001651
     -2.53595     -5.48288     -8.42838         0.000881     -0.000555     -0.000497
     -1.99342     -2.73104    -11.84096         0.000610      0.000755     -0.001137
     -0.42201     -1.40507     -2.21161         0.000240     -0.000011     -0.000190
     -0.10245     -4.11874     -4.29004        -0.000008     -0.000368     -0.000319
     -6.96565     -1.42418     -9.74779         0.000008      0.000368      0.000319
     -6.64609     -4.13784    -11.82622        -0.000240      0.000011      0.000190
     -1.99298     -1.40772     -5.97343         0.000156      0.000703     -0.000027
     -5.07512     -4.13519     -8.06439        -0.000156     -0.000703      0.000027
     -4.51480     -1.42705    -12.95499         0.000513     -0.000390      0.000210
     -2.55330     -4.11586     -1.08283        -0.000513      0.000390     -0.000210
     -5.60373     -4.12320     -1.34290         0.002093     -0.000632     -0.001247
     -5.48217     -1.40870     -5.80027         0.001012     -0.000427      0.000694
     -1.58593     -4.13421     -8.23755        -0.001012      0.000427     -0.000694
     -1.46437     -1.41971    -12.69493        -0.002093      0.000632      0.001247
     -3.33190     -4.12820    -11.16036         0.000048      0.004418     -0.000818
     -3.73620     -1.41471     -2.87746        -0.000048     -0.004418      0.000818
     -3.51181     -4.13443     -4.50955        -0.000262     -0.004995      0.000517
     -3.55629     -1.40849     -9.52828         0.000262      0.004995     -0.000517
 -----------------------------------------------------------------------------------
    total drift:                               -0.000000     -0.000000     -0.000000
```

Strain 3 reversed is ε₃ = −1%, ε₄ = −1.5%.

```
point 1
DAV:  16    -0.393323368857E+03    0.17530E-05   -0.11265E-05  5672   0.367E-02
   1 F= -.39332337E+03 E0= -.39332337E+03  d E =-.108504E-12
  in kB       2.65573     2.04242    13.83380    -0.17576     8.64908     2.04764
  largest force 561.2 meV/Å
point 2
DAV:  13    -0.393351080421E+03    0.59194E-06   -0.79210E-06  5272   0.238E-02
   1 F= -.39335108E+03 E0= -.39335108E+03  d E =-.755016E-74
  in kB      -5.12690    -4.16402    -2.34822     0.35042     2.10179     0.14013
  largest force 119.0 meV/Å
point 3
DAV:  15    -0.393354840924E+03    0.62498E-06   -0.13941E-06  3792   0.151E-02
   1 F= -.39335484E+03 E0= -.39335484E+03  d E =-.429820E-61
  in kB      -2.89024    -2.63758    -0.79772     0.28493     2.10474    -0.50060
  largest force 132.0 meV/Å
point 4
DAV:  14    -0.393361100224E+03   -0.68505E-06   -0.72146E-06  5344   0.199E-02
   1 F= -.39336110E+03 E0= -.39336110E+03  d E =-.130830E-53
  in kB      -2.83755    -2.32474     0.51788     0.37939     3.41525    -0.00852
  largest force 30.8 meV/Å
point 5
DAV:  14    -0.393361414710E+03   -0.13049E-06   -0.11395E-06  3472   0.135E-02
   1 F= -.39336141E+03 E0= -.39336141E+03  d E =-.106273E-51
  in kB      -2.81921    -2.61330     0.35558     0.20191     2.76127     0.14465
  largest force 27.5 meV/Å
point 6
DAV:  14    -0.393362075367E+03   -0.10245E-06   -0.67178E-07  3160   0.117E-02
   1 F= -.39336208E+03 E0= -.39336208E+03  d E =-.189086E-51
  in kB      -3.17026    -2.69144     0.01870     0.33988     2.65914    -0.04828
  largest force 14.6 meV/Å
point 7
DAV:  14    -0.393362132339E+03   -0.13015E-06   -0.11781E-06  3136   0.132E-02
   1 F= -.39336213E+03 E0= -.39336213E+03  d E =-.157805E-51
  in kB      -3.15582    -2.69580     0.05320     0.29081     2.75834    -0.04851
  largest force 15.0 meV/Å
point 8
DAV:  14    -0.393362174169E+03   -0.11675E-06   -0.11670E-06  3136   0.118E-02
   1 F= -.39336217E+03 E0= -.39336217E+03  d E =-.596371E-52
  in kB      -3.09023    -2.73634     0.07961     0.19500     2.65779    -0.00917
  largest force 13.1 meV/Å
point 9
DAV:  14    -0.393362283925E+03   -0.45795E-07   -0.79075E-07  3136   0.109E-02
   1 F= -.39336228E+03 E0= -.39336228E+03  d E =-.424489E-51
  in kB      -3.11006    -2.70774     0.19505     0.25430     2.58097    -0.02726
  largest force 22.4 meV/Å
point 10
DAV:  14    -0.393361870966E+03    0.16300E-06   -0.13724E-06  3200   0.136E-02
   1 F= -.39336187E+03 E0= -.39336187E+03  d E =-.508380E-50
  in kB      -2.90252    -2.56524     0.38013     0.42385     2.52834     0.02145
  largest force 20.8 meV/Å
point 11
DAV:  14    -0.393362310427E+03   -0.12259E-06   -0.13061E-06  3136   0.137E-02
   1 F= -.39336231E+03 E0= -.39336231E+03  d E =-.182748E-50
  in kB      -3.06041    -2.65238     0.22861     0.35746     2.58322    -0.01839
  largest force 13.2 meV/Å
point 12
DAV:  14    -0.393362318142E+03    0.43692E-07   -0.46087E-07  3136   0.938E-03
   1 F= -.39336232E+03 E0= -.39336232E+03  d E =-.334589E-50
  in kB      -3.04386    -2.70215     0.20436     0.31942     2.59373     0.01710
  largest force 4.5 meV/Å
point 13
DAV:  14    -0.393362318274E+03   -0.39581E-08   -0.37004E-08  2992   0.197E-03
   1 F= -.39336232E+03 E0= -.39336232E+03  d E =-.502128E-50
  in kB      -3.03421    -2.69105     0.21077     0.31890     2.59400     0.01563
  largest force 3.1 meV/Å
```

The last point's cell, positions and forces are:

```
  volume of cell :      535.52
      direct lattice vectors                 reciprocal lattice vectors
    -0.000000000 -5.438975300  0.040792300     0.000000000 -0.183868609 -0.001392944
    -7.177029400  0.000001900 -0.000250800    -0.139333374 -0.000008297 -0.001106329
     0.108929700  0.103936500-13.719613900     0.000002547 -0.000546693 -0.072892470

 POSITION                                       TOTAL-FORCE (eV/Angst)
 -----------------------------------------------------------------------------------
     -7.03592     -1.30232    -12.50005        -0.001240     -0.000132      0.000333
     -0.03218     -4.03272     -1.17902         0.001240      0.000132     -0.000333
     -6.69613     -1.32170     -4.57438        -0.000377     -0.000108      0.001212
     -0.37197     -4.01334     -9.10469         0.000377      0.000108     -0.001212
     -6.11068     -1.32914     -7.16084        -0.001816     -0.000192     -0.001340
     -0.95742     -4.00590     -6.51823         0.001816      0.000192      0.001340
     -2.24367     -1.32412     -0.24239         0.001180     -0.000344      0.000303
     -4.82443     -4.01092    -13.43669        -0.001180      0.000344     -0.000303
     -2.44995     -5.39306     -3.39718         0.000218      0.000524     -0.000526
     -2.44058     -2.68333     -3.38535         0.000569      0.000487      0.000962
     -4.61815      0.05802    -10.28189        -0.000218     -0.000524      0.000526
     -4.62752     -2.65170    -10.29372        -0.000569     -0.000487     -0.000962
     -2.54615     -2.66834     -8.19552        -0.000486     -0.000601      0.000387
     -2.00059      0.02827    -11.59823         0.000220     -0.000885     -0.002080
     -5.03579     -2.66514     -1.96941         0.001221      0.000836      0.000941
     -4.55150     -5.37993     -5.46326         0.000565      0.001471     -0.000054
     -5.06751     -5.36330     -2.08085        -0.000220      0.000885      0.002080
     -4.52195     -2.66670     -5.48356         0.000486      0.000601     -0.000387
     -2.51660      0.04490     -8.21582        -0.000565     -0.001471      0.000054
     -2.03231     -2.66990    -11.70967        -0.001221     -0.000836     -0.000941
     -0.38965     -1.32204     -2.09234         0.001448      0.000486      0.000684
     -0.06333     -4.04250     -4.11507         0.000671      0.000069     -0.000593
     -7.00477     -1.29254     -9.56400        -0.000671     -0.000069      0.000593
     -6.67845     -4.01300    -11.58674        -0.001448     -0.000486     -0.000684
     -1.96254     -1.31283     -5.82658         0.000349      0.000580      0.000028
     -5.10556     -4.02221     -7.85249        -0.000349     -0.000580     -0.000028
     -4.53970     -1.28536    -12.69291        -0.002743     -0.001429     -0.000482
     -2.52840     -4.04967     -0.98616         0.002743      0.001429      0.000482
     -5.57206     -4.04343     -1.22560        -0.001294     -0.001291     -0.000960
     -5.46926     -1.31521     -5.66249         0.002597      0.000192      0.000783
     -1.59884     -4.01983     -8.01658        -0.002597     -0.000192     -0.000783
     -1.49604     -1.29161    -12.45347         0.001294      0.001291      0.000960
     -3.35340     -4.02292    -10.88520         0.001802     -0.000182      0.000449
     -3.71470     -1.31212     -2.79387        -0.001802      0.000182     -0.000449
     -3.48340     -4.02936     -4.36219        -0.001534     -0.001363      0.000069
     -3.58470     -1.30568     -9.31688         0.001534      0.001363     -0.000069
 -----------------------------------------------------------------------------------
    total drift:                                0.000000      0.000000     -0.000000
```

Strain 4 is ε₅ = 1.5%, ε₆ = 1.5%.

```
point 1
DAV:  15    -0.393325289755E+03    0.18615E-06   -0.25545E-06  4000   0.369E-02
   1 F= -.39332529E+03 E0= -.39332529E+03  d E =-.707703E-13
  in kB      -3.37562    -4.35982    -7.70464   -10.95561     0.34391    -9.76495
  largest force 728.1 meV/Å
point 2
DAV:  14    -0.393360941771E+03   -0.57289E-06   -0.10675E-05  6240   0.193E-02
   1 F= -.39336094E+03 E0= -.39336094E+03  d E =-.436627E-67
  in kB      -5.10212    -5.72395    -5.76999    -1.66284    -0.17604    -3.17821
  largest force 51.4 meV/Å
point 3
DAV:  13    -0.393361159688E+03   -0.26297E-06   -0.12169E-05  6120   0.235E-02
   1 F= -.39336116E+03 E0= -.39336116E+03  d E =-.390729E-60
  in kB      -3.72944    -4.45040    -4.21765    -2.30406    -0.16771    -2.72956
  largest force 56.9 meV/Å
point 4
DAV:  11    -0.393363004017E+03    0.12155E-05   -0.30026E-06  4440   0.218E-02
   1 F= -.39336300E+03 E0= -.39336300E+03  d E =-.175595E-56
  in kB      -4.51740    -5.06173    -5.00232    -2.54056    -0.18177    -3.23438
  largest force 13.2 meV/Å
point 5
DAV:  14    -0.393362699515E+03   -0.20376E-06   -0.31330E-06  3640   0.194E-02
   1 F= -.39336270E+03 E0= -.39336270E+03  d E =-.530873E-53
  in kB      -4.38026    -5.04486    -5.03889    -2.73372    -0.28750    -3.31207
  largest force 18.3 meV/Å
point 6
DAV:  14    -0.393363021443E+03   -0.15191E-06   -0.16703E-06  3240   0.149E-02
   1 F= -.39336302E+03 E0= -.39336302E+03  d E =-.268255E-49
  in kB      -4.56946    -5.09215    -5.05072    -2.54372    -0.20191    -3.23274
  largest force 19.8 meV/Å
point 7
DAV:  14    -0.393363050973E+03   -0.55610E-07   -0.93137E-07  3136   0.123E-02
   1 F= -.39336305E+03 E0= -.39336305E+03  d E =-.484756E-46
  in kB      -4.52489    -5.14467    -5.01151    -2.56283    -0.23264    -3.18105
  largest force 13.2 meV/Å
point 8
DAV:  14    -0.393363073438E+03   -0.77205E-07   -0.58861E-07  3136   0.906E-03
   1 F= -.39336307E+03 E0= -.39336307E+03  d E =-.787347E-43
  in kB      -4.54074    -5.13073    -5.13300    -2.64074    -0.25681    -3.20260
  largest force 4.6 meV/Å
point 9
DAV:  14    -0.393363081592E+03   -0.58157E-07   -0.65858E-07  3136   0.934E-03
   1 F= -.39336308E+03 E0= -.39336308E+03  d E =-.380642E-39
  in kB      -4.44682    -5.05750    -4.99473    -2.59828    -0.27034    -3.28517
  largest force 10.0 meV/Å
point 10
DAV:  14    -0.393363100308E+03   -0.36052E-07   -0.40624E-07  3136   0.810E-03
   1 F= -.39336310E+03 E0= -.39336310E+03  d E =-.282347E-36
  in kB      -4.42445    -5.04493    -5.00604    -2.55044    -0.27078    -3.25183
  largest force 7.9 meV/Å
point 11
DAV:  14    -0.393363087418E+03   -0.33724E-07   -0.50777E-07  3136   0.839E-03
   1 F= -.39336309E+03 E0= -.39336309E+03  d E =-.592516E-34
  in kB      -4.46891    -5.13346    -5.08797    -2.55097    -0.30999    -3.21244
  largest force 3.9 meV/Å
point 12
DAV:  14    -0.393363087611E+03   -0.48822E-08   -0.52311E-08  2992   0.289E-03
   1 F= -.39336309E+03 E0= -.39336309E+03  d E =-.407790E-32
  in kB      -4.46245    -5.12450    -5.08331    -2.55118    -0.30907    -3.21300
  largest force 3.2 meV/Å
```

The last point's cell, positions and forces are:

```
  volume of cell :      540.90
      direct lattice vectors                 reciprocal lattice vectors
    -0.040792300 -5.438975300 -0.000000000     0.001379091 -0.183868505 -0.000010344
    -7.177031300 -0.053827700 -0.054081000    -0.139340836  0.001045056 -0.000050147
     0.004993200  0.000817000-13.857378900     0.000543804 -0.000004079 -0.072163524

 POSITION                                       TOTAL-FORCE (eV/Angst)
 -----------------------------------------------------------------------------------
     -7.10884     -1.44381    -12.66295        -0.001852     -0.000032      0.001304
     -0.10399     -4.04818     -1.24851         0.001852      0.000032     -0.001304
     -6.76123     -1.42370     -4.70230         0.000967     -0.000216      0.000371
     -0.45160     -4.06829     -9.20916        -0.000967      0.000216     -0.000371
     -6.14269     -1.38993     -7.28246        -0.000675      0.000205      0.000660
     -1.07014     -4.10206     -6.62900         0.000675     -0.000205     -0.000660
     -2.20719     -1.35619     -0.24209         0.000462      0.001304      0.000732
     -5.00564     -4.13579    -13.66937        -0.000462     -0.001304     -0.000732
     -2.49851     -0.03255     -3.48238         0.000078      0.000276      0.000092
     -2.50335     -2.76566     -3.50198         0.000256      0.000377      0.001011
     -4.71432     -5.45943    -10.42908        -0.000078     -0.000276     -0.000092
     -4.70948     -2.72632    -10.40948        -0.000256     -0.000377     -0.001011
     -2.63875     -2.74517     -8.30716        -0.000447     -0.000736      0.000796
     -2.07323     -0.01891    -11.77980         0.000027      0.000195     -0.002503
     -5.09677     -2.77627     -2.11772         0.001328      0.000015      0.001072
     -4.64885     -5.45980     -5.57325        -0.000216     -0.000692     -0.000078
     -5.13960     -5.47307     -2.13166        -0.000027     -0.000195      0.002503
     -4.57408     -2.74681     -5.60430         0.000447      0.000736     -0.000796
     -2.56398     -0.03219     -8.33821         0.000216      0.000692      0.000078
     -2.11606     -2.71572    -11.79374        -0.001328     -0.000015     -0.001072
     -0.43303     -1.35736     -2.15927         0.000169      0.000162     -0.000021
     -0.14712     -4.08896     -4.21205         0.000567     -0.000022     -0.000144
     -7.06571     -1.40302     -9.69941        -0.000567      0.000022      0.000144
     -6.77980     -4.13462    -11.75219        -0.000169     -0.000162      0.000021
     -2.02401     -1.38044     -5.91827         0.000366     -0.000177      0.000361
     -5.18882     -4.11154     -7.99319        -0.000366      0.000177     -0.000361
     -4.61892     -1.40033    -12.84751         0.000247     -0.001259      0.000035
     -2.59391     -4.09166     -1.06395        -0.000247      0.001259     -0.000035
     -5.64440     -4.12101     -1.32602        -0.000273     -0.001052      0.000769
     -5.52040     -1.39488     -5.77460         0.000379      0.000320      0.001142
     -1.69243     -4.09710     -8.13686        -0.000379     -0.000320     -0.001142
     -1.56843     -1.37097    -12.58544         0.000273      0.001052     -0.000769
     -3.44879     -4.09035    -11.04038        -0.001184      0.002777      0.001009
     -3.76404     -1.40164     -2.87108         0.001184     -0.002777     -0.001009
     -3.56130     -4.11335     -4.46711         0.002577     -0.001080      0.000101
     -3.65153     -1.37864     -9.44435        -0.002577      0.001080     -0.000101
 -----------------------------------------------------------------------------------
    total drift:                               -0.000000      0.000000     -0.000000
```

Strain 4 reversed is ε₅ = −1.5%, ε₆ = −1.5%.

```
point 1
DAV:  15    -0.393325495413E+03    0.28667E-08   -0.51111E-06  4840   0.210E-02
   1 F= -.39332550E+03 E0= -.39332550E+03  d E =-.325001E-72
  in kB      -6.20149    -4.92518    -2.14501    10.91178    -0.04212     9.78950
  largest force 728.0 meV/Å
point 2
DAV:  14    -0.393359140014E+03   -0.39009E-06   -0.22673E-06  4056   0.182E-02
   1 F= -.39335914E+03 E0= -.39335914E+03  d E =-.155042E-64
  in kB      -6.76573    -5.93454    -5.29345     1.69825     0.41572     3.14841
  largest force 83.2 meV/Å
point 3
DAV:  13    -0.393356133279E+03   -0.88716E-07   -0.13954E-05  6768   0.245E-02
   1 F= -.39335613E+03 E0= -.39335613E+03  d E =-.604213E-63
  in kB      -3.92479    -4.39856    -5.57401     1.68693     0.06909     2.44049
  largest force 119.9 meV/Å
point 4
DAV:  14    -0.393362730507E+03   -0.11489E-05   -0.13626E-05  6368   0.213E-02
   1 F= -.39336273E+03 E0= -.39336273E+03  d E =-.117037E-52
  in kB      -5.37994    -4.94164    -5.09299     2.37066     0.37166     3.21078
  largest force 18.1 meV/Å
point 5
DAV:  14    -0.393363218558E+03   -0.27230E-06   -0.52876E-06  3952   0.161E-02
   1 F= -.39336322E+03 E0= -.39336322E+03  d E =-.922037E-49
  in kB      -5.69946    -5.09549    -5.41149     2.60981     0.26057     3.34643
  largest force 16.9 meV/Å
point 6
DAV:  14    -0.393363016620E+03   -0.12771E-06   -0.12840E-06  3176   0.139E-02
   1 F= -.39336302E+03 E0= -.39336302E+03  d E =-.598729E-44
  in kB      -5.51807    -5.04453    -5.31775     2.80126     0.38208     3.36746
  largest force 17.9 meV/Å
point 7
DAV:  14    -0.393363349190E+03   -0.15840E-06   -0.16832E-06  3168   0.149E-02
   1 F= -.39336335E+03 E0= -.39336335E+03  d E =-.646211E-39
  in kB      -5.59881    -5.08708    -5.43603     2.57622     0.36561     3.28976
  largest force 22.9 meV/Å
point 8
DAV:  14    -0.393363132006E+03   -0.50604E-07   -0.10665E-06  3136   0.118E-02
   1 F= -.39336313E+03 E0= -.39336313E+03  d E =-.368318E-37
  in kB      -5.16255    -4.79536    -5.17497     2.54411     0.45939     3.09425
  largest force 23.9 meV/Å
point 9
DAV:  14    -0.393363395128E+03   -0.44180E-07   -0.82233E-07  3136   0.107E-02
   1 F= -.39336340E+03 E0= -.39336340E+03  d E =-.193434E-37
  in kB      -5.38436    -4.86835    -5.25908     2.56671     0.36323     3.21058
  largest force 9.8 meV/Å
point 10
DAV:  14    -0.393363356441E+03   -0.75015E-08   -0.97725E-07  3152   0.113E-02
   1 F= -.39336336E+03 E0= -.39336336E+03  d E =-.127858E-37
  in kB      -5.29494    -4.85246    -5.24830     2.58405     0.37274     3.20707
  largest force 11.3 meV/Å
point 11
DAV:  14    -0.393363309637E+03    0.18437E-07   -0.21250E-06  3472   0.124E-02
   1 F= -.39336331E+03 E0= -.39336331E+03  d E =-.925275E-37
  in kB      -5.27657    -4.86015    -5.22652     2.59674     0.39253     3.23334
  largest force 4.4 meV/Å
point 12
DAV:  14    -0.393363309804E+03   -0.34925E-08   -0.33220E-08  3064   0.254E-03
   1 F= -.39336331E+03 E0= -.39336331E+03  d E =-.994499E-37
  in kB      -5.27982    -4.86442    -5.22941     2.59616     0.39296     3.23362
  largest force 11.5 meV/Å
```

The last point's cell, positions and forces are:

```
  volume of cell :      540.90
      direct lattice vectors                 reciprocal lattice vectors
     0.040792300 -5.438975300  0.000000000    -0.001379091 -0.183868505 -0.000010343
    -7.177027500  0.053827700  0.053574400    -0.139357266 -0.001045179 -0.002140383
     0.212866200 -0.000817000-13.859012900    -0.000538709 -0.000004040 -0.072163485

 POSITION                                       TOTAL-FORCE (eV/Angst)
 -----------------------------------------------------------------------------------
     -6.92432     -1.27915    -12.53464         0.003094      0.000196     -0.000637
      0.00095     -4.10682     -1.27080        -0.003094     -0.000196      0.000637
     -6.66299     -1.29535     -4.59922         0.000026     -0.000092      0.001623
     -0.26038     -4.09061     -9.20622        -0.000026      0.000092     -0.001623
     -6.07116     -1.32715     -7.19218        -0.003422     -0.002647     -0.000078
     -0.85221     -4.05882     -6.61326         0.003422      0.002647      0.000078
     -2.21379     -1.35860     -0.23034         0.001277     -0.001660     -0.000545
     -4.70958     -4.02737    -13.57510        -0.001277      0.001660      0.000545
     -2.39306     -5.39539     -3.44091         0.000867     -0.001247     -0.001104
     -2.42988     -2.68241     -3.42397        -0.001535     -0.001461      0.001168
     -4.53031      0.00942    -10.36453        -0.000867      0.001247      0.001104
     -4.49349     -2.70355    -10.38147         0.001535      0.001461     -0.001168
     -2.40155     -2.68619     -8.29566        -0.001130     -0.000045      0.000751
     -1.93496     -0.00347    -11.77761        -0.000632     -0.000703     -0.000595
     -5.02499     -2.68512     -2.03667        -0.001869      0.000034      0.000657
     -4.48276      0.02314     -5.53981        -0.000394      0.002387     -0.002283
     -4.98841     -5.38250     -2.02783         0.000632      0.000703      0.000595
     -4.52182     -2.69977     -5.50978         0.001130      0.000045     -0.000751
     -2.44060     -5.40911     -8.26562         0.000394     -0.002387      0.002283
     -1.89838     -2.70085    -11.76876         0.001869     -0.000034     -0.000657
     -0.38488     -1.36086     -2.14402         0.000201     -0.000605      0.001158
     -0.01764     -4.06967     -4.18823         0.001061      0.000721     -0.000451
     -6.90573     -1.31630     -9.61721        -0.001061     -0.000721      0.000451
     -6.53848     -4.02510    -11.66142        -0.000201      0.000605     -0.001158
     -1.94050     -1.33793     -5.87885         0.000777     -0.000001     -0.000476
     -4.98287     -4.04804     -7.92659        -0.000777      0.000001      0.000476
     -4.43030     -1.32022    -12.79661         0.000604     -0.000471      0.001929
     -2.49307     -4.06575     -1.00883        -0.000604      0.000471     -0.001929
     -5.53835     -4.03767     -1.23674        -0.000773     -0.000433      0.001320
     -5.43833     -1.32518     -5.69117         0.001904     -0.001510      0.001986
     -1.48504     -4.06079     -8.11427        -0.001904      0.001510     -0.001986
     -1.38502     -1.34830    -12.56870         0.000773      0.000433     -0.001320
     -3.22443     -4.06889    -11.00220        -0.007540     -0.001186     -0.008569
     -3.69894     -1.31708     -2.80324         0.007540      0.001186      0.008569
     -3.44343     -4.04554     -4.40484         0.002884      0.003596      0.005995
     -3.47994     -1.34042     -9.40060        -0.002884     -0.003596     -0.005995
 -----------------------------------------------------------------------------------
    total drift:                               -0.000000     -0.000000      0.000000
```

### From the stresses to their changes

With a finite basis, VASP's normal stresses carry an offset, which its energies don't, and which falls as one over the volume. It can be read from any strain that changes the volume, provided that both its cells settled and stayed in the same state. Between the two signs, Simpson's rule gives the work per volume as (σ₊ + 4σ₀ + σ₋)·ε/3, and the excess of that over the rise in energy per volume, divided by the change in relative volume, is the offset.

| strain | work (MPa) | rise in energy (MPa) | change in relative volume | offset (GPa) |
| --- | --- | --- | --- | --- |
| 1 | 9.89 | -1.07 | 0.020 | 0.548 |
| 2 | 10.02 | -1.13 | 0.020 | 0.557 |
| 3 | 9.94 | -0.88 | 0.020 | 0.541 |

Their median, 0.548 GPa, times the unstrained volume over the cell's own, is taken off every normal stress from here on. The values span 0.016 GPa. That leaves the unstrained cell with a stress of -0.040 -0.035 -0.025 0.000 -0.003 0.000 GPa.

Strain 1. Less the offset, the relaxed stress is 0.741 0.213 0.178 0.000 -0.033 0.000 GPa, and the opposite strain's -0.903 -0.308 -0.233 0.000 0.031 0.000. Half their difference is 0.822 0.260 0.206 0.000 -0.032 0.000 GPa. From the first points, with the atoms clamped, it is 2.045 0.863 0.747 0.000 -0.096 0.000 GPa. The atoms relaxed away from where the strain put them. Taking half the difference between the two signs, the root mean square and the largest shift of each element are, in mÅ: O 18.5 and 29.8; K 18.8 and 28.2; Cr 9.1 and 11.4; Pd 12.9 and 16.3.

Strain 2. Less the offset, the relaxed stress is 0.209 1.290 0.203 0.000 0.002 0.000 GPa, and the opposite strain's -0.311 -1.435 -0.290 0.000 -0.009 0.000. Half their difference is 0.260 1.363 0.246 0.000 0.005 0.000 GPa. From the first points, with the atoms clamped, it is 0.864 2.353 0.686 0.000 -0.020 0.000 GPa. The atoms relaxed away from where the strain put them. Taking half the difference between the two signs, the root mean square and the largest shift of each element are, in mÅ: O 14.0 and 27.6; K 8.6 and 14.4; Cr 11.6 and 13.3; Pd 6.5 and 8.8.

Strain 3. Less the offset, the relaxed stress is 0.155 0.233 0.456 0.200 -0.011 0.027 GPa, and the opposite strain's -0.250 -0.285 -0.575 -0.259 -0.002 -0.032. Half their difference is 0.203 0.259 0.515 0.230 -0.005 0.030 GPa. From the first points, with the atoms clamped, it is 0.744 0.684 1.848 0.850 0.186 -0.019 GPa. The atoms relaxed away from where the strain put them. Taking half the difference between the two signs, the root mean square and the largest shift of each element are, in mÅ: O 54.7 and 94.7; K 29.3 and 41.1; Cr 27.0 and 37.4; Pd 28.3 and 32.1.

Strain 4. Less the offset, the relaxed stress is -0.102 -0.036 -0.040 0.031 0.321 0.255 GPa, and the opposite strain's -0.020 -0.062 -0.025 -0.039 -0.323 -0.260. Half their difference is -0.041 0.013 -0.007 0.035 0.322 0.257 GPa. From the first points, with the atoms clamped, it is -0.141 -0.028 0.278 -0.019 0.978 1.093 GPa. The atoms relaxed away from where the strain put them. Taking half the difference between the two signs, the root mean square and the largest shift of each element are, in mÅ: O 27.8 and 39.7; K 13.6 and 16.0; Cr 13.4 and 13.7; Pd 13.2 and 15.5.

### Checks

The energies give a second estimate of each strain's stiffness, ε·Cε/|ε|², which owes nothing to the stresses. It can be much noisier, since the number of plane waves changes in steps with the cell, and so is only a check against gross errors. The sag is the work done on a cell, by the trapezoid rule, less its rise in energy, as a mean over the two signs. It is near zero if the response is linear, and large if the atoms or electrons fell into another state.

| strain | stiffness from the stresses (GPa) | from the energies (GPa) | mean sag (meV/atom) | largest shift of an atom (mÅ) | largest stress that the fit misses (GPa) |
| --- | --- | --- | --- | --- | --- |
| 1 | 82.2 | 81.6 | 0.003 | 31.3 | 0.003 |
| 2 | 136.3 | 139.2 | -0.014 | 28.3 | 0.006 |
| 3 | 26.5 | 25.8 | 0.010 | 106.6 | 0.006 |
| 4 | 19.3 | 19.4 | -0.002 | 43.1 | 0.003 |

To test the k-mesh, strain 1's relaxed cells were calculated again on a 5×4×2 mesh, without relaxing further. Less the offset, the stress came out, in GPa, as:

```
strain 1          0.7457 0.2149 0.1815 0.0000 -0.0306 0.0000
strain 1 reversed -0.9015 -0.3075 -0.2294 0.0000 0.0342 0.0000
```

Divided by the strain's smallest component, 1%, the change in half their difference moves a constant by at most 0.14 GPa.

To test the strain's size, strain 4 was repeated at half of it.

For ε₅ = 0.75%, ε₆ = 0.75%, the points were:

```
point 1
DAV:  14    -0.393364730208E+03    0.86337E-06   -0.11837E-05  6008   0.431E-02
   1 F= -.39336473E+03 E0= -.39336473E+03  d E =-.271776E-20
  in kB      -4.36465    -4.90964    -6.60622    -5.46259     0.13412    -4.84454
  largest force 363.5 meV/Å
point 2
DAV:  14    -0.393373831015E+03   -0.40938E-06   -0.61227E-06  4152   0.161E-02
   1 F= -.39337383E+03 E0= -.39337383E+03  d E =-.505310E-12
  in kB      -4.84270    -5.15448    -5.19853    -0.94960    -0.20140    -1.58363
  largest force 17.4 meV/Å
point 3
DAV:  11    -0.393373765297E+03   -0.36939E-06   -0.11931E-05  5936   0.308E-02
   1 F= -.39337377E+03 E0= -.39337377E+03  d E =-.377457E-55
  in kB      -4.93300    -5.11647    -5.06849    -0.93994    -0.21297    -1.34120
  largest force 31.3 meV/Å
point 4
DAV:  11    -0.393374090166E+03    0.10216E-06   -0.32869E-06  4152   0.258E-02
   1 F= -.39337409E+03 E0= -.39337409E+03  d E =-.339997E-51
  in kB      -4.73146    -5.11174    -5.02532    -1.14439    -0.17989    -1.49075
  largest force 19.6 meV/Å
point 5
DAV:  14    -0.393374019935E+03   -0.10397E-07   -0.11075E-06  3136   0.134E-02
   1 F= -.39337402E+03 E0= -.39337402E+03  d E =-.453444E-47
  in kB      -5.06090    -5.20876    -5.26494    -1.22437    -0.14506    -1.61295
  largest force 13.8 meV/Å
point 6
DAV:  14    -0.393374064715E+03   -0.62355E-07   -0.51285E-07  3136   0.100E-02
   1 F= -.39337406E+03 E0= -.39337406E+03  d E =-.154005E-44
  in kB      -4.89563    -5.14141    -5.07133    -1.31888    -0.13391    -1.54210
  largest force 14.2 meV/Å
point 7
DAV:  14    -0.393374112299E+03   -0.56010E-07   -0.66379E-07  3136   0.100E-02
   1 F= -.39337411E+03 E0= -.39337411E+03  d E =-.152906E-41
  in kB      -4.93302    -5.18433    -5.19023    -1.21655    -0.18030    -1.52781
  largest force 7.9 meV/Å
point 8
DAV:  14    -0.393374126982E+03   -0.31941E-07   -0.63711E-07  3136   0.926E-03
   1 F= -.39337413E+03 E0= -.39337413E+03  d E =-.713030E-39
  in kB      -4.91967    -5.18804    -5.28720    -1.17023    -0.17407    -1.57180
  largest force 6.8 meV/Å
point 9
DAV:  14    -0.393374108144E+03   -0.39821E-07   -0.48226E-07  3136   0.834E-03
   1 F= -.39337411E+03 E0= -.39337411E+03  d E =-.103508E-36
  in kB      -4.80491    -5.09571    -5.13844    -1.20550    -0.13213    -1.65005
  largest force 8.5 meV/Å
point 10
DAV:  14    -0.393374145514E+03    0.98895E-07   -0.64831E-07  3136   0.122E-02
   1 F= -.39337415E+03 E0= -.39337415E+03  d E =-.250038E-35
  in kB      -4.80956    -5.11623    -5.13981    -1.23519    -0.15341    -1.63156
  largest force 10.4 meV/Å
point 11
DAV:  14    -0.393374015379E+03    0.32720E-07   -0.65434E-07  3136   0.104E-02
   1 F= -.39337402E+03 E0= -.39337402E+03  d E =-.418188E-35
  in kB      -4.97605    -5.24620    -5.24371    -1.34510    -0.15599    -1.50735
  largest force 16.8 meV/Å
point 12
DAV:  14    -0.393374162594E+03   -0.49949E-07   -0.61656E-07  3136   0.911E-03
   1 F= -.39337416E+03 E0= -.39337416E+03  d E =-.711054E-34
  in kB      -4.87757    -5.16467    -5.17984    -1.25477    -0.15810    -1.57559
  largest force 10.9 meV/Å
point 13
DAV:  14    -0.393374155908E+03   -0.33775E-07   -0.50411E-07  3136   0.793E-03
   1 F= -.39337416E+03 E0= -.39337416E+03  d E =-.197552E-33
  in kB      -4.86165    -5.16064    -5.20316    -1.27212    -0.13588    -1.59511
  largest force 2.4 meV/Å
point 14
DAV:  14    -0.393374156070E+03   -0.33033E-08   -0.42045E-08  3016   0.246E-03
   1 F= -.39337416E+03 E0= -.39337416E+03  d E =-.419165E-33
  in kB      -4.84242    -5.14064    -5.18398    -1.27229    -0.13461    -1.59359
  largest force 3.0 meV/Å
```

For ε₅ = −0.75%, ε₆ = −0.75%, the points were:

```
point 1
DAV:  17    -0.393364508572E+03   -0.16989E-05   -0.17180E-05  7416   0.261E-02
   1 F= -.39336451E+03 E0= -.39336451E+03  d E =-.225248E-72
  in kB      -5.66157    -5.11281    -3.70609     5.45658    -0.06275     4.93701
  largest force 363.0 meV/Å
point 2
DAV:  13    -0.393373102992E+03    0.41670E-06   -0.62951E-06  4416   0.199E-02
   1 F= -.39337310E+03 E0= -.39337310E+03  d E =-.247644E-59
  in kB      -5.87744    -5.40084    -5.26559     0.81451     0.19473     1.62653
  largest force 21.9 meV/Å
point 3
DAV:  11    -0.393373345341E+03    0.13032E-05   -0.96876E-06  6200   0.371E-02
   1 F= -.39337335E+03 E0= -.39337335E+03  d E =-.172076E-55
  in kB      -4.98718    -5.02137    -5.47881     0.86189     0.17376     1.34901
  largest force 34.4 meV/Å
point 4
DAV:  12    -0.393373855417E+03   -0.17492E-05   -0.46415E-06  4304   0.245E-02
   1 F= -.39337386E+03 E0= -.39337386E+03  d E =-.410814E-51
  in kB      -5.45455    -5.12003    -5.42522     1.15424     0.11770     1.63420
  largest force 43.4 meV/Å
point 5
DAV:  14    -0.393373767769E+03   -0.15100E-06   -0.38482E-06  3584   0.159E-02
   1 F= -.39337377E+03 E0= -.39337377E+03  d E =-.256194E-46
  in kB      -5.13469    -5.00235    -5.01132     1.30961     0.16297     1.65997
  largest force 13.3 meV/Å
point 6
DAV:  14    -0.393373794478E+03   -0.50997E-07   -0.91846E-07  3136   0.129E-02
   1 F= -.39337379E+03 E0= -.39337379E+03  d E =-.709206E-43
  in kB      -5.35683    -5.09976    -5.46106     1.29196     0.16180     1.55151
  largest force 18.0 meV/Å
point 7
DAV:  14    -0.393373950690E+03   -0.54213E-07   -0.10463E-06  3136   0.135E-02
   1 F= -.39337395E+03 E0= -.39337395E+03  d E =-.202226E-40
  in kB      -5.18181    -4.96098    -5.17033     1.21039     0.13999     1.58822
  largest force 13.8 meV/Å
point 8
DAV:  14    -0.393373903618E+03   -0.90804E-07   -0.10118E-06  3136   0.114E-02
   1 F= -.39337390E+03 E0= -.39337390E+03  d E =-.377633E-39
  in kB      -5.24328    -5.02618    -5.12954     1.27972     0.14867     1.65101
  largest force 5.8 meV/Å
point 9
DAV:  14    -0.393373844882E+03   -0.61053E-07   -0.72897E-07  3136   0.111E-02
   1 F= -.39337384E+03 E0= -.39337384E+03  d E =-.323598E-38
  in kB      -5.34885    -5.11765    -5.29564     1.30601     0.12750     1.72328
  largest force 25.2 meV/Å
point 10
DAV:  14    -0.393373968665E+03   -0.50190E-07   -0.81809E-07  3136   0.111E-02
   1 F= -.39337397E+03 E0= -.39337397E+03  d E =-.352131E-37
  in kB      -5.36916    -5.13098    -5.38612     1.26222     0.14932     1.67547
  largest force 16.5 meV/Å
point 11
DAV:  14    -0.393373800852E+03   -0.41837E-08   -0.89866E-07  3136   0.114E-02
   1 F= -.39337380E+03 E0= -.39337380E+03  d E =-.483769E-36
  in kB      -5.22104    -4.88233    -5.17329     1.35310     0.09028     1.51189
  largest force 14.9 meV/Å
point 12
DAV:  14    -0.393373975153E+03   -0.68161E-07   -0.89050E-07  3136   0.104E-02
   1 F= -.39337398E+03 E0= -.39337398E+03  d E =-.326645E-36
  in kB      -5.24052    -4.99165    -5.27520     1.28010     0.14322     1.59556
  largest force 23.1 meV/Å
point 13
DAV:  14    -0.393373969051E+03   -0.44754E-07   -0.10900E-06  3152   0.114E-02
   1 F= -.39337397E+03 E0= -.39337397E+03  d E =-.597438E-36
  in kB      -5.29147    -4.98603    -5.21156     1.28803     0.13288     1.58026
  largest force 17.6 meV/Å
point 14
DAV:  14    -0.393373949092E+03   -0.25218E-07   -0.52083E-07  3136   0.921E-03
   1 F= -.39337395E+03 E0= -.39337395E+03  d E =-.274728E-36
  in kB      -5.37245    -5.09002    -5.30536     1.29295     0.12486     1.65472
  largest force 11.0 meV/Å
point 15
DAV:  14    -0.393373977688E+03   -0.39377E-07   -0.45866E-07  3136   0.847E-03
   1 F= -.39337398E+03 E0= -.39337398E+03  d E =-.327312E-36
  in kB      -5.37199    -5.09218    -5.34249     1.28820     0.15400     1.65726
  largest force 8.8 meV/Å
point 16
DAV:  14    -0.393373985639E+03   -0.34415E-07   -0.45401E-07  3136   0.768E-03
   1 F= -.39337399E+03 E0= -.39337399E+03  d E =-.213501E-36
  in kB      -5.32265    -4.99712    -5.28903     1.28020     0.15866     1.60816
  largest force 4.3 meV/Å
point 17
DAV:  14    -0.393373985821E+03   -0.44383E-08   -0.42581E-08  2848   0.248E-03
   1 F= -.39337399E+03 E0= -.39337399E+03  d E =-.227960E-36
  in kB      -5.33341    -5.00815    -5.29842     1.28008     0.15812     1.60860
  largest force 5.2 meV/Å
```

Less the offset, the relaxed stress is -0.064 -0.034 -0.030 0.013 0.159 0.127 GPa, and the opposite strain's -0.015 -0.047 -0.018 -0.016 -0.161 -0.128. Half their difference is -0.025 0.007 -0.006 0.015 0.160 0.128 GPa. Doubled, that is -0.049 0.013 -0.011 0.029 0.320 0.255 GPa, against the whole strain's -0.041 0.013 -0.007 0.035 0.322 0.257. The difference has a part of 0.0040 GPa that is common to the three normal stresses, and at most 0.0058 GPa besides. The first is read as noise in the pressure, which any strain would have, and over a normal strain of 1% it is 0.40 GPa in a constant. The second holds noise as well as any curvature, and over the whole strain's smallest component, 1.5%, it is 0.39 GPa.

### The tensor

A least-squares fit of a tensor with the crystal's symmetry to all these stresses has 7 to spare. It leaves at most 0.62 GPa unexplained in a constant, and a standard deviation of 0.40 GPa. With the atoms relaxed it is, in GPa:

```
    82.2     26.0     20.4      0.0     -2.9      0.0
    26.0    136.3     25.2      0.0      0.8      0.0
    20.4     25.2     51.5      0.0     -0.5      0.0
     0.0      0.0      0.0     15.3      0.0      2.2
    -2.9      0.8     -0.5      0.0     21.5      0.0
     0.0      0.0      0.0      2.2      0.0     17.2
```

With the atoms clamped it is:

```
   204.5     86.3     74.5      0.0     -9.5      0.0
    86.3    235.3     68.5      0.0     -1.9      0.0
    74.5     68.5    184.8      0.0     18.5      0.0
     0.0      0.0      0.0     56.7      0.0     -1.3
    -9.5     -1.9     18.5      0.0     65.2      0.0
     0.0      0.0      0.0     -1.3      0.0     72.9
```

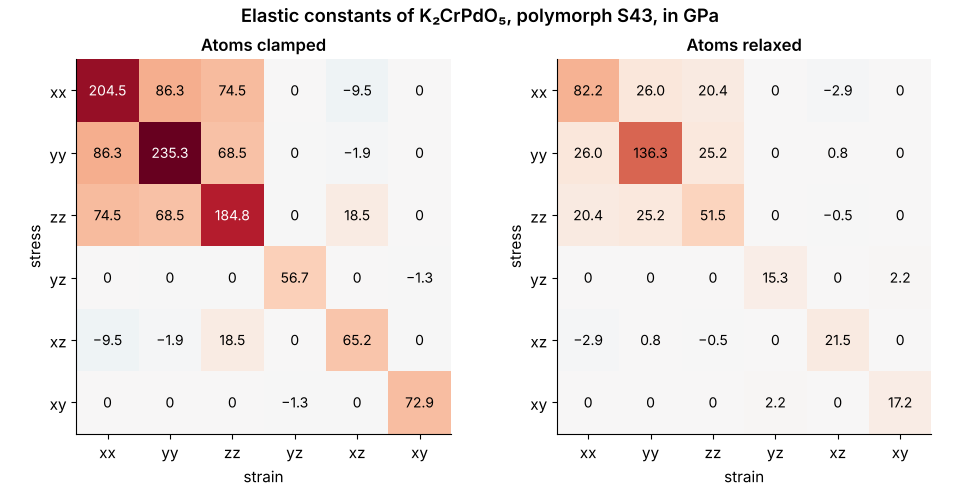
The elastic constants of polymorph S43 in GPa, with the atoms carried along by the strain (left) and after they relax (right). The atoms' own relaxation lowers the six diagonal constants by 42 to 76%.

The error bar of a constant is taken as the root of the summed squares of the fit's scatter, the change with the mesh and the change with the size of the strain, which is √(0.40² + 0.14² + 0.39²) = 0.58 GPa. A constant with an index of 1, 2 or 3 also has the noise in the pressure, which makes √(0.58² + 0.40²) = 0.70 GPa. It covers those alone, as far as the runs here test them. It leaves out the cutoff, the Fourier grids, the limit on forces, the stress left in the unstrained cell, the functional's error and the effect of temperature.

A crystal is mechanically stable if every strain costs energy, which needs all six eigenvalues to be positive in Kelvin's form, where each shear's row and column is multiplied by √2. They are 27.8, 37.2, 39.6, 42.6, 74.8 and 156.1 GPa. It is mechanically stable, since the tensor's least eigenvalue is 27.8 GPa, for a strain in the proportions ε₄ = 1, ε₆ = −0.66. This tests uniform strains only. The atoms relax within each strained cell's own size and symmetry, so an unstable vibration need not show.

### A polycrystal's moduli

The compliance is the tensor's inverse. In 1/TPa it is:

```
   13.95    -1.82    -4.62     0.00     1.83     0.00
   -1.82     8.31    -3.36     0.00    -0.61     0.00
   -4.62    -3.36    22.87     0.00     0.01     0.00
    0.00     0.00     0.00    66.47     0.00    -8.36
    1.83    -0.61     0.01     0.00    46.80     0.00
    0.00     0.00     0.00    -8.36     0.00    59.33
```

Voigt's bound gives every grain the same strain. With A = C₁₁ + C₂₂ + C₃₃ = 270.0, B = C₁₂ + C₁₃ + C₂₃ = 71.7 and D = C₄₄ + C₅₅ + C₆₆ = 54.0 GPa, the bulk modulus is (A + 2B)/9 = 45.9 GPa and the shear modulus (A − B + 3D)/15 = 24.0 GPa. Reuss's bound gives every grain the same stress. The same sums of the compliance are A′ = 45.13, B′ = -9.79 and D′ = 172.61 per TPa, so the bulk modulus is 1/(A′ + 2B′) = 39.1 GPa and the shear modulus 15/(4A′ − 4B′ + 3D′) = 20.3 GPa.

Hill's means of the two bounds are K = 42.5 GPa and G = 22.2 GPa. Young's modulus is then 9KG/(3K + G) = 56.7 GPa, and Poisson's ratio (3K − 2G)/(6K + 2G) = 0.278. The universal index of anisotropy comes from the ratios of the bounds, as 5 × 24.017/20.339 + 45.929/39.135 − 6 = 1.08, where an isotropic solid has 0.

Pugh's ratio K/G is 1.92. The larger it is, the more easily the crystal shears for its resistance to compression.

### How it depends on direction

Written with four indices, C_ijkl is the entry of Voigt's matrix, and S_ijkl is that of the compliance above, halved for each of its two pairs of indices that is a shear. Along a unit vector n, Young's modulus is 1/(S_ijkl n_i n_j n_k n_l), and the linear compressibility, by which a pressure shortens that direction, is S_ijkk n_i n_j. The shear modulus and Poisson's ratio also depend on a second direction at right angles, so the table has their ranges. The squares of the three sound speeds are the eigenvalues of C_ijkl n_j n_l over the density. The directions are those of the conventional cell.

| direction | Young's modulus (GPa) | linear compressibility (1/TPa) | shear modulus (GPa) | Poisson's ratio | sound speeds (km/s) |
| --- | --- | --- | --- | --- | --- |
| [1 0 0] | 71.7 | 7.51 | 16.9 to 21.4 | 0.13 to 0.33 | 2.10, 2.34, 4.60 |
| [0 1 0] | 120.3 | 3.14 | 13.9 to 18.6 | 0.21 to 0.41 | 1.89, 2.19, 5.92 |
| [0 0 1] | 43.7 | 14.89 | 15.0 to 21.4 | 0.15 to 0.20 | 1.98, 2.35, 3.64 |
| [1 1 0] | 50.9 | 5.92 | 18.4 to 35.8 | 0.18 to 0.52 | 2.22, 3.16, 4.55 |
| [1 0 1] | 46.6 | 13.88 | 17.2 to 20.8 | 0.15 to 0.20 | 2.12, 2.33, 3.78 |
| [1 0 −1] | 48.2 | 12.80 | 13.9 to 22.4 | 0.13 to 0.25 | 1.89, 2.40, 3.93 |
| [0 1 1] | 41.2 | 13.32 | 18.4 to 21.2 | 0.15 to 0.30 | 2.30, 2.47, 3.76 |
| [1 1 1] | 45.1 | 12.71 | 19.9 to 20.1 | 0.17 to 0.26 | 2.28, 2.48, 3.87 |
| [1 1 −1] | 43.5 | 11.76 | 17.0 to 22.5 | 0.19 to 0.29 | 2.27, 2.52, 3.91 |

Over all directions, given as Cartesian unit vectors, Young's modulus runs from 39.8 GPa along (-0.24, -0.54, 0.80) to 120.3 GPa along (0.00, 1.00, 0.00), and the linear compressibility runs from 3.14 per TPa along (0.00, 1.00, 0.00) to 14.95 per TPa along (0.08, 0.00, 1.00). The shear modulus runs from 13.9 to 39.3 GPa, and Poisson's ratio from 0.13 to 0.57.

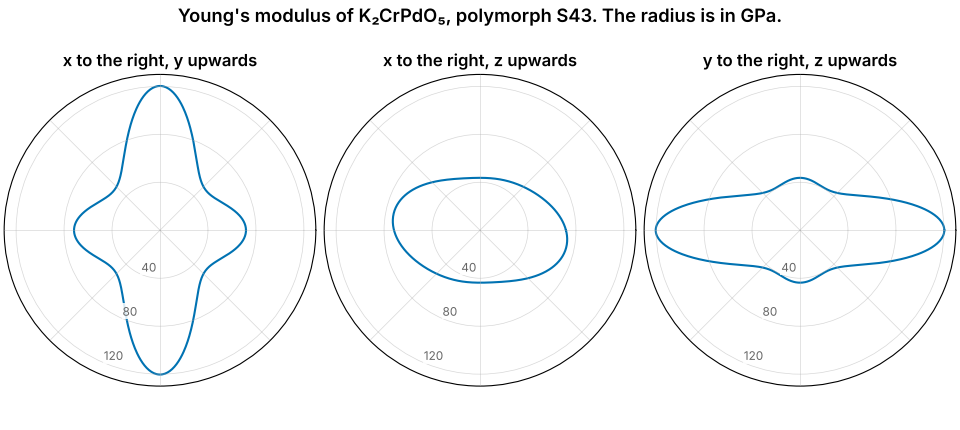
Young's modulus of polymorph S43 along each direction in the three Cartesian planes. An isotropic solid would give three equal circles. Over all directions, in these planes or not, it runs from 39.8 to 120.3 GPa.

### Sound and the Debye temperature

With the standard atomic masses, the cell's 1266.43 u in 540.96 Å³ make a density ρ of 3.887 g/cm³. In a polycrystal the longitudinal speed is √((K + 4G/3)/ρ) = 4.307 km/s and the transverse √(G/ρ) = 2.389 km/s. With these as v_l and v_t, Debye's mean speed is v = [(2/v_t³ + 1/v_l³)/3]^(−1/3) = 2.661 km/s. Averaging the single crystal's own 1/v³ over directions gives 2.600 km/s instead. With 36 atoms in the cell, Debye's wave number is k_D = (6π² N/V)^(1/3) = 1.5795 per Å, and the Debye temperature is ħ k_D v/k_B = 321 K. It governs the lattice's heat capacity at low temperatures, and ignores the optical branches.

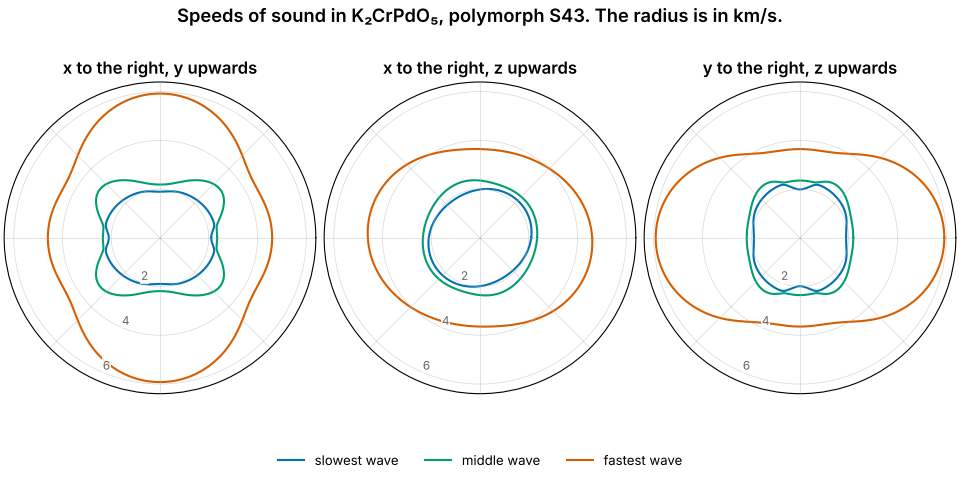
The phase speeds of the three sound waves of polymorph S43 along each direction in the three Cartesian planes. In these planes the slowest falls to 1.89 km/s, and the fastest reaches 5.92 km/s.

For error bars, the working above was repeated on 1,000 tensors. In each, every independent constant was shifted by a Gaussian draw with a standard deviation of 0.58 GPa. The noise in the pressure, 0.40 GPa, was drawn once for all the constants whose indices are both at most 3, and separately for each that has one such index. Half the range that holds the middle 68% of the results gives K = 42.5 ± 0.5 GPa, G = 22.2 ± 0.3 GPa, a Young's modulus of 56.7 ± 0.6 GPa, a Poisson's ratio of 0.278 ± 0.003, a longitudinal speed of 4.31 ± 0.02 km/s, a transverse speed of 2.39 ± 0.01 km/s and a Debye temperature of 321 ± 2 K. These leave out the uncertainty of Hill's mean itself, which the bounds put within ±3.4 GPa for K and ±1.8 GPa for G.

### Films

A film that is held to a substrate has an equal strain e in its plane and no stress on its faces. Its energy per volume is M e², where M is the plane's biaxial modulus, and its strain along the normal is proportional to e. The tensor gives these for the low-index planes:

| plane | biaxial modulus (GPa) | normal strain over e | energy at a misfit of 2% (meV/atom) |
| --- | --- | --- | --- |
| (1 0 0) | 105.9 | -0.57 | 4.0 |
| (0 1 0) | 77.7 | -0.38 | 2.9 |
| (0 0 1) | 115.0 | -0.89 | 4.3 |
| (1 1 0) | 59.0 | -0.80 | 2.2 |
| (1 0 1) | 105.0 | -0.69 | 3.9 |
| (1 0 −1) | 108.4 | -0.58 | 4.1 |
| (0 1 1) | 73.0 | -0.57 | 2.7 |
| (1 1 1) | 63.9 | -0.78 | 2.4 |
| (1 1 −1) | 57.1 | -0.87 | 2.1 |

### How far to trust it

These are the constants of a perfect crystal at 0 K without vibrations. Warming usually softens a crystal, and pores soften a polycrystal much more. No error bar here covers the functional's own error.

## Ideal strength of K2CrPdO5, polymorph S43

The ideal strength is the highest stress that a perfect crystal bears before it gives way. A real one fails at its flaws far sooner, but the ideal strength sets the limit, and shows which bonds go first and whether shear or tension is the easier way to fail.

The settings and the unstrained structure are those of the elastic constants: VASP with plane waves up to 600 eV and r²SCAN+rVV10, in a cell of 36 atoms with a 4×3×2 k-mesh. There is no spin polarisation or spin–orbit coupling. A load is applied in steps, each to the last one's relaxed cell. One strain is imposed, and the other five and the atoms relax until those stresses match the unstrained cell's, to forces under 10 meV/Å, or 20 after eight points. A relaxation starts from a guess in the open learned potential PET-OMat, where that stays near the start. That guess could break a bond too soon, so where the stress falls by over 3% straight after its highest, the step is done again without it. A load ends once its stress has fallen by about 2% from its highest, or after twelve steps, or at a step that doesn't settle. So only the first peak is found, which may be a slip or a change of structure rather than a fracture. The first pull is across the most widely spaced planes. The shear slides the most widely spaced planes along their shortest repeat, in one sense only. The cell keeps whatever symmetry the load leaves it, so a weaker way of failing that breaks that symmetry, or needs a larger cell, would be missed. The numbers of k-points and of points in the Fourier grids stay as they were, so along a stretch the k-mesh gets finer and the grids coarser.

For each point the listings have VASP's last cycle, its energy in eV and its stress, and then the largest force. The stress is in kbar, in the order xx, yy, zz, xy, yz, zx, and is positive in compression. In the tables it is multiplied by −0.1 and resolved on the load. It is the true stress, and the strain is the engineering one. Normal stresses first have the finite basis's offset taken off, which is 0.548 GPa, with tension positive, times the unstrained volume over the cell's own. The unstrained cell keeps a stress of -0.040 -0.035 -0.025 0.000 -0.003 0.000 GPa, with tension positive and in the order xx, yy, zz, yz, xz, xy. Indices are the conventional cell's, and Cartesian directions refer to the frame that has x along a and y along b. The unstrained cell's last point was:

```
DAV:  14    -0.393377958648E+03   -0.27139E-08   -0.38129E-08  2664   0.219E-03
   1 F= -.39337796E+03 E0= -.39337796E+03  d E =-.995030E-40
  in kB      -5.08124    -5.13329    -5.23496     0.00000     0.00000     0.03449
```

Gaps are followed on the k-mesh alone, whose points are in the calculated cell's reciprocal vectors, so the true one may be smaller.

The levels, in eV, are:

```
on the mesh  k = 0.0000 0.0000 0.5000  highest filled 3.6102  lowest empty 4.7352
on the mesh  k = 0.2500 0.3333 0.0000  highest filled 3.5627  lowest empty 4.6357
```

The gap is 4.6357 − 3.6102 = 1.0255 eV.

### The pull across (0 0 1)

In Cartesian axes the pull is along (0.00, 0.00, 1.00). Each step adds a strain of 4% to the last cell.

Step 1:

```
point 1
DAV:  16    -0.392920961241E+03   -0.12942E-05   -0.10196E-05  5456   0.249E-02
   1 F= -.39292096E+03 E0= -.39292096E+03  d E =-.141182E-65
  in kB     -30.99720   -29.69363   -69.93316     0.00000     0.00000    -5.54931
  largest force 1819.6 meV/Å
point 2
DAV:  14    -0.393255486261E+03    0.69488E-06   -0.70636E-06  4456   0.223E-02
   1 F= -.39325549E+03 E0= -.39325549E+03  d E =-.615155E-23
  in kB      -4.10193    -3.07974   -16.22819     0.00000     0.00000     0.66690
  largest force 350.9 meV/Å
point 3
DAV:  12    -0.393266722065E+03    0.80734E-06   -0.56036E-06  3944   0.287E-02
   1 F= -.39326672E+03 E0= -.39326672E+03  d E =-.361401E-14
  in kB      -5.73616    -4.77328   -22.32978     0.00000     0.00000    -0.54167
  largest force 115.7 meV/Å
point 4
DAV:  12    -0.393267169799E+03    0.11087E-06   -0.15171E-06  2984   0.181E-02
   1 F= -.39326717E+03 E0= -.39326717E+03  d E =-.698123E-12
  in kB      -4.62500    -4.97017   -21.87838     0.00000     0.00000     0.04873
  largest force 37.6 meV/Å
point 5
DAV:  11    -0.393268096724E+03    0.38815E-06   -0.61684E-06  4296   0.189E-02
   1 F= -.39326810E+03 E0= -.39326810E+03  d E =-.323496E-73
  in kB      -5.26222    -5.27478   -21.13977     0.00000     0.00000     0.06448
  largest force 17.5 meV/Å
point 6
DAV:  11    -0.393268028832E+03    0.13883E-05   -0.29240E-06  3416   0.274E-02
   1 F= -.39326803E+03 E0= -.39326803E+03  d E =-.961752E-11
  in kB      -5.28324    -5.13167   -21.18070     0.00000     0.00000    -0.01337
  largest force 27.4 meV/Å
point 7
DAV:  12    -0.393268038174E+03   -0.73834E-06   -0.16636E-06  2736   0.167E-02
   1 F= -.39326804E+03 E0= -.39326804E+03  d E =-.161677E-73
  in kB      -4.85695    -4.90862   -21.12084     0.00000     0.00000     0.01650
  largest force 16.3 meV/Å
point 8
DAV:  11    -0.393267930401E+03   -0.11532E-05   -0.66564E-06  3560   0.230E-02
   1 F= -.39326793E+03 E0= -.39326793E+03  d E =-.340164E-74
  in kB      -4.22871    -4.31778   -21.18173     0.00000     0.00000    -0.09660
  largest force 55.5 meV/Å
point 9
DAV:  10    -0.393268027650E+03    0.96292E-06   -0.93513E-06  3864   0.198E-02
   1 F= -.39326803E+03 E0= -.39326803E+03  d E =-.838873E-74
  in kB      -4.70447    -4.77424   -21.14337     0.00000     0.00000    -0.00195
  largest force 14.1 meV/Å
```

The last point's cell, positions and forces are:

```
  volume of cell :      555.48
      direct lattice vectors                 reciprocal lattice vectors
    -0.000000000 -5.412315112  0.000000000     0.000000000 -0.184763817  0.000000000
    -7.121058421  0.000000000  0.002561938    -0.140428962  0.000000000 -0.001108354
     0.113753056 -0.000000000-14.412566237    -0.000024962  0.000000000 -0.069384093

 POSITION                                       TOTAL-FORCE (eV/Angst)
 -----------------------------------------------------------------------------------
     -6.92451     -1.35308    -12.90663         0.008982      0.000000      0.004109
     -0.08279     -4.05924     -1.50338        -0.008982      0.000000     -0.004109
     -6.67492     -1.35308     -4.87845        -0.004959      0.000000      0.005466
     -0.33238     -4.05924     -9.53156         0.004959      0.000000     -0.005466
     -6.06780     -1.35308     -7.47908         0.002550      0.000000      0.005090
     -0.93951     -4.05924     -6.93093        -0.002550      0.000000     -0.005090
     -2.06039     -1.35308     -0.18241         0.002823      0.000000      0.012982
     -4.94691     -4.05924    -14.22759        -0.002823      0.000000     -0.012982
     -2.46110     -5.40625     -3.64042         0.000666     -0.000552      0.000353
     -2.46110     -2.71223     -3.64042         0.000666      0.000552      0.000353
     -4.54621     -0.00607    -10.76958        -0.000666      0.000552     -0.000353
     -4.54621     -2.70009    -10.76958        -0.000666     -0.000552     -0.000353
     -2.49736     -2.70194     -8.62482        -0.000594      0.000944     -0.000021
     -2.02025     -0.00997    -12.26809        -0.000731      0.002563      0.000557
     -4.98706     -2.71613     -2.14191         0.000731      0.002563     -0.000557
     -4.50995     -5.40810     -5.78519         0.000594      0.000944      0.000021
     -4.98706     -5.40235     -2.14191         0.000731     -0.002563     -0.000557
     -4.50995     -2.71037     -5.78519         0.000594     -0.000944      0.000021
     -2.49736     -0.00421     -8.62482        -0.000594     -0.000944     -0.000021
     -2.02025     -2.69619    -12.26809        -0.000731     -0.002563      0.000557
     -0.43416     -1.35308     -2.32926         0.002558      0.000000     -0.001851
     -0.11664     -4.05924     -4.42699         0.001083      0.000000     -0.001276
     -6.89066     -1.35308     -9.98301        -0.001083      0.000000      0.001276
     -6.57314     -4.05924    -12.08075        -0.002558      0.000000      0.001851
     -1.98381     -1.35308     -6.15959         0.000327      0.000000      0.000639
     -5.02350     -4.05924     -8.25042        -0.000327      0.000000     -0.000639
     -4.46342     -1.35308    -13.29472        -0.001382      0.000000     -0.003560
     -2.54389     -4.05924     -1.11528         0.001382      0.000000      0.003560
     -5.57251     -4.05924     -1.37903         0.006245      0.000000      0.011715
     -5.44827     -1.35308     -5.96932         0.003478      0.000000     -0.013712
     -1.55903     -4.05924     -8.44068        -0.003478      0.000000      0.013712
     -1.43479     -1.35308    -13.03097        -0.006245      0.000000     -0.011715
     -3.30687     -4.05924    -11.44134        -0.009945      0.000000      0.004758
     -3.70044     -1.35308     -2.96866         0.009945      0.000000     -0.004758
     -3.49338     -4.05924     -4.62411         0.008431      0.000000     -0.010408
     -3.51392     -1.35308     -9.78590        -0.008431      0.000000      0.010408
 -----------------------------------------------------------------------------------
    total drift:                               -0.000000      0.000000     -0.000000
```

The levels, in eV, are:

```
on the mesh  k = 0.0000 0.0000 0.5000  highest filled 3.4146  lowest empty 4.5563
on the mesh  k = 0.2500 0.3333 0.0000  highest filled 3.3568  lowest empty 4.4415
```

The gap is 4.4415 − 3.4146 = 1.0269 eV.

Step 2:

```
point 1
DAV:  17    -0.392602800985E+03    0.17265E-05   -0.17556E-05  5848   0.411E-02
   1 F= -.39260280E+03 E0= -.39260280E+03  d E =-.328124E-15
  in kB     -29.20523   -28.53299   -82.27914     0.00000     0.00000    -4.95023
  largest force 1850.6 meV/Å
point 2
DAV:  15    -0.392945278751E+03    0.24584E-06   -0.84728E-06  4568   0.244E-02
   1 F= -.39294528E+03 E0= -.39294528E+03  d E =-.576001E-25
  in kB      -4.80232    -3.74262   -29.26847     0.00000     0.00000     0.04650
  largest force 389.2 meV/Å
point 3
DAV:  12    -0.392958691083E+03    0.85607E-06   -0.83181E-06  4744   0.350E-02
   1 F= -.39295869E+03 E0= -.39295869E+03  d E =-.681094E-21
  in kB      -5.95501    -4.90779   -35.48131     0.00000     0.00000    -0.63988
  largest force 138.5 meV/Å
point 4
DAV:  12    -0.392960447536E+03   -0.12312E-05   -0.49472E-06  3592   0.242E-02
   1 F= -.39296045E+03 E0= -.39296045E+03  d E =-.450195E-16
  in kB      -4.93305    -4.98397   -34.85353     0.00000     0.00000    -0.05669
  largest force 56.7 meV/Å
point 5
DAV:  13    -0.392961762043E+03    0.52509E-06   -0.35093E-06  3312   0.192E-02
   1 F= -.39296176E+03 E0= -.39296176E+03  d E =-.106170E-15
  in kB      -5.09182    -5.22410   -33.47133     0.00000     0.00000     0.13745
  largest force 30.0 meV/Å
point 6
DAV:  14    -0.392961797377E+03   -0.72602E-06   -0.80536E-06  4608   0.213E-02
   1 F= -.39296180E+03 E0= -.39296180E+03  d E =-.163410E-15
  in kB      -7.38973    -6.31102   -33.10042     0.00000     0.00000    -0.32655
  largest force 229.2 meV/Å
point 7
DAV:  12    -0.392964522896E+03   -0.29636E-06   -0.21020E-06  3176   0.168E-02
   1 F= -.39296452E+03 E0= -.39296452E+03  d E =-.384561E-15
  in kB      -5.99832    -5.45600   -32.30706     0.00000     0.00000    -0.01656
  largest force 114.8 meV/Å
point 8
DAV:  12    -0.392965135192E+03   -0.14403E-05   -0.68161E-06  4072   0.267E-02
   1 F= -.39296514E+03 E0= -.39296514E+03  d E =-.190605E-12
  in kB      -3.46172    -3.98824   -31.65548     0.00000     0.00000     0.04833
  largest force 124.8 meV/Å
point 9
DAV:  12    -0.392966160717E+03    0.49889E-06   -0.69127E-06  4112   0.258E-02
   1 F= -.39296616E+03 E0= -.39296616E+03  d E =-.554049E-14
  in kB      -4.97711    -4.89920   -31.88797     0.00000     0.00000     0.04578
  largest force 17.6 meV/Å
point 10
DAV:  12    -0.392967192714E+03   -0.60388E-06   -0.28289E-06  3320   0.182E-02
   1 F= -.39296719E+03 E0= -.39296719E+03  d E =-.132320E-12
  in kB      -4.62591    -4.75017   -31.76402     0.00000     0.00000     0.00879
  largest force 24.8 meV/Å
point 11
DAV:  11    -0.392968248472E+03    0.30546E-06   -0.50810E-06  4040   0.270E-02
   1 F= -.39296825E+03 E0= -.39296825E+03  d E =-.576151E-12
  in kB      -5.03458    -4.96329   -31.67186     0.00000     0.00000    -0.06110
  largest force 30.1 meV/Å
point 12
DAV:  11    -0.392969204599E+03   -0.74478E-06   -0.65053E-06  4408   0.244E-02
   1 F= -.39296920E+03 E0= -.39296920E+03  d E =-.457130E-91
  in kB      -5.15540    -5.02966   -31.34403     0.00000     0.00000    -0.02984
  largest force 35.9 meV/Å
point 13
DAV:  10    -0.392969526406E+03   -0.11930E-05   -0.96347E-06  4648   0.244E-02
   1 F= -.39296953E+03 E0= -.39296953E+03  d E =-.745810E-90
  in kB      -4.83672    -4.87200   -30.88352     0.00000     0.00000     0.04566
  largest force 21.3 meV/Å
point 14
DAV:  15    -0.392965247308E+03   -0.14243E-06   -0.67347E-06  4240   0.232E-02
   1 F= -.39296525E+03 E0= -.39296525E+03  d E =-.391304E-20
  in kB      -2.51734    -3.89498   -26.62830     0.00000     0.00000     0.65567
  largest force 287.5 meV/Å
point 15
DAV:  14    -0.392970555555E+03   -0.10266E-05   -0.11894E-05  4896   0.207E-02
   1 F= -.39297056E+03 E0= -.39297056E+03  d E =-.295135E-21
  in kB      -4.26235    -4.62574   -29.99020     0.00000     0.00000     0.17657
  largest force 55.3 meV/Å
point 16
DAV:  11    -0.392971194194E+03   -0.53898E-06   -0.69749E-06  4248   0.232E-02
   1 F= -.39297119E+03 E0= -.39297119E+03  d E =-.135277E-19
  in kB      -4.10048    -4.57090   -29.61465     0.00000     0.00000     0.19863
  largest force 69.8 meV/Å
point 17
DAV:  12    -0.392973511424E+03    0.89336E-06   -0.30369E-06  3528   0.200E-02
   1 F= -.39297351E+03 E0= -.39297351E+03  d E =-.528200E-19
  in kB      -4.27729    -4.63838   -29.27838     0.00000     0.00000     0.13743
  largest force 90.7 meV/Å
point 18
DAV:  14    -0.392978005605E+03   -0.83507E-06   -0.92279E-06  4944   0.195E-02
   1 F= -.39297801E+03 E0= -.39297801E+03  d E =-.206340E-89
  in kB      -5.84130    -5.29444   -29.90500     0.00000     0.00000    -0.13559
  largest force 112.5 meV/Å
```

The last point's cell, positions and forces are:

```
  volume of cell :      568.59
      direct lattice vectors                 reciprocal lattice vectors
     0.000000000 -5.395979939  0.000000000     0.000000000 -0.185323150  0.000000000
    -7.029946472  0.000000000  0.000348568    -0.142248644 -0.000000000 -0.001019455
     0.107422088 -0.000000000-14.989032186    -0.000003308 -0.000000000 -0.066715472

 POSITION                                       TOTAL-FORCE (eV/Angst)
 -----------------------------------------------------------------------------------
      0.07610     -1.34899    -13.00671        -0.109229      0.000000     -0.027088
     -6.99862     -4.04698     -1.98197         0.109229      0.000000      0.027088
     -6.59793     -1.34899     -5.12173        -0.004870      0.000000      0.003959
     -0.32459     -4.04698     -9.86696         0.004870      0.000000     -0.003959
     -6.00502     -1.34899     -7.72990         0.005737      0.000000     -0.011476
     -0.91751     -4.04698     -7.25879        -0.005737      0.000000      0.011476
     -1.63289     -1.34899     -0.22953         0.023146      0.000000      0.096544
     -5.28963     -4.04698    -14.75916        -0.023146      0.000000     -0.096544
     -2.41822     -5.39322     -3.86747        -0.011350     -0.008219      0.011745
     -2.41822     -2.70075     -3.86747        -0.011350      0.008219      0.011745
     -4.50430     -0.00276    -11.12122         0.011350      0.008219     -0.011745
     -4.50430     -2.69523    -11.12122         0.011350     -0.008219     -0.011745
     -2.47886     -2.69139     -8.95512        -0.008701      0.005750     -0.009690
     -2.23673     -0.00322    -13.00507         0.010012     -0.023950     -0.038232
     -4.68580     -2.70121     -1.98362        -0.010012     -0.023950      0.038232
     -4.44366     -5.38938     -6.03357         0.008701      0.005750      0.009690
     -4.68580     -5.39276     -1.98362        -0.010012      0.023950      0.038232
     -4.44366     -2.70459     -6.03357         0.008701     -0.005750      0.009690
     -2.47886     -0.00660     -8.95512        -0.008701     -0.005750     -0.009690
     -2.23673     -2.69477    -13.00507         0.010012      0.023950     -0.038232
     -0.33062     -1.34899     -2.57786        -0.002118      0.000000     -0.023555
     -0.14126     -4.04698     -4.71954        -0.003450      0.000000      0.001196
     -6.78126     -1.34899    -10.26915         0.003450      0.000000     -0.001196
     -6.59190     -4.04698    -12.41083         0.002118      0.000000      0.023555
     -1.95962     -1.34899     -6.44181        -0.005155      0.000000      0.003194
     -4.96291     -4.04698     -8.54688         0.005155      0.000000     -0.003194
     -4.58206     -1.34899    -13.85268         0.009340      0.000000     -0.030161
     -2.34046     -4.04698     -1.13600        -0.009340      0.000000      0.030161
     -5.45604     -4.04698     -1.41469        -0.029665      0.000000     -0.103609
     -5.38097     -1.34899     -6.22203         0.013402      0.000000     -0.007056
     -1.54155     -4.04698     -8.76665        -0.013402      0.000000      0.007056
     -1.46648     -1.34899    -13.57399         0.029665      0.000000      0.103609
     -3.35258     -4.04698    -11.93854        -0.019935      0.000000     -0.062667
     -3.56995     -1.34899     -3.05014         0.019935      0.000000      0.062667
     -3.45865     -4.04698     -4.83682        -0.005715      0.000000      0.040303
     -3.46388     -1.34899    -10.15187         0.005715      0.000000     -0.040303
 -----------------------------------------------------------------------------------
    total drift:                               -0.000000      0.000000     -0.000000
```

The levels, in eV, are:

```
on the mesh  k = 0.0000 0.0000 0.5000  highest filled 3.3257  lowest empty 4.3837
on the mesh  k = 0.2500 0.3333 0.0000  highest filled 3.2132  lowest empty 4.2200
```

The gap is 4.2200 − 3.3257 = 0.8943 eV.

The table follows the longest of each kind of bond that the unstrained crystal has, which are the contacts within 1.2 times an atom's nearest distance and under 1 Å longer than the sum of the covalent radii, or else under 1.1 times that sum, counting only a cation's distances to anions. Together, the steps are:

| strain (%) | stress (GPa) | energy (meV/atom) | volume (Å³/atom) | space group | gap on the mesh (eV) | longest Cr–O (Å) | longest K–O (Å) | longest Pd–O (Å) |
| --- | --- | --- | --- | --- | --- | --- | --- | --- |
| 0.00 | -0.025 | 0.00 | 15.027 | P21/m | 1.026 | 1.660 | 2.993 | 2.056 |
| 4.00 | 1.580 | 3.05 | 15.430 | P21/m | 1.027 | 1.660 | 3.001 | 2.050 |
| 8.16 | 2.469 | 11.11 | 15.794 | P21/m | 0.894 | 1.659 | 3.348 | 2.052 |

At step 2 the atoms were still moving when the relaxation stopped, with a force of 113 meV/Å, so that row is no relaxed state. In the relaxed steps the other five stresses stay within 0.023 GPa of the unstrained cell's. The first step's rise in stress over its strain is 40.1 GPa, where the elastic tensor, calculated separately, gives 43.7 for a very small one. The work of a step is the mean of stress times volume at its two ends, times its logarithmic strain, summed over the components. Up to step 1 that comes to 3.0 meV per atom, against a rise in energy of 3.1.

The stress was at its highest in the last relaxed step, and the next step did not settle, so that stress, 1.58 GPa at a strain of 4.0%, is only a lower bound on this path's strength.

### The shear on (0 0 1) along [0 −1 0]

In Cartesian axes the plane's normal is (0.00, 0.00, 1.00), and the side that it faces slides along (0.00, -1.00, 0.00). Each step adds a strain of 5.3% to the last cell.

Step 1:

```
point 1
DAV:  14    -0.393105262193E+03   -0.43002E-06   -0.96888E-06  5824   0.364E-02
   1 F= -.39310526E+03 E0= -.39310526E+03  d E =-.106197E-12
  in kB      -3.91655    -3.45634    -4.32278    -0.71461    30.35145     0.05766
  largest force 1542.6 meV/Å
point 2
DAV:  13    -0.393272417998E+03   -0.10120E-06   -0.57555E-06  5024   0.252E-02
   1 F= -.39327242E+03 E0= -.39327242E+03  d E =-.224400E-48
  in kB      -4.95513    -5.08390    -6.77143     0.21798    10.21160    -0.42193
  largest force 162.8 meV/Å
point 3
DAV:  15    -0.393281753749E+03    0.43663E-06   -0.16129E-06  3784   0.163E-02
   1 F= -.39328175E+03 E0= -.39328175E+03  d E =-.850724E-36
  in kB      -6.30337    -6.74902    -6.62164    -0.57954     9.57346     0.76426
  largest force 197.3 meV/Å
point 4
DAV:  13    -0.393294857426E+03    0.12157E-05   -0.35251E-06  4248   0.300E-02
   1 F= -.39329486E+03 E0= -.39329486E+03  d E =-.589278E-30
  in kB      -5.83083    -6.80792    -5.62775     0.63437    10.18380     0.03272
  largest force 109.8 meV/Å
point 5
DAV:  14    -0.393295400947E+03   -0.65804E-06   -0.83354E-06  5816   0.207E-02
   1 F= -.39329540E+03 E0= -.39329540E+03  d E =-.144046E-27
  in kB      -5.71999    -6.17381    -6.96758     0.29590     9.58635     0.15200
  largest force 121.7 meV/Å
point 6
DAV:  13    -0.393299559641E+03    0.92504E-06   -0.12306E-05  4680   0.271E-02
   1 F= -.39329956E+03 E0= -.39329956E+03  d E =-.205296E-23
  in kB      -5.05564    -5.59124    -5.72154    -0.16126     9.38711    -0.03041
  largest force 56.4 meV/Å
point 7
DAV:  12    -0.393299888465E+03    0.17623E-05   -0.46638E-06  4512   0.280E-02
   1 F= -.39329989E+03 E0= -.39329989E+03  d E =-.325831E-24
  in kB      -5.24874    -5.47327    -5.32585     0.03260     9.22111    -0.04900
  largest force 30.6 meV/Å
point 8
DAV:  11    -0.393300320859E+03   -0.85702E-06   -0.12853E-05  5728   0.365E-02
   1 F= -.39330032E+03 E0= -.39330032E+03  d E =-.635787E-23
  in kB      -4.98087    -4.81845    -5.02532     0.04035     9.30570     0.07057
  largest force 19.6 meV/Å
point 9
DAV:  11    -0.393300279141E+03   -0.45481E-06   -0.21875E-06  3856   0.317E-02
   1 F= -.39330028E+03 E0= -.39330028E+03  d E =-.220584E-23
  in kB      -5.26600    -5.44552    -5.55445    -0.07536     9.34380    -0.01828
  largest force 29.2 meV/Å
point 10
DAV:  11    -0.393300332643E+03   -0.51236E-06   -0.10237E-05  5896   0.260E-02
   1 F= -.39330033E+03 E0= -.39330033E+03  d E =-.107389E-22
  in kB      -5.07720    -5.15227    -5.25933     0.02637     9.26655     0.06485
  largest force 12.0 meV/Å
```

The last point's cell, positions and forces are:

```
  volume of cell :      542.17
      direct lattice vectors                 reciprocal lattice vectors
    -0.013197152 -5.425859495 -0.000000466     0.000455384 -0.184303705 -0.009760710
    -7.177044970 -0.017414374 -0.006022152    -0.139333112  0.000338896 -0.000978678
     0.099586440  0.737584810-13.922580277     0.000060268 -0.000000140 -0.071825343

 POSITION                                       TOTAL-FORCE (eV/Angst)
 -----------------------------------------------------------------------------------
     -7.01152     -0.85337    -12.60161         0.000868     -0.000707      0.000342
     -0.07914     -3.85232     -1.32700        -0.000868      0.000707     -0.000342
     -6.72831     -1.11586     -4.68730         0.001216      0.000316     -0.000007
     -0.36235     -3.58982     -9.24130        -0.001216     -0.000316      0.000007
     -6.10879     -1.06885     -7.27083         0.001129     -0.000504     -0.000424
     -0.98186     -3.63684     -6.65777        -0.001129      0.000504      0.000424
     -2.15558     -1.27254     -0.20548        -0.000655      0.002207     -0.000751
     -4.93507     -3.43315    -13.72313         0.000655     -0.002207      0.000751
     -2.51283     -5.20241     -3.52321         0.000642     -0.000293      0.000742
     -2.46710     -2.50144     -3.42452         0.000887     -0.000010      0.000527
     -4.57783      0.49672    -10.40540        -0.000642      0.000293     -0.000742
     -4.62355     -2.20425    -10.50408        -0.000887      0.000010     -0.000527
     -2.58644     -2.31922     -8.34445        -0.001361     -0.000893     -0.000440
     -1.96104      0.45269    -11.64745         0.000482     -0.002562     -0.001288
     -5.01598     -2.48335     -1.89195         0.001449      0.001585      0.000807
     -4.62339     -5.09282     -5.57815         0.000372     -0.000194     -0.001720
     -5.12961     -5.15838     -2.28115        -0.000482      0.002562      0.001288
     -4.50421     -2.38647     -5.58415         0.001361      0.000893      0.000440
     -2.46726      0.38713     -8.35045        -0.000372      0.000194      0.001720
     -2.07468     -2.22234    -12.03665        -0.001449     -0.001585     -0.000807
     -0.42540     -1.16290     -2.18242         0.001887      0.001008     -0.000533
     -0.11877     -3.82692     -4.23336         0.001412      0.000461      0.000136
     -6.97189     -0.87877     -9.69524        -0.001412     -0.000461     -0.000136
     -6.66526     -3.54279    -11.74618        -0.001887     -0.001008      0.000533
     -1.99871     -1.03425     -5.93399         0.000980      0.000605     -0.000279
     -5.09194     -3.67144     -7.99461        -0.000980     -0.000605      0.000279
     -4.52254     -0.74587    -12.88965        -0.001020     -0.000958     -0.000105
     -2.56812     -3.95982     -1.03895         0.001020      0.000958      0.000105
     -5.62048     -3.91763     -1.31076         0.001763     -0.004611     -0.003388
     -5.49012     -1.06275     -5.76262         0.000444      0.002403      0.001451
     -1.60053     -3.64294     -8.16598        -0.000444     -0.002403     -0.001451
     -1.47017     -0.78806    -12.61784        -0.001763      0.004611      0.003388
     -3.34388     -3.56937    -11.08334        -0.000937      0.000138      0.008554
     -3.74677     -1.13632     -2.84527         0.000937     -0.000138     -0.008554
     -3.52329     -3.79441     -4.45181         0.002013     -0.001789     -0.011669
     -3.56737     -0.91128     -9.47679        -0.002013      0.001789      0.011669
 -----------------------------------------------------------------------------------
    total drift:                                0.000000     -0.000000     -0.000000
```

The levels, in eV, are:

```
on the mesh  k = 0.0000 0.0000 0.5000  highest filled 3.6122  lowest empty 4.6843
on the mesh  k = -0.2500 0.3333 0.0000  highest filled 3.5501  lowest empty 4.5969
```

The gap is 4.5969 − 3.6122 = 0.9847 eV.

Step 2:

```
point 1
DAV:  19    -0.392944814691E+03   -0.19129E-06   -0.10895E-05  6672   0.287E-02
   1 F= -.39294481E+03 E0= -.39294481E+03  d E =-.141164E-17
  in kB      -4.07610    -5.39733    -5.55977    -0.26837    18.38666    -0.53107
  largest force 122.9 meV/Å
point 2
DAV:  13    -0.393018525580E+03    0.14986E-06   -0.85215E-06  5448   0.393E-02
   1 F= -.39301853E+03 E0= -.39301853E+03  d E =-.300744E-20
  in kB      -7.93325    -6.31887    -7.03055    -1.45490    19.61424    -0.01680
  largest force 177.1 meV/Å
point 3
DAV:  13    -0.393031660827E+03    0.94096E-06   -0.11230E-05  5744   0.246E-02
   1 F= -.39303166E+03 E0= -.39303166E+03  d E =-.242853E-22
  in kB      -6.40561    -6.75851    -6.26079    -0.40023    20.03250     0.00292
  largest force 91.5 meV/Å
point 4
DAV:  11    -0.393034258771E+03    0.16462E-05   -0.78052E-06  5712   0.331E-02
   1 F= -.39303426E+03 E0= -.39303426E+03  d E =-.656356E-23
  in kB      -5.22742    -5.80881    -5.27938    -0.05969    19.85040     0.22163
  largest force 77.5 meV/Å
point 5
DAV:  11    -0.393034333690E+03   -0.95386E-06   -0.79190E-06  5128   0.248E-02
   1 F= -.39303433E+03 E0= -.39303433E+03  d E =-.212997E-20
  in kB      -4.42466    -4.41448    -4.60937     0.15520    20.42991    -0.06260
  largest force 72.1 meV/Å
point 6
DAV:  11    -0.393034958424E+03    0.32965E-06   -0.42014E-06  4584   0.237E-02
   1 F= -.39303496E+03 E0= -.39303496E+03  d E =-.119847E-18
  in kB      -5.04112    -5.15020    -5.23525    -0.01331    20.08450    -0.04870
  largest force 11.5 meV/Å
point 7
DAV:  11    -0.393034913595E+03   -0.39690E-07   -0.45465E-06  4096   0.234E-02
   1 F= -.39303491E+03 E0= -.39303491E+03  d E =-.876717E-17
  in kB      -4.93241    -4.98531    -5.18650    -0.06022    20.27772    -0.09423
  largest force 18.8 meV/Å
point 8
DAV:  11    -0.393035033771E+03   -0.35210E-06   -0.39203E-06  3800   0.225E-02
   1 F= -.39303503E+03 E0= -.39303503E+03  d E =-.329573E-15
  in kB      -5.03299    -5.10945    -5.23695    -0.02624    20.22633    -0.04130
  largest force 8.5 meV/Å
```

The last point's cell, positions and forces are:

```
  volume of cell :      545.10
      direct lattice vectors                 reciprocal lattice vectors
    -0.021784674 -5.409366129  0.000057815     0.000785868 -0.184867916 -0.019432519
    -7.177214200 -0.028369585 -0.020363517    -0.139330114  0.000561105 -0.000679980
     0.074465501  1.476155370-14.040138154     0.000202085 -0.000001575 -0.071223464

 POSITION                                       TOTAL-FORCE (eV/Angst)
 -----------------------------------------------------------------------------------
     -7.00249     -0.32323    -12.64399        -0.002499      0.000155     -0.000738
     -0.12204     -3.63835     -1.41645         0.002499     -0.000155      0.000738
     -6.77255     -0.86243     -4.75860        -0.001848      0.000116      0.002589
     -0.35198     -3.09915     -9.30184         0.001848     -0.000116     -0.002589
     -6.12062     -0.77770     -7.33477        -0.002688     -0.001108     -0.002404
     -1.00391     -3.18388     -6.72568         0.002688      0.001108      0.002404
     -2.07154     -1.27393     -0.14614         0.002879     -0.000550      0.005011
     -5.05299     -2.68765    -13.91430        -0.002879      0.000550     -0.005011
     -2.58714     -4.97831     -3.58703        -0.000323     -0.000068      0.000431
     -2.48853     -2.29059     -3.42280        -0.000385     -0.000969     -0.000292
     -4.53740      1.01673    -10.47341         0.000323      0.000068     -0.000431
     -4.63600     -1.67099    -10.63765         0.000385      0.000969      0.000292
     -2.62733     -1.89626     -8.43262         0.000584      0.001136     -0.000955
     -1.92063      0.98540    -11.64344        -0.001789     -0.001158      0.000835
     -4.99986     -2.30581     -1.82611        -0.002080     -0.001508      0.001541
     -4.70880     -4.76188     -5.62413        -0.000375      0.000821      0.000247
     -5.20391     -4.94698     -2.41700         0.001789      0.001158     -0.000835
     -4.49720     -2.06532     -5.62782        -0.000584     -0.001136      0.000955
     -2.41573      0.80030     -8.43631         0.000375     -0.000821     -0.000247
     -2.12467     -1.65577    -12.23434         0.002080      0.001508     -0.001541
     -0.46629     -0.97378     -2.22771         0.000515     -0.001016      0.000761
     -0.17343     -3.56562     -4.29589        -0.000890      0.000571      0.001553
     -6.95110     -0.39596     -9.76456         0.000890     -0.000571     -0.001553
     -6.65824     -2.98780    -11.83273        -0.000515      0.001016     -0.000761
     -2.03724     -0.69049     -6.00516         0.000519      0.000768     -0.000352
     -5.08729     -3.27109     -8.05529        -0.000519     -0.000768      0.000352
     -4.51847     -0.09877    -12.99123         0.002045      0.001122      0.000852
     -2.60606     -3.86281     -1.06921        -0.002045     -0.001122     -0.000852
     -5.66839     -3.76289     -1.36732        -0.001264      0.002674      0.007301
     -5.52321     -0.77293     -5.81836        -0.000769      0.002021      0.002655
     -1.60132     -3.18865     -8.24208         0.000769     -0.002021     -0.002655
     -1.45615     -0.19869    -12.69312         0.001264     -0.002674     -0.007301
     -3.33616     -3.02154    -11.18396         0.005124     -0.003445     -0.001267
     -3.78837     -0.94004     -2.87648        -0.005124      0.003445      0.001267
     -3.56747     -3.52516     -4.48757        -0.007047      0.002461      0.004063
     -3.55707     -0.43642     -9.57288         0.007047     -0.002461     -0.004063
 -----------------------------------------------------------------------------------
    total drift:                               -0.000000     -0.000000      0.000000
```

The levels, in eV, are:

```
on the mesh  k = 0.0000 0.0000 0.5000  highest filled 3.5897  lowest empty 4.6230
on the mesh  k = 0.5000 0.0000 0.5000  highest filled 3.4683  lowest empty 4.5249
```

The gap is 4.5249 − 3.5897 = 0.9352 eV.

Step 3:

```
point 1
DAV:  14    -0.392482971833E+03   -0.47988E-06   -0.62162E-06  5224   0.207E-02
   1 F= -.39248297E+03 E0= -.39248297E+03  d E =-.229169E-11
  in kB      -4.34716    -5.17827    -5.18250     0.29711    29.81836    -0.54099
  largest force 134.1 meV/Å
point 2
DAV:  13    -0.392554926047E+03    0.87914E-06   -0.63588E-06  5208   0.367E-02
   1 F= -.39255493E+03 E0= -.39255493E+03  d E =-.147069E-15
  in kB      -8.24228    -6.07795    -7.31474    -1.39821    30.62186    -0.21081
  largest force 196.4 meV/Å
point 3
DAV:  14    -0.392567900124E+03   -0.68054E-06   -0.31010E-06  4120   0.205E-02
   1 F= -.39256790E+03 E0= -.39256790E+03  d E =-.698802E-11
  in kB      -7.41549    -7.61683    -6.98741    -0.69960    31.13048    -0.02521
  largest force 165.5 meV/Å
point 4
DAV:  12    -0.392570824212E+03    0.70651E-06   -0.16852E-06  3896   0.173E-02
   1 F= -.39257082E+03 E0= -.39257082E+03  d E =-.206661E-66
  in kB      -4.25867    -5.03177    -4.34640     0.06638    30.72834     0.18782
  largest force 63.4 meV/Å
point 5
DAV:  12    -0.392571096130E+03   -0.11457E-05   -0.35782E-06  4176   0.202E-02
   1 F= -.39257110E+03 E0= -.39257110E+03  d E =-.154625E-63
  in kB      -4.68550    -4.56147    -4.97675    -0.08581    31.08689    -0.05250
  largest force 32.9 meV/Å
point 6
DAV:  13    -0.392571411666E+03    0.43375E-06   -0.25111E-06  3584   0.213E-02
   1 F= -.39257141E+03 E0= -.39257141E+03  d E =-.153059E-61
  in kB      -5.33459    -5.33210    -5.35887    -0.14618    31.06777    -0.02640
  largest force 15.7 meV/Å
point 7
DAV:  11    -0.392571281510E+03    0.30096E-06   -0.39869E-06  4032   0.230E-02
   1 F= -.39257128E+03 E0= -.39257128E+03  d E =-.136731E-58
  in kB      -5.04416    -5.04133    -5.27147    -0.03536    31.02430    -0.04817
  largest force 15.0 meV/Å
point 8
DAV:  11    -0.392571412709E+03    0.71646E-07   -0.15517E-05  6344   0.356E-02
   1 F= -.39257141E+03 E0= -.39257141E+03  d E =-.213205E-56
  in kB      -4.77356    -4.92498    -5.00742    -0.00021    31.05847    -0.04170
  largest force 10.4 meV/Å
point 9
DAV:  10    -0.392571518409E+03    0.69178E-06   -0.59887E-06  3712   0.233E-02
   1 F= -.39257152E+03 E0= -.39257152E+03  d E =-.505591E-54
  in kB      -4.97487    -5.04325    -5.13935    -0.03903    31.06996    -0.02216
  largest force 15.9 meV/Å
```

The last point's cell, positions and forces are:

```
  volume of cell :      549.44
      direct lattice vectors                 reciprocal lattice vectors
    -0.021770988 -5.397496651  0.000062490     0.000854485 -0.185274856 -0.029022172
    -7.181979462 -0.027096458 -0.038474022    -0.139237870  0.000561617 -0.000304051
     0.039906888  2.220406281-14.173692977     0.000377960 -0.000002341 -0.070552545

 POSITION                                       TOTAL-FORCE (eV/Angst)
 -----------------------------------------------------------------------------------
     -6.99393      0.22936    -12.70910        -0.004317     -0.000402     -0.000025
     -0.16991     -3.43355     -1.50300         0.004317      0.000402      0.000025
     -6.83541     -0.58593     -4.83862        -0.004321     -0.000698      0.005374
     -0.32843     -2.61826     -9.37349         0.004321      0.000698     -0.005374
     -6.14171     -0.47159     -7.40517        -0.003102     -0.001737     -0.003109
     -1.02214     -2.73260     -6.80693         0.003102      0.001737      0.003109
     -1.97826     -1.31814     -0.07341         0.001518     -0.000866      0.002700
     -5.18558     -1.88605    -14.13870        -0.001518      0.000866     -0.002700
     -2.66687     -4.74744     -3.65464         0.000731      0.000713      0.000771
     -2.52462     -2.07091     -3.42861         0.000005     -0.000528      0.001842
     -4.49697      1.54325    -10.55746        -0.000731     -0.000713     -0.000771
     -4.63923     -1.13327    -10.78349        -0.000005      0.000528     -0.001842
     -2.64575     -1.46004     -8.54090        -0.001154      0.001545      0.000609
     -1.88340      1.53249    -11.67379        -0.001667     -0.001628     -0.001746
     -5.00901     -2.12982     -1.80335         0.000601     -0.002239      0.000557
     -4.79059     -4.43360     -5.67644         0.002400      0.003929      0.001634
     -5.28045     -4.73668     -2.53831         0.001667      0.001628      0.001746
     -4.51809     -1.74415     -5.67121         0.001154     -0.001545     -0.000609
     -2.37326      1.22942     -8.53566        -0.002400     -0.003929     -0.001634
     -2.15483     -1.07437    -12.40876        -0.000601      0.002239     -0.000557
     -0.51797     -0.77965     -2.26083        -0.000305     -0.000242      0.000282
     -0.23221     -3.29060     -4.37003        -0.000069      0.000607      0.000013
     -6.93163      0.08642     -9.84208         0.000069     -0.000607     -0.000013
     -6.64587     -2.42454    -11.95127         0.000305      0.000242     -0.000282
     -2.08965     -0.32605     -6.09117        -0.000597     -0.000408     -0.000279
     -5.07419     -2.87814     -8.12093         0.000597      0.000408      0.000279
     -4.51119      0.53313    -13.08467         0.001148      0.000324      0.000433
     -2.65265     -3.73731     -1.12744        -0.001148     -0.000324     -0.000433
     -5.72692     -3.59458     -1.43519        -0.006254      0.001245      0.002806
     -5.57151     -0.47416     -5.87876        -0.002814      0.001467     -0.006298
     -1.59233     -2.73002     -8.33335         0.002814     -0.001467      0.006298
     -1.43692      0.39039    -12.77691         0.006254     -0.001245     -0.002806
     -3.31974     -2.47024    -11.29668        -0.000185      0.003767     -0.015500
     -3.84411     -0.73395     -2.91543         0.000185     -0.003767      0.015500
     -3.62144     -3.25294     -4.52615        -0.011095     -0.001599      0.010406
     -3.54241      0.04875     -9.68596         0.011095      0.001599     -0.010406
 -----------------------------------------------------------------------------------
    total drift:                               -0.000000     -0.000000     -0.000000
```

The levels, in eV, are:

```
on the mesh  k = 0.0000 0.0000 0.5000  highest filled 3.5428  lowest empty 4.5543
on the mesh  k = 0.5000 0.0000 0.5000  highest filled 3.4192  lowest empty 4.4526
```

The gap is 4.4526 − 3.5428 = 0.9098 eV.

Step 4:

```
point 1
DAV:  15    -0.391699539346E+03    0.15842E-05   -0.26937E-06  4288   0.295E-02
   1 F= -.39169954E+03 E0= -.39169954E+03  d E =-.148458E-74
  in kB      -3.00588    -2.63387    -1.94576     0.53185    64.56373    -0.44685
  largest force 1759.8 meV/Å
point 2
DAV:  14    -0.391890550382E+03    0.99459E-06   -0.16202E-05  6608   0.466E-02
   1 F= -.39189055E+03 E0= -.39189055E+03  d E =-.377299E-64
  in kB      -5.77884    -6.26243    -4.59512    -0.39734    40.20557    -0.74959
  largest force 244.4 meV/Å
point 3
DAV:  13    -0.391906868784E+03   -0.68638E-06   -0.10663E-05  5872   0.313E-02
   1 F= -.39190687E+03 E0= -.39190687E+03  d E =-.166002E-40
  in kB      -3.58234    -1.97672    -3.20731    -0.02384    40.52121     0.31268
  largest force 173.7 meV/Å
point 4
DAV:  15    -0.391916742675E+03    0.48348E-06   -0.24105E-06  3888   0.204E-02
   1 F= -.39191674E+03 E0= -.39191674E+03  d E =-.200713E-40
  in kB      -4.97399    -4.63490    -5.21678    -0.01941    41.21141    -0.17292
  largest force 46.5 meV/Å
point 5
DAV:  15    -0.391917742975E+03    0.16186E-05   -0.81811E-06  5112   0.328E-02
   1 F= -.39191774E+03 E0= -.39191774E+03  d E =-.201336E-43
  in kB      -5.26502    -5.69122    -4.81584    -0.00484    40.39627    -0.05338
  largest force 52.7 meV/Å
point 6
DAV:  12    -0.391918856580E+03    0.15768E-05   -0.87058E-06  5160   0.298E-02
   1 F= -.39191886E+03 E0= -.39191886E+03  d E =-.124322E-42
  in kB      -4.95614    -5.05427    -5.04607     0.04567    39.67793     0.02883
  largest force 30.0 meV/Å
point 7
DAV:  12    -0.391918813050E+03    0.36427E-06   -0.65980E-06  4904   0.259E-02
   1 F= -.39191881E+03 E0= -.39191881E+03  d E =-.318650E-42
  in kB      -5.05374    -4.82432    -5.03378     0.16317    40.03818    -0.09523
  largest force 19.9 meV/Å
point 8
DAV:  14    -0.391919100919E+03    0.12777E-06   -0.47797E-06  3808   0.168E-02
   1 F= -.39191910E+03 E0= -.39191910E+03  d E =-.986216E-43
  in kB      -4.88018    -4.90467    -5.05095     0.08219    39.92301    -0.04328
  largest force 5.8 meV/Å
point 9
DAV:  11    -0.391919133993E+03    0.14628E-06   -0.31079E-06  3824   0.226E-02
   1 F= -.39191913E+03 E0= -.39191913E+03  d E =-.103399E-43
  in kB      -4.94436    -4.85663    -5.02450     0.05285    39.92672    -0.07568
  largest force 20.3 meV/Å
point 10
DAV:  11    -0.391919315713E+03   -0.59794E-07   -0.37668E-06  3808   0.178E-02
   1 F= -.39191932E+03 E0= -.39191932E+03  d E =-.358816E-43
  in kB      -5.03550    -5.05072    -5.11326     0.10529    39.84098    -0.07113
  largest force 11.2 meV/Å
```

The last point's cell, positions and forces are:

```
  volume of cell :      557.29
      direct lattice vectors                 reciprocal lattice vectors
     0.001951078 -5.391720686 -0.000040684     0.000222586 -0.185469178 -0.038394886
    -7.197118960  0.006593542 -0.073574225    -0.138948519 -0.000050284  0.000389921
    -0.041378028  2.973029105-14.361664629     0.000711827  0.000000783 -0.069631700

 POSITION                                       TOTAL-FORCE (eV/Angst)
 -----------------------------------------------------------------------------------
     -7.02670      0.79673    -12.78345        -0.002305     -0.000518     -0.000489
     -0.20985     -3.20883     -1.65183         0.002305      0.000518      0.000489
     -6.91676     -0.25091     -4.95533         0.002693     -0.001188     -0.000684
     -0.31979     -2.16119     -9.47995        -0.002693      0.001188      0.000684
     -6.18388     -0.12191     -7.51310        -0.000129      0.000157      0.002936
     -1.05266     -2.29019     -6.92218         0.000129     -0.000157     -0.002936
     -1.87934      1.57360    -14.32384         0.001382      0.001232     -0.002008
     -5.35720     -3.98570     -0.11144        -0.001382     -0.001232      0.002008
     -2.73675     -4.46680     -3.77402        -0.000030      0.001484     -0.000530
     -2.56799     -1.79633     -3.48074         0.000378      0.002807     -0.004758
     -4.49980      2.05470    -10.66126         0.000030     -0.001484      0.000530
     -4.66855     -0.61577    -10.95454        -0.000378     -0.002807      0.004758
     -2.66844     -1.02878     -8.68576        -0.000855     -0.000725     -0.000652
     -1.89945      2.06466    -11.73750         0.003664     -0.002017      0.002079
     -5.02209     -1.90700     -1.83273        -0.001718     -0.000716      0.000966
     -4.85936     -4.06891     -5.77587         0.000104      0.000365      0.000821
     -5.33709     -4.47676     -2.69778        -0.003664      0.002017     -0.002079
     -4.56810     -1.38332     -5.74952         0.000855      0.000725      0.000652
     -2.37719      1.65681     -8.65941        -0.000104     -0.000365     -0.000821
     -2.21446     -0.50510    -12.60255         0.001718      0.000716     -0.000966
     -0.57364     -0.56053     -2.28823         0.001314      0.001834     -0.001614
     -0.28869     -2.98578     -4.48262        -0.002800      0.001101     -0.002625
     -6.94786      0.57369     -9.95266         0.002800     -0.001101      0.002625
     -6.66290     -1.85157    -12.14705        -0.001314     -0.001834      0.001614
     -2.15378      0.05809     -6.21372        -0.001289     -0.000974      0.000930
     -5.08276     -2.47019     -8.22156         0.001289      0.000974     -0.000930
     -4.53089      1.09379    -13.16542        -0.000544      0.001581     -0.002419
     -2.70565     -3.50589     -1.26986         0.000544     -0.001581      0.002419
     -5.79007     -3.37117     -1.55949         0.000398      0.001961     -0.002270
     -5.63903     -0.12882     -5.97755        -0.002929      0.004677     -0.003139
     -1.59751     -2.28328     -8.45773         0.002929     -0.004677      0.003139
     -1.44647      0.95907    -12.87579        -0.000398     -0.001961      0.002270
     -3.32791     -1.93975    -11.43494        -0.005309     -0.008190      0.005524
     -3.90864     -0.47235     -3.00034         0.005309      0.008190     -0.005524
     -3.67650     -2.93589     -4.60939         0.002628      0.004003     -0.003986
     -3.56005      0.52379     -9.82589        -0.002628     -0.004003      0.003986
 -----------------------------------------------------------------------------------
    total drift:                                0.000000      0.000000     -0.000000
```

The levels, in eV, are:

```
on the mesh  k = 0.0000 0.0000 0.5000  highest filled 3.4438  lowest empty 4.4529
on the mesh  k = 0.5000 0.0000 0.5000  highest filled 3.3124  lowest empty 4.3518
```

The gap is 4.3518 − 3.4438 = 0.9080 eV.

Step 5:

```
point 1
DAV:  16    -0.390869551570E+03    0.55369E-06   -0.17221E-06  4192   0.168E-02
   1 F= -.39086955E+03 E0= -.39086955E+03  d E =-.731309E-20
  in kB      -2.18124    -2.85876    -0.96471     1.12027    73.55615    -0.31448
  largest force 1797.2 meV/Å
point 2
DAV:  15    -0.391094752757E+03    0.72638E-06   -0.56211E-06  4560   0.231E-02
   1 F= -.39109475E+03 E0= -.39109475E+03  d E =-.143220E-34
  in kB      -4.61795    -5.23004    -2.62121    -0.31461    47.34883    -0.38663
  largest force 232.5 meV/Å
point 3
DAV:  15    -0.391127117743E+03   -0.95257E-07   -0.39490E-06  4240   0.229E-02
   1 F= -.39112712E+03 E0= -.39112712E+03  d E =-.307109E-31
  in kB      -4.52252    -2.37648    -3.07932    -0.55161    43.93942     0.37499
  largest force 249.7 meV/Å
point 4
DAV:  16    -0.391175513825E+03   -0.93829E-06   -0.86294E-06  5176   0.268E-02
   1 F= -.39117551E+03 E0= -.39117551E+03  d E =-.432675E-37
  in kB      -5.96402    -4.93177    -4.51796    -0.88943    41.98629     0.53360
  largest force 290.5 meV/Å
point 5
DAV:  18    -0.391241191952E+03    0.71507E-06   -0.16030E-06  3496   0.170E-02
   1 F= -.39124119E+03 E0= -.39124119E+03  d E =-.100304E-33
  in kB      -5.51793    -7.01331    -4.79532     0.71324    39.06533    -0.26264
  largest force 367.7 meV/Å
point 6
DAV:  16    -0.391323602580E+03   -0.12364E-05   -0.26087E-06  4208   0.179E-02
   1 F= -.39132360E+03 E0= -.39132360E+03  d E =-.879654E-34
  in kB      -4.26962    -7.91657    -3.90726     2.03773    34.50114    -0.73620
  largest force 398.0 meV/Å
point 7
DAV:  15    -0.391409354708E+03   -0.89642E-06   -0.45623E-06  4408   0.252E-02
   1 F= -.39140935E+03 E0= -.39140935E+03  d E =-.171608E-35
  in kB      -3.71286    -7.01470    -2.10426     2.22041    29.74071    -1.09052
  largest force 492.4 meV/Å
point 8
DAV:  18    -0.391509271904E+03    0.65784E-06   -0.19841E-06  3640   0.130E-02
   1 F= -.39150927E+03 E0= -.39150927E+03  d E =-.352373E-38
  in kB      -2.85054    -5.85498    -1.01571     2.47695    23.96776    -1.40892
  largest force 501.9 meV/Å
point 9
DAV:  14    -0.391607538330E+03    0.15726E-06   -0.71837E-06  5600   0.201E-02
   1 F= -.39160754E+03 E0= -.39160754E+03  d E =-.417882E-32
  in kB      -3.58672    -2.65167     2.01964     1.79593    17.83371    -0.66291
  largest force 497.7 meV/Å
point 10
DAV:  21    -0.391727551791E+03   -0.65839E-06   -0.10342E-06  3208   0.125E-02
   1 F= -.39172755E+03 E0= -.39172755E+03  d E =-.100354E-35
  in kB      -4.46687    -3.29115    -2.65727     0.93534    15.49488    -1.73560
  largest force 398.7 meV/Å
point 11
DAV:  15    -0.391848792279E+03    0.10126E-05   -0.29654E-06  4360   0.230E-02
   1 F= -.39184879E+03 E0= -.39184879E+03  d E =-.278668E-45
  in kB      -3.38282    -2.65553    -4.50747    -0.34980    14.48756    -1.75093
  largest force 401.0 meV/Å
point 12
DAV:  20    -0.391953249442E+03    0.12864E-05   -0.97488E-07  3592   0.107E-02
   1 F= -.39195325E+03 E0= -.39195325E+03  d E =-.858083E-62
  in kB      -4.46233    -6.07124    -9.10547     0.48671    12.15293    -2.07403
  largest force 415.1 meV/Å
point 13
DAV:  19    -0.392043386859E+03   -0.25424E-06   -0.12212E-06  3520   0.143E-02
   1 F= -.39204339E+03 E0= -.39204339E+03  d E =-.571391E-65
  in kB      -3.61958    -3.01945    -5.00683    -0.03730     8.37340    -0.25654
  largest force 265.5 meV/Å
point 14
DAV:  18    -0.392090595617E+03    0.93730E-06   -0.14357E-06  3472   0.157E-02
   1 F= -.39209060E+03 E0= -.39209060E+03  d E =-.288869E-63
  in kB      -6.63627    -7.58815    -9.77363    -0.64631     7.12500    -0.31883
  largest force 467.4 meV/Å
point 15
DAV:  21    -0.392116401781E+03   -0.14667E-05   -0.66816E-07  3352   0.103E-02
   1 F= -.39211640E+03 E0= -.39211640E+03  d E =-.220748E-55
  in kB      -6.03870    -7.44075    -5.34238    -0.03896     4.67525     1.63691
  largest force 596.1 meV/Å
point 16
DAV:  16    -0.392165109411E+03    0.81319E-06   -0.40563E-06  4344   0.164E-02
   1 F= -.39216511E+03 E0= -.39216511E+03  d E =-.283731E-49
  in kB      -6.85394    -5.70962    -8.32890    -0.36438    -0.86212    -0.86279
  largest force 561.1 meV/Å
point 17
DAV:  17    -0.392194132813E+03   -0.63537E-06   -0.27362E-06  4328   0.172E-02
   1 F= -.39219413E+03 E0= -.39219413E+03  d E =-.311643E-72
  in kB      -7.81218    -4.41114    -8.63520    -3.70236     0.73835     0.06419
  largest force 535.1 meV/Å
point 18
DAV:  16    -0.392227962846E+03   -0.16172E-05   -0.27354E-06  4072   0.170E-02
   1 F= -.39222796E+03 E0= -.39222796E+03  d E =-.260354E-11
  in kB      -3.62434    -6.48046    -7.58406     2.06692    -2.66057     1.29416
  largest force 676.3 meV/Å
```

The last point's cell, positions and forces are:

```
  volume of cell :      599.74
      direct lattice vectors                 reciprocal lattice vectors
    -0.009836188 -5.453277740 -0.000062093     0.000214883 -0.183375829 -0.044853089
    -7.113577073 -0.005080913 -0.013307173    -0.140574869  0.000253567 -0.000835895
     0.098750558  3.781585422-15.460030952     0.000120999  0.000000518 -0.064682024

 POSITION                                       TOTAL-FORCE (eV/Angst)
 -----------------------------------------------------------------------------------
     -6.89845      0.41315    -13.26734        -0.027448     -0.025142      0.006476
     -0.12621     -2.08992     -2.20606         0.027448      0.025142     -0.006476
     -6.66576      0.51863     -5.45413         0.019726     -0.008498     -0.008275
     -0.35890     -2.19541    -10.01927        -0.019726      0.008498      0.008275
     -6.04986      0.55151     -8.04236         0.002670     -0.028159      0.050396
     -0.97481     -2.22828     -7.43104        -0.002670      0.028159     -0.050396
     -1.92299      0.58019    -14.91395        -0.043041     -0.103547     -0.156945
     -5.10167     -2.25697     -0.55945         0.043041      0.103547      0.156945
     -2.45900     -3.52901     -4.24697        -0.051004      0.021146     -0.070244
     -2.44290     -0.79635     -4.25320        -0.054110     -0.073638      0.087764
     -4.56567      1.85224    -11.22643         0.051004     -0.021146      0.070244
     -4.58176     -0.88042    -11.22020         0.054110      0.073638     -0.087764
     -2.55291     -0.88872     -9.11481         0.019362     -0.003376      0.060614
     -1.96038      1.80173    -12.52893         0.086119     -0.116636     -0.093096
     -4.96883     -0.78784     -2.81110        -0.385267     -0.493999      0.254729
     -4.54966     -3.51358     -6.34231         0.125546      0.084782      0.034032
     -5.06428     -3.47851     -2.94447        -0.086119      0.116636      0.093096
     -4.47175     -0.78806     -6.35859        -0.019362      0.003376     -0.060614
     -2.47500      1.83681     -9.13109        -0.125546     -0.084782     -0.034032
     -2.05584     -0.88894    -12.66230         0.385267      0.493999     -0.254729
     -0.41242      0.58151     -2.96058         0.002924     -0.014327      0.010495
     -0.08597     -2.19848     -5.01380         0.012373      0.016520     -0.008835
     -6.93869      0.52171    -10.45960        -0.012373     -0.016520      0.008835
     -6.61225     -2.25828    -12.51282        -0.002924      0.014327     -0.010495
     -1.97674      0.50788     -6.68725         0.032312      0.062248     -0.049858
     -5.04792     -2.18465     -8.78615        -0.032312     -0.062248      0.049858
     -4.41447      0.54887    -13.62461        -0.054234     -0.073132     -0.012827
     -2.61019     -2.22565     -1.84879         0.054234      0.073132      0.012827
     -5.60560     -2.15299     -2.09305         0.136299      0.059642     -0.321232
     -5.43023      0.55454     -6.53392        -0.179474     -0.024561     -0.044682
     -1.59443     -2.23131     -8.93948         0.179474      0.024561      0.044682
     -1.41906      0.47622    -13.38035        -0.136299     -0.059642      0.321232
     -3.31760     -2.23799    -11.87254        -0.225674     -0.267378      0.122023
     -3.70707      0.56122     -3.60086         0.225674      0.267378     -0.122023
     -3.47915     -2.15815     -5.23295         0.077331     -0.083319      0.159878
     -3.54552      0.48138    -10.24045        -0.077331      0.083319     -0.159878
 -----------------------------------------------------------------------------------
    total drift:                               -0.000000      0.000000     -0.000000
```

The levels, in eV, are:

```
on the mesh  k = 0.0000 0.0000 0.5000  highest filled 2.7755  lowest empty 3.9983
on the mesh  k = -0.2500 0.3333 0.0000  highest filled 2.7560  lowest empty 3.8764
```

The gap is 3.8764 − 2.7755 = 1.1009 eV.

The table follows the longest of each kind of bond that the unstrained crystal has, which are the contacts within 1.2 times an atom's nearest distance and under 1 Å longer than the sum of the covalent radii, or else under 1.1 times that sum, counting only a cation's distances to anions. Together, the steps are:

| strain (%) | stress (GPa) | energy (meV/atom) | volume (Å³/atom) | space group | gap on the mesh (eV) | longest Cr–O (Å) | longest K–O (Å) | longest Pd–O (Å) |
| --- | --- | --- | --- | --- | --- | --- | --- | --- |
| 0.00 | 0.000 | 0.00 | 15.027 | P21/m | 1.026 | 1.660 | 2.993 | 2.056 |
| 5.32 | 0.927 | 2.16 | 15.060 | P-1 | 0.985 | 1.661 | 3.091 | 2.082 |
| 10.65 | 2.023 | 9.53 | 15.142 | P-1 | 0.935 | 1.667 | 3.184 | 2.106 |
| 16.02 | 3.107 | 22.40 | 15.262 | P-1 | 0.910 | 1.672 | 3.263 | 2.131 |
| 21.45 | 3.984 | 40.52 | 15.480 | P-1 | 0.908 | 1.676 | 3.641 | 2.159 |
| 27.29 | -0.266 | 31.94 | 16.659 | P-1 | 1.101 | 1.669 | 6.885 | 2.060 |

At step 5 the atoms were still moving when the relaxation stopped, with a force of 676 meV/Å, so that row is no relaxed state. In the relaxed steps the other five stresses stay within 0.011 GPa of the unstrained cell's. The first step's rise in stress over its strain is 17.4 GPa, where the elastic tensor, calculated separately, gives 15.0 for a very small one. The work of a step is the mean of stress times volume at its two ends, times its logarithmic strain, summed over the components. Up to step 4 that comes to 40.6 meV per atom, against a rise in energy of 40.5.

The stress was at its highest in the last relaxed step, and the next step did not settle, so that stress, 3.98 GPa at a strain of 21.5%, is only a lower bound on this path's strength.

### All the loads

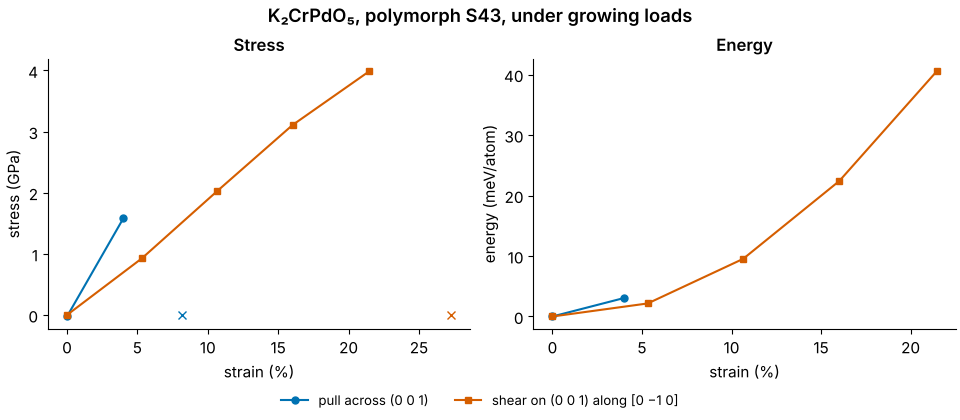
The stress (left) and the energy (right) of polymorph S43 along each load, with the other strains and the atoms relaxed at every step. A curve that ends without a peak gives only a lower bound on its strength. A cross at zero stress marks the strain of a further step, which isn't drawn since its atoms didn't settle.

In the pull across (0 0 1), the atoms were still moving when the last step stopped, with a force of 113 meV/Å. In the shear on (0 0 1) along [0 −1 0], the atoms were still moving when the last step stopped, with a force of 676 meV/Å. By then the volume had changed by +7.6% in that step, so the structure may have been changing into another. These strengths are for a perfect crystal at 0 K, with its symmetry kept, and along these loads alone. The weakest direction may be another, and vibrations and flaws would lower them all. Their ranges come from the steps' size alone, and leave out the k-mesh and the functional's error.

## Vibrations at the zone centre, in DFT: polymorph S43 of K2CrPdO5

### The relaxed cell

Frequencies are curvatures of the energy at its minimum, and a low one moves a lot with a small error in the structure. So the cell and the atoms were relaxed again with the settings that give the forces: r²SCAN+rVV10 in our DFT code, with projector-augmented waves up to 500 eV and a mesh of 6×4×2 k-points through Γ. All the runs here are without spin polarisation or spin–orbit coupling. Our DFT code's steps follow, between which the energy can also shift slightly as the basis follows the cell. The aim was forces under 0.004 eV/Å and stresses under 0.01 GPa.

| Step | Energy above the lowest (meV/atom) | Largest force component (eV/Å) | Pressure (GPa) |
| --- | --- | --- | --- |
| 1 | 0.017 | 0.0352 | -0.049 |
| 2 | 0.002 | 0.0138 | 0.003 |
| 3 | 0.000 | 0.0117 | 0.005 |
| 4 | 0.000 | 0.0013 | 0.000 |

The volume went from 15.037 to 15.042 Å³ per atom. The total energy at rest is -1810.3610 eV per atom, which compares only with runs of the same build and settings. The space group is P2_1/m and the point group 2/m. The gap on this mesh is 1.03 eV. The primitive cell that it returned, averaged over that symmetry, has these vectors, as rows in Å. They fix the Cartesian axes x, y and z of every tensor below:

```
  0.0000   -5.4407    0.0000
 -7.1820    0.0000    0.0005
  0.1105    0.0000  -13.8588
```

The conventional cell, to whose axes a, b and c the modes' labels refer, is:

```
 7.1820   0.0000  -0.0005
 0.0000   5.4407   0.0000
-0.1105   0.0000  13.8588
```

| Atom | Fractional coordinates in the primitive cell |
| --- | --- |
| O1 | 0.75000 0.99224 0.90859 |
| O2 | 0.25000 0.00776 0.09141 |
| O3 | 0.75000 0.93970 0.33533 |
| O4 | 0.25000 0.06030 0.66467 |
| O5 | 0.75000 0.85860 0.52192 |
| O6 | 0.25000 0.14140 0.47808 |
| O7 | 0.75000 0.30808 0.01708 |
| O8 | 0.25000 0.69192 0.98292 |
| O9 | 0.49909 0.34684 0.24984 |
| O10 | 0.00091 0.34684 0.24984 |
| O11 | 0.50091 0.65316 0.75016 |
| O12 | 0.99909 0.65316 0.75016 |
| O13 | 0.99966 0.36074 0.59922 |
| O14 | 0.50214 0.29340 0.85015 |
| O15 | 0.00214 0.70660 0.14985 |
| O16 | 0.49966 0.63926 0.40078 |
| O17 | 0.49786 0.70660 0.14985 |
| O18 | 0.00034 0.63926 0.40078 |
| O19 | 0.50034 0.36074 0.59922 |
| O20 | 0.99786 0.29340 0.85015 |
| K1 | 0.75000 0.05892 0.15520 |
| K2 | 0.25000 0.01603 0.30323 |
| K3 | 0.75000 0.98397 0.69677 |
| K4 | 0.25000 0.94108 0.84480 |
| K5 | 0.75000 0.28236 0.42570 |
| K6 | 0.25000 0.71764 0.57430 |
| K7 | 0.75000 0.64496 0.92531 |
| K8 | 0.25000 0.35504 0.07469 |
| Cr1 | 0.25000 0.77982 0.09256 |
| Cr2 | 0.75000 0.76933 0.41345 |
| Cr3 | 0.25000 0.23067 0.58655 |
| Cr4 | 0.75000 0.22018 0.90744 |
| Pd1 | 0.25000 0.47786 0.79535 |
| Pd2 | 0.75000 0.52214 0.20465 |
| Pd3 | 0.25000 0.49227 0.31997 |
| Pd4 | 0.75000 0.50773 0.68003 |

### Displaced cells and force constants

Each atom that symmetry doesn't relate to an earlier one was moved by 0.015 Å, in as many directions as its site's symmetry needs, and in both senses unless symmetry turns one into the other. That takes 66 cells, where there would be 216 without symmetry. Our DFT code returned these energies in eV (at zero smearing) and forces along x, y and z in eV/Å, with the shifts in Å:

```
at rest; energy -65172.997454
O1 -0.00135 0.00000 0.00046
O2 0.00135 0.00000 -0.00046
O3 0.00066 0.00000 -0.00116
O4 -0.00066 0.00000 0.00116
O5 -0.00053 0.00000 0.00008
O6 0.00053 0.00000 -0.00008
O7 0.00013 0.00000 0.00092
O8 -0.00013 0.00000 -0.00092
O9 0.00020 -0.00021 -0.00022
O10 0.00020 0.00021 -0.00022
O11 -0.00020 0.00021 0.00022
O12 -0.00020 -0.00021 0.00022
O13 0.00014 -0.00015 -0.00005
O14 -0.00004 0.00008 0.00003
O15 0.00004 0.00008 -0.00003
O16 -0.00014 -0.00015 0.00005
O17 0.00004 -0.00008 -0.00003
O18 -0.00014 0.00015 0.00005
O19 0.00014 0.00015 -0.00005
O20 -0.00004 -0.00008 0.00003
K1 -0.00039 0.00000 0.00125
K2 0.00006 0.00000 0.00021
K3 -0.00006 0.00000 -0.00021
K4 0.00039 0.00000 -0.00125
K5 -0.00003 0.00000 -0.00027
K6 0.00003 0.00000 0.00027
K7 0.00118 0.00000 -0.00095
K8 -0.00118 0.00000 0.00095
Cr1 -0.00020 0.00000 0.00113
Cr2 -0.00117 0.00000 0.00131
Cr3 0.00117 0.00000 -0.00131
Cr4 0.00020 0.00000 -0.00113
Pd1 -0.00032 0.00000 0.00044
Pd2 0.00032 0.00000 -0.00044
Pd3 -0.00082 0.00000 -0.00022
Pd4 0.00082 0.00000 0.00022

O1 moved by -0.01196 -0.00906 0.00000; energy -65172.994341
O1 0.49872 0.03623 -0.01139
O2 0.00031 -0.00159 0.00215
O3 0.00033 0.00000 -0.00023
O4 0.00270 -0.00007 -0.00131
O5 -0.00034 -0.00001 0.00140
O6 0.00169 0.00000 0.00293
O7 -0.01192 0.00358 -0.03081
O8 -0.00271 -0.00129 0.00546
O9 0.00002 -0.00043 -0.00010
O10 -0.00001 0.00045 -0.00015
O11 -0.00688 -0.00239 -0.00350
O12 -0.00654 0.00188 -0.00279
O13 0.00122 -0.00076 0.00062
O14 0.01203 0.02728 0.01399
O15 -0.00070 -0.00010 0.00181
O16 -0.00010 0.00006 0.00045
O17 -0.00072 -0.00029 0.00181
O18 -0.00010 -0.00006 0.00045
O19 0.00132 0.00096 0.00062
O20 -0.02254 -0.01982 0.01268
K1 -0.00383 -0.00072 -0.00119
K2 -0.00016 0.00000 -0.00102
K3 -0.00179 -0.00051 0.00509
K4 -0.00360 -0.00123 0.00414
K5 0.00000 0.00000 -0.00136
K6 0.00068 0.00002 -0.00068
K7 -0.01409 0.00016 0.00272
K8 -0.00113 0.00044 0.00291
Cr1 0.00179 0.00136 -0.00907
Cr2 -0.00131 0.00000 -0.00068
Cr3 -0.00321 0.00003 -0.00285
Cr4 -0.43861 -0.04640 0.01069
Pd1 -0.00127 0.00399 -0.00213
Pd2 0.00084 -0.00011 -0.00152
Pd3 -0.00101 0.00001 -0.00055
Pd4 0.00091 -0.00068 0.00140

O1 moved by 0.01196 0.00906 0.00000; energy -65172.994403
O1 -0.47521 -0.03950 0.01187
O2 0.00231 0.00165 -0.00303
O3 0.00099 0.00000 -0.00208
O4 -0.00398 0.00007 0.00360
O5 -0.00074 0.00000 -0.00126
O6 -0.00062 0.00001 -0.00308
O7 0.01219 -0.00348 0.03183
O8 0.00242 0.00134 -0.00733
O9 0.00039 0.00001 -0.00034
O10 0.00041 -0.00004 -0.00031
O11 0.00649 0.00279 0.00398
O12 0.00605 -0.00230 0.00324
O13 -0.00093 0.00044 -0.00070
O14 -0.01154 -0.02633 -0.01345
O15 0.00077 0.00027 -0.00187
O16 -0.00019 -0.00035 -0.00035
O17 0.00081 0.00012 -0.00188
O18 -0.00019 0.00037 -0.00036
O19 -0.00102 -0.00067 -0.00072
O20 0.02169 0.01892 -0.01206
K1 0.00303 0.00072 0.00359
K2 0.00029 -0.00001 0.00144
K3 0.00169 0.00054 -0.00542
K4 0.00449 0.00133 -0.00645
K5 -0.00006 0.00000 0.00082
K6 -0.00061 -0.00002 0.00122
K7 0.01803 -0.00034 -0.00477
K8 -0.00126 -0.00043 -0.00099
Cr1 -0.00208 -0.00142 0.01136
Cr2 -0.00102 0.00000 0.00331
Cr3 0.00553 -0.00003 0.00024
Cr4 0.41130 0.04938 -0.01275
Pd1 0.00069 -0.00382 0.00295
Pd2 -0.00019 0.00012 0.00065
Pd3 -0.00062 -0.00001 0.00012
Pd4 0.00070 0.00067 -0.00101

O1 moved by 0.00012 0.00000 -0.01500; energy -65172.997006
O1 -0.02243 0.00000 0.05916
O2 0.00463 0.00000 -0.00264
O3 0.00127 0.00000 -0.00232
O4 0.00139 0.00000 -0.00093
O5 -0.00224 0.00000 -0.00404
O6 -0.00012 0.00000 -0.00222
O7 -0.02898 0.00000 0.01817
O8 0.00090 0.00000 0.00027
O9 0.00006 0.00005 -0.00073
O10 0.00006 -0.00005 -0.00073
O11 -0.00265 -0.00048 -0.00015
O12 -0.00265 0.00048 -0.00015
O13 0.00056 -0.00008 -0.00032
O14 0.01647 0.00272 0.00583
O15 0.00056 -0.00009 -0.00078
O16 -0.00046 -0.00057 -0.00038
O17 0.00056 0.00009 -0.00078
O18 -0.00046 0.00057 -0.00038
O19 0.00056 0.00008 -0.00032
O20 0.01647 -0.00272 0.00583
K1 0.00031 0.00000 0.00733
K2 0.00012 0.00000 0.00134
K3 0.00069 0.00000 -0.00073
K4 0.00124 0.00000 -0.00691
K5 -0.00018 0.00000 0.00077
K6 0.00028 0.00000 0.00119
K7 0.00486 0.00000 -0.00249
K8 -0.00040 0.00000 0.00096
Cr1 -0.00498 0.00000 0.00259
Cr2 -0.00036 0.00000 0.00452
Cr3 -0.00046 0.00000 0.00189
Cr4 0.01419 0.00000 -0.08597
Pd1 0.00084 0.00000 0.00267
Pd2 0.00004 0.00000 0.00012
Pd3 -0.00042 0.00000 0.00018
Pd4 0.00070 0.00000 0.00017

O1 moved by -0.00012 0.00000 0.01500; energy -65172.997020
O1 0.01645 0.00000 -0.05822
O2 -0.00190 0.00000 0.00169
O3 0.00006 0.00000 0.00000
O4 -0.00276 0.00000 0.00327
O5 0.00118 0.00000 0.00422
O6 0.00117 0.00000 0.00201
O7 0.02873 0.00000 -0.01626
O8 -0.00113 0.00000 -0.00211
O9 0.00034 -0.00046 0.00029
O10 0.00034 0.00046 0.00029
O11 0.00231 0.00092 0.00062
O12 0.00231 -0.00092 0.00062
O13 -0.00029 -0.00021 0.00021
O14 -0.01678 -0.00260 -0.00596
O15 -0.00047 0.00025 0.00070
O16 0.00018 0.00027 0.00047
O17 -0.00047 -0.00025 0.00070
O18 0.00018 -0.00027 0.00047
O19 -0.00029 0.00021 0.00021
O20 -0.01678 0.00260 -0.00596
K1 -0.00109 0.00000 -0.00477
K2 0.00001 0.00000 -0.00090
K3 -0.00083 0.00000 0.00072
K4 -0.00040 0.00000 0.00438
K5 0.00012 0.00000 -0.00130
K6 -0.00023 0.00000 -0.00063
K7 -0.00282 0.00000 0.00063
K8 -0.00196 0.00000 0.00092
Cr1 0.00451 0.00000 -0.00029
Cr2 -0.00199 0.00000 -0.00189
Cr3 0.00288 0.00000 -0.00450
Cr4 -0.00948 0.00000 0.08353
Pd1 -0.00143 0.00000 -0.00180
Pd2 0.00061 0.00000 -0.00099
Pd3 -0.00121 0.00000 -0.00061
Pd4 0.00095 0.00000 0.00026

O3 moved by -0.01196 -0.00906 0.00000; energy -65172.995630
O1 -0.00167 -0.00001 0.00094
O2 0.00470 -0.00006 0.00122
O3 0.27181 0.04156 -0.19243
O4 0.00090 -0.00008 0.00050
O5 0.02585 0.00405 0.01496
O6 -0.00240 -0.00117 -0.00760
O7 -0.00040 -0.00001 0.00263
O8 -0.00019 -0.00006 -0.00067
O9 -0.00751 0.00195 0.00120
O10 -0.00827 -0.00178 0.00137
O11 -0.00056 0.00021 0.00067
O12 -0.00057 -0.00020 0.00067
O13 -0.00092 0.00033 -0.00008
O14 -0.00009 0.00026 0.00031
O15 0.00150 -0.00107 0.00165
O16 -0.02698 -0.00805 0.01698
O17 0.00079 -0.00042 -0.00033
O18 -0.00922 0.02206 -0.00327
O19 -0.00096 -0.00039 -0.00012
O20 -0.00008 -0.00025 0.00031
K1 0.00070 -0.00019 -0.00020
K2 -0.00085 -0.00606 0.00017
K3 -0.00065 -0.00001 -0.00165
K4 0.00034 0.00000 -0.00161
K5 0.00021 -0.00112 -0.00051
K6 -0.00016 0.00028 -0.00154
K7 0.00104 -0.00002 -0.00122
K8 -0.00041 0.00007 0.00100
Cr1 -0.00296 0.00162 -0.00077
Cr2 -0.25222 -0.05184 0.16919
Cr3 0.00321 0.00018 0.00403
Cr4 -0.00003 0.00000 -0.00273
Pd1 -0.00008 -0.00001 0.00024
Pd2 -0.00065 -0.00115 -0.00214
Pd3 0.00601 0.00149 -0.00122
Pd4 0.00077 -0.00009 0.00008

O3 moved by 0.01196 0.00906 0.00000; energy -65172.995620
O1 -0.00102 0.00000 -0.00002
O2 -0.00198 0.00008 -0.00214
O3 -0.27898 -0.03911 0.20088
O4 -0.00222 0.00008 0.00180
O5 -0.02761 -0.00401 -0.01486
O6 0.00346 0.00115 0.00741
O7 0.00065 0.00002 -0.00082
O8 -0.00008 0.00005 -0.00121
O9 0.00790 -0.00236 -0.00161
O10 0.00859 0.00218 -0.00178
O11 0.00015 0.00021 -0.00025
O12 0.00017 -0.00022 -0.00023
O13 0.00119 -0.00064 -0.00002
O14 0.00000 -0.00009 -0.00026
O15 -0.00143 0.00127 -0.00173
O16 0.02764 0.00810 -0.01747
O17 -0.00071 0.00022 0.00024
O18 0.00898 -0.02221 0.00371
O19 0.00125 0.00069 0.00000
O20 0.00000 0.00010 -0.00026
K1 -0.00149 0.00021 0.00275
K2 0.00081 0.00585 0.00034
K3 0.00052 0.00002 0.00125
K4 0.00044 0.00000 -0.00088
K5 -0.00071 0.00116 -0.00029
K6 0.00023 -0.00030 0.00210
K7 0.00133 0.00001 -0.00066
K8 -0.00195 -0.00006 0.00091
Cr1 0.00252 -0.00161 0.00310
Cr2 0.25887 0.04966 -0.17686
Cr3 -0.00086 -0.00019 -0.00662
Cr4 0.00044 0.00000 0.00051
Pd1 -0.00057 0.00001 0.00066
Pd2 0.00136 0.00114 0.00124
Pd3 -0.00776 -0.00147 0.00070
Pd4 0.00087 0.00009 0.00038

O3 moved by 0.00012 0.00000 -0.01500; energy -65172.995145
O1 -0.00019 0.00000 -0.00069
O2 -0.00176 0.00000 -0.00260
O3 -0.25631 0.00000 0.30845
O4 -0.00150 0.00000 0.00070
O5 0.01597 0.00000 -0.03411
O6 0.00109 0.00000 0.00309
O7 0.00026 0.00000 -0.00470
O8 -0.00061 0.00000 -0.00380
O9 0.00758 -0.00280 0.00066
O10 0.00758 0.00280 0.00066
O11 0.00011 0.00054 -0.00100
O12 0.00011 -0.00054 -0.00100
O13 0.00045 -0.00053 -0.00074
O14 0.00018 -0.00073 -0.00105
O15 -0.00291 0.00339 -0.00373
O16 0.01338 0.01969 0.01142
O17 -0.00291 -0.00339 -0.00373
O18 0.01338 -0.01969 0.01142
O19 0.00045 0.00053 -0.00074
O20 0.00018 0.00073 -0.00105
K1 0.00113 0.00000 -0.00936
K2 -0.00085 0.00000 -0.00468
K3 0.00055 0.00000 0.00243
K4 0.00034 0.00000 0.00024
K5 -0.00926 0.00000 -0.00764
K6 -0.00020 0.00000 0.00270
K7 0.00153 0.00000 0.00050
K8 -0.00212 0.00000 0.00136
Cr1 0.00128 0.00000 0.00782
Cr2 0.21666 0.00000 -0.27265
Cr3 0.00083 0.00000 -0.00197
Cr4 0.00071 0.00000 0.00405
Pd1 -0.00092 0.00000 0.00123
Pd2 0.00303 0.00000 -0.00152
Pd3 -0.00882 0.00000 -0.00083
Pd4 0.00159 0.00000 0.00082

O3 moved by -0.00012 0.00000 0.01500; energy -65172.995153
O1 -0.00251 0.00000 0.00162
O2 0.00447 0.00000 0.00167
O3 0.24265 0.00000 -0.30227
O4 0.00016 0.00000 0.00163
O5 -0.01648 0.00000 0.03297
O6 0.00005 0.00000 -0.00310
O7 -0.00001 0.00000 0.00659
O8 0.00035 0.00000 0.00197
O9 -0.00718 0.00240 -0.00111
O10 -0.00718 -0.00240 -0.00111
O11 -0.00051 -0.00013 0.00144
O12 -0.00051 0.00013 0.00144
O13 -0.00015 0.00021 0.00065
O14 -0.00026 0.00091 0.00112
O15 0.00303 -0.00328 0.00372
O16 -0.01361 -0.01944 -0.01079
O17 0.00303 0.00328 0.00372
O18 -0.01361 0.01944 -0.01079
O19 -0.00015 -0.00021 0.00065
O20 -0.00026 -0.00091 0.00112
K1 -0.00237 0.00000 0.01309
K2 0.00095 0.00000 0.00518
K3 -0.00066 0.00000 -0.00283
K4 0.00044 0.00000 -0.00276
K5 0.00888 0.00000 0.00704
K6 0.00026 0.00000 -0.00216
K7 0.00083 0.00000 -0.00241
K8 -0.00023 0.00000 0.00055
Cr1 -0.00168 0.00000 -0.00558
Cr2 -0.20384 0.00000 0.26583
Cr3 0.00147 0.00000 -0.00080
Cr4 -0.00031 0.00000 -0.00636
Pd1 0.00027 0.00000 -0.00034
Pd2 -0.00243 0.00000 0.00057
Pd3 0.00711 0.00000 0.00021
Pd4 0.00003 0.00000 -0.00038

O5 moved by -0.01196 -0.00906 0.00000; energy -65172.996617
O1 -0.00114 -0.00001 -0.00091
O2 0.00251 0.00000 -0.00097
O3 0.02734 0.00411 0.01195
O4 -0.00360 -0.00117 0.00154
O5 0.11225 0.03772 0.15490
O6 -0.00359 -0.00268 -0.00010
O7 -0.00101 0.00001 -0.00245
O8 -0.00123 -0.00001 -0.00430
O9 -0.00135 0.00045 -0.00022
O10 -0.00114 -0.00097 0.00010
O11 0.00017 0.00041 -0.00009
O12 0.00062 -0.00055 -0.00042
O13 -0.00237 -0.00007 0.00004
O14 -0.00002 -0.00054 -0.00102
O15 0.00012 0.00067 -0.00084
O16 -0.01329 -0.00678 -0.02560
O17 0.00025 -0.00064 -0.00084
O18 -0.00056 0.01209 0.00589
O19 -0.00238 -0.00072 -0.00006
O20 -0.00005 0.00047 -0.00095
K1 -0.00054 0.00000 0.00261
K2 -0.00022 0.00065 -0.00193
K3 -0.00198 -0.00015 -0.00323
K4 0.00008 0.00003 0.00049
K5 0.00619 -0.00076 -0.00519
K6 -0.00422 0.00199 -0.00221
K7 0.00119 -0.00001 0.00043
K8 -0.00098 -0.00001 0.00241
Cr1 -0.00032 0.00003 0.00458
Cr2 -0.12405 -0.04891 -0.13455
Cr3 0.00908 0.00175 0.00029
Cr4 0.00110 0.00004 0.00288
Pd1 -0.00038 0.00024 0.00101
Pd2 0.00077 -0.00006 -0.00045
Pd3 0.00184 0.00366 -0.00344
Pd4 0.00089 -0.00027 0.00065

O5 moved by 0.01196 0.00906 0.00000; energy -65172.996610
O1 -0.00154 0.00000 0.00181
O2 0.00020 0.00001 0.00004
O3 -0.02612 -0.00396 -0.01433
O4 0.00226 0.00115 0.00076
O5 -0.11244 -0.03689 -0.15651
O6 0.00458 0.00260 -0.00005
O7 0.00125 0.00000 0.00423
O8 0.00095 0.00000 0.00240
O9 0.00175 -0.00085 -0.00022
O10 0.00154 0.00139 -0.00055
O11 -0.00058 0.00002 0.00051
O12 -0.00102 0.00013 0.00085
O13 0.00261 -0.00025 -0.00014
O14 -0.00008 0.00071 0.00107
O15 -0.00004 -0.00050 0.00076
O16 0.01343 0.00682 0.02661
O17 -0.00015 0.00045 0.00077
O18 0.00026 -0.01169 -0.00584
O19 0.00264 0.00100 -0.00005
O20 -0.00003 -0.00062 0.00099
K1 -0.00025 0.00000 -0.00009
K2 0.00034 -0.00065 0.00231
K3 0.00191 0.00019 0.00287
K4 0.00070 -0.00003 -0.00296
K5 -0.00623 0.00075 0.00458
K6 0.00434 -0.00183 0.00266
K7 0.00117 0.00000 -0.00230
K8 -0.00138 0.00002 -0.00048
Cr1 -0.00009 -0.00003 -0.00225
Cr2 0.12055 0.04748 0.13830
Cr3 -0.00665 -0.00171 -0.00288
Cr4 -0.00068 -0.00004 -0.00508
Pd1 -0.00028 -0.00024 -0.00011
Pd2 -0.00012 0.00006 -0.00045
Pd3 -0.00357 -0.00377 0.00298
Pd4 0.00077 0.00027 -0.00021

O5 moved by 0.00012 0.00000 -0.01500; energy -65172.993591
O1 0.00031 0.00000 -0.00364
O2 0.00509 0.00000 -0.00253
O3 0.01866 0.00000 -0.03410
O4 -0.01005 0.00000 0.00419
O5 0.18567 0.00000 0.51104
O6 0.00063 0.00000 0.01229
O7 -0.00384 0.00000 -0.01103
O8 -0.00397 0.00000 -0.01264
O9 -0.00181 0.00167 -0.00170
O10 -0.00181 -0.00167 -0.00170
O11 0.00257 0.00243 -0.00389
O12 0.00257 -0.00243 -0.00389
O13 -0.00211 -0.00077 0.00120
O14 0.00040 -0.00206 -0.00330
O15 0.00053 0.00242 -0.00312
O16 -0.01658 -0.02730 0.01062
O17 0.00053 -0.00242 -0.00312
O18 -0.01658 0.02730 0.01062
O19 -0.00211 0.00077 0.00120
O20 0.00040 0.00206 -0.00330
K1 -0.00131 0.00000 0.00641
K2 -0.00149 0.00000 -0.00271
K3 -0.00712 0.00000 -0.01515
K4 -0.00028 0.00000 0.00400
K5 0.00305 0.00000 -0.01121
K6 -0.00553 0.00000 -0.00743
K7 0.00146 0.00000 0.00401
K8 -0.00059 0.00000 0.00590
Cr1 -0.00043 0.00000 0.01350
Cr2 -0.15678 0.00000 -0.45914
Cr3 0.01138 0.00000 -0.01306
Cr4 0.00284 0.00000 0.01206
Pd1 -0.00244 0.00000 0.00254
Pd2 -0.00025 0.00000 0.00116
Pd3 -0.00133 0.00000 -0.00499
Pd4 0.00033 0.00000 0.00095

O5 moved by -0.00012 0.00000 0.01500; energy -65172.993426
O1 -0.00303 0.00000 0.00456
O2 -0.00243 0.00000 0.00163
O3 -0.01822 0.00000 0.03294
O4 0.00872 0.00000 -0.00184
O5 -0.20333 0.00000 -0.54462
O6 0.00060 0.00000 -0.01233
O7 0.00412 0.00000 0.01293
O8 0.00375 0.00000 0.01093
O9 0.00218 -0.00210 0.00127
O10 0.00218 0.00210 0.00127
O11 -0.00294 -0.00200 0.00434
O12 -0.00294 0.00200 0.00434
O13 0.00244 0.00046 -0.00129
O14 -0.00051 0.00227 0.00339
O15 -0.00043 -0.00225 0.00308
O16 0.01673 0.02802 -0.01112
O17 -0.00043 0.00225 0.00308
O18 0.01673 -0.02802 -0.01112
O19 0.00244 -0.00046 -0.00129
O20 -0.00051 -0.00227 0.00339
K1 0.00055 0.00000 -0.00396
K2 0.00164 0.00000 0.00322
K3 0.00632 0.00000 0.01311
K4 0.00107 0.00000 -0.00654
K5 -0.00331 0.00000 0.01083
K6 0.00574 0.00000 0.00787
K7 0.00089 0.00000 -0.00595
K8 -0.00178 0.00000 -0.00403
Cr1 0.00001 0.00000 -0.01133
Cr2 0.17168 0.00000 0.49718
Cr3 -0.00916 0.00000 0.01024
Cr4 -0.00239 0.00000 -0.01440
Pd1 0.00180 0.00000 -0.00168
Pd2 0.00092 0.00000 -0.00207
Pd3 -0.00023 0.00000 0.00444
Pd4 0.00113 0.00000 -0.00047

O7 moved by -0.01196 -0.00906 0.00000; energy -65172.996580
O1 -0.01333 0.00342 -0.02234
O2 -0.00120 -0.00130 0.00032
O3 0.00014 -0.00002 -0.00106
O4 -0.00072 -0.00005 0.00077
O5 -0.00167 0.00000 -0.00312
O6 -0.00057 0.00000 -0.00319
O7 0.11575 0.04050 0.12423
O8 -0.00182 -0.00059 -0.00043
O9 0.00087 0.00021 -0.00174
O10 0.00049 -0.00042 -0.00208
O11 0.00100 0.00171 0.00017
O12 0.00128 -0.00127 0.00107
O13 -0.00031 0.00030 -0.00059
O14 0.00229 0.00055 -0.00950
O15 -0.00168 -0.00121 -0.00047
O16 -0.00070 -0.00049 -0.00083
O17 -0.00102 0.00059 -0.00028
O18 -0.00064 0.00045 -0.00077
O19 -0.00018 -0.00024 -0.00062
O20 0.01811 0.01273 0.01905
K1 -0.00942 -0.00049 0.00926
K2 0.00005 0.00003 0.00100
K3 -0.00001 -0.00007 0.00066
K4 0.00140 0.00043 -0.00226
K5 -0.00030 -0.00001 0.00109
K6 -0.00017 -0.00001 0.00163
K7 -0.00405 -0.00034 -0.00047
K8 -0.00381 -0.00464 0.00082
Cr1 0.00503 0.00087 0.00113
Cr2 0.00075 0.00003 0.00443
Cr3 0.00251 0.00002 0.00150
Cr4 -0.10962 -0.05224 -0.12009
Pd1 0.00007 0.00147 0.00152
Pd2 0.00025 -0.00004 0.00086
Pd3 0.00019 0.00030 0.00037
Pd4 0.00103 -0.00016 -0.00005

O7 moved by 0.01196 0.00906 0.00000; energy -65172.996593
O1 0.01078 -0.00365 0.02386
O2 0.00393 0.00133 -0.00125
O3 0.00119 0.00002 -0.00127
O4 -0.00061 0.00005 0.00153
O5 0.00059 0.00000 0.00324
O6 0.00161 0.00000 0.00298
O7 -0.11430 -0.03894 -0.12361
O8 0.00151 0.00057 -0.00143
O9 -0.00047 -0.00063 0.00126
O10 -0.00010 0.00084 0.00160
O11 -0.00137 -0.00125 0.00030
O12 -0.00166 0.00085 -0.00061
O13 0.00058 -0.00060 0.00049
O14 -0.00249 -0.00047 0.00959
O15 0.00172 0.00135 0.00038
O16 0.00041 0.00020 0.00092
O17 0.00109 -0.00076 0.00020
O18 0.00036 -0.00013 0.00086
O19 0.00046 0.00052 0.00050
O20 -0.01831 -0.01323 -0.01888
K1 0.00884 0.00041 -0.00711
K2 0.00007 -0.00004 -0.00055
K3 -0.00012 0.00008 -0.00108
K4 -0.00061 -0.00043 -0.00028
K5 0.00023 0.00001 -0.00161
K6 0.00023 0.00000 -0.00107
K7 0.00599 0.00038 -0.00123
K8 0.00138 0.00451 0.00097
Cr1 -0.00539 -0.00085 0.00117
Cr2 -0.00309 -0.00003 -0.00176
Cr3 -0.00014 -0.00002 -0.00407
Cr4 0.10903 0.05148 0.11857
Pd1 -0.00063 -0.00146 -0.00065
Pd2 0.00049 0.00004 -0.00163
Pd3 -0.00181 -0.00029 -0.00079
Pd4 0.00060 0.00015 0.00046

O7 moved by 0.00012 0.00000 -0.01500; energy -65172.993729
O1 -0.03986 0.00000 0.01709
O2 0.00936 0.00000 0.00079
O3 0.00283 0.00000 -0.00677
O4 -0.00032 0.00000 -0.00169
O5 -0.00467 0.00000 -0.01182
O6 -0.00363 0.00000 -0.01177
O7 0.14615 0.00000 0.49141
O8 0.00053 0.00000 0.01180
O9 -0.00145 0.00215 -0.00632
O10 -0.00145 -0.00215 -0.00632
O11 0.00182 0.00185 -0.00102
O12 0.00182 -0.00185 -0.00102
O13 -0.00105 0.00121 -0.00218
O14 -0.00129 -0.01593 -0.02200
O15 -0.00140 -0.00192 0.00063
O16 -0.00118 -0.00101 -0.00253
O17 -0.00140 0.00192 0.00063
O18 -0.00118 0.00101 -0.00253
O19 -0.00105 -0.00121 -0.00218
O20 -0.00129 0.01593 -0.02200
K1 0.00649 0.00000 -0.00641
K2 -0.00019 0.00000 0.00463
K3 0.00062 0.00000 0.00400
K4 0.00222 0.00000 -0.00524
K5 -0.00055 0.00000 0.00473
K6 -0.00061 0.00000 0.00511
K7 0.01023 0.00000 -0.01383
K8 -0.00013 0.00000 -0.00219
Cr1 -0.00409 0.00000 -0.00982
Cr2 0.00142 0.00000 0.01402
Cr3 0.00498 0.00000 0.01020
Cr4 -0.12953 0.00000 -0.44124
Pd1 0.00181 0.00000 0.00818
Pd2 0.00152 0.00000 0.00276
Pd3 0.00237 0.00000 0.00217
Pd4 0.00213 0.00000 0.00071

O7 moved by -0.00012 0.00000 0.01500; energy -65172.993588
O1 0.03848 0.00000 -0.01719
O2 -0.00674 0.00000 -0.00170
O3 -0.00151 0.00000 0.00449
O4 -0.00101 0.00000 0.00406
O5 0.00368 0.00000 0.01215
O6 0.00476 0.00000 0.01181
O7 -0.16302 0.00000 -0.52351
O8 -0.00076 0.00000 -0.01374
O9 0.00182 -0.00253 0.00585
O10 0.00182 0.00253 0.00585
O11 -0.00223 -0.00148 0.00148
O12 -0.00223 0.00148 0.00148
O13 0.00133 -0.00151 0.00211
O14 0.00087 0.01715 0.02263
O15 0.00146 0.00206 -0.00070
O16 0.00094 0.00075 0.00268
O17 0.00146 -0.00206 -0.00070
O18 0.00094 -0.00075 0.00268
O19 0.00133 0.00151 0.00211
O20 0.00087 -0.01715 0.02263
K1 -0.00650 0.00000 0.00826
K2 0.00032 0.00000 -0.00426
K3 -0.00079 0.00000 -0.00452
K4 -0.00148 0.00000 0.00280
K5 0.00051 0.00000 -0.00536
K6 0.00067 0.00000 -0.00463
K7 -0.00822 0.00000 0.01214
K8 -0.00227 0.00000 0.00398
Cr1 0.00368 0.00000 0.01218
Cr2 -0.00388 0.00000 -0.01158
Cr3 -0.00266 0.00000 -0.01302
Cr4 0.14599 0.00000 0.47337
Pd1 -0.00246 0.00000 -0.00750
Pd2 -0.00059 0.00000 -0.00339
Pd3 -0.00403 0.00000 -0.00263
Pd4 -0.00052 0.00000 -0.00029

O9 moved by 0.00000 -0.01500 0.00000; energy -65172.995715
O1 -0.00165 0.00001 0.00072
O2 -0.00171 -0.00042 -0.00120
O3 0.00316 0.00015 -0.00367
O4 -0.00067 0.00001 0.00150
O5 0.00059 -0.00043 0.00194
O6 0.00088 -0.00012 0.00217
O7 0.00078 -0.00016 0.00322
O8 0.00149 0.00035 0.00081
O9 0.01606 0.23214 -0.08566
O10 0.00140 -0.03836 0.00071
O11 -0.00024 0.00015 0.00047
O12 -0.00024 -0.00013 0.00050
O13 0.00027 -0.00070 -0.00015
O14 -0.00012 0.00043 0.00019
O15 -0.00305 -0.00237 0.00382
O16 -0.00452 0.00173 -0.00196
O17 0.00266 0.00044 -0.00327
O18 0.00702 -0.00481 0.00225
O19 0.00029 0.00064 -0.00011
O20 -0.00011 -0.00043 0.00019
K1 0.00275 -0.00287 0.00374
K2 -0.00231 -0.00187 0.00122
K3 -0.00015 0.00001 -0.00062
K4 0.00052 0.00001 -0.00160
K5 0.00033 -0.00193 -0.00199
K6 0.00016 -0.00015 -0.00025
K7 0.00103 -0.00007 -0.00133
K8 -0.00100 -0.00235 -0.00172
Cr1 -0.00151 0.00837 -0.00062
Cr2 -0.00301 0.00824 0.00311
Cr3 0.00019 -0.00003 -0.00283
Cr4 0.00030 -0.00006 -0.00213
Pd1 -0.00026 -0.00002 0.00040
Pd2 -0.06853 -0.09972 0.03412
Pd3 0.04846 -0.09564 0.04787
Pd4 0.00074 0.00000 0.00019

O9 moved by 0.00000 0.01500 0.00000; energy -65172.995709
O1 -0.00107 -0.00002 0.00021
O2 0.00417 0.00041 0.00024
O3 -0.00203 -0.00014 0.00150
O4 -0.00066 -0.00001 0.00083
O5 -0.00170 0.00044 -0.00185
O6 0.00019 0.00012 -0.00227
O7 -0.00054 0.00018 -0.00146
O8 -0.00169 -0.00034 -0.00255
O9 -0.00709 -0.23255 0.08646
O10 -0.00113 0.03878 -0.00121
O11 -0.00017 0.00027 -0.00003
O12 -0.00016 -0.00028 -0.00005
O13 0.00002 0.00039 0.00006
O14 0.00003 -0.00026 -0.00013
O15 0.00284 0.00242 -0.00368
O16 0.00439 -0.00208 0.00210
O17 -0.00248 -0.00059 0.00306
O18 -0.00764 0.00528 -0.00235
O19 0.00000 -0.00034 0.00001
O20 0.00003 0.00027 -0.00013
K1 -0.00325 0.00272 -0.00106
K2 0.00271 0.00201 -0.00087
K3 0.00003 0.00000 0.00020
K4 0.00028 -0.00001 -0.00092
K5 -0.00035 0.00183 0.00121
K6 -0.00010 0.00015 0.00081
K7 0.00133 0.00006 -0.00058
K8 -0.00138 0.00249 0.00390
Cr1 0.00109 -0.00809 0.00292
Cr2 0.00070 -0.00848 -0.00063
Cr3 0.00214 0.00003 0.00015
Cr4 0.00015 0.00006 -0.00007
Pd1 -0.00039 0.00002 0.00050
Pd2 0.06456 0.09493 -0.03245
Pd3 -0.05371 0.10037 -0.05209
Pd4 0.00089 0.00000 0.00024

O9 moved by -0.01500 0.00000 0.00000; energy -65172.995950
O1 -0.00161 0.00001 0.00032
O2 -0.00678 -0.00029 -0.00299
O3 -0.00946 0.00056 0.00616
O4 -0.00112 0.00001 0.00146
O5 -0.00237 -0.00019 -0.00195
O6 0.00127 -0.00036 0.00267
O7 0.00071 0.00031 -0.00074
O8 0.00155 -0.00024 0.00113
O9 0.20131 0.01233 0.01660
O10 0.02925 -0.00106 0.00207
O11 -0.00010 0.00017 0.00026
O12 -0.00008 -0.00016 0.00026
O13 0.00040 -0.00004 0.00024
O14 -0.00005 0.00009 -0.00009
O15 0.00322 -0.00606 0.00481
O16 -0.00488 0.00042 -0.00327
O17 -0.00606 -0.00295 0.00354
O18 0.00198 0.00966 -0.00451
O19 0.00046 0.00028 0.00011
O20 -0.00007 -0.00005 -0.00017
K1 -0.00212 -0.00019 0.00104
K2 -0.00072 0.00118 -0.00057
K3 0.00011 0.00000 -0.00003
K4 0.00060 0.00000 -0.00143
K5 -0.00156 -0.00096 -0.00203
K6 -0.00001 0.00010 0.00063
K7 0.00113 0.00000 -0.00134
K8 -0.00346 0.00160 0.00340
Cr1 0.00393 -0.00026 -0.00119
Cr2 0.01146 0.00051 -0.00354
Cr3 0.00064 -0.00019 -0.00323
Cr4 0.00088 -0.00002 0.00058
Pd1 -0.00033 0.00000 0.00061
Pd2 -0.12214 -0.05743 0.03906
Pd3 -0.09665 0.04325 -0.05804
Pd4 0.00063 0.00000 0.00014

O9 moved by 0.01500 0.00000 0.00000; energy -65172.995984
O1 -0.00111 -0.00003 0.00061
O2 0.00951 0.00035 0.00210
O3 0.01078 -0.00064 -0.00844
O4 -0.00021 -0.00001 0.00085
O5 0.00126 0.00016 0.00207
O6 -0.00023 0.00038 -0.00285
O7 -0.00050 -0.00031 0.00251
O8 -0.00177 0.00023 -0.00294
O9 -0.19537 -0.01086 -0.01676
O10 -0.02872 0.00147 -0.00251
O11 -0.00031 0.00025 0.00018
O12 -0.00032 -0.00025 0.00018
O13 -0.00013 -0.00026 -0.00033
O14 -0.00004 0.00008 0.00014
O15 -0.00299 0.00610 -0.00477
O16 0.00467 -0.00047 0.00331
O17 0.00601 0.00251 -0.00355
O18 -0.00210 -0.00918 0.00452
O19 -0.00018 0.00001 -0.00020
O20 -0.00001 -0.00011 0.00022
K1 0.00165 -0.00001 0.00164
K2 0.00123 -0.00098 0.00088
K3 -0.00023 0.00001 -0.00038
K4 0.00019 0.00000 -0.00108
K5 0.00155 0.00098 0.00143
K6 0.00006 -0.00011 -0.00009
K7 0.00122 -0.00001 -0.00056
K8 0.00116 -0.00162 -0.00148
Cr1 -0.00453 0.00022 0.00359
Cr2 -0.01388 -0.00044 0.00603
Cr3 0.00172 0.00019 0.00060
Cr4 -0.00044 0.00002 -0.00280
Pd1 -0.00032 -0.00001 0.00029
Pd2 0.11854 0.05316 -0.03771
Pd3 0.09284 -0.04083 0.05499
Pd4 0.00100 0.00000 0.00029

O9 moved by 0.00012 0.00000 -0.01500; energy -65172.996655
O1 -0.00122 0.00003 -0.00005
O2 -0.00285 -0.00059 -0.00087
O3 0.00258 -0.00014 -0.00029
O4 -0.00008 0.00001 -0.00006
O5 -0.00030 -0.00027 -0.00136
O6 -0.00006 0.00029 -0.00421
O7 -0.00197 0.00028 -0.00515
O8 0.00033 -0.00074 -0.00218
O9 0.01637 -0.08721 0.10706
O10 0.00233 -0.00074 0.01155
O11 -0.00017 0.00046 -0.00054
O12 -0.00017 -0.00048 -0.00055
O13 -0.00025 -0.00034 -0.00112
O14 0.00010 -0.00043 -0.00099
O15 0.00422 0.00507 0.00596
O16 -0.00362 0.00059 -0.00136
O17 0.00343 0.00100 0.00001
O18 -0.00548 0.00684 0.00421
O19 -0.00029 0.00001 -0.00094
O20 0.00006 0.00040 -0.00104
K1 -0.00170 0.00113 -0.00239
K2 0.00086 0.00054 -0.00301
K3 -0.00013 0.00001 0.00090
K4 0.00048 0.00000 -0.00023
K5 0.00086 -0.00264 -0.00538
K6 -0.00002 -0.00003 0.00131
K7 0.00100 0.00002 0.00001
K8 -0.00086 -0.00310 -0.00587
Cr1 0.00084 -0.00070 0.00351
Cr2 -0.00248 0.00014 0.00158
Cr3 0.00201 0.00014 0.00280
Cr4 0.00178 0.00005 0.00409
Pd1 -0.00072 0.00003 0.00126
Pd2 0.03259 0.03241 -0.03994
Pd3 -0.04907 0.04795 -0.06756
Pd4 0.00156 -0.00001 0.00084

O9 moved by -0.00012 0.00000 0.01500; energy -65172.996652
O1 -0.00147 -0.00004 0.00097
O2 0.00550 0.00061 -0.00007
O3 -0.00131 0.00015 -0.00197
O4 -0.00123 -0.00001 0.00237
O5 -0.00074 0.00026 0.00157
O6 0.00113 -0.00027 0.00407
O7 0.00224 -0.00028 0.00704
O8 -0.00061 0.00076 0.00034
O9 -0.01387 0.08496 -0.10672
O10 -0.00178 0.00116 -0.01198
O11 -0.00025 -0.00004 0.00099
O12 -0.00024 0.00007 0.00100
O13 0.00053 0.00001 0.00102
O14 -0.00019 0.00060 0.00105
O15 -0.00435 -0.00507 -0.00607
O16 0.00315 -0.00085 0.00133
O17 -0.00344 -0.00114 -0.00011
O18 0.00502 -0.00636 -0.00413
O19 0.00058 0.00029 0.00083
O20 -0.00014 -0.00057 0.00111
K1 0.00108 -0.00125 0.00501
K2 -0.00065 -0.00050 0.00342
K3 0.00000 0.00000 -0.00133
K4 0.00031 0.00000 -0.00228
K5 -0.00083 0.00233 0.00430
K6 0.00008 0.00002 -0.00078
K7 0.00136 -0.00003 -0.00191
K8 -0.00155 0.00350 0.00845
Cr1 -0.00120 0.00062 -0.00119
Cr2 0.00005 -0.00009 0.00096
Cr3 0.00032 -0.00015 -0.00544
Cr4 -0.00139 -0.00006 -0.00639
Pd1 0.00008 -0.00003 -0.00037
Pd2 -0.03215 -0.03300 0.03891
Pd3 0.04590 -0.04561 0.06641
Pd4 0.00007 0.00001 -0.00041

O13 moved by 0.00000 -0.01500 0.00000; energy -65172.994456
O1 -0.00225 0.00017 0.00051
O2 0.00109 0.00000 -0.00004
O3 0.00132 -0.00005 -0.00153
O4 0.01865 0.01197 -0.01881
O5 0.00009 -0.00065 -0.00052
O6 0.01227 0.00467 0.02820
O7 0.00066 0.00006 0.00231
O8 0.00029 -0.00005 -0.00002
O9 0.00031 -0.00076 -0.00039
O10 0.00006 0.00070 -0.00008
O11 0.00913 -0.00470 0.00680
O12 -0.00058 0.00163 -0.00044
O13 -0.23057 0.40292 -0.07419
O14 0.00000 -0.00060 -0.00043
O15 -0.00001 -0.00010 0.00031
O16 0.00004 -0.00089 0.00028
O17 -0.00001 0.00012 0.00033
O18 0.00203 -0.00044 -0.00112
O19 -0.00408 -0.05653 0.00162
O20 -0.00124 -0.00094 0.00125
K1 -0.00027 -0.00001 0.00075
K2 -0.00050 0.00005 -0.00205
K3 0.00176 0.00170 -0.00057
K4 -0.00060 0.00037 0.00004
K5 0.00072 0.00014 -0.00087
K6 -0.00352 -0.00368 0.00107
K7 0.00111 -0.00032 -0.00172
K8 -0.00123 0.00000 0.00040
Cr1 -0.00039 -0.00001 -0.00015
Cr2 -0.00398 0.00209 0.00213
Cr3 0.19198 -0.32235 0.04529
Cr4 0.00053 0.00068 -0.00234
Pd1 0.00016 0.00292 -0.00329
Pd2 0.00033 -0.00009 -0.00044
Pd3 -0.00121 -0.00023 -0.00021
Pd4 0.00795 -0.03778 0.01787

O13 moved by 0.00000 0.01500 0.00000; energy -65172.994541
O1 -0.00048 -0.00018 0.00040
O2 0.00161 0.00001 -0.00088
O3 0.00004 0.00005 -0.00080
O4 -0.01925 -0.01132 0.02003
O5 -0.00111 0.00063 0.00071
O6 -0.01117 -0.00378 -0.02731
O7 -0.00038 -0.00005 -0.00043
O8 -0.00052 0.00004 -0.00178
O9 0.00009 0.00034 -0.00004
O10 0.00033 -0.00028 -0.00035
O11 -0.00971 0.00540 -0.00655
O12 0.00030 -0.00219 0.00100
O13 0.21631 -0.38529 0.07346
O14 -0.00008 0.00073 0.00047
O15 0.00009 0.00025 -0.00036
O16 -0.00033 0.00060 -0.00018
O17 0.00011 -0.00029 -0.00038
O18 -0.00223 0.00070 0.00117
O19 0.00422 0.05615 -0.00172
O20 0.00116 0.00078 -0.00119
K1 -0.00051 0.00001 0.00174
K2 0.00061 -0.00005 0.00242
K3 -0.00188 -0.00161 0.00015
K4 0.00135 -0.00037 -0.00248
K5 -0.00070 0.00006 0.00055
K6 0.00328 0.00356 -0.00050
K7 0.00124 0.00031 -0.00020
K8 -0.00113 0.00001 0.00149
Cr1 -0.00003 0.00001 0.00237
Cr2 0.00153 -0.00202 0.00048
Cr3 -0.17324 0.30083 -0.04482
Cr4 -0.00009 -0.00065 0.00003
Pd1 -0.00087 -0.00293 0.00426
Pd2 0.00033 0.00009 -0.00046
Pd3 -0.00042 0.00022 -0.00022
Pd4 -0.00848 0.04024 -0.02007

O13 moved by -0.01500 0.00000 0.00000; energy -65172.995827
O1 0.00006 -0.00009 0.00090
O2 0.00140 0.00001 -0.00078
O3 -0.00070 0.00004 -0.00086
O4 -0.02331 0.01471 0.01447
O5 -0.00367 0.00001 -0.00221
O6 -0.00806 0.01059 -0.01652
O7 -0.00035 -0.00010 -0.00026
O8 -0.00079 0.00005 -0.00197
O9 0.00047 -0.00009 -0.00061
O10 0.00052 0.00006 -0.00065
O11 0.00182 0.00769 -0.00508
O12 -0.00500 0.00428 -0.00329
O13 0.21624 -0.21879 0.06374
O14 -0.00024 0.00081 0.00084
O15 0.00009 0.00029 -0.00033
O16 -0.00036 -0.00033 0.00017
O17 0.00010 -0.00032 -0.00035
O18 -0.00330 0.00229 0.00242
O19 0.02941 0.00405 0.00436
O20 0.00129 0.00003 -0.00002
K1 -0.00046 0.00000 0.00175
K2 0.00066 0.00001 0.00212
K3 0.00310 0.00180 -0.00274
K4 0.00166 -0.00019 -0.00333
K5 -0.00315 -0.00101 -0.00088
K6 0.00337 0.00051 0.00038
K7 0.00135 0.00018 -0.00046
K8 -0.00121 0.00000 0.00144
Cr1 0.00007 0.00002 0.00230
Cr2 0.00370 -0.00269 0.00259
Cr3 -0.18268 0.16678 -0.03823
Cr4 -0.00038 -0.00041 -0.00089
Pd1 -0.00144 -0.00120 -0.00090
Pd2 0.00015 0.00000 -0.00029
Pd3 -0.00108 0.00044 -0.00076
Pd4 -0.02927 0.01057 -0.01606

O13 moved by 0.01500 0.00000 0.00000; energy -65172.995814
O1 -0.00275 0.00008 0.00003
O2 0.00129 0.00001 -0.00014
O3 0.00202 -0.00004 -0.00144
O4 0.02236 -0.01544 -0.01216
O5 0.00260 -0.00002 0.00239
O6 0.00920 -0.01085 0.01693
O7 0.00061 0.00010 0.00212
O8 0.00053 -0.00006 0.00015
O9 -0.00006 -0.00034 0.00017
O10 -0.00012 0.00035 0.00021
O11 -0.00225 -0.00698 0.00538
O12 0.00455 -0.00463 0.00355
O13 -0.21942 0.22779 -0.06333
O14 0.00015 -0.00065 -0.00078
O15 0.00000 -0.00013 0.00027
O16 0.00008 0.00004 -0.00006
O17 0.00000 0.00015 0.00030
O18 0.00302 -0.00197 -0.00229
O19 -0.02996 -0.00426 -0.00459
O20 -0.00135 -0.00021 0.00009
K1 -0.00033 0.00000 0.00075
K2 -0.00053 -0.00002 -0.00172
K3 -0.00316 -0.00176 0.00231
K4 -0.00088 0.00019 0.00084
K5 0.00308 0.00106 0.00038
K6 -0.00364 -0.00069 0.00020
K7 0.00101 -0.00019 -0.00145
K8 -0.00115 0.00001 0.00046
Cr1 -0.00049 -0.00002 -0.00005
Cr2 -0.00605 0.00268 0.00000
Cr3 0.18993 -0.17610 0.03619
Cr4 0.00081 0.00043 -0.00142
Pd1 0.00071 0.00122 0.00191
Pd2 0.00049 0.00000 -0.00061
Pd3 -0.00056 -0.00044 0.00031
Pd4 0.03025 -0.00930 0.01511

O13 moved by 0.00012 0.00000 -0.01500; energy -65172.996688
O1 -0.00053 -0.00002 0.00020
O2 0.00185 0.00001 -0.00088
O3 0.00061 0.00003 -0.00185
O4 0.00833 -0.01727 0.01218
O5 -0.00046 0.00008 0.00134
O6 -0.01184 0.02612 0.01077
O7 -0.00055 0.00002 -0.00121
O8 -0.00118 0.00004 -0.00351
O9 0.00049 -0.00031 -0.00128
O10 0.00035 0.00026 -0.00110
O11 -0.00478 0.00253 0.00443
O12 -0.00353 0.00184 -0.00113
O13 0.06321 -0.07422 0.10300
O14 -0.00033 0.00038 -0.00014
O15 0.00021 0.00060 -0.00065
O16 -0.00003 -0.00037 -0.00038
O17 0.00022 -0.00058 -0.00065
O18 0.00221 -0.00100 -0.00192
O19 0.00433 -0.00154 0.00958
O20 0.00026 0.00027 -0.00084
K1 -0.00044 0.00000 0.00217
K2 0.00009 0.00006 0.00074
K3 -0.00102 -0.00076 -0.00156
K4 0.00068 -0.00008 -0.00086
K5 -0.00113 -0.00105 -0.00386
K6 -0.00108 0.00000 -0.00216
K7 0.00126 0.00018 -0.00007
K8 -0.00112 0.00001 0.00193
Cr1 -0.00003 0.00001 0.00362
Cr2 -0.00327 0.00171 0.00126
Cr3 -0.02922 0.03783 -0.08293
Cr4 -0.00040 -0.00059 0.00152
Pd1 -0.00062 -0.00437 -0.00499
Pd2 -0.00014 -0.00005 0.00018
Pd3 -0.00059 -0.00032 0.00052
Pd4 -0.02183 0.03056 -0.04145

O13 moved by -0.00012 0.00000 0.01500; energy -65172.996692
O1 -0.00218 0.00000 0.00072
O2 0.00084 0.00001 -0.00004
O3 0.00070 -0.00003 -0.00046
O4 -0.00926 0.01727 -0.00996
O5 -0.00061 -0.00008 -0.00119
O6 0.01342 -0.02664 -0.01102
O7 0.00082 -0.00001 0.00307
O8 0.00093 -0.00005 0.00170
O9 -0.00008 -0.00010 0.00085
O10 0.00005 0.00014 0.00066
O11 0.00428 -0.00195 -0.00392
O12 0.00298 -0.00215 0.00156
O13 -0.06038 0.06975 -0.10184
O14 0.00024 -0.00021 0.00020
O15 -0.00013 -0.00044 0.00060
O16 -0.00026 0.00008 0.00049
O17 -0.00012 0.00041 0.00060
O18 -0.00255 0.00133 0.00206
O19 -0.00413 0.00187 -0.00964
O20 -0.00032 -0.00042 0.00084
K1 -0.00035 0.00000 0.00033
K2 0.00005 -0.00007 -0.00029
K3 0.00089 0.00077 0.00113
K4 0.00009 0.00009 -0.00163
K5 0.00118 0.00133 0.00375
K6 0.00114 0.00002 0.00273
K7 0.00110 -0.00019 -0.00184
K8 -0.00124 0.00000 -0.00003
Cr1 -0.00038 -0.00001 -0.00138
Cr2 0.00097 -0.00174 0.00138
Cr3 0.02954 -0.03520 0.07978
Cr4 0.00080 0.00057 -0.00379
Pd1 -0.00003 0.00431 0.00586
Pd2 0.00079 0.00006 -0.00107
Pd3 -0.00104 0.00033 -0.00097
Pd4 0.02229 -0.02906 0.04080

O14 moved by 0.00000 -0.01500 0.00000; energy -65172.994380
O1 0.02807 0.00658 0.00355
O2 0.00137 -0.00032 -0.00030
O3 0.00089 0.00000 -0.00199
O4 -0.00013 -0.00125 -0.00218
O5 -0.00128 -0.00007 -0.00214
O6 -0.00019 0.00004 -0.00247
O7 -0.00811 0.01153 -0.01617
O8 0.00111 -0.00051 0.00111
O9 0.00021 0.00014 -0.00075
O10 0.00017 -0.00015 -0.00073
O11 -0.00284 0.00066 0.00123
O12 0.00583 -0.00246 -0.00469
O13 0.00087 -0.00083 0.00025
O14 -0.15859 0.41297 0.20225
O15 0.00018 -0.00019 -0.00022
O16 -0.00036 -0.00032 -0.00048
O17 0.00019 0.00019 -0.00015
O18 -0.00038 0.00036 -0.00046
O19 0.00002 -0.00073 -0.00041
O20 0.00427 -0.05556 0.00024
K1 -0.00100 -0.00014 0.00304
K2 0.00008 -0.00001 0.00101
K3 0.00015 -0.00091 -0.00125
K4 0.00145 0.00074 -0.00312
K5 -0.00016 -0.00002 0.00074
K6 0.00010 -0.00025 0.00099
K7 -0.00118 -0.00211 -0.00300
K8 -0.00150 0.00170 -0.00164
Cr1 -0.00069 0.00002 0.00037
Cr2 -0.00044 -0.00003 0.00374
Cr3 -0.00084 0.00113 0.00154
Cr4 0.11283 -0.33693 -0.17718
Pd1 0.01898 -0.03580 0.00011
Pd2 -0.00031 -0.00015 -0.00050
Pd3 -0.00039 -0.00002 0.00004
Pd4 0.00163 0.00270 -0.00038

O14 moved by 0.00000 0.01500 0.00000; energy -65172.994475
O1 -0.02985 -0.00574 -0.00224
O2 0.00139 0.00032 -0.00063
O3 0.00044 0.00000 -0.00035
O4 -0.00119 0.00122 0.00448
O5 0.00018 0.00006 0.00221
O6 0.00122 -0.00003 0.00221
O7 0.00755 -0.01081 0.01702
O8 -0.00135 0.00049 -0.00289
O9 0.00020 -0.00055 0.00028
O10 0.00022 0.00055 0.00024
O11 0.00262 -0.00037 -0.00086
O12 -0.00633 0.00233 0.00536
O13 -0.00058 0.00051 -0.00035
O14 0.15149 -0.39438 -0.18900
O15 -0.00010 0.00035 0.00016
O16 0.00007 0.00002 0.00056
O17 -0.00010 -0.00035 0.00008
O18 0.00009 -0.00004 0.00054
O19 0.00026 0.00099 0.00029
O20 -0.00431 0.05467 -0.00013
K1 0.00018 0.00013 -0.00046
K2 0.00004 0.00000 -0.00055
K3 -0.00021 0.00086 0.00085
K4 -0.00050 -0.00055 0.00056
K5 0.00009 0.00002 -0.00124
K6 -0.00005 0.00024 -0.00041
K7 0.00338 0.00203 0.00095
K8 -0.00085 -0.00163 0.00352
Cr1 0.00024 -0.00003 0.00186
Cr2 -0.00188 0.00003 -0.00102
Cr3 0.00324 -0.00109 -0.00404
Cr4 -0.10270 0.31521 0.16078
Pd1 -0.02255 0.03808 0.00231
Pd2 0.00096 0.00015 -0.00037
Pd3 -0.00122 0.00002 -0.00046
Pd4 -0.00009 -0.00274 0.00076

O14 moved by -0.01500 0.00000 0.00000; energy -65172.996298
O1 -0.00766 0.02758 0.01674
O2 0.00041 -0.00002 0.00004
O3 0.00061 -0.00001 -0.00094
O4 0.00073 -0.00059 -0.00180
O5 -0.00052 0.00003 0.00053
O6 0.00070 0.00011 0.00039
O7 0.01299 -0.01299 -0.00016
O8 -0.00187 0.00053 -0.00238
O9 0.00020 -0.00029 -0.00008
O10 0.00017 0.00028 -0.00012
O11 -0.00635 0.00282 0.00371
O12 0.00294 0.00288 0.00462
O13 -0.00006 -0.00012 -0.00033
O14 0.15462 -0.15533 -0.09430
O15 -0.00009 -0.00006 -0.00003
O16 -0.00010 -0.00010 0.00022
O17 -0.00008 0.00006 -0.00008
O18 -0.00009 0.00010 0.00022
O19 0.00147 0.00135 0.00026
O20 0.01379 -0.00456 -0.00790
K1 -0.00020 -0.00001 0.00064
K2 0.00007 -0.00001 0.00000
K3 0.00124 -0.00079 0.00162
K4 -0.00117 0.00032 -0.00023
K5 -0.00003 0.00002 -0.00055
K6 0.00016 0.00011 0.00002
K7 0.00381 0.00122 -0.00058
K8 -0.00201 -0.00030 0.00152
Cr1 0.00131 -0.00007 0.00198
Cr2 -0.00132 0.00001 0.00063
Cr3 -0.00107 -0.00103 0.00048
Cr4 -0.12495 0.11287 0.06375
Pd1 -0.04619 0.02699 0.01125
Pd2 0.00060 0.00004 -0.00014
Pd3 -0.00094 0.00002 -0.00029
Pd4 -0.00111 -0.00106 0.00131

O14 moved by 0.01500 0.00000 0.00000; energy -65172.996311
O1 0.00531 -0.02855 -0.01641
O2 0.00230 0.00004 -0.00097
O3 0.00071 0.00001 -0.00138
O4 -0.00205 0.00060 0.00412
O5 -0.00055 -0.00004 -0.00038
O6 0.00035 -0.00009 -0.00058
O7 -0.01285 0.01321 0.00180
O8 0.00159 -0.00053 0.00050
O9 0.00021 -0.00013 -0.00037
O10 0.00023 0.00013 -0.00033
O11 0.00572 -0.00233 -0.00307
O12 -0.00327 -0.00301 -0.00400
O13 0.00033 -0.00020 0.00024
O14 -0.15194 0.15454 0.09373
O15 0.00017 0.00022 -0.00004
O16 -0.00019 -0.00019 -0.00012
O17 0.00017 -0.00023 0.00002
O18 -0.00019 0.00022 -0.00013
O19 -0.00116 -0.00105 -0.00035
O20 -0.01395 0.00403 0.00830
K1 -0.00059 0.00001 0.00188
K2 0.00006 0.00000 0.00044
K3 -0.00135 0.00079 -0.00204
K4 0.00231 -0.00013 -0.00229
K5 -0.00003 -0.00001 0.00002
K6 -0.00010 -0.00012 0.00054
K7 -0.00158 -0.00132 -0.00143
K8 -0.00036 0.00031 0.00037
Cr1 -0.00171 0.00007 0.00032
Cr2 -0.00102 -0.00001 0.00200
Cr3 0.00344 0.00101 -0.00306
Cr4 0.12460 -0.11359 -0.06653
Pd1 0.04334 -0.02469 -0.00896
Pd2 0.00005 -0.00003 -0.00074
Pd3 -0.00069 -0.00002 -0.00014
Pd4 0.00268 0.00110 -0.00099

O14 moved by 0.00012 0.00000 -0.01500; energy -65172.996126
O1 0.01517 0.00094 0.00649
O2 0.00367 0.00001 -0.00119
O3 0.00101 0.00000 -0.00224
O4 0.00021 -0.00162 -0.00250
O5 -0.00179 -0.00007 -0.00326
O6 -0.00047 0.00000 -0.00318
O7 0.00612 -0.02408 -0.02155
O8 -0.00053 0.00014 -0.00024
O9 0.00009 -0.00005 -0.00124
O10 0.00001 0.00005 -0.00130
O11 0.00334 -0.00295 0.00026
O12 0.00451 -0.00385 0.00627
O13 0.00094 -0.00061 -0.00020
O14 -0.09609 0.20020 0.17671
O15 0.00004 0.00027 -0.00046
O16 -0.00045 -0.00048 -0.00057
O17 0.00000 -0.00021 -0.00048
O18 -0.00046 0.00051 -0.00058
O19 0.00008 -0.00106 -0.00086
O20 -0.00846 -0.00043 0.02213
K1 -0.00135 -0.00006 0.00328
K2 0.00006 0.00000 0.00140
K3 0.00227 -0.00150 0.00095
K4 0.00129 0.00036 -0.00518
K5 -0.00020 -0.00003 0.00109
K6 0.00002 -0.00019 0.00135
K7 0.00049 -0.00065 -0.00430
K8 -0.00039 -0.00143 0.00330
Cr1 -0.00138 -0.00017 0.00179
Cr2 -0.00024 -0.00002 0.00457
Cr3 -0.00026 0.00129 0.00278
Cr4 0.06183 -0.16094 -0.16086
Pd1 0.01027 -0.00683 -0.02140
Pd2 0.00028 -0.00011 0.00017
Pd3 -0.00018 0.00001 0.00031
Pd4 0.00054 0.00356 -0.00124

O14 moved by -0.00012 0.00000 0.01500; energy -65172.996138
O1 -0.01766 -0.00085 -0.00530
O2 -0.00097 0.00000 0.00027
O3 0.00030 0.00000 -0.00006
O4 -0.00153 0.00165 0.00489
O5 0.00074 0.00006 0.00345
O6 0.00155 0.00001 0.00305
O7 -0.00549 0.02294 0.02297
O8 0.00027 -0.00016 -0.00160
O9 0.00032 -0.00037 0.00081
O10 0.00039 0.00037 0.00086
O11 -0.00384 0.00342 0.00014
O12 -0.00503 0.00370 -0.00576
O13 -0.00068 0.00029 0.00012
O14 0.09434 -0.19320 -0.17437
O15 0.00004 -0.00011 0.00040
O16 0.00016 0.00019 0.00068
O17 0.00010 0.00003 0.00042
O18 0.00019 -0.00020 0.00068
O19 0.00022 0.00140 0.00082
O20 0.00796 -0.00013 -0.02151
K1 0.00056 0.00006 -0.00077
K2 0.00006 -0.00001 -0.00098
K3 -0.00240 0.00151 -0.00135
K4 -0.00051 -0.00033 0.00270
K5 0.00014 0.00004 -0.00165
K6 0.00004 0.00019 -0.00081
K7 0.00180 0.00058 0.00240
K8 -0.00197 0.00146 -0.00144
Cr1 0.00096 0.00017 0.00046
Cr2 -0.00212 0.00003 -0.00197
Cr3 0.00263 -0.00132 -0.00544
Cr4 -0.05913 0.15474 0.15588
Pd1 -0.01148 0.00731 0.02223
Pd2 0.00038 0.00012 -0.00105
Pd3 -0.00146 -0.00001 -0.00075
Pd4 0.00110 -0.00357 0.00157

K1 moved by -0.01196 -0.00906 0.00000; energy -65172.997141
O1 -0.00478 -0.00073 0.00100
O2 -0.00260 -0.00128 0.00021
O3 0.00177 -0.00021 0.00022
O4 -0.00071 0.00000 0.00112
O5 -0.00068 0.00000 -0.00066
O6 0.00023 0.00003 -0.00062
O7 -0.00912 -0.00041 0.00621
O8 0.00087 0.00041 0.00055
O9 -0.00138 0.00051 -0.00063
O10 -0.00147 -0.00405 -0.00221
O11 -0.00004 0.00031 0.00029
O12 -0.00004 -0.00030 0.00029
O13 0.00009 -0.00006 -0.00008
O14 0.00010 -0.00046 -0.00076
O15 -0.00144 -0.00035 0.00047
O16 0.00098 0.00086 0.00035
O17 -0.00100 0.00120 0.00089
O18 0.00076 -0.00040 0.00024
O19 0.00010 0.00005 -0.00009
O20 0.00013 0.00030 -0.00069
K1 0.03528 0.02309 -0.01016
K2 0.00262 -0.00579 0.00162
K3 0.00001 0.00000 -0.00003
K4 0.00072 -0.00011 -0.00181
K5 -0.00009 0.00025 -0.00119
K6 -0.00002 -0.00001 0.00049
K7 0.00011 0.00017 -0.00242
K8 -0.00384 -0.00380 0.00274
Cr1 -0.00322 -0.01182 -0.00587
Cr2 -0.00557 0.00001 0.00512
Cr3 0.00140 0.00000 -0.00092
Cr4 0.00349 0.00097 0.00615
Pd1 -0.00046 -0.00004 0.00086
Pd2 -0.01088 0.00312 0.00032
Pd3 -0.00215 -0.00150 -0.00117
Pd4 0.00084 0.00000 0.00020

K1 moved by 0.01196 0.00906 0.00000; energy -65172.997131
O1 0.00208 0.00071 -0.00006
O2 0.00549 0.00128 -0.00105
O3 -0.00042 0.00019 -0.00259
O4 -0.00061 0.00000 0.00119
O5 -0.00039 -0.00001 0.00082
O6 0.00084 -0.00002 0.00046
O7 0.00914 0.00049 -0.00399
O8 -0.00114 -0.00044 -0.00242
O9 0.00174 -0.00090 0.00017
O10 0.00143 0.00412 0.00147
O11 -0.00037 0.00011 0.00015
O12 -0.00037 -0.00011 0.00015
O13 0.00019 -0.00025 -0.00001
O14 -0.00020 0.00065 0.00082
O15 0.00160 0.00043 -0.00052
O16 -0.00126 -0.00114 -0.00024
O17 0.00151 -0.00113 -0.00093
O18 -0.00103 0.00070 -0.00014
O19 0.00019 0.00025 -0.00002
O20 -0.00021 -0.00047 0.00075
K1 -0.03589 -0.02345 0.01246
K2 -0.00250 0.00582 -0.00123
K3 -0.00014 0.00001 -0.00040
K4 0.00006 0.00011 -0.00069
K5 0.00004 -0.00023 0.00065
K6 0.00008 0.00000 0.00005
K7 0.00225 -0.00019 0.00053
K8 0.00146 0.00370 -0.00080
Cr1 0.00292 0.01230 0.00829
Cr2 0.00315 -0.00001 -0.00248
Cr3 0.00094 0.00000 -0.00170
Cr4 -0.00307 -0.00096 -0.00844
Pd1 -0.00019 0.00003 0.00003
Pd2 0.01138 -0.00305 -0.00127
Pd3 0.00051 0.00151 0.00073
Pd4 0.00080 0.00000 0.00024

K1 moved by 0.00012 0.00000 -0.01500; energy -65172.997047
O1 -0.00429 0.00000 0.00643
O2 0.00806 0.00000 -0.00603
O3 -0.00098 0.00000 -0.01304
O4 -0.00112 0.00000 0.00265
O5 0.00116 0.00000 0.00528
O6 0.00270 0.00000 0.00521
O7 0.01021 0.00000 -0.00606
O8 -0.00137 0.00000 -0.00493
O9 -0.00013 0.00221 -0.00395
O10 -0.00013 -0.00221 -0.00395
O11 -0.00038 -0.00013 0.00124
O12 -0.00038 0.00013 0.00124
O13 0.00064 -0.00064 0.00087
O14 -0.00066 0.00184 0.00205
O15 0.00109 0.00193 -0.00397
O16 -0.00225 -0.00143 0.00042
O17 0.00109 -0.00193 -0.00397
O18 -0.00225 0.00143 0.00042
O19 0.00064 0.00064 0.00087
O20 -0.00066 -0.00184 0.00205
K1 -0.01473 0.00000 0.05314
K2 0.00071 0.00000 -0.00360
K3 -0.00023 0.00000 -0.00223
K4 -0.00031 0.00000 -0.00234
K5 -0.00153 0.00000 -0.00409
K6 0.00032 0.00000 -0.00171
K7 0.00011 0.00000 -0.00167
K8 0.00180 0.00000 0.00359
Cr1 -0.01011 0.00000 0.00957
Cr2 0.00883 0.00000 -0.01017
Cr3 -0.00034 0.00000 -0.00624
Cr4 0.00677 0.00000 -0.01683
Pd1 0.00012 0.00000 -0.00071
Pd2 -0.00220 0.00000 0.00256
Pd3 -0.00019 0.00000 -0.00164
Pd4 -0.00001 0.00000 -0.00046

K1 moved by -0.00012 0.00000 0.01500; energy -65172.997088
O1 0.00163 0.00000 -0.00561
O2 -0.00531 0.00000 0.00516
O3 0.00274 0.00000 0.00947
O4 -0.00020 0.00000 -0.00034
O5 -0.00223 0.00000 -0.00513
O6 -0.00163 0.00000 -0.00537
O7 -0.01051 0.00000 0.00855
O8 0.00112 0.00000 0.00316
O9 0.00043 -0.00254 0.00343
O10 0.00043 0.00254 0.00343
O11 -0.00003 0.00055 -0.00080
O12 -0.00003 -0.00055 -0.00080
O13 -0.00036 0.00035 -0.00097
O14 0.00058 -0.00167 -0.00200
O15 -0.00099 -0.00176 0.00391
O16 0.00193 0.00111 -0.00032
O17 -0.00099 0.00176 0.00391
O18 0.00193 -0.00111 -0.00032
O19 -0.00036 -0.00035 -0.00097
O20 0.00058 0.00167 -0.00200
K1 0.01440 0.00000 -0.04979
K2 -0.00057 0.00000 0.00405
K3 0.00011 0.00000 0.00181
K4 0.00111 0.00000 -0.00017
K5 0.00143 0.00000 0.00350
K6 -0.00026 0.00000 0.00226
K7 0.00227 0.00000 -0.00025
K8 -0.00415 0.00000 -0.00174
Cr1 0.00961 0.00000 -0.00745
Cr2 -0.01102 0.00000 0.01266
Cr3 0.00268 0.00000 0.00362
Cr4 -0.00664 0.00000 0.01481
Pd1 -0.00077 0.00000 0.00160
Pd2 0.00286 0.00000 -0.00340
Pd3 -0.00144 0.00000 0.00123
Pd4 0.00164 0.00000 0.00089

K2 moved by -0.01196 -0.00906 0.00000; energy -65172.997259
O1 -0.00157 -0.00001 0.00050
O2 -0.00036 -0.00051 0.00014
O3 -0.00008 -0.00585 -0.00196
O4 -0.00123 -0.00001 0.00163
O5 -0.00081 0.00064 -0.00115
O6 -0.00140 -0.00014 -0.00550
O7 0.00012 0.00004 0.00071
O8 -0.00008 -0.00008 -0.00037
O9 -0.00017 -0.00356 0.00077
O10 -0.00127 0.00106 0.00006
O11 -0.00007 0.00014 0.00017
O12 -0.00007 -0.00013 0.00017
O13 0.00061 -0.00056 0.00001
O14 -0.00004 0.00010 0.00003
O15 0.00156 -0.00058 0.00275
O16 0.00130 -0.00061 -0.00024
O17 0.00061 -0.00048 0.00094
O18 0.00343 0.00259 -0.00113
O19 0.00061 0.00061 -0.00007
O20 -0.00004 -0.00010 0.00003
K1 0.00217 -0.00581 0.00180
K2 0.01656 0.02126 0.00825
K3 0.00010 -0.00001 -0.00001
K4 0.00047 0.00000 -0.00138
K5 -0.00145 -0.00317 -0.00241
K6 -0.00034 0.00016 0.00161
K7 0.00112 -0.00003 -0.00112
K8 -0.00213 0.00031 0.00250
Cr1 -0.00014 0.00273 -0.00767
Cr2 -0.00450 -0.00885 0.00716
Cr3 -0.00013 0.00000 -0.00428
Cr4 0.00043 0.00000 -0.00099
Pd1 -0.00036 0.00000 0.00047
Pd2 -0.00216 -0.00191 0.00084
Pd3 -0.01138 0.00280 -0.00252
Pd4 0.00071 -0.00003 0.00025

K2 moved by 0.01196 0.00906 0.00000; energy -65172.997262
O1 -0.00112 -0.00001 0.00042
O2 0.00311 0.00053 -0.00105
O3 0.00158 0.00606 -0.00051
O4 -0.00007 0.00001 0.00067
O5 -0.00024 -0.00066 0.00135
O6 0.00248 0.00020 0.00523
O7 0.00014 -0.00003 0.00112
O8 -0.00019 0.00007 -0.00149
O9 0.00008 0.00279 -0.00106
O10 0.00159 -0.00059 -0.00049
O11 -0.00034 0.00028 0.00026
O12 -0.00034 -0.00028 0.00027
O13 -0.00035 0.00026 -0.00011
O14 -0.00005 0.00007 0.00003
O15 -0.00146 0.00078 -0.00282
O16 -0.00154 0.00029 0.00033
O17 -0.00050 0.00031 -0.00098
O18 -0.00371 -0.00231 0.00125
O19 -0.00033 -0.00033 -0.00003
O20 -0.00004 -0.00007 0.00003
K1 -0.00295 0.00579 0.00074
K2 -0.01595 -0.02143 -0.00779
K3 -0.00022 0.00002 -0.00041
K4 0.00032 0.00000 -0.00112
K5 0.00138 0.00311 0.00182
K6 0.00040 -0.00017 -0.00107
K7 0.00124 0.00002 -0.00078
K8 -0.00023 -0.00029 -0.00058
Cr1 -0.00035 -0.00280 0.00996
Cr2 0.00211 0.00916 -0.00464
Cr3 0.00251 0.00000 0.00173
Cr4 -0.00002 0.00000 -0.00126
Pd1 -0.00029 0.00000 0.00042
Pd2 0.00280 0.00192 -0.00171
Pd3 0.00963 -0.00275 0.00207
Pd4 0.00093 0.00003 0.00018

K2 moved by 0.00012 0.00000 -0.01500; energy -65172.997055
O1 -0.00289 0.00000 0.00157
O2 0.00794 0.00000 -0.00089
O3 0.00060 0.00000 -0.00610
O4 -0.00247 0.00000 0.00377
O5 -0.00322 0.00000 -0.00293
O6 -0.00361 0.00000 -0.01497
O7 0.00110 0.00000 0.00538
O8 0.00097 0.00000 0.00335
O9 -0.00053 0.00085 -0.00344
O10 -0.00053 -0.00085 -0.00344
O11 -0.00003 -0.00021 0.00134
O12 -0.00003 0.00021 0.00134
O13 0.00207 -0.00238 0.00048
O14 -0.00026 0.00087 0.00122
O15 0.00186 0.00112 0.00113
O16 -0.00267 0.00022 -0.00132
O17 0.00186 -0.00112 0.00113
O18 -0.00267 -0.00022 -0.00132
O19 0.00207 0.00238 0.00048
O20 -0.00026 -0.00087 0.00122
K1 0.00136 0.00000 -0.00257
K2 0.01025 0.00000 0.05332
K3 0.00019 0.00000 -0.00126
K4 0.00063 0.00000 -0.00327
K5 -0.00315 0.00000 0.00087
K6 0.00122 0.00000 -0.00128
K7 0.00087 0.00000 -0.00275
K8 0.00084 0.00000 -0.00192
Cr1 -0.01355 0.00000 -0.01386
Cr2 0.00588 0.00000 0.00397
Cr3 -0.00532 0.00000 -0.01563
Cr4 0.00024 0.00000 -0.00604
Pd1 0.00016 0.00000 -0.00041
Pd2 -0.00006 0.00000 -0.00011
Pd3 0.00121 0.00000 0.00304
Pd4 -0.00005 0.00000 -0.00004

K2 moved by -0.00012 0.00000 0.01500; energy -65172.997065
O1 0.00019 0.00000 -0.00064
O2 -0.00528 0.00000 0.00047
O3 0.00080 0.00000 0.00374
O4 0.00115 0.00000 -0.00145
O5 0.00210 0.00000 0.00301
O6 0.00402 0.00000 0.01325
O7 -0.00083 0.00000 -0.00353
O8 -0.00121 0.00000 -0.00518
O9 0.00091 -0.00128 0.00302
O10 0.00091 0.00128 0.00302
O11 -0.00037 0.00062 -0.00089
O12 -0.00037 -0.00062 -0.00089
O13 -0.00177 0.00207 -0.00058
O14 0.00018 -0.00070 -0.00115
O15 -0.00178 -0.00098 -0.00115
O16 0.00243 -0.00052 0.00139
O17 -0.00178 0.00098 -0.00115
O18 0.00243 0.00052 0.00139
O19 -0.00177 -0.00207 -0.00058
O20 0.00018 0.00070 -0.00115
K1 -0.00216 0.00000 0.00506
K2 -0.00958 0.00000 -0.05208
K3 -0.00031 0.00000 0.00084
K4 0.00016 0.00000 0.00076
K5 0.00307 0.00000 -0.00135
K6 -0.00113 0.00000 0.00181
K7 0.00149 0.00000 0.00084
K8 -0.00324 0.00000 0.00385
Cr1 0.01338 0.00000 0.01636
Cr2 -0.00825 0.00000 -0.00114
Cr3 0.00756 0.00000 0.01282
Cr4 0.00016 0.00000 0.00377
Pd1 -0.00081 0.00000 0.00129
Pd2 0.00070 0.00000 -0.00080
Pd3 -0.00283 0.00000 -0.00346
Pd4 0.00169 0.00000 0.00048

K5 moved by -0.01196 -0.00906 0.00000; energy -65172.997189
O1 -0.00131 -0.00001 0.00034
O2 0.00199 0.00003 -0.00025
O3 0.00135 -0.00115 -0.00829
O4 -0.00085 0.00029 0.00097
O5 0.00567 -0.00074 0.00268
O6 -0.00371 0.00200 -0.00464
O7 -0.00013 -0.00001 0.00049
O8 -0.00033 -0.00001 -0.00144
O9 -0.00163 -0.00107 -0.00105
O10 -0.00046 -0.00122 0.00200
O11 -0.00018 0.00023 0.00017
O12 -0.00030 -0.00040 0.00020
O13 -0.00298 0.00039 -0.00176
O14 -0.00004 -0.00002 -0.00012
O15 0.00007 -0.00012 0.00007
O16 0.00225 0.00035 -0.00081
O17 0.00022 -0.00018 -0.00016
O18 0.00283 -0.00483 -0.00080
O19 -0.00170 -0.00038 -0.00026
O20 -0.00005 0.00001 -0.00008
K1 -0.00047 0.00024 0.00007
K2 -0.00135 -0.00311 -0.00226
K3 -0.00044 0.00017 0.00072
K4 0.00035 0.00000 -0.00102
K5 0.02918 0.02017 0.00257
K6 -0.00100 -0.00049 -0.00033
K7 0.00117 -0.00001 -0.00075
K8 -0.00106 0.00000 0.00111
Cr1 -0.00057 0.00013 0.00142
Cr2 -0.03104 0.00478 0.00183
Cr3 0.00771 -0.01049 0.00447
Cr4 0.00028 0.00003 -0.00064
Pd1 -0.00031 -0.00001 0.00049
Pd2 -0.00084 0.00153 0.00231
Pd3 -0.00296 -0.00694 0.00359
Pd4 0.00065 0.00085 -0.00085

K5 moved by 0.01196 0.00906 0.00000; energy -65172.997189
O1 -0.00138 -0.00001 0.00058
O2 0.00070 -0.00001 -0.00067
O3 0.00043 0.00113 0.00616
O4 -0.00046 -0.00029 0.00134
O5 -0.00675 0.00077 -0.00248
O6 0.00485 -0.00182 0.00441
O7 0.00040 0.00001 0.00135
O8 0.00007 0.00000 -0.00041
O9 0.00203 0.00066 0.00062
O10 0.00084 0.00158 -0.00233
O11 -0.00024 0.00019 0.00027
O12 -0.00011 -0.00001 0.00025
O13 0.00324 -0.00079 0.00156
O14 -0.00005 0.00020 0.00018
O15 0.00001 0.00029 -0.00014
O16 -0.00261 -0.00070 0.00091
O17 -0.00013 0.00000 0.00009
O18 -0.00348 0.00497 0.00093
O19 0.00202 0.00070 0.00018
O20 -0.00003 -0.00017 0.00014
K1 -0.00033 -0.00024 0.00244
K2 0.00148 0.00317 0.00272
K3 0.00030 -0.00017 -0.00115
K4 0.00044 0.00000 -0.00148
K5 -0.02917 -0.01999 -0.00346
K6 0.00106 0.00047 0.00085
K7 0.00120 0.00000 -0.00115
K8 -0.00131 0.00001 0.00080
Cr1 0.00016 -0.00012 0.00086
Cr2 0.02863 -0.00473 0.00088
Cr3 -0.00539 0.01054 -0.00720
Cr4 0.00012 -0.00003 -0.00162
Pd1 -0.00034 0.00001 0.00040
Pd2 0.00151 -0.00152 -0.00320
Pd3 0.00129 0.00675 -0.00392
Pd4 0.00100 -0.00085 0.00130

K5 moved by 0.00012 0.00000 -0.01500; energy -65172.997108
O1 -0.00271 0.00000 0.00148
O2 0.00014 0.00000 0.00044
O3 0.00062 0.00000 -0.00839
O4 -0.00294 0.00000 0.00357
O5 -0.00672 0.00000 -0.01104
O6 -0.00252 0.00000 -0.00780
O7 0.00183 0.00000 0.00598
O8 0.00157 0.00000 0.00397
O9 -0.00157 -0.00168 -0.00483
O10 -0.00157 0.00168 -0.00483
O11 0.00015 -0.00032 0.00127
O12 0.00015 0.00032 0.00127
O13 -0.00052 -0.00101 -0.00407
O14 -0.00033 0.00108 0.00140
O15 -0.00022 -0.00061 0.00105
O16 -0.00008 -0.00095 -0.00238
O17 -0.00022 0.00061 0.00105
O18 -0.00008 0.00095 -0.00238
O19 -0.00052 0.00101 -0.00407
O20 -0.00033 -0.00108 0.00140
K1 -0.00153 0.00000 -0.00252
K2 -0.00257 0.00000 0.00130
K3 0.00163 0.00000 -0.00176
K4 0.00066 0.00000 -0.00324
K5 0.00359 0.00000 0.04648
K6 -0.00071 0.00000 0.00180
K7 0.00097 0.00000 -0.00301
K8 -0.00131 0.00000 -0.00100
Cr1 -0.00079 0.00000 -0.00366
Cr2 -0.00092 0.00000 0.01618
Cr3 0.00854 0.00000 -0.00743
Cr4 0.00002 0.00000 -0.00648
Pd1 0.00008 0.00000 -0.00061
Pd2 0.00550 0.00000 -0.00694
Pd3 0.00495 0.00000 0.00147
Pd4 -0.00226 0.00000 -0.00368

K5 moved by -0.00012 0.00000 0.01500; energy -65172.997100
O1 0.00002 0.00000 -0.00056
O2 0.00255 0.00000 -0.00136
O3 0.00090 0.00000 0.00614
O4 0.00163 0.00000 -0.00126
O5 0.00567 0.00000 0.01114
O6 0.00351 0.00000 0.00747
O7 -0.00156 0.00000 -0.00415
O8 -0.00183 0.00000 -0.00581
O9 0.00187 0.00153 0.00489
O10 0.00187 -0.00153 0.00489
O11 -0.00056 0.00074 -0.00083
O12 -0.00056 -0.00074 -0.00083
O13 0.00070 0.00043 0.00353
O14 0.00024 -0.00091 -0.00134
O15 0.00030 0.00079 -0.00111
O16 -0.00020 0.00067 0.00249
O17 0.00030 -0.00079 -0.00111
O18 -0.00020 -0.00067 0.00249
O19 0.00070 -0.00043 0.00353
O20 0.00024 0.00091 -0.00134
K1 0.00078 0.00000 0.00507
K2 0.00271 0.00000 -0.00093
K3 -0.00174 0.00000 0.00132
K4 0.00012 0.00000 0.00073
K5 -0.00340 0.00000 -0.04703
K6 0.00076 0.00000 -0.00124
K7 0.00139 0.00000 0.00110
K8 -0.00105 0.00000 0.00290
Cr1 0.00039 0.00000 0.00591
Cr2 -0.00139 0.00000 -0.01353
Cr3 -0.00611 0.00000 0.00479
Cr4 0.00039 0.00000 0.00422
Pd1 -0.00072 0.00000 0.00150
Pd2 -0.00494 0.00000 0.00620
Pd3 -0.00662 0.00000 -0.00196
Pd4 0.00387 0.00000 0.00406

K7 moved by -0.01196 -0.00906 0.00000; energy -65172.996922
O1 -0.01819 0.00035 0.00350
O2 0.00140 0.00045 0.00017
O3 0.00051 -0.00002 -0.00088
O4 0.00011 0.00007 0.00040
O5 -0.00052 -0.00001 0.00031
O6 0.00074 -0.00001 0.00039
O7 -0.00463 -0.00038 0.00812
O8 -0.00276 -0.00465 -0.00018
O9 0.00017 -0.00037 -0.00035
O10 0.00016 0.00029 -0.00038
O11 -0.00107 -0.00109 -0.00148
O12 -0.00300 -0.00184 0.00251
O13 0.00039 -0.00040 0.00013
O14 0.00296 -0.00292 -0.00081
O15 -0.00044 0.00134 0.00146
O16 -0.00017 -0.00011 0.00009
O17 -0.00079 0.00067 -0.00029
O18 -0.00016 0.00012 0.00010
O19 0.00017 0.00001 -0.00010
O20 0.00139 0.00048 -0.00011
K1 -0.00146 0.00018 0.00037
K2 0.00000 -0.00003 -0.00004
K3 -0.00101 0.00031 0.00142
K4 -0.00226 -0.00381 0.00112
K5 -0.00005 0.00000 -0.00044
K6 0.00016 -0.00001 0.00017
K7 0.07369 0.01874 -0.00700
K8 -0.00243 -0.00154 0.00294
Cr1 0.00082 -0.00642 -0.00247
Cr2 -0.00107 0.00001 0.00094
Cr3 0.00018 0.00010 -0.00141
Cr4 -0.04340 0.00454 -0.00329
Pd1 -0.00028 -0.00620 -0.00321
Pd2 0.00069 0.00040 -0.00026
Pd3 -0.00078 -0.00001 -0.00023
Pd4 0.00093 0.00174 -0.00122

K7 moved by 0.01196 0.00906 0.00000; energy -65172.996953
O1 0.01392 -0.00015 -0.00238
O2 0.00127 -0.00042 -0.00107
O3 0.00080 0.00002 -0.00143
O4 -0.00142 -0.00006 0.00190
O5 -0.00055 0.00000 -0.00015
O6 0.00033 0.00001 -0.00056
O7 0.00540 0.00034 -0.00651
O8 0.00243 0.00449 -0.00184
O9 0.00024 -0.00005 -0.00009
O10 0.00024 0.00012 -0.00006
O11 0.00067 0.00153 0.00197
O12 0.00262 0.00139 -0.00198
O13 -0.00011 0.00009 -0.00023
O14 -0.00287 0.00322 0.00093
O15 0.00051 -0.00119 -0.00153
O16 -0.00012 -0.00018 0.00001
O17 0.00089 -0.00083 0.00022
O18 -0.00012 0.00020 0.00000
O19 0.00012 0.00028 0.00000
O20 -0.00138 -0.00064 0.00017
K1 0.00068 -0.00018 0.00211
K2 0.00013 0.00002 0.00046
K3 0.00089 -0.00029 -0.00182
K4 0.00303 0.00370 -0.00358
K5 -0.00002 0.00001 -0.00011
K6 -0.00010 0.00001 0.00037
K7 -0.07078 -0.01867 0.00501
K8 0.00007 0.00159 -0.00107
Cr1 -0.00118 0.00631 0.00470
Cr2 -0.00127 0.00000 0.00168
Cr3 0.00215 -0.00010 -0.00120
Cr4 0.04411 -0.00473 0.00106
Pd1 -0.00036 0.00632 0.00420
Pd2 -0.00005 -0.00040 -0.00062
Pd3 -0.00086 0.00001 -0.00021
Pd4 0.00068 -0.00174 0.00163

K7 moved by 0.00012 0.00000 -0.01500; energy -65172.997242
O1 0.00355 0.00000 -0.00111
O2 0.00380 0.00000 -0.00043
O3 0.00031 0.00000 0.00029
O4 -0.00061 0.00000 0.00157
O5 0.00118 0.00000 0.00507
O6 0.00234 0.00000 0.00489
O7 0.00076 0.00000 -0.01216
O8 -0.00023 0.00000 -0.00409
O9 -0.00019 -0.00058 0.00073
O10 -0.00019 0.00058 0.00073
O11 0.00225 -0.00243 -0.00660
O12 0.00225 0.00243 -0.00660
O13 0.00063 -0.00090 0.00083
O14 0.00037 -0.00185 -0.00329
O15 0.00063 0.00268 0.00232
O16 0.00035 0.00040 0.00104
O17 0.00063 -0.00268 0.00232
O18 0.00035 -0.00040 0.00104
O19 0.00063 0.00090 0.00083
O20 0.00037 0.00185 -0.00329
K1 -0.00224 0.00000 0.00054
K2 -0.00015 0.00000 -0.00158
K3 0.00186 0.00000 -0.00309
K4 0.00265 0.00000 0.00138
K5 0.00022 0.00000 -0.00232
K6 0.00022 0.00000 -0.00167
K7 -0.00721 0.00000 0.02895
K8 0.00135 0.00000 0.00101
Cr1 -0.00658 0.00000 -0.00245
Cr2 -0.00270 0.00000 -0.00363
Cr3 -0.00093 0.00000 -0.00526
Cr4 0.00192 0.00000 0.01553
Pd1 -0.00561 0.00000 0.00053
Pd2 0.00234 0.00000 -0.00354
Pd3 -0.00161 0.00000 -0.00099
Pd4 -0.00276 0.00000 -0.00749

K7 moved by -0.00012 0.00000 0.01500; energy -65172.997207
O1 -0.00616 0.00000 0.00199
O2 -0.00110 0.00000 -0.00050
O3 0.00101 0.00000 -0.00260
O4 -0.00072 0.00000 0.00075
O5 -0.00225 0.00000 -0.00492
O6 -0.00128 0.00000 -0.00506
O7 -0.00029 0.00000 0.01396
O8 -0.00009 0.00000 0.00210
O9 0.00059 0.00017 -0.00118
O10 0.00059 -0.00017 -0.00118
O11 -0.00267 0.00320 0.00769
O12 -0.00267 -0.00320 0.00769
O13 -0.00035 0.00061 -0.00094
O14 -0.00044 0.00207 0.00339
O15 -0.00053 -0.00247 -0.00241
O16 -0.00063 -0.00070 -0.00094
O17 -0.00053 0.00247 -0.00241
O18 -0.00063 0.00070 -0.00094
O19 -0.00035 -0.00061 -0.00094
O20 -0.00044 -0.00207 0.00339
K1 0.00144 0.00000 0.00197
K2 0.00027 0.00000 0.00201
K3 -0.00203 0.00000 0.00269
K4 -0.00185 0.00000 -0.00394
K5 -0.00028 0.00000 0.00178
K6 -0.00016 0.00000 0.00222
K7 0.00929 0.00000 -0.03217
K8 -0.00370 0.00000 0.00092
Cr1 0.00614 0.00000 0.00488
Cr2 0.00035 0.00000 0.00626
Cr3 0.00329 0.00000 0.00263
Cr4 -0.00159 0.00000 -0.01783
Pd1 0.00501 0.00000 0.00033
Pd2 -0.00168 0.00000 0.00261
Pd3 -0.00003 0.00000 0.00055
Pd4 0.00445 0.00000 0.00814

Cr1 moved by -0.01196 -0.00906 0.00000; energy -65172.990417
O1 0.00055 0.00141 -0.00332
O2 -0.43831 -0.04606 0.00554
O3 -0.00208 0.00161 -0.00001
O4 -0.00090 0.00000 0.00158
O5 -0.00064 0.00002 -0.00007
O6 0.00143 0.00004 0.00204
O7 0.00534 0.00086 -0.00224
O8 -0.10972 -0.05176 -0.10981
O9 0.00347 0.00374 0.00020
O10 0.00386 0.00615 0.00110
O11 0.00032 0.00023 0.00154
O12 0.00035 -0.00030 0.00148
O13 0.00038 -0.00031 0.00011
O14 0.00112 -0.00027 -0.00101
O15 -0.16534 -0.27250 0.13586
O16 -0.00036 -0.00001 -0.00008
O17 -0.03043 -0.11162 -0.04805
O18 -0.00085 0.00079 -0.00079
O19 0.00036 0.00029 0.00010
O20 0.00121 0.00031 -0.00080
K1 -0.00352 -0.01222 -0.00672
K2 0.00020 0.00277 -0.01057
K3 0.00017 0.00000 -0.00019
K4 0.00372 0.00098 0.00412
K5 -0.00039 0.00012 -0.00076
K6 0.00011 0.00002 0.00011
K7 0.00217 -0.00632 -0.00599
K8 -0.04484 0.00456 0.00204
Cr1 0.78885 0.51433 0.01980
Cr2 0.00071 -0.00143 0.00147
Cr3 0.00063 0.00002 -0.00258
Cr4 -0.00652 -0.00033 0.00476
Pd1 -0.00203 0.00021 -0.00125
Pd2 -0.00628 -0.03648 0.00803
Pd3 -0.00307 0.00109 0.00451
Pd4 0.00034 0.00002 -0.00014

Cr1 moved by 0.01196 0.00906 0.00000; energy -65172.990438
O1 -0.00332 -0.00138 0.00420
O2 0.41161 0.04969 -0.00656
O3 0.00340 -0.00162 -0.00232
O4 -0.00043 0.00000 0.00077
O5 -0.00040 -0.00003 0.00029
O6 -0.00035 -0.00003 -0.00214
O7 -0.00508 -0.00085 0.00387
O8 0.10892 0.05196 0.11116
O9 -0.00299 -0.00412 -0.00068
O10 -0.00318 -0.00586 -0.00138
O11 -0.00071 0.00018 -0.00106
O12 -0.00073 -0.00010 -0.00099
O13 -0.00009 -0.00001 -0.00019
O14 -0.00120 0.00044 0.00105
O15 0.17034 0.29306 -0.14875
O16 0.00008 -0.00032 0.00018
O17 0.03177 0.11033 0.04663
O18 0.00060 -0.00051 0.00087
O19 -0.00006 0.00001 -0.00019
O20 -0.00128 -0.00046 0.00084
K1 0.00261 0.01189 0.00905
K2 -0.00001 -0.00276 0.01089
K3 -0.00029 0.00001 -0.00026
K4 -0.00284 -0.00095 -0.00662
K5 0.00034 -0.00013 0.00018
K6 -0.00005 -0.00003 0.00041
K7 0.00016 0.00641 0.00413
K8 0.04266 -0.00471 -0.00006
Cr1 -0.76529 -0.53741 -0.00609
Cr2 -0.00311 0.00145 0.00109
Cr3 0.00170 -0.00002 -0.00011
Cr4 0.00696 0.00030 -0.00682
Pd1 0.00135 -0.00023 0.00208
Pd2 0.00629 0.03684 -0.00925
Pd3 0.00136 -0.00100 -0.00480
Pd4 0.00127 -0.00002 0.00055

Cr1 moved by 0.00012 0.00000 -0.01500; energy -65172.990824
O1 -0.01415 0.00000 0.00188
O2 0.02109 0.00000 -0.08472
O3 -0.00170 0.00000 0.00546
O4 -0.00268 0.00000 0.00631
O5 0.00374 0.00000 0.01248
O6 0.00549 0.00000 0.01313
O7 0.00008 0.00000 -0.00987
O8 -0.14041 0.00000 -0.44059
O9 -0.00231 -0.00197 0.00193
O10 -0.00231 0.00197 0.00193
O11 0.00148 -0.00080 0.00544
O12 0.00148 0.00080 0.00544
O13 0.00130 -0.00140 0.00244
O14 0.00077 -0.00064 0.00075
O15 0.06838 0.17453 -0.15968
O16 0.00011 0.00103 0.00269
O17 0.06838 -0.17453 -0.15968
O18 0.00011 -0.00103 0.00269
O19 0.00130 0.00140 0.00244
O20 0.00077 0.00064 0.00075
K1 -0.00918 0.00000 0.00987
K2 -0.01108 0.00000 -0.01493
K3 0.00009 0.00000 -0.00510
K4 0.00938 0.00000 -0.01692
K5 0.00033 0.00000 -0.00503
K6 0.00064 0.00000 -0.00505
K7 -0.00329 0.00000 -0.00462
K8 -0.00345 0.00000 0.01753
Cr1 -0.00471 0.00000 0.87759
Cr2 -0.00177 0.00000 -0.01392
Cr3 -0.00190 0.00000 -0.01429
Cr4 0.00750 0.00000 0.00496
Pd1 -0.00358 0.00000 -0.00554
Pd2 0.00937 0.00000 -0.02637
Pd3 0.00269 0.00000 -0.00719
Pd4 -0.00196 0.00000 -0.00218

Cr1 moved by -0.00012 0.00000 0.01500; energy -65172.990696
O1 0.01152 0.00000 -0.00087
O2 -0.01685 0.00000 0.08463
O3 0.00309 0.00000 -0.00788
O4 0.00138 0.00000 -0.00405
O5 -0.00483 0.00000 -0.01242
O6 -0.00447 0.00000 -0.01337
O7 0.00023 0.00000 0.01207
O8 0.15736 0.00000 0.47418
O9 0.00254 0.00155 -0.00271
O10 0.00254 -0.00155 -0.00271
O11 -0.00190 0.00125 -0.00504
O12 -0.00190 -0.00125 -0.00504
O13 -0.00105 0.00112 -0.00257
O14 -0.00086 0.00085 -0.00061
O15 -0.06391 -0.16483 0.15691
O16 -0.00042 -0.00134 -0.00264
O17 -0.06391 0.16483 0.15691
O18 -0.00042 0.00134 -0.00264
O19 -0.00105 -0.00112 -0.00257
O20 -0.00086 -0.00085 -0.00061
K1 0.00853 0.00000 -0.00716
K2 0.01104 0.00000 0.01526
K3 -0.00023 0.00000 0.00470
K4 -0.00885 0.00000 0.01469
K5 -0.00038 0.00000 0.00452
K6 -0.00059 0.00000 0.00564
K7 0.00572 0.00000 0.00268
K8 0.00114 0.00000 -0.01576
Cr1 -0.02237 0.00000 -0.90781
Cr2 -0.00062 0.00000 0.01667
Cr3 0.00429 0.00000 0.01178
Cr4 -0.00715 0.00000 -0.00767
Pd1 0.00282 0.00000 0.00630
Pd2 -0.00893 0.00000 0.02759
Pd3 -0.00427 0.00000 0.00696
Pd4 0.00363 0.00000 0.00264

Cr2 moved by -0.01196 -0.00906 0.00000; energy -65172.990936
O1 -0.00149 -0.00001 0.00110
O2 -0.00302 0.00004 -0.00183
O3 -0.26000 -0.04900 0.17035
O4 0.00133 0.00020 0.00094
O5 -0.12255 -0.04679 -0.13318
O6 0.00843 0.00178 0.00826
O7 0.00203 0.00004 0.00301
O8 0.00119 0.00002 0.00211
O9 0.01060 0.00333 -0.00110
O10 0.01017 0.00682 -0.00126
O11 -0.00073 -0.00058 0.00096
O12 -0.00050 0.00054 0.00079
O13 0.00242 -0.00113 -0.00069
O14 -0.00016 0.00064 0.00075
O15 -0.00115 0.00237 -0.00198
O16 -0.24242 -0.31779 -0.04567
O17 -0.00236 -0.00105 -0.00041
O18 -0.04474 -0.04234 -0.00128
O19 0.00561 0.00357 -0.00270
O20 -0.00016 -0.00067 0.00078
K1 -0.00474 0.00002 0.00914
K2 -0.00329 -0.00911 0.00589
K3 -0.00137 0.00001 -0.00532
K4 0.00062 0.00000 -0.00244
K5 -0.02979 0.00474 -0.00036
K6 0.00656 -0.01045 0.00608
K7 0.00128 0.00000 -0.00215
K8 -0.00217 0.00010 -0.00072
Cr1 0.00170 -0.00143 0.00073
Cr2 0.70873 0.49642 0.00357
Cr3 -0.01046 -0.00343 -0.00730
Cr4 -0.00032 0.00002 -0.00357
Pd1 -0.00004 0.00008 0.00014
Pd2 0.00046 0.00037 -0.00284
Pd3 -0.03076 -0.03796 -0.00086
Pd4 0.00108 0.00061 0.00107

Cr2 moved by 0.01196 0.00906 0.00000; energy -65172.990745
O1 -0.00120 -0.00001 -0.00020
O2 0.00572 -0.00002 0.00090
O3 0.25107 0.05246 -0.16077
O4 -0.00273 -0.00017 0.00141
O5 0.12202 0.04956 0.13013
O6 -0.00730 -0.00168 -0.00824
O7 -0.00181 -0.00003 -0.00125
O8 -0.00147 -0.00002 -0.00400
O9 -0.01017 -0.00381 0.00061
O10 -0.00946 -0.00623 0.00074
O11 0.00035 0.00101 -0.00055
O12 0.00012 -0.00097 -0.00037
O13 -0.00210 0.00079 0.00058
O14 0.00006 -0.00047 -0.00071
O15 0.00122 -0.00222 0.00192
O16 0.26195 0.34985 0.04944
O17 0.00247 0.00086 0.00036
O18 0.04533 0.04293 0.00218
O19 -0.00539 -0.00331 0.00267
O20 0.00008 0.00052 -0.00074
K1 0.00398 0.00000 -0.00661
K2 0.00331 0.00890 -0.00533
K3 0.00127 0.00002 0.00496
K4 0.00016 0.00000 -0.00004
K5 0.02988 -0.00478 -0.00026
K6 -0.00654 0.01058 -0.00570
K7 0.00108 -0.00001 0.00027
K8 -0.00019 -0.00010 0.00265
Cr1 -0.00212 0.00144 0.00161
Cr2 -0.72167 -0.53640 -0.01425
Cr3 0.01286 0.00349 0.00451
Cr4 0.00075 -0.00002 0.00137
Pd1 -0.00062 -0.00008 0.00076
Pd2 0.00009 -0.00035 0.00174
Pd3 0.02846 0.03891 0.00079
Pd4 0.00051 -0.00062 -0.00061

Cr2 moved by 0.00012 0.00000 -0.01500; energy -65172.990446
O1 -0.00385 0.00000 0.00365
O2 -0.00056 0.00000 0.00275
O3 0.21153 0.00000 -0.26543
O4 0.00608 0.00000 0.00058
O5 -0.18029 0.00000 -0.49651
O6 0.00240 0.00000 -0.01193
O7 0.00399 0.00000 0.01371
O8 0.00337 0.00000 0.01073
O9 -0.00468 0.00164 0.00022
O10 -0.00468 -0.00164 0.00022
O11 -0.00213 -0.00129 0.00433
O12 -0.00213 0.00129 0.00433
O13 0.00142 0.00070 -0.00012
O14 -0.00074 0.00247 0.00330
O15 0.00180 -0.00274 0.00415
O16 -0.03614 -0.04353 -0.08185
O17 0.00180 0.00274 0.00415
O18 -0.03614 0.04353 -0.08185
O19 0.00142 -0.00070 -0.00012
O20 -0.00074 -0.00247 0.00330
K1 0.00442 0.00000 -0.01023
K2 0.00753 0.00000 0.00269
K3 -0.00387 0.00000 -0.01451
K4 0.00088 0.00000 -0.00618
K5 0.00073 0.00000 0.01463
K6 0.00737 0.00000 -0.00577
K7 0.00072 0.00000 -0.00590
K8 -0.00130 0.00000 -0.00299
Cr1 0.00000 0.00000 -0.01419
Cr2 0.02270 0.00000 0.93848
Cr3 -0.00619 0.00000 0.00514
Cr4 -0.00134 0.00000 -0.01418
Pd1 0.00176 0.00000 -0.00187
Pd2 -0.00352 0.00000 -0.00170
Pd3 0.00681 0.00000 0.00119
Pd4 0.00157 0.00000 -0.00223

Cr2 moved by -0.00012 0.00000 0.01500; energy -65172.990638
O1 0.00116 0.00000 -0.00270
O2 0.00324 0.00000 -0.00364
O3 -0.22776 0.00000 0.27288
O4 -0.00724 0.00000 0.00164
O5 0.16018 0.00000 0.45988
O6 -0.00141 0.00000 0.01152
O7 -0.00374 0.00000 -0.01191
O8 -0.00360 0.00000 -0.01248
O9 0.00508 -0.00213 -0.00034
O10 0.00508 0.00213 -0.00034
O11 0.00169 0.00168 -0.00387
O12 0.00169 -0.00168 -0.00387
O13 -0.00109 -0.00100 -0.00005
O14 0.00063 -0.00228 -0.00321
O15 -0.00177 0.00287 -0.00412
O16 0.03527 0.04357 0.08093
O17 -0.00177 -0.00287 -0.00412
O18 0.03527 -0.04357 0.08093
O19 -0.00109 0.00100 -0.00005
O20 0.00063 0.00228 -0.00321
K1 -0.00521 0.00000 0.01268
K2 -0.00734 0.00000 -0.00243
K3 0.00366 0.00000 0.01390
K4 -0.00010 0.00000 0.00365
K5 -0.00106 0.00000 -0.01509
K6 -0.00714 0.00000 0.00644
K7 0.00164 0.00000 0.00397
K8 -0.00106 0.00000 0.00486
Cr1 -0.00044 0.00000 0.01640
Cr2 0.01427 0.00000 -0.90502
Cr3 0.00839 0.00000 -0.00746
Cr4 0.00176 0.00000 0.01186
Pd1 -0.00240 0.00000 0.00276
Pd2 0.00401 0.00000 0.00007
Pd3 -0.00945 0.00000 -0.00319
Pd4 0.00002 0.00000 0.00277

Pd1 moved by -0.01196 -0.00906 0.00000; energy -65172.994888
O1 -0.00217 0.00386 0.00135
O2 0.00187 -0.00011 -0.00068
O3 0.00091 -0.00001 -0.00163
O4 -0.00156 -0.00113 0.00322
O5 -0.00058 0.00023 -0.00162
O6 0.00099 -0.00007 -0.00053
O7 0.00042 0.00146 0.00247
O8 -0.00022 -0.00004 -0.00003
O9 0.00021 -0.00017 -0.00052
O10 0.00019 0.00014 -0.00056
O11 -0.13385 -0.11658 0.04755
O12 -0.06271 -0.00570 0.00557
O13 -0.00140 0.00196 -0.00288
O14 -0.01992 -0.00562 0.00427
O15 0.00024 0.00049 0.00001
O16 -0.00028 -0.00020 -0.00029
O17 0.00029 -0.00068 -0.00013
O18 -0.00028 0.00010 -0.00036
O19 0.00000 0.00151 0.00230
O20 -0.04873 -0.03606 0.01087
K1 -0.00054 -0.00004 0.00162
K2 0.00003 -0.00001 0.00060
K3 -0.00259 -0.00192 -0.00051
K4 -0.01085 0.00312 -0.00341
K5 -0.00002 -0.00001 0.00004
K6 -0.00115 0.00154 0.00448
K7 0.00117 -0.00636 -0.00530
K8 -0.00080 0.00040 0.00254
Cr1 -0.00192 0.00022 -0.00150
Cr2 -0.00088 0.00008 0.00298
Cr3 0.00135 0.00037 -0.00415
Cr4 -0.00591 -0.03675 0.00600
Pd1 0.26446 0.21917 -0.08020
Pd2 0.00013 -0.00002 -0.00056
Pd3 -0.00053 0.00001 0.00004
Pd4 0.02463 -0.02320 0.00895

Pd1 moved by 0.01196 0.00906 0.00000; energy -65172.994901
O1 -0.00021 -0.00394 -0.00044
O2 0.00084 0.00012 -0.00023
O3 0.00042 0.00001 -0.00069
O4 0.00045 0.00116 -0.00112
O5 -0.00048 -0.00024 0.00176
O6 0.00010 0.00006 0.00040
O7 -0.00028 -0.00148 -0.00094
O8 0.00002 0.00005 -0.00171
O9 0.00020 -0.00025 0.00008
O10 0.00020 0.00027 0.00011
O11 0.12488 0.10716 -0.04165
O12 0.06235 0.00579 -0.00554
O13 0.00178 -0.00239 0.00285
O14 0.02024 0.00593 -0.00421
O15 -0.00016 -0.00034 -0.00005
O16 -0.00001 -0.00009 0.00039
O17 -0.00019 0.00051 0.00008
O18 0.00000 0.00021 0.00045
O19 0.00025 -0.00121 -0.00248
O20 0.05391 0.04174 -0.01429
K1 -0.00027 0.00004 0.00091
K2 0.00010 0.00000 -0.00017
K3 0.00238 0.00192 0.00013
K4 0.01142 -0.00304 0.00080
K5 -0.00004 0.00001 -0.00059
K6 0.00120 -0.00151 -0.00382
K7 0.00110 0.00616 0.00317
K8 -0.00154 -0.00040 -0.00067
Cr1 0.00146 -0.00022 0.00363
Cr2 -0.00147 -0.00008 -0.00034
Cr3 0.00099 -0.00036 0.00185
Cr4 0.00666 0.03655 -0.00849
Pd1 -0.26265 -0.21568 0.07960
Pd2 0.00052 0.00002 -0.00033
Pd3 -0.00111 -0.00001 -0.00047
Pd4 -0.02305 0.02353 -0.00796

Pd1 moved by 0.00012 0.00000 -0.01500; energy -65172.996162
O1 -0.00443 0.00000 0.00269
O2 -0.00002 0.00000 0.00009
O3 0.00039 0.00000 -0.00036
O4 -0.00273 0.00000 0.00003
O5 0.00018 0.00000 0.00222
O6 0.00056 0.00000 0.00158
O7 0.00157 0.00000 0.00884
O8 0.00145 0.00000 0.00224
O9 0.00036 -0.00026 0.00060
O10 0.00036 0.00026 0.00060
O11 0.03864 0.03342 -0.03933
O12 0.03864 -0.03342 -0.03933
O13 -0.00122 -0.00388 -0.00536
O14 0.01104 -0.00173 -0.02201
O15 0.00034 0.00015 0.00059
O16 0.00002 -0.00016 0.00068
O17 0.00034 -0.00015 0.00059
O18 0.00002 0.00016 0.00068
O19 -0.00122 0.00388 -0.00536
O20 0.01104 0.00173 -0.02201
K1 0.00013 0.00000 0.00009
K2 0.00010 0.00000 -0.00065
K3 0.00155 0.00000 0.00014
K4 0.00149 0.00000 0.00177
K5 0.00003 0.00000 -0.00133
K6 0.00346 0.00000 -0.00625
K7 -0.00349 0.00000 -0.00084
K8 -0.00095 0.00000 -0.00216
Cr1 -0.00231 0.00000 -0.00485
Cr2 -0.00158 0.00000 -0.00103
Cr3 -0.00169 0.00000 -0.00216
Cr4 0.01103 0.00000 -0.02840
Pd1 -0.10326 0.00000 0.17130
Pd2 0.00018 0.00000 -0.00097
Pd3 -0.00137 0.00000 -0.00069
Pd4 0.00133 0.00000 -0.01163

Pd1 moved by -0.00012 0.00000 0.01500; energy -65172.996186
O1 0.00192 0.00000 -0.00171
O2 0.00272 0.00000 -0.00101
O3 0.00093 0.00000 -0.00195
O4 0.00148 0.00000 0.00220
O5 -0.00123 0.00000 -0.00205
O6 0.00056 0.00000 -0.00166
O7 -0.00115 0.00000 -0.00681
O8 -0.00168 0.00000 -0.00393
O9 0.00005 -0.00016 -0.00104
O10 0.00005 0.00016 -0.00104
O11 -0.04000 -0.03415 0.03939
O12 -0.04000 0.03415 0.03939
O13 0.00157 0.00367 0.00550
O14 -0.00985 0.00079 0.02162
O15 -0.00025 0.00003 -0.00064
O16 -0.00030 -0.00014 -0.00058
O17 -0.00025 -0.00003 -0.00064
O18 -0.00030 0.00014 -0.00058
O19 0.00157 -0.00367 0.00550
O20 -0.00985 -0.00079 0.02162
K1 -0.00091 0.00000 0.00241
K2 0.00003 0.00000 0.00106
K3 -0.00170 0.00000 -0.00058
K4 -0.00073 0.00000 -0.00425
K5 -0.00008 0.00000 0.00078
K6 -0.00348 0.00000 0.00690
K7 0.00580 0.00000 -0.00106
K8 -0.00140 0.00000 0.00402
Cr1 0.00183 0.00000 0.00698
Cr2 -0.00078 0.00000 0.00364
Cr3 0.00407 0.00000 -0.00040
Cr4 -0.01076 0.00000 0.02551
Pd1 0.10214 0.00000 -0.16844
Pd2 0.00046 0.00000 0.00008
Pd3 -0.00027 0.00000 0.00025
Pd4 -0.00022 0.00000 0.01147

Pd3 moved by -0.01196 -0.00906 0.00000; energy -65172.995190
O1 -0.00155 0.00000 0.00078
O2 0.00139 -0.00066 -0.00057
O3 0.00740 0.00148 -0.00733
O4 -0.00071 -0.00008 0.00178
O5 0.00215 0.00375 -0.00041
O6 0.00059 -0.00027 -0.00036
O7 0.00113 0.00030 0.00347
O8 0.00009 -0.00015 0.00016
O9 -0.04990 -0.01873 -0.01039
O10 -0.09824 -0.09588 -0.06388
O11 -0.00035 0.00015 0.00081
O12 -0.00034 -0.00015 0.00082
O13 0.00020 -0.00061 -0.00006
O14 -0.00014 0.00040 0.00055
O15 -0.00079 0.00106 -0.00247
O16 -0.03139 -0.03261 -0.03799
O17 -0.00218 0.00226 0.00194
O18 -0.01783 -0.01701 0.00027
O19 -0.00033 0.00032 0.00033
O20 -0.00015 -0.00042 0.00053
K1 -0.00168 -0.00149 0.00176
K2 -0.01035 0.00274 0.00175
K3 -0.00017 -0.00003 -0.00090
K4 0.00041 0.00000 -0.00191
K5 -0.00207 -0.00674 0.00424
K6 -0.00015 0.00085 -0.00218
K7 0.00122 -0.00001 -0.00158
K8 -0.00106 0.00174 -0.00188
Cr1 -0.00241 0.00102 0.00392
Cr2 -0.03109 -0.03832 0.00736
Cr3 0.00146 0.00062 -0.00074
Cr4 -0.00026 0.00002 -0.00336
Pd1 -0.00003 0.00001 0.00001
Pd2 0.02414 -0.02351 0.00056
Pd3 0.21235 0.22008 0.10511
Pd4 0.00066 -0.00011 -0.00011

Pd3 moved by 0.01196 0.00906 0.00000; energy -65172.995157
O1 -0.00116 -0.00001 0.00015
O2 0.00117 0.00069 -0.00037
O3 -0.00635 -0.00148 0.00525
O4 -0.00062 0.00009 0.00054
O5 -0.00327 -0.00367 0.00042
O6 0.00047 0.00027 0.00028
O7 -0.00087 -0.00029 -0.00165
O8 -0.00033 0.00015 -0.00196
O9 0.05037 0.01822 0.00959
O10 0.10363 0.10397 0.07004
O11 -0.00006 0.00027 -0.00037
O12 -0.00005 -0.00027 -0.00037
O13 0.00008 0.00030 -0.00002
O14 0.00004 -0.00023 -0.00049
O15 0.00093 -0.00087 0.00228
O16 0.02809 0.02763 0.03372
O17 0.00214 -0.00240 -0.00188
O18 0.01761 0.01703 -0.00029
O19 0.00061 -0.00004 -0.00041
O20 0.00007 0.00026 -0.00047
K1 0.00098 0.00152 0.00078
K2 0.01066 -0.00281 -0.00130
K3 0.00005 0.00004 0.00049
K4 0.00038 0.00000 -0.00060
K5 0.00218 0.00695 -0.00496
K6 0.00019 -0.00084 0.00270
K7 0.00114 0.00000 -0.00032
K8 -0.00131 -0.00175 0.00386
Cr1 0.00202 -0.00108 -0.00160
Cr2 0.02813 0.03855 -0.00513
Cr3 0.00089 -0.00062 -0.00199
Cr4 0.00068 -0.00002 0.00110
Pd1 -0.00061 -0.00001 0.00088
Pd2 -0.02354 0.02322 -0.00106
Pd3 -0.21530 -0.22286 -0.10739
Pd4 0.00097 0.00011 0.00054

Pd3 moved by 0.00012 0.00000 -0.01500; energy -65172.995603
O1 -0.00178 0.00000 0.00085
O2 0.00280 0.00000 -0.00050
O3 -0.00078 0.00000 -0.00150
O4 -0.00085 0.00000 0.00176
O5 -0.00463 0.00000 -0.00470
O6 0.00108 0.00000 0.00067
O7 0.00084 0.00000 0.00330
O8 -0.00044 0.00000 -0.00041
O9 -0.05435 0.04792 -0.06690
O10 -0.05435 -0.04792 -0.06690
O11 -0.00028 0.00019 0.00084
O12 -0.00028 -0.00019 0.00084
O13 -0.00039 -0.00014 0.00068
O14 -0.00012 0.00033 0.00055
O15 0.00114 0.00066 -0.00141
O16 -0.01645 -0.02016 -0.04182
O17 0.00114 -0.00066 -0.00141
O18 -0.01645 0.02016 -0.04182
O19 -0.00039 0.00014 0.00068
O20 -0.00012 -0.00033 0.00055
K1 -0.00153 0.00000 -0.00019
K2 -0.00272 0.00000 0.00342
K3 -0.00001 0.00000 -0.00046
K4 0.00037 0.00000 -0.00193
K5 0.00474 0.00000 0.00141
K6 -0.00134 0.00000 -0.00361
K7 0.00116 0.00000 -0.00172
K8 -0.00295 0.00000 -0.00676
Cr1 0.00559 0.00000 -0.00578
Cr2 -0.00182 0.00000 0.00327
Cr3 0.00222 0.00000 -0.00384
Cr4 -0.00021 0.00000 -0.00352
Pd1 0.00000 0.00000 -0.00002
Pd2 0.01086 0.00000 -0.01193
Pd3 0.12988 0.00000 0.24837
Pd4 0.00041 0.00000 -0.00008

Pd3 moved by -0.00012 0.00000 0.01500; energy -65172.995603
O1 -0.00094 0.00000 0.00007
O2 -0.00023 0.00000 -0.00044
O3 0.00177 0.00000 -0.00057
O4 -0.00048 0.00000 0.00057
O5 0.00347 0.00000 0.00478
O6 0.00000 0.00000 -0.00076
O7 -0.00059 0.00000 -0.00147
O8 0.00020 0.00000 -0.00139
O9 0.05717 -0.05117 0.06718
O10 0.05717 0.05117 0.06718
O11 -0.00013 0.00023 -0.00039
O12 -0.00013 -0.00023 -0.00039
O13 0.00068 -0.00016 -0.00079
O14 0.00003 -0.00016 -0.00049
O15 -0.00120 -0.00049 0.00138
O16 0.01426 0.01763 0.04031
O17 -0.00120 0.00049 0.00138
O18 0.01426 -0.01763 0.04031
O19 0.00068 0.00016 -0.00079
O20 0.00003 0.00016 -0.00049
K1 0.00082 0.00000 0.00271
K2 0.00284 0.00000 -0.00301
K3 -0.00011 0.00000 0.00004
K4 0.00042 0.00000 -0.00059
K5 -0.00472 0.00000 -0.00200
K6 0.00136 0.00000 0.00411
K7 0.00120 0.00000 -0.00019
K8 0.00064 0.00000 0.00885
Cr1 -0.00614 0.00000 0.00835
Cr2 -0.00032 0.00000 -0.00098
Cr3 0.00011 0.00000 0.00115
Cr4 0.00064 0.00000 0.00127
Pd1 -0.00064 0.00000 0.00091
Pd2 -0.00987 0.00000 0.01102
Pd3 -0.13225 0.00000 -0.24737
Pd4 0.00123 0.00000 0.00052
```

The force constants are Φ(iα, jβ) = −ΔF(jβ)/Δu(iα), with the forces at rest taken off. In the first cell the force on O1 changes by -0.42049 eV/Å along its shift, so its spring that way is 0.42049/0.015 = 28.032 eV/Å² from this one sense. The two senses are averaged, and symmetry supplies the other atoms.

An exact Φ is symmetric, and each row sums to zero over the atoms, since moving the whole crystal costs nothing. The raw one is asymmetric by 0.0012 eV/Å² in root mean square and 0.02 at most, and its sums miss zero by up to 0.0019. Both faults were taken out. That repair, weighted by the masses and applied to a mode's eigenvector, measures the mode's noise, which is taken as no less than the root-mean-square asymmetry divided by the mode's mean mass, weighted by the squared displacements. For the lowest mode its size is 0.000191 eV/Å²/amu, which is worth 521.47 × √0.000191 = 7.2 cm⁻¹. A mode whose frequency is under its own noise can't be told from zero.

Each site's own block of Φ gives the springs that hold it when all other atoms stand still, and the frequencies at which it would rattle alone:

| Site | Atoms | Principal springs (eV/Å²) | Lone frequencies (cm⁻¹) |
| --- | --- | --- | --- |
| O1 | 2 | 3.88 4.18 40.75 | 257 267 832 |
| O3 | 2 | 4.45 5.12 38.14 | 275 295 805 |
| O5 | 2 | 3.97 4.12 40.72 | 260 265 832 |
| O7 | 2 | 4.39 5.79 37.74 | 273 314 801 |
| O9 | 4 | 4.02 13.41 18.41 | 261 477 559 |
| O13 | 4 | 4.04 5.87 37.75 | 262 316 801 |
| O14 | 4 | 4.11 5.28 39.39 | 264 300 818 |
| K1 | 2 | 2.23 2.57 4.17 | 124 134 170 |
| K2 | 2 | 1.17 2.36 3.71 | 90 128 161 |
| K5 | 2 | 2.22 2.36 3.20 | 124 128 149 |
| K7 | 2 | 1.97 2.07 6.10 | 117 120 206 |
| Cr1 | 2 | 58.06 59.31 65.20 | 551 557 584 |
| Cr2 | 2 | 57.01 59.52 61.75 | 546 558 568 |
| Pd1 | 2 | 8.08 24.00 25.23 | 144 248 254 |
| Pd3 | 2 | 8.33 24.45 26.15 | 146 250 258 |

### The modes

Dividing Φ by the square roots of the two masses gives the dynamical matrix, whose eigenvalues are the squared frequencies. Three are the crystal's rigid translations, which leaves 105 optical modes. The matrix was first split by the point group's representations, so that each mode has a label however close two frequencies lie. By symmetry the optical modes are 33Ag + 21Bg, allowed in Raman spectra alone; 20Au + 31Bu, allowed in infrared spectra alone.

For the highest mode the eigenvalue is 3.5163 eV/Å²/amu, and 521.47 × √3.5163 = 977.9 cm⁻¹. These are transverse frequencies, without the field of a long polar wave. The number of atoms that take part is the inverse of the sum of the squares of their shares of the kinetic energy.

| Mode | cm⁻¹ | THz | Symmetry | Allowed in | Atoms taking part | Kinetic energy and motion |
| --- | --- | --- | --- | --- | --- | --- |
| 1 | 34.2 | 1.02 | Bg | Raman | 16.8 | O 45%, Pd 35% |
| 2 | 42.0 | 1.26 | Ag | Raman | 16.8 | Pd 43%, O 26%, K 19% |
| 3 | 54.8 | 1.64 | Au | infrared | 17.5 | O 64%, K 25%; turns CrO₄ groups |
| 4 | 62.9 | 1.89 | Ag | Raman | 13.7 | Pd 50%, O 23%, K 22% |
| 5 | 64.7 | 1.94 | Bu | infrared | 27.3 | O 32%, K 30%, Cr 23% |
| 6 | 65.8 | 1.97 | Bg | Raman | 16.3 | O 57%, K 30% |
| 7 | 66.1 | 1.98 | Au | infrared | 16.6 | O 73%; turns CrO₄ groups |
| 8 | 72.0 | 2.16 | Ag | Raman | 20.9 | K 42%, O 32%, Cr 19% |
| 9 | 76.7 | 2.30 | Au | infrared | 14.6 | K 44%, O 39% |
| 10 | 77.5 | 2.32 | Bg | Raman | 15.6 | O 67%, Pd 22% |
| 11 | 79.2 | 2.38 | Ag | Raman | 11.2 | K 46%, O 34% |
| 12 | 81.9 | 2.45 | Bu | infrared | 16.8 | K 44%, O 43% |
| 13 | 85.6 | 2.57 | Ag | Raman | 17.9 | K 45%, O 32% |
| 14 | 87.0 | 2.61 | Bu | infrared | 4.8 | K 76%, O 16% |
| 15 | 87.9 | 2.63 | Bg | Raman | 14.7 | K 45%, O 40% |
| 16 | 92.6 | 2.78 | Ag | Raman | 22.2 | O 39%, K 24%, Cr 18% |
| 17 | 92.7 | 2.78 | Bu | infrared | 14.2 | O 53%, Cr 24% |
| 18 | 105.9 | 3.17 | Bg | Raman | 11.9 | K 44%, O 41% |
| 19 | 108.7 | 3.26 | Bu | infrared | 20.3 | O 45%, K 25%, Pd 22% |
| 20 | 110.2 | 3.30 | Ag | Raman | 9.0 | K 65%, O 27% |
| 21 | 116.8 | 3.50 | Ag | Raman | 16.1 | K 48%, O 31% |
| 22 | 118.1 | 3.54 | Au | infrared | 17.1 | O 73%, K 24%; turns CrO₄ groups |
| 23 | 118.8 | 3.56 | Bu | infrared | 4.2 | K 76% |
| 24 | 124.2 | 3.72 | Bg | Raman | 8.1 | K 85% |
| 25 | 126.4 | 3.79 | Au | infrared | 9.0 | K 55%, O 34% |
| 26 | 128.4 | 3.85 | Ag | Raman | 5.6 | K 84% |
| 27 | 130.1 | 3.90 | Bg | Raman | 15.9 | O 46%, K 44% |
| 28 | 130.6 | 3.92 | Bu | infrared | 4.3 | K 84% |
| 29 | 131.1 | 3.93 | Au | infrared | 11.2 | K 67%, O 28% |
| 30 | 134.3 | 4.03 | Au | infrared | 10.7 | K 57%, O 33% |
| 31 | 136.6 | 4.10 | Bu | infrared | 4.9 | K 69%, Pd 25% |
| 32 | 137.0 | 4.11 | Bg | Raman | 9.7 | O 52%, K 46% |
| 33 | 139.2 | 4.17 | Ag | Raman | 8.5 | K 73% |
| 34 | 144.9 | 4.34 | Ag | Raman | 10.0 | K 49%, Pd 31% |
| 35 | 149.3 | 4.48 | Bu | infrared | 15.3 | K 47%, O 28%, Pd 21% |
| 36 | 150.7 | 4.52 | Au | infrared | 16.8 | O 81%, K 15%; turns CrO₄ groups |
| 37 | 154.5 | 4.63 | Ag | Raman | 9.2 | K 56%, Pd 30% |
| 38 | 157.0 | 4.71 | Bu | infrared | 8.0 | K 55%, O 25% |
| 39 | 158.2 | 4.74 | Au | infrared | 7.4 | K 70%, O 23% |
| 40 | 162.4 | 4.87 | Bg | Raman | 14.1 | O 79%, K 15%; turns CrO₄ groups |
| 41 | 163.0 | 4.89 | Bg | Raman | 8.4 | K 66%, O 27% |
| 42 | 165.1 | 4.95 | Bu | infrared | 12.9 | Pd 38%, K 29%, O 24% |
| 43 | 167.3 | 5.02 | Ag | Raman | 13.9 | K 46%, Pd 29%, O 16% |
| 44 | 169.8 | 5.09 | Bu | infrared | 6.8 | K 59%, Pd 27% |
| 45 | 175.2 | 5.25 | Ag | Raman | 16.1 | O 35%, K 35%, Pd 26% |
| 46 | 177.5 | 5.32 | Au | infrared | 16.5 | O 64%, Pd 21% |
| 47 | 182.5 | 5.47 | Ag | Raman | 10.7 | K 57%, Pd 22%, O 17% |
| 48 | 186.5 | 5.59 | Bu | infrared | 11.9 | K 48%, Pd 32%, O 16% |
| 49 | 189.7 | 5.69 | Bg | Raman | 15.0 | O 64%, Pd 17% |
| 50 | 191.4 | 5.74 | Bu | infrared | 9.0 | K 41%, O 32%, Pd 21% |
| 51 | 194.0 | 5.82 | Ag | Raman | 14.7 | O 43%, K 31%, Pd 24% |
| 52 | 223.1 | 6.69 | Bu | infrared | 11.7 | O 36%, Cr 29%, Pd 25% |
| 53 | 224.7 | 6.74 | Ag | Raman | 11.2 | O 36%, Pd 28%, Cr 26% |
| 54 | 243.9 | 7.31 | Au | infrared | 7.9 | O 83% |
| 55 | 244.1 | 7.32 | Bg | Raman | 7.8 | O 84% |
| 56 | 251.2 | 7.53 | Au | infrared | 8.2 | Pd 66%, O 30% |
| 57 | 252.8 | 7.58 | Bu | infrared | 8.4 | K 43%, O 30%, Cr 21% |
| 58 | 253.4 | 7.60 | Ag | Raman | 8.7 | K 44%, O 30%, Cr 20% |
| 59 | 253.6 | 7.60 | Bg | Raman | 8.6 | Pd 64%, O 31% |
| 60 | 312.5 | 9.37 | Bu | infrared | 6.7 | O 83% |
| 61 | 315.4 | 9.45 | Ag | Raman | 6.9 | O 83% |
| 62 | 339.2 | 10.17 | Au | infrared | 6.6 | O 98%; bends CrO₄ groups |
| 63 | 343.2 | 10.29 | Bg | Raman | 7.4 | O 98%; bends CrO₄ groups |
| 64 | 347.0 | 10.40 | Au | infrared | 7.8 | O 99%; bends CrO₄ groups |
| 65 | 348.4 | 10.44 | Bg | Raman | 8.5 | O 99%; bends CrO₄ groups |
| 66 | 354.5 | 10.63 | Ag | Raman | 8.0 | O 97%; bends CrO₄ groups |
| 67 | 356.4 | 10.68 | Bu | infrared | 8.5 | O 95%; bends CrO₄ groups |
| 68 | 368.5 | 11.05 | Bu | infrared | 8.0 | O 97%; bends CrO₄ groups |
| 69 | 369.2 | 11.07 | Ag | Raman | 8.0 | O 97%; bends CrO₄ groups |
| 70 | 388.6 | 11.65 | Bu | infrared | 9.9 | O 73%, Cr 26%; bends CrO₄ groups |
| 71 | 391.6 | 11.74 | Ag | Raman | 12.0 | O 76%, Cr 23%; bends CrO₄ groups |
| 72 | 393.2 | 11.79 | Bu | infrared | 7.6 | O 87%; bends CrO₄ groups |
| 73 | 396.6 | 11.89 | Ag | Raman | 11.0 | O 85%; bends CrO₄ groups |
| 74 | 406.4 | 12.18 | Bu | infrared | 9.4 | O 71%, Cr 28%; bends CrO₄ groups |
| 75 | 412.6 | 12.37 | Au | infrared | 9.8 | O 67%, Cr 32%; bends CrO₄ groups |
| 76 | 413.0 | 12.38 | Ag | Raman | 12.2 | O 73%, Cr 25%; bends CrO₄ groups |
| 77 | 414.7 | 12.43 | Bu | infrared | 10.4 | O 78%, Cr 21%; bends CrO₄ groups |
| 78 | 417.2 | 12.51 | Ag | Raman | 12.4 | O 78%, Cr 20%; bends CrO₄ groups |
| 79 | 418.5 | 12.55 | Bg | Raman | 10.2 | O 69%, Cr 30%; bends CrO₄ groups |
| 80 | 422.3 | 12.66 | Au | infrared | 9.7 | O 68%, Cr 31%; bends CrO₄ groups |
| 81 | 428.7 | 12.85 | Bg | Raman | 10.0 | O 71%, Cr 28%; bends CrO₄ groups |
| 82 | 461.1 | 13.82 | Au | infrared | 5.9 | O 88%; stretches Pd–O |
| 83 | 461.9 | 13.85 | Bg | Raman | 6.3 | O 87%; stretches Pd–O |
| 84 | 554.0 | 16.61 | Ag | Raman | 5.6 | O 83%, Pd 17%; stretches Pd–O |
| 85 | 554.7 | 16.63 | Bu | infrared | 5.6 | O 83%, Pd 16%; stretches Pd–O |
| 86 | 557.4 | 16.71 | Bg | Raman | 5.1 | O 88%; stretches Pd–O |
| 87 | 557.5 | 16.71 | Au | infrared | 5.1 | O 88%; stretches Pd–O |
| 88 | 608.9 | 18.25 | Bu | infrared | 4.6 | O 93%; stretches Pd–O |
| 89 | 611.2 | 18.32 | Ag | Raman | 4.6 | O 93%; stretches Pd–O |
| 90 | 880.4 | 26.39 | Bu | infrared | 8.1 | O 98%; stretches Cr–O symmetrically |
| 91 | 882.7 | 26.46 | Ag | Raman | 8.3 | O 97%; stretches Cr–O symmetrically |
| 92 | 884.2 | 26.51 | Bu | infrared | 7.2 | O 98%; stretches Cr–O symmetrically |
| 93 | 885.3 | 26.54 | Ag | Raman | 7.9 | O 99%; stretches Cr–O symmetrically |
| 94 | 886.0 | 26.56 | Au | infrared | 6.1 | O 70%, Cr 30%; stretches Cr–O out of phase |
| 95 | 891.7 | 26.73 | Bg | Raman | 6.1 | O 70%, Cr 30%; stretches Cr–O out of phase |
| 96 | 914.3 | 27.41 | Au | infrared | 6.0 | O 71%, Cr 29%; stretches Cr–O out of phase |
| 97 | 914.5 | 27.42 | Bg | Raman | 6.1 | O 71%, Cr 29%; stretches Cr–O out of phase |
| 98 | 917.3 | 27.50 | Bu | infrared | 5.9 | O 70%, Cr 30%; stretches Cr–O out of phase |
| 99 | 920.5 | 27.60 | Ag | Raman | 6.2 | O 69%, Cr 31%; stretches Cr–O out of phase |
| 100 | 924.6 | 27.72 | Ag | Raman | 10.3 | O 70%, Cr 30%; stretches Cr–O out of phase |
| 101 | 928.0 | 27.82 | Bu | infrared | 11.7 | O 70%, Cr 30%; stretches Cr–O out of phase |
| 102 | 951.2 | 28.52 | Bu | infrared | 4.2 | O 69%, Cr 31%; stretches Cr–O out of phase |
| 103 | 951.7 | 28.53 | Ag | Raman | 5.6 | O 69%, Cr 31%; stretches Cr–O out of phase |
| 104 | 958.6 | 28.74 | Ag | Raman | 6.0 | O 70%, Cr 30%; stretches Cr–O out of phase |
| 105 | 977.9 | 29.32 | Bu | infrared | 7.7 | O 70%, Cr 30%; stretches Cr–O out of phase |

The eigenvectors of the lowest and highest modes follow, weighted by mass and of unit length, with one partner of any degenerate set:

| Atom | 34 cm⁻¹ (Bg) | 42 cm⁻¹ (Ag) | 55 cm⁻¹ (Au) | 959 cm⁻¹ (Ag) | 978 cm⁻¹ (Bu) |
| --- | --- | --- | --- | --- | --- |
| O1 | 0.000 -0.115 0.000 | -0.093 0.000 0.096 | 0.000 0.000 0.000 | -0.501 0.000 0.022 | -0.005 0.000 0.021 |
| O2 | 0.000 0.115 0.000 | 0.093 0.000 -0.096 | 0.000 0.000 0.000 | 0.501 0.000 -0.022 | -0.005 0.000 0.021 |
| O3 | 0.000 0.048 0.000 | 0.118 0.000 0.033 | 0.000 -0.104 0.000 | 0.053 0.000 -0.033 | 0.107 0.000 -0.120 |
| O4 | 0.000 -0.048 0.000 | -0.118 0.000 -0.033 | 0.000 -0.104 0.000 | -0.053 0.000 0.033 | 0.107 0.000 -0.120 |
| O5 | 0.000 0.072 0.000 | 0.049 0.000 0.026 | 0.000 0.051 0.000 | 0.073 0.000 0.157 | -0.168 0.000 -0.430 |
| O6 | 0.000 -0.072 0.000 | -0.049 0.000 -0.026 | 0.000 0.051 0.000 | -0.073 0.000 -0.157 | -0.168 0.000 -0.430 |
| O7 | 0.000 0.130 0.000 | -0.009 0.000 -0.021 | 0.000 -0.298 0.000 | -0.013 0.000 0.051 | 0.089 0.000 0.258 |
| O8 | 0.000 -0.130 0.000 | 0.009 0.000 0.021 | 0.000 -0.298 0.000 | 0.013 0.000 -0.051 | 0.089 0.000 0.258 |
| O9 | 0.012 0.087 -0.046 | 0.124 0.001 -0.024 | -0.021 0.001 -0.071 | -0.016 -0.001 -0.003 | -0.002 0.000 0.001 |
| O10 | -0.012 0.087 0.046 | 0.124 -0.001 -0.024 | 0.021 0.001 0.071 | -0.016 0.001 -0.003 | -0.002 0.000 0.001 |
| O11 | -0.012 -0.087 0.046 | -0.124 -0.001 0.024 | -0.021 0.001 -0.071 | 0.016 0.001 0.003 | -0.002 0.000 0.001 |
| O12 | 0.012 -0.087 -0.046 | -0.124 0.001 0.024 | 0.021 0.001 0.071 | 0.016 -0.001 0.003 | -0.002 0.000 0.001 |
| O13 | -0.023 -0.099 0.007 | -0.095 0.003 0.008 | 0.146 0.149 -0.051 | -0.036 0.044 -0.017 | -0.032 0.041 -0.036 |
| O14 | 0.029 -0.194 0.189 | -0.142 0.001 -0.019 | -0.051 0.070 -0.221 | -0.080 0.120 0.073 | -0.039 0.095 0.063 |
| O15 | 0.029 0.194 0.189 | 0.142 0.001 0.019 | 0.051 0.070 0.221 | 0.080 0.120 -0.073 | -0.039 -0.095 0.063 |
| O16 | -0.023 0.099 0.007 | 0.095 0.003 -0.008 | -0.146 0.149 0.051 | 0.036 0.044 0.017 | -0.032 -0.041 -0.036 |
| O17 | -0.029 0.194 -0.189 | 0.142 -0.001 0.019 | -0.051 0.070 -0.221 | 0.080 -0.120 -0.073 | -0.039 0.095 0.063 |
| O18 | 0.023 0.099 -0.007 | 0.095 -0.003 -0.008 | 0.146 0.149 -0.051 | 0.036 -0.044 0.017 | -0.032 0.041 -0.036 |
| O19 | 0.023 -0.099 -0.007 | -0.095 -0.003 0.008 | -0.146 0.149 0.051 | -0.036 -0.044 -0.017 | -0.032 -0.041 -0.036 |
| O20 | -0.029 -0.194 -0.189 | -0.142 -0.001 -0.019 | 0.051 0.070 0.221 | -0.080 -0.120 0.073 | -0.039 -0.095 0.063 |
| K1 | 0.000 0.147 0.000 | 0.142 0.000 0.025 | 0.000 -0.122 0.000 | 0.000 0.000 0.009 | 0.002 0.000 -0.007 |
| K2 | 0.000 0.085 0.000 | 0.160 0.000 -0.070 | 0.000 -0.129 0.000 | -0.001 0.000 0.006 | 0.005 0.000 0.009 |
| K3 | 0.000 -0.085 0.000 | -0.160 0.000 0.070 | 0.000 -0.129 0.000 | 0.001 0.000 -0.006 | 0.005 0.000 0.009 |
| K4 | 0.000 -0.147 0.000 | -0.142 0.000 -0.025 | 0.000 -0.122 0.000 | 0.000 0.000 -0.009 | 0.002 0.000 -0.007 |
| K5 | 0.000 0.020 0.000 | 0.164 0.000 -0.015 | 0.000 0.076 0.000 | 0.006 0.000 0.000 | 0.001 0.000 0.013 |
| K6 | 0.000 -0.020 0.000 | -0.164 0.000 0.015 | 0.000 0.076 0.000 | -0.006 0.000 0.000 | 0.001 0.000 0.013 |
| K7 | 0.000 -0.147 0.000 | -0.131 0.000 0.002 | 0.000 -0.296 0.000 | -0.002 0.000 -0.002 | 0.002 0.000 -0.011 |
| K8 | 0.000 0.147 0.000 | 0.131 0.000 -0.002 | 0.000 -0.296 0.000 | 0.002 0.000 0.002 | 0.002 0.000 -0.011 |
| Cr1 | 0.000 0.162 0.000 | 0.175 0.000 -0.027 | 0.000 -0.079 0.000 | -0.349 0.000 0.112 | -0.014 0.000 -0.209 |
| Cr2 | 0.000 0.149 0.000 | 0.175 0.000 0.017 | 0.000 0.100 0.000 | -0.103 0.000 -0.080 | 0.062 0.000 0.318 |
| Cr3 | 0.000 -0.149 0.000 | -0.175 0.000 -0.017 | 0.000 0.100 0.000 | 0.103 0.000 0.080 | 0.062 0.000 0.318 |
| Cr4 | 0.000 -0.162 0.000 | -0.175 0.000 0.027 | 0.000 -0.079 0.000 | 0.349 0.000 -0.112 | -0.014 0.000 -0.209 |
| Pd1 | 0.000 -0.319 0.000 | -0.346 0.000 0.019 | 0.000 0.039 0.000 | 0.005 0.000 0.000 | 0.005 0.000 0.000 |
| Pd2 | 0.000 0.319 0.000 | 0.346 0.000 -0.019 | 0.000 0.039 0.000 | -0.005 0.000 0.000 | 0.005 0.000 0.000 |
| Pd3 | 0.000 0.269 0.000 | 0.303 0.000 -0.049 | 0.000 0.198 0.000 | 0.002 0.000 -0.002 | 0.004 0.000 0.005 |
| Pd4 | 0.000 -0.269 0.000 | -0.303 0.000 0.049 | 0.000 0.198 0.000 | -0.002 0.000 0.002 | 0.004 0.000 0.005 |

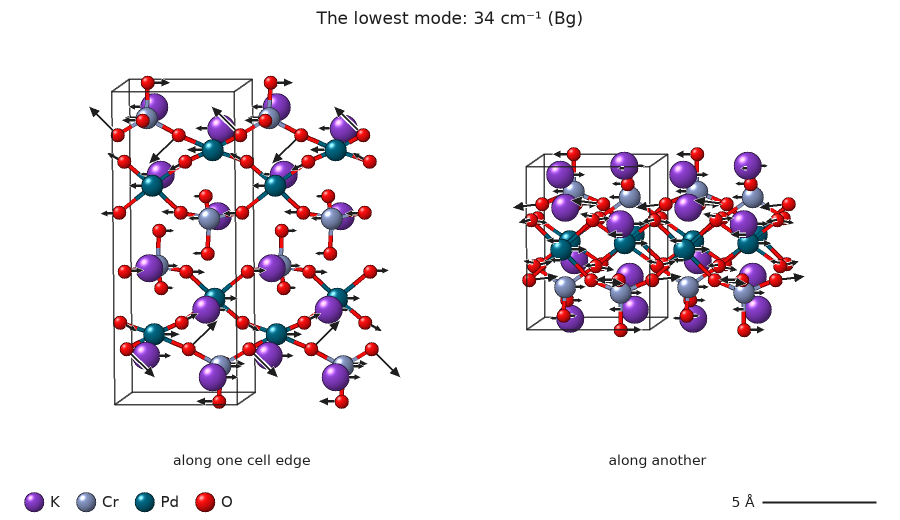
The lowest mode of polymorph S43 of K2CrPdO5, at 34 cm⁻¹ (Bg). Its kinetic energy and motion: O 45%, Pd 35%. The arrows give the atoms' displacements, much enlarged and seen along two edges of the cell. Those under 15% of the largest are left out.

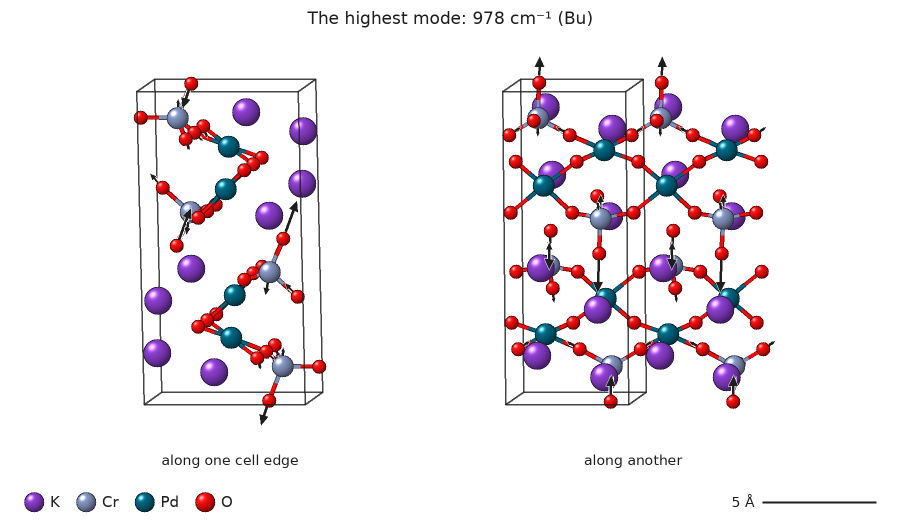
The highest mode of polymorph S43 of K2CrPdO5, at 978 cm⁻¹ (Bu). Its kinetic energy and motion: O 70%, Cr 30%; stretches Cr–O out of phase. The arrows give the atoms' displacements, much enlarged and seen along two edges of the cell. Those under 15% of the largest are left out.

### Convergence and error bars

To test the settings, a mode was frozen in, by 0.03 Å for the atom that moves most, in both senses. The table has its normal coordinate Q in Å √amu, and the returned forces projected on it, in eV/(Å √amu). The frequency is 521.47 times the root of (F₋ − F₊)/2Q.

| Mode | k-mesh | Cutoff (eV) | Q | F₊ | F₋ | cm⁻¹ |
| --- | --- | --- | --- | --- | --- | --- |
| 87 cm⁻¹ (Bu) | 6×4×2 | 500 | 0.33446 | -0.009334 | 0.009334 | 87.12 |
| 87 cm⁻¹ (Bu) | 8×6×3 | 500 | 0.33446 | -0.009334 | 0.009334 | 87.12 |
| 87 cm⁻¹ (Bu) | 6×4×2 | 650 | 0.33446 | -0.009358 | 0.009358 | 87.23 |
| 978 cm⁻¹ (Bu) | 6×4×2 | 500 | 0.25994 | -0.917001 | 0.917001 | 979.43 |
| 978 cm⁻¹ (Bu) | 8×6×3 | 500 | 0.25994 | -0.916997 | 0.916997 | 979.43 |
| 978 cm⁻¹ (Bu) | 6×4×2 | 650 | 0.25994 | -0.917353 | 0.917354 | 979.62 |

So the mode at 87 cm⁻¹ (Bu) moves by 0.00 for the finer mesh, 0.11 for the higher cutoff, 0.10 for freezing the mode in place of single atoms and 0.25 for the noise in the force constants, which add in quadrature to ±0.3 cm⁻¹.

So the mode at 978 cm⁻¹ (Bu) moves by 0.00 for the finer mesh, 0.19 for the higher cutoff, 1.58 for freezing the mode in place of single atoms and 0.09 for the noise in the force constants, which add in quadrature to ±1.6 cm⁻¹.

The error bars are numerical, and rounded up. They leave out the functional's own error, which is usually the larger, and all effects of temperature.

### Against the learned potential

The search for structures calculated the same modes in its learned interatomic potential, which is neither PET-MAD nor PET-OMat, and returned the frequencies in the last column.

| Place | DFT (cm⁻¹) | Potential (cm⁻¹) |
| --- | --- | --- |
| 1 | 34 | 34 |
| 2 | 42 | 40 |
| 3 | 55 | 56 |
| 4 | 63 | 60 |
| 5 | 65 | 63 |
| 6 | 66 | 65 |
| 7 | 66 | 66 |
| 8 | 72 | 72 |
| 9 | 77 | 76 |
| 10 | 77 | 77 |
| 11 | 79 | 77 |
| 12 | 82 | 80 |
| 13 | 86 | 83 |
| 14 | 87 | 85 |
| 15 | 88 | 87 |
| 16 | 93 | 90 |
| 17 | 93 | 93 |
| 18 | 106 | 101 |
| 19 | 109 | 105 |
| 20 | 110 | 106 |
| 21 | 117 | 109 |
| 22 | 118 | 114 |
| 23 | 119 | 117 |
| 24 | 124 | 118 |
| 25 | 126 | 119 |
| 26 | 128 | 124 |
| 27 | 130 | 125 |
| 28 | 131 | 126 |
| 29 | 131 | 127 |
| 30 | 134 | 128 |
| 31 | 137 | 129 |
| 32 | 137 | 134 |
| 33 | 139 | 136 |
| 34 | 145 | 141 |
| 35 | 149 | 141 |
| 36 | 151 | 144 |
| 37 | 154 | 150 |
| 38 | 157 | 151 |
| 39 | 158 | 154 |
| 40 | 162 | 155 |
| 41 | 163 | 159 |
| 42 | 165 | 162 |
| 43 | 167 | 162 |
| 44 | 170 | 170 |
| 45 | 175 | 171 |
| 46 | 177 | 173 |
| 47 | 182 | 177 |
| 48 | 187 | 182 |
| 49 | 190 | 182 |
| 50 | 191 | 187 |
| 51 | 194 | 188 |
| 52 | 223 | 218 |
| 53 | 225 | 219 |
| 54 | 244 | 244 |
| 55 | 244 | 244 |
| 56 | 251 | 244 |
| 57 | 253 | 245 |
| 58 | 253 | 250 |
| 59 | 254 | 252 |
| 60 | 313 | 315 |
| 61 | 315 | 319 |
| 62 | 339 | 336 |
| 63 | 343 | 339 |
| 64 | 347 | 343 |
| 65 | 348 | 343 |
| 66 | 355 | 351 |
| 67 | 356 | 354 |
| 68 | 369 | 363 |
| 69 | 369 | 364 |
| 70 | 389 | 384 |
| 71 | 392 | 386 |
| 72 | 393 | 387 |
| 73 | 397 | 389 |
| 74 | 406 | 400 |
| 75 | 413 | 406 |
| 76 | 413 | 408 |
| 77 | 415 | 410 |
| 78 | 417 | 411 |
| 79 | 418 | 413 |
| 80 | 422 | 415 |
| 81 | 429 | 420 |
| 82 | 461 | 467 |
| 83 | 462 | 467 |
| 84 | 554 | 555 |
| 85 | 555 | 555 |
| 86 | 557 | 564 |
| 87 | 557 | 564 |
| 88 | 609 | 616 |
| 89 | 611 | 619 |
| 90 | 880 | 864 |
| 91 | 883 | 867 |
| 92 | 884 | 870 |
| 93 | 885 | 872 |
| 94 | 886 | 880 |
| 95 | 892 | 886 |
| 96 | 914 | 907 |
| 97 | 915 | 910 |
| 98 | 917 | 910 |
| 99 | 920 | 910 |
| 100 | 925 | 915 |
| 101 | 928 | 919 |
| 102 | 951 | 940 |
| 103 | 952 | 941 |
| 104 | 959 | 946 |
| 105 | 978 | 966 |

Paired in order of frequency, the learned potential's 105 optical modes differ from DFT's by 6 cm⁻¹ in root mean square, and by 16 at most. Above 100 cm⁻¹ the potential is 1.5% lower at the median. Its lowest is 34 cm⁻¹ and its highest 966. Each method is on its own relaxed cell.

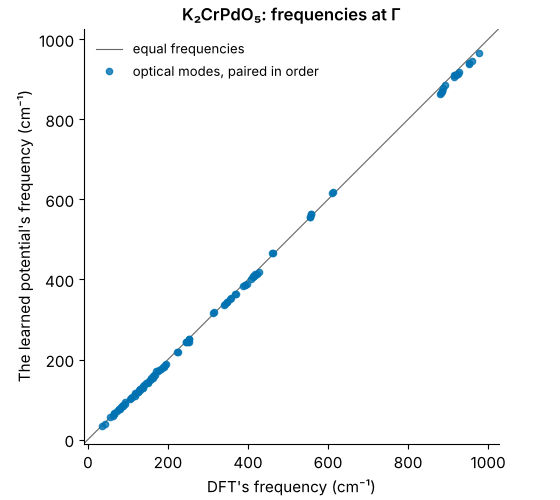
The optical frequencies at Γ of polymorph S43 of K2CrPdO5, in the learned potential against DFT, paired in order of frequency and not by symmetry. An imaginary frequency is drawn as negative.


```
Our DFT code, r²SCAN+rVV10, a relaxation of the cell and the atoms: 36 atoms (P2_1/m at rest), 6×4×2 k-points, 500 eV, 6 s on one NVIDIA H100 GPU
Our DFT code, r²SCAN+rVV10, the forces and stress at rest: 36 atoms (P2_1/m at rest), 6×4×2 k-points, 500 eV, 4 s on one NVIDIA H100 GPU
Our DFT code, r²SCAN+rVV10, the forces of a displaced cell: 36 atoms (P2_1/m at rest), 6×4×2 k-points, 500 eV, 4 s (median of 66 runs) on one NVIDIA H100 GPU
Our DFT code, r²SCAN+rVV10, the forces of a frozen mode: 36 atoms (P2_1/m at rest), 6×4×2 k-points, 500 eV, 4 s (median of 4 runs) on one NVIDIA H100 GPU
Our DFT code, r²SCAN+rVV10, the forces of a frozen mode: 36 atoms (P2_1/m at rest), 8×6×3 k-points, 500 eV, 5 s (median of 4 runs) on one NVIDIA H100 GPU
Our DFT code, r²SCAN+rVV10, the forces of a frozen mode: 36 atoms (P2_1/m at rest), 6×4×2 k-points, 650 eV, 4 s (median of 4 runs) on one NVIDIA H100 GPU
```

### Limits

Only Γ was calculated, so these modes say nothing of distortions that enlarge the cell. They are harmonic, at 0 K.

## The vibrations under pressure: polymorph S43 of K2CrPdO5

The modes are from r²SCAN+rVV10, in our DFT code.

Pressure shortens bonds and usually raises their frequencies, and a mode that falls instead may point to a coming distortion. The elastic constants and the atoms' shifts under strain, from strained cells, gave the cell and the atoms for a small pressure of each sign. Each of those cells then had its force constants calculated as the relaxed one had, by displacements of 0.015 Å in r²SCAN+rVV10, in our DFT code.

### The squeezed cell

Its vectors, as rows in Å, are:

```
  0.0000   -5.4325    0.0000
 -7.1563    0.0000    0.0023
  0.1136    0.0000  -13.7628
```

It returned this stress in GPa, positive in tension:

```
-0.4649   0.0000  -0.0015
 0.0000  -0.4752   0.0000
-0.0015   0.0000  -0.4717
```

So its pressure is +0.4711 GPa from the relaxed cell's -0.0005, at a volume -1.20% from it. The largest force left on an atom is 12.1 meV/Å. Its displaced cells returned these forces in eV/Å, with the shifts in Å:

```
at rest
O1 -0.01210 0.00000 0.00014
O2 0.01210 0.00000 -0.00014
O3 0.00340 0.00000 -0.00396
O4 -0.00340 0.00000 0.00396
O5 0.00124 0.00000 0.00392
O6 -0.00124 0.00000 -0.00392
O7 0.00553 0.00000 0.00735
O8 -0.00553 0.00000 -0.00735
O9 -0.00003 -0.00013 -0.00054
O10 -0.00003 0.00013 -0.00054
O11 0.00003 0.00013 0.00054
O12 0.00003 -0.00013 0.00054
O13 0.00108 -0.00147 -0.00030
O14 0.00053 -0.00314 -0.00240
O15 -0.00053 -0.00314 0.00240
O16 -0.00108 -0.00147 0.00030
O17 -0.00053 0.00314 0.00240
O18 -0.00108 0.00147 0.00030
O19 0.00108 0.00147 -0.00030
O20 0.00053 0.00314 -0.00240
K1 -0.00152 0.00000 0.00143
K2 -0.00041 0.00000 -0.00024
K3 0.00041 0.00000 0.00024
K4 0.00152 0.00000 -0.00143
K5 0.00006 0.00000 -0.00012
K6 -0.00006 0.00000 0.00012
K7 -0.00118 0.00000 0.00078
K8 0.00118 0.00000 -0.00078
Cr1 -0.00513 0.00000 0.00219
Cr2 -0.00312 0.00000 0.00054
Cr3 0.00312 0.00000 -0.00054
Cr4 0.00513 0.00000 -0.00219
Pd1 0.00007 0.00000 0.00151
Pd2 -0.00007 0.00000 -0.00151
Pd3 -0.00061 0.00000 -0.00009
Pd4 0.00061 0.00000 0.00009

O1 moved by -0.01195 -0.00907 0.00000
O1 0.49120 0.03605 -0.01866
O2 0.01059 -0.00190 0.00279
O3 0.00299 -0.00001 -0.00291
O4 -0.00016 -0.00006 0.00162
O5 0.00148 -0.00001 0.00533
O6 -0.00004 -0.00001 -0.00087
O7 -0.00756 0.00362 -0.02386
O8 -0.00812 -0.00126 -0.00140
O9 -0.00017 -0.00036 -0.00041
O10 -0.00019 0.00038 -0.00045
O11 -0.00653 -0.00247 -0.00323
O12 -0.00619 0.00194 -0.00252
O13 0.00213 -0.00204 0.00036
O14 0.01323 0.02401 0.01147
O15 -0.00129 -0.00325 0.00425
O16 -0.00104 -0.00125 0.00070
O17 -0.00131 0.00283 0.00428
O18 -0.00104 0.00125 0.00071
O19 0.00222 0.00225 0.00037
O20 -0.02125 -0.01661 0.01064
K1 -0.00518 -0.00081 -0.00123
K2 -0.00064 0.00000 -0.00152
K3 -0.00139 -0.00051 0.00546
K4 -0.00261 -0.00115 0.00404
K5 0.00008 0.00000 -0.00123
K6 0.00057 0.00002 -0.00085
K7 -0.01842 0.00031 0.00417
K8 0.00115 0.00047 0.00117
Cr1 -0.00247 0.00147 -0.00793
Cr2 -0.00322 0.00000 -0.00157
Cr3 -0.00115 0.00003 -0.00219
Cr4 -0.43503 -0.04617 0.01616
Pd1 -0.00096 0.00399 -0.00092
Pd2 0.00039 -0.00012 -0.00262
Pd3 -0.00080 0.00001 -0.00045
Pd4 0.00073 -0.00066 0.00129

O1 moved by 0.01195 0.00907 0.00000
O1 -0.48925 -0.03933 0.01790
O2 0.01351 0.00195 -0.00303
O3 0.00381 0.00000 -0.00500
O4 -0.00661 0.00007 0.00628
O5 0.00098 0.00001 0.00248
O6 -0.00243 0.00001 -0.00696
O7 0.01860 -0.00352 0.03775
O8 -0.00297 0.00132 -0.01334
O9 0.00011 0.00010 -0.00068
O10 0.00014 -0.00013 -0.00065
O11 0.00662 0.00270 0.00436
O12 0.00615 -0.00221 0.00360
O13 0.00004 -0.00089 -0.00095
O14 -0.01158 -0.02951 -0.01579
O15 0.00022 -0.00302 0.00053
O16 -0.00112 -0.00168 -0.00011
O17 0.00025 0.00345 0.00051
O18 -0.00112 0.00168 -0.00011
O19 -0.00006 0.00068 -0.00096
O20 0.02157 0.02216 -0.01486
K1 0.00212 0.00082 0.00398
K2 -0.00018 0.00000 0.00104
K3 0.00223 0.00053 -0.00489
K4 0.00575 0.00125 -0.00670
K5 0.00004 0.00000 0.00098
K6 -0.00069 -0.00002 0.00109
K7 0.01771 -0.00049 -0.00274
K8 0.00119 -0.00048 -0.00272
Cr1 -0.00765 -0.00153 0.01235
Cr2 -0.00301 0.00000 0.00265
Cr3 0.00737 -0.00002 0.00111
Cr4 0.41756 0.04917 -0.01977
Pd1 0.00117 -0.00381 0.00388
Pd2 -0.00052 0.00012 -0.00037
Pd3 -0.00042 -0.00001 0.00026
Pd4 0.00046 0.00066 -0.00115

O1 moved by 0.00012 0.00000 -0.01500
O1 -0.04170 0.00000 0.05905
O2 0.01579 0.00000 -0.00261
O3 0.00408 0.00000 -0.00524
O4 -0.00146 0.00000 0.00192
O5 -0.00050 0.00000 -0.00021
O6 -0.00195 0.00000 -0.00615
O7 -0.02334 0.00000 0.02543
O8 -0.00443 0.00000 -0.00592
O9 -0.00022 0.00015 -0.00107
O10 -0.00022 -0.00015 -0.00107
O11 -0.00233 -0.00053 0.00017
O12 -0.00233 0.00053 0.00017
O13 0.00146 -0.00137 -0.00060
O14 0.01713 -0.00106 0.00270
O15 0.00003 -0.00336 0.00163
O16 -0.00138 -0.00188 -0.00014
O17 0.00003 0.00336 0.00163
O18 -0.00138 0.00188 -0.00014
O19 0.00146 0.00137 -0.00060
O20 0.01713 0.00106 0.00270
K1 -0.00092 0.00000 0.00785
K2 -0.00035 0.00000 0.00094
K3 0.00116 0.00000 -0.00006
K4 0.00250 0.00000 -0.00717
K5 -0.00008 0.00000 0.00096
K6 0.00017 0.00000 0.00107
K7 0.00180 0.00000 -0.00045
K8 0.00205 0.00000 -0.00085
Cr1 -0.01049 0.00000 0.00352
Cr2 -0.00234 0.00000 0.00382
Cr3 0.00165 0.00000 0.00273
Cr4 0.02770 0.00000 -0.08734
Pd1 0.00132 0.00000 0.00387
Pd2 -0.00032 0.00000 -0.00092
Pd3 -0.00022 0.00000 0.00033
Pd4 0.00052 0.00000 0.00005

O1 moved by -0.00012 0.00000 0.01500
O1 0.01430 0.00000 -0.05851
O2 0.00845 0.00000 0.00228
O3 0.00273 0.00000 -0.00269
O4 -0.00539 0.00000 0.00602
O5 0.00299 0.00000 0.00806
O6 -0.00054 0.00000 -0.00173
O7 0.03392 0.00000 -0.01068
O8 -0.00660 0.00000 -0.00877
O9 0.00015 -0.00040 -0.00002
O10 0.00015 0.00040 -0.00002
O11 0.00246 0.00081 0.00094
O12 0.00246 -0.00081 0.00094
O13 0.00068 -0.00155 -0.00001
O14 -0.01631 -0.00527 -0.00768
O15 -0.00108 -0.00293 0.00315
O16 -0.00077 -0.00105 0.00073
O17 -0.00108 0.00293 0.00315
O18 -0.00077 0.00105 0.00073
O19 0.00068 0.00155 -0.00001
O20 -0.01631 0.00527 -0.00768
K1 -0.00211 0.00000 -0.00495
K2 -0.00047 0.00000 -0.00141
K3 -0.00036 0.00000 0.00094
K4 0.00059 0.00000 0.00428
K5 0.00020 0.00000 -0.00119
K6 -0.00030 0.00000 -0.00081
K7 -0.00451 0.00000 0.00206
K8 0.00033 0.00000 -0.00074
Cr1 0.00015 0.00000 0.00089
Cr2 -0.00391 0.00000 -0.00273
Cr3 0.00466 0.00000 -0.00380
Cr4 -0.01316 0.00000 0.08259
Pd1 -0.00112 0.00000 -0.00087
Pd2 0.00018 0.00000 -0.00209
Pd3 -0.00100 0.00000 -0.00051
Pd4 0.00071 0.00000 0.00013

O3 moved by -0.01195 -0.00907 0.00000
O1 -0.01251 0.00000 0.00067
O2 0.01534 -0.00006 0.00145
O3 0.27289 0.04195 -0.19662
O4 -0.00189 -0.00008 0.00332
O5 0.02781 0.00409 0.01819
O6 -0.00417 -0.00119 -0.01132
O7 0.00500 -0.00002 0.00899
O8 -0.00559 -0.00005 -0.00708
O9 -0.00776 0.00206 0.00087
O10 -0.00860 -0.00189 0.00106
O11 -0.00032 0.00013 0.00100
O12 -0.00034 -0.00012 0.00099
O13 0.00002 -0.00100 -0.00033
O14 0.00049 -0.00296 -0.00212
O15 0.00097 -0.00436 0.00417
O16 -0.02769 -0.00925 0.01753
O17 0.00020 0.00277 0.00205
O18 -0.01010 0.02328 -0.00293
O19 -0.00004 0.00095 -0.00036
O20 0.00050 0.00297 -0.00211
K1 -0.00047 -0.00012 0.00030
K2 -0.00138 -0.00651 -0.00020
K3 -0.00017 -0.00001 -0.00118
K4 0.00148 0.00000 -0.00180
K5 -0.00033 -0.00111 -0.00065
K6 -0.00029 0.00030 -0.00167
K7 -0.00133 -0.00002 0.00050
K8 0.00196 0.00007 -0.00073
Cr1 -0.00777 0.00168 0.00023
Cr2 -0.25203 -0.05187 0.17010
Cr3 0.00521 0.00018 0.00467
Cr4 0.00496 0.00000 -0.00380
Pd1 0.00032 -0.00001 0.00130
Pd2 -0.00113 -0.00118 -0.00326
Pd3 0.00621 0.00148 -0.00117
Pd4 0.00056 -0.00009 -0.00007

O3 moved by 0.01195 0.00907 0.00000
O1 -0.01169 0.00001 -0.00039
O2 0.00889 0.00006 -0.00174
O3 -0.27427 -0.03951 0.19940
O4 -0.00491 0.00008 0.00458
O5 -0.02603 -0.00404 -0.01040
O6 0.00169 0.00115 0.00347
O7 0.00605 0.00001 0.00567
O8 -0.00548 0.00006 -0.00766
O9 0.00767 -0.00231 -0.00193
O10 0.00846 0.00213 -0.00211
O11 0.00038 0.00013 0.00007
O12 0.00040 -0.00014 0.00008
O13 0.00214 -0.00193 -0.00028
O14 0.00057 -0.00332 -0.00269
O15 -0.00205 -0.00189 0.00060
O16 0.02649 0.00666 -0.01754
O17 -0.00126 0.00348 0.00272
O18 0.00798 -0.02080 0.00386
O19 0.00219 0.00199 -0.00026
O20 0.00057 0.00332 -0.00269
K1 -0.00258 0.00014 0.00260
K2 0.00040 0.00629 -0.00019
K3 0.00099 0.00001 0.00168
K4 0.00157 0.00000 -0.00105
K5 -0.00001 0.00114 0.00013
K6 0.00017 -0.00030 0.00192
K7 -0.00103 0.00002 0.00108
K8 0.00041 -0.00007 -0.00083
Cr1 -0.00253 -0.00166 0.00422
Cr2 0.25450 0.04968 -0.17923
Cr3 0.00104 -0.00019 -0.00572
Cr4 0.00531 0.00000 -0.00054
Pd1 -0.00018 0.00001 0.00173
Pd2 0.00106 0.00116 0.00024
Pd3 -0.00754 -0.00147 0.00090
Pd4 0.00066 0.00009 0.00027

O3 moved by 0.00012 0.00000 -0.01500
O1 -0.01079 0.00000 -0.00112
O2 0.00915 0.00000 -0.00224
O3 -0.25561 0.00000 0.31328
O4 -0.00422 0.00000 0.00347
O5 0.01711 0.00000 -0.03090
O6 -0.00068 0.00000 -0.00073
O7 0.00566 0.00000 0.00181
O8 -0.00602 0.00000 -0.01024
O9 0.00746 -0.00278 0.00036
O10 0.00746 0.00278 0.00036
O11 0.00035 0.00048 -0.00071
O12 0.00035 -0.00048 -0.00071
O13 0.00140 -0.00186 -0.00102
O14 0.00074 -0.00397 -0.00351
O15 -0.00361 0.00039 -0.00157
O16 0.01277 0.01851 0.01143
O17 -0.00361 -0.00039 -0.00157
O18 0.01277 -0.01851 0.01143
O19 0.00140 0.00186 -0.00102
O20 0.00074 0.00397 -0.00351
K1 0.00033 0.00000 -0.01019
K2 -0.00124 0.00000 -0.00516
K3 0.00104 0.00000 0.00291
K4 0.00147 0.00000 0.00010
K5 -0.00945 0.00000 -0.00777
K6 -0.00026 0.00000 0.00259
K7 -0.00083 0.00000 0.00226
K8 0.00021 0.00000 -0.00040
Cr1 -0.00382 0.00000 0.00907
Cr2 0.21668 0.00000 -0.27847
Cr3 0.00274 0.00000 -0.00113
Cr4 0.00556 0.00000 0.00305
Pd1 -0.00053 0.00000 0.00234
Pd2 0.00266 0.00000 -0.00261
Pd3 -0.00879 0.00000 -0.00061
Pd4 0.00140 0.00000 0.00073

O3 moved by -0.00012 0.00000 0.01500
O1 -0.01342 0.00000 0.00142
O2 0.01507 0.00000 0.00194
O3 0.24714 0.00000 -0.31232
O4 -0.00261 0.00000 0.00447
O5 -0.01411 0.00000 0.03740
O6 -0.00172 0.00000 -0.00694
O7 0.00538 0.00000 0.01294
O8 -0.00504 0.00000 -0.00445
O9 -0.00753 0.00255 -0.00146
O10 -0.00753 -0.00255 -0.00146
O11 -0.00028 -0.00022 0.00180
O12 -0.00028 0.00022 0.00180
O13 0.00078 -0.00109 0.00043
O14 0.00032 -0.00229 -0.00127
O15 0.00259 -0.00672 0.00642
O16 -0.01487 -0.02087 -0.01029
O17 0.00259 0.00672 0.00642
O18 -0.01487 0.02087 -0.01029
O19 0.00078 0.00109 0.00043
O20 0.00032 0.00229 -0.00127
K1 -0.00386 0.00000 0.01434
K2 0.00039 0.00000 0.00476
K3 -0.00020 0.00000 -0.00242
K4 0.00157 0.00000 -0.00297
K5 0.00923 0.00000 0.00747
K6 0.00014 0.00000 -0.00235
K7 -0.00154 0.00000 -0.00070
K8 0.00217 0.00000 -0.00116
Cr1 -0.00643 0.00000 -0.00470
Cr2 -0.20744 0.00000 0.26966
Cr3 0.00346 0.00000 -0.00009
Cr4 0.00470 0.00000 -0.00747
Pd1 0.00067 0.00000 0.00068
Pd2 -0.00285 0.00000 -0.00046
Pd3 0.00749 0.00000 0.00024
Pd4 -0.00020 0.00000 -0.00054

O5 moved by -0.01195 -0.00907 0.00000
O1 -0.01185 -0.00001 -0.00125
O2 0.01330 -0.00001 -0.00070
O3 0.03026 0.00413 0.00866
O4 -0.00634 -0.00118 0.00434
O5 0.11716 0.03789 0.16170
O6 -0.00552 -0.00286 -0.00393
O7 0.00437 0.00000 0.00399
O8 -0.00666 0.00000 -0.01071
O9 -0.00161 0.00057 -0.00053
O10 -0.00139 -0.00108 -0.00022
O11 0.00042 0.00033 0.00023
O12 0.00088 -0.00049 -0.00012
O13 -0.00151 -0.00140 -0.00020
O14 0.00054 -0.00379 -0.00351
O15 -0.00046 -0.00253 0.00155
O16 -0.01459 -0.00835 -0.02495
O17 -0.00033 0.00257 0.00155
O18 -0.00164 0.01361 0.00629
O19 -0.00151 0.00061 -0.00031
O20 0.00051 0.00371 -0.00343
K1 -0.00168 0.00000 0.00283
K2 -0.00073 0.00067 -0.00239
K3 -0.00152 -0.00010 -0.00300
K4 0.00121 0.00003 0.00034
K5 0.00633 -0.00080 -0.00515
K6 -0.00440 0.00192 -0.00242
K7 -0.00118 0.00000 0.00218
K8 0.00138 -0.00001 0.00069
Cr1 -0.00525 0.00002 0.00569
Cr2 -0.12855 -0.04886 -0.13805
Cr3 0.01122 0.00179 0.00113
Cr4 0.00603 0.00004 0.00192
Pd1 0.00002 0.00024 0.00210
Pd2 0.00039 -0.00005 -0.00151
Pd3 0.00205 0.00365 -0.00340
Pd4 0.00065 -0.00027 0.00058

O5 moved by 0.01195 0.00907 0.00000
O1 -0.01234 0.00001 0.00152
O2 0.01092 0.00001 0.00040
O3 -0.02357 -0.00400 -0.01665
O4 -0.00049 0.00116 0.00356
O5 -0.11387 -0.03701 -0.15589
O6 0.00297 0.00277 -0.00388
O7 0.00668 0.00000 0.01065
O8 -0.00442 0.00000 -0.00404
O9 0.00153 -0.00080 -0.00055
O10 0.00132 0.00134 -0.00088
O11 -0.00035 -0.00007 0.00084
O12 -0.00082 0.00022 0.00119
O13 0.00363 -0.00153 -0.00040
O14 0.00051 -0.00250 -0.00130
O15 -0.00060 -0.00374 0.00323
O16 0.01288 0.00576 0.02645
O17 -0.00072 0.00370 0.00323
O18 -0.00054 -0.01061 -0.00574
O19 0.00363 0.00232 -0.00029
O20 0.00056 0.00258 -0.00138
K1 -0.00137 0.00000 0.00005
K2 -0.00009 -0.00066 0.00187
K3 0.00240 0.00014 0.00354
K4 0.00183 -0.00003 -0.00318
K5 -0.00620 0.00078 0.00484
K6 0.00434 -0.00174 0.00258
K7 -0.00118 0.00001 -0.00059
K8 0.00099 0.00001 -0.00224
Cr1 -0.00501 -0.00002 -0.00125
Cr2 0.12123 0.04739 0.14051
Cr3 -0.00489 -0.00174 -0.00217
Cr4 0.00424 -0.00004 -0.00623
Pd1 0.00011 -0.00024 0.00093
Pd2 -0.00053 0.00005 -0.00152
Pd3 -0.00337 -0.00377 0.00319
Pd4 0.00059 0.00027 -0.00038

O5 moved by 0.00012 0.00000 -0.01500
O1 -0.01033 0.00000 -0.00397
O2 0.01589 0.00000 -0.00231
O3 0.02064 0.00000 -0.03750
O4 -0.01266 0.00000 0.00701
O5 0.19141 0.00000 0.51271
O6 -0.00113 0.00000 0.00826
O7 0.00156 0.00000 -0.00426
O8 -0.00938 0.00000 -0.01873
O9 -0.00201 0.00177 -0.00203
O10 -0.00201 -0.00177 -0.00203
O11 0.00284 0.00241 -0.00362
O12 0.00284 -0.00241 -0.00362
O13 -0.00126 -0.00210 0.00100
O14 0.00092 -0.00531 -0.00581
O15 -0.00008 -0.00079 -0.00075
O16 -0.01734 -0.02851 0.01107
O17 -0.00008 0.00079 -0.00075
O18 -0.01734 0.02851 0.01107
O19 -0.00126 0.00210 0.00100
O20 0.00092 0.00531 -0.00581
K1 -0.00244 0.00000 0.00660
K2 -0.00198 0.00000 -0.00304
K3 -0.00700 0.00000 -0.01559
K4 0.00085 0.00000 0.00380
K5 0.00306 0.00000 -0.01107
K6 -0.00557 0.00000 -0.00761
K7 -0.00094 0.00000 0.00568
K8 0.00174 0.00000 0.00410
Cr1 -0.00536 0.00000 0.01445
Cr2 -0.16186 0.00000 -0.45673
Cr3 0.01343 0.00000 -0.01216
Cr4 0.00773 0.00000 0.01094
Pd1 -0.00206 0.00000 0.00366
Pd2 -0.00066 0.00000 0.00010
Pd3 -0.00115 0.00000 -0.00491
Pd4 0.00005 0.00000 0.00082

O5 moved by -0.00012 0.00000 0.01500
O1 -0.01390 0.00000 0.00425
O2 0.00827 0.00000 0.00204
O3 -0.01468 0.00000 0.03076
O4 0.00585 0.00000 0.00095
O5 -0.20577 0.00000 -0.53805
O6 -0.00116 0.00000 -0.01597
O7 0.00951 0.00000 0.01900
O8 -0.00165 0.00000 0.00415
O9 0.00191 -0.00203 0.00095
O10 0.00191 0.00203 0.00095
O11 -0.00275 -0.00214 0.00471
O12 -0.00275 0.00214 0.00471
O13 0.00346 -0.00084 -0.00159
O14 0.00011 -0.00093 0.00106
O15 -0.00097 -0.00550 0.00555
O16 0.01560 0.02659 -0.01107
O17 -0.00097 0.00550 0.00555
O18 0.01560 -0.02659 -0.01107
O19 0.00346 0.00084 -0.00159
O20 0.00011 0.00093 0.00106
K1 -0.00058 0.00000 -0.00379
K2 0.00119 0.00000 0.00265
K3 0.00713 0.00000 0.01441
K4 0.00219 0.00000 -0.00669
K5 -0.00314 0.00000 0.01098
K6 0.00560 0.00000 0.00776
K7 -0.00143 0.00000 -0.00416
K8 0.00062 0.00000 -0.00570
Cr1 -0.00491 0.00000 -0.01016
Cr2 0.17312 0.00000 0.49266
Cr3 -0.00732 0.00000 0.01087
Cr4 0.00257 0.00000 -0.01540
Pd1 0.00220 0.00000 -0.00067
Pd2 0.00053 0.00000 -0.00314
Pd3 0.00000 0.00000 0.00461
Pd4 0.00100 0.00000 -0.00059

O7 moved by -0.01195 -0.00907 0.00000
O1 -0.02508 0.00346 -0.02247
O2 0.00954 -0.00128 0.00070
O3 0.00288 -0.00002 -0.00386
O4 -0.00346 -0.00005 0.00357
O5 0.00008 0.00000 0.00073
O6 -0.00236 0.00000 -0.00702
O7 0.12750 0.04091 0.13395
O8 -0.00728 -0.00062 -0.00697
O9 0.00066 0.00033 -0.00213
O10 0.00028 -0.00056 -0.00251
O11 0.00127 0.00167 0.00053
O12 0.00155 -0.00123 0.00146
O13 0.00063 -0.00102 -0.00085
O14 0.00251 -0.00271 -0.01220
O15 -0.00241 -0.00456 0.00191
O16 -0.00164 -0.00180 -0.00060
O17 -0.00168 0.00390 0.00213
O18 -0.00158 0.00174 -0.00053
O19 0.00075 0.00109 -0.00087
O20 0.01882 0.01611 0.01587
K1 -0.01130 -0.00046 0.00961
K2 -0.00041 0.00003 0.00054
K3 0.00049 -0.00007 0.00110
K4 0.00256 0.00043 -0.00248
K5 -0.00021 -0.00001 0.00124
K6 -0.00026 0.00000 0.00148
K7 -0.00781 -0.00022 0.00215
K8 -0.00140 -0.00541 -0.00095
Cr1 0.00024 0.00091 0.00226
Cr2 -0.00117 0.00004 0.00368
Cr3 0.00448 0.00002 0.00230
Cr4 -0.10791 -0.05222 -0.12468
Pd1 0.00049 0.00143 0.00270
Pd2 0.00002 0.00001 -0.00006
Pd3 0.00040 0.00032 0.00051
Pd4 0.00079 -0.00015 -0.00022

O7 moved by 0.01195 0.00907 0.00000
O1 0.00107 -0.00368 0.02336
O2 0.01469 0.00130 -0.00099
O3 0.00393 0.00002 -0.00408
O4 -0.00335 0.00006 0.00435
O5 0.00238 0.00000 0.00707
O6 -0.00012 0.00000 -0.00085
O7 -0.11535 -0.03933 -0.12079
O8 -0.00384 0.00060 -0.00776
O9 -0.00074 -0.00059 0.00101
O10 -0.00035 0.00082 0.00139
O11 -0.00116 -0.00138 0.00058
O12 -0.00147 0.00096 -0.00035
O13 0.00152 -0.00190 0.00024
O14 -0.00157 -0.00366 0.00744
O15 0.00129 -0.00176 0.00285
O16 -0.00052 -0.00114 0.00119
O17 0.00060 0.00238 0.00265
O18 -0.00059 0.00119 0.00113
O19 0.00139 0.00183 0.00026
O20 -0.01790 -0.01018 -0.02055
K1 0.00849 0.00037 -0.00712
K2 -0.00041 -0.00003 -0.00100
K3 0.00033 0.00007 -0.00063
K4 0.00049 -0.00043 -0.00042
K5 0.00032 0.00001 -0.00147
K6 0.00014 0.00001 -0.00122
K7 0.00498 0.00029 -0.00034
K8 0.00370 0.00528 -0.00072
Cr1 -0.01044 -0.00088 0.00217
Cr2 -0.00507 -0.00004 -0.00257
Cr3 0.00179 -0.00001 -0.00334
Cr4 0.11724 0.05143 0.12133
Pd1 -0.00026 -0.00142 0.00030
Pd2 -0.00006 0.00000 -0.00282
Pd3 -0.00161 -0.00031 -0.00068
Pd4 0.00042 0.00015 0.00038

O7 moved by 0.00012 0.00000 -0.01500
O1 -0.04999 0.00000 0.01760
O2 0.01960 0.00000 0.00133
O3 0.00550 0.00000 -0.00949
O4 -0.00305 0.00000 0.00111
O5 -0.00289 0.00000 -0.00763
O6 -0.00538 0.00000 -0.01525
O7 0.15580 0.00000 0.49456
O8 -0.00500 0.00000 0.00482
O9 -0.00164 0.00238 -0.00689
O10 -0.00164 -0.00238 -0.00689
O11 0.00197 0.00170 -0.00068
O12 0.00197 -0.00170 -0.00068
O13 -0.00006 -0.00017 -0.00239
O14 -0.00133 -0.01873 -0.02462
O15 -0.00216 -0.00534 0.00310
O16 -0.00209 -0.00226 -0.00226
O17 -0.00216 0.00534 0.00310
O18 -0.00209 0.00226 -0.00226
O19 -0.00006 0.00017 -0.00239
O20 -0.00133 0.01873 -0.02462
K1 0.00598 0.00000 -0.00664
K2 -0.00067 0.00000 0.00403
K3 0.00112 0.00000 0.00435
K4 0.00333 0.00000 -0.00536
K5 -0.00043 0.00000 0.00475
K6 -0.00066 0.00000 0.00482
K7 0.00891 0.00000 -0.01231
K8 0.00204 0.00000 -0.00400
Cr1 -0.00834 0.00000 -0.00845
Cr2 -0.00051 0.00000 0.01303
Cr3 0.00684 0.00000 0.01077
Cr4 -0.12964 0.00000 -0.43883
Pd1 0.00232 0.00000 0.00940
Pd2 0.00129 0.00000 0.00198
Pd3 0.00259 0.00000 0.00230
Pd4 0.00185 0.00000 0.00057

O7 moved by -0.00012 0.00000 0.01500
O1 0.02709 0.00000 -0.01837
O2 0.00455 0.00000 -0.00162
O3 0.00131 0.00000 0.00161
O4 -0.00377 0.00000 0.00688
O5 0.00544 0.00000 0.01564
O6 0.00298 0.00000 0.00763
O7 -0.16230 0.00000 -0.51324
O8 -0.00603 0.00000 -0.01963
O9 0.00154 -0.00260 0.00577
O10 0.00154 0.00260 0.00577
O11 -0.00192 -0.00149 0.00178
O12 -0.00192 0.00149 0.00178
O13 0.00223 -0.00277 0.00183
O14 0.00207 0.01350 0.02041
O15 0.00107 -0.00097 0.00168
O16 -0.00003 -0.00064 0.00292
O17 0.00107 0.00097 0.00168
O18 -0.00003 0.00064 0.00292
O19 0.00223 0.00277 0.00183
O20 0.00207 -0.01350 0.02041
K1 -0.00824 0.00000 0.00889
K2 -0.00015 0.00000 -0.00456
K3 -0.00034 0.00000 -0.00397
K4 -0.00034 0.00000 0.00257
K5 0.00057 0.00000 -0.00509
K6 0.00054 0.00000 -0.00465
K7 -0.01166 0.00000 0.01410
K8 0.00029 0.00000 0.00232
Cr1 -0.00195 0.00000 0.01293
Cr2 -0.00586 0.00000 -0.01215
Cr3 -0.00063 0.00000 -0.01206
Cr4 0.15637 0.00000 0.46826
Pd1 -0.00217 0.00000 -0.00659
Pd2 -0.00113 0.00000 -0.00472
Pd3 -0.00384 0.00000 -0.00252
Pd4 -0.00066 0.00000 -0.00040

O9 moved by 0.00000 -0.01500 0.00000
O1 -0.01242 0.00002 0.00042
O2 0.00906 -0.00044 -0.00086
O3 0.00594 0.00015 -0.00653
O4 -0.00341 0.00001 0.00431
O5 0.00241 -0.00043 0.00579
O6 -0.00088 -0.00013 -0.00161
O7 0.00624 -0.00019 0.00980
O8 -0.00385 0.00036 -0.00569
O9 0.01558 0.23426 -0.08586
O10 0.00126 -0.03876 0.00034
O11 0.00000 0.00007 0.00080
O12 -0.00001 -0.00005 0.00083
O13 0.00121 -0.00203 -0.00041
O14 0.00045 -0.00278 -0.00224
O15 -0.00347 -0.00542 0.00622
O16 -0.00544 0.00049 -0.00170
O17 0.00198 0.00373 -0.00081
O18 0.00613 -0.00353 0.00252
O19 0.00122 0.00197 -0.00036
O20 0.00046 0.00278 -0.00224
K1 0.00173 -0.00296 0.00402
K2 -0.00288 -0.00191 0.00079
K3 0.00032 0.00001 -0.00017
K4 0.00165 0.00001 -0.00177
K5 0.00048 -0.00211 -0.00215
K6 0.00007 -0.00014 -0.00041
K7 -0.00134 -0.00007 0.00041
K8 0.00139 -0.00261 -0.00388
Cr1 -0.00650 0.00830 0.00048
Cr2 -0.00501 0.00826 0.00240
Cr3 0.00210 -0.00003 -0.00210
Cr4 0.00524 -0.00007 -0.00319
Pd1 0.00013 -0.00003 0.00147
Pd2 -0.06962 -0.10003 0.03271
Pd3 0.04927 -0.09670 0.04858
Pd4 0.00054 0.00000 0.00007

O9 moved by 0.00000 0.01500 0.00000
O1 -0.01181 -0.00002 -0.00013
O2 0.01491 0.00040 0.00053
O3 0.00067 -0.00014 -0.00124
O4 -0.00340 -0.00001 0.00361
O5 0.00002 0.00044 0.00197
O6 -0.00159 0.00013 -0.00616
O7 0.00480 0.00020 0.00481
O8 -0.00714 -0.00035 -0.00891
O9 -0.00702 -0.23454 0.08607
O10 -0.00145 0.03903 -0.00149
O11 0.00007 0.00019 0.00029
O12 0.00007 -0.00020 0.00027
O13 0.00096 -0.00090 -0.00019
O14 0.00061 -0.00350 -0.00257
O15 0.00212 -0.00098 -0.00123
O16 0.00344 -0.00348 0.00233
O17 -0.00295 0.00257 0.00545
O18 -0.00864 0.00662 -0.00212
O19 0.00094 0.00097 -0.00023
O20 0.00060 0.00351 -0.00256
K1 -0.00449 0.00280 -0.00099
K2 0.00233 0.00205 -0.00135
K3 0.00051 -0.00001 0.00066
K4 0.00141 -0.00001 -0.00110
K5 -0.00032 0.00199 0.00166
K6 -0.00019 0.00016 0.00067
K7 -0.00104 0.00007 0.00115
K8 0.00095 0.00273 0.00260
Cr1 -0.00377 -0.00802 0.00394
Cr2 -0.00120 -0.00851 -0.00147
Cr3 0.00413 0.00004 0.00096
Cr4 0.00506 0.00007 -0.00113
Pd1 0.00001 0.00002 0.00156
Pd2 0.06484 0.09524 -0.03320
Pd3 -0.05413 0.10144 -0.05258
Pd4 0.00068 0.00000 0.00011

O9 moved by -0.01500 0.00000 0.00000
O1 -0.01230 0.00003 -0.00004
O2 0.00411 -0.00031 -0.00259
O3 -0.00679 0.00063 0.00347
O4 -0.00385 0.00001 0.00427
O5 -0.00062 -0.00019 0.00192
O6 -0.00048 -0.00038 -0.00112
O7 0.00614 0.00031 0.00573
O8 -0.00380 -0.00025 -0.00537
O9 0.20225 0.01217 0.01686
O10 0.02926 -0.00123 0.00182
O11 0.00014 0.00009 0.00058
O12 0.00014 -0.00008 0.00058
O13 0.00135 -0.00134 0.00000
O14 0.00052 -0.00312 -0.00251
O15 0.00262 -0.00917 0.00723
O16 -0.00581 -0.00088 -0.00299
O17 -0.00653 0.00018 0.00584
O18 0.00097 0.01106 -0.00432
O19 0.00140 0.00160 -0.00013
O20 0.00050 0.00317 -0.00260
K1 -0.00337 -0.00005 0.00110
K2 -0.00131 0.00111 -0.00096
K3 0.00058 0.00000 0.00041
K4 0.00173 0.00000 -0.00160
K5 -0.00146 -0.00091 -0.00176
K6 -0.00009 0.00011 0.00047
K7 -0.00122 0.00000 0.00040
K8 -0.00110 0.00162 0.00171
Cr1 -0.00118 -0.00013 -0.00006
Cr2 0.00956 0.00046 -0.00448
Cr3 0.00256 -0.00020 -0.00248
Cr4 0.00580 -0.00003 -0.00042
Pd1 0.00007 0.00000 0.00168
Pd2 -0.12341 -0.05812 0.03775
Pd3 -0.09679 0.04382 -0.05842
Pd4 0.00042 0.00000 0.00002

O9 moved by 0.01500 0.00000 0.00000
O1 -0.01192 -0.00002 0.00033
O2 0.02012 0.00035 0.00233
O3 0.01360 -0.00071 -0.01136
O4 -0.00295 -0.00001 0.00365
O5 0.00305 0.00016 0.00587
O6 -0.00203 0.00039 -0.00673
O7 0.00487 -0.00032 0.00890
O8 -0.00722 0.00025 -0.00929
O9 -0.19672 -0.01051 -0.01765
O10 -0.02918 0.00148 -0.00290
O11 -0.00007 0.00017 0.00050
O12 -0.00009 -0.00017 0.00051
O13 0.00081 -0.00158 -0.00060
O14 0.00054 -0.00316 -0.00229
O15 -0.00355 0.00275 -0.00234
O16 0.00373 -0.00181 0.00352
O17 0.00534 0.00582 -0.00100
O18 -0.00298 -0.00796 0.00483
O19 0.00075 0.00133 -0.00045
O20 0.00057 0.00312 -0.00220
K1 0.00065 -0.00015 0.00195
K2 0.00089 -0.00089 0.00038
K3 0.00024 0.00000 0.00008
K4 0.00132 0.00000 -0.00127
K5 0.00164 0.00092 0.00146
K6 -0.00003 -0.00010 -0.00022
K7 -0.00115 0.00000 0.00117
K8 0.00353 -0.00166 -0.00327
Cr1 -0.00928 0.00009 0.00458
Cr2 -0.01588 -0.00040 0.00544
Cr3 0.00370 0.00021 0.00140
Cr4 0.00450 0.00003 -0.00391
Pd1 0.00007 -0.00001 0.00134
Pd2 0.11896 0.05380 -0.03853
Pd3 0.09339 -0.04140 0.05560
Pd4 0.00080 0.00000 0.00017

O9 moved by 0.00012 0.00000 -0.01500
O1 -0.01195 0.00004 -0.00038
O2 0.00784 -0.00061 -0.00055
O3 0.00534 -0.00015 -0.00307
O4 -0.00282 0.00001 0.00271
O5 0.00148 -0.00026 0.00246
O6 -0.00184 0.00029 -0.00810
O7 0.00332 0.00030 0.00104
O8 -0.00501 -0.00075 -0.00859
O9 0.01667 -0.08707 0.10848
O10 0.00217 -0.00077 0.01128
O11 0.00007 0.00038 -0.00023
O12 0.00006 -0.00041 -0.00024
O13 0.00068 -0.00167 -0.00140
O14 0.00066 -0.00365 -0.00344
O15 0.00360 0.00180 0.00840
O16 -0.00444 -0.00073 -0.00107
O17 0.00271 0.00423 0.00249
O18 -0.00647 0.00823 0.00446
O19 0.00063 0.00134 -0.00120
O20 0.00062 0.00362 -0.00350
K1 -0.00292 0.00125 -0.00228
K2 0.00044 0.00058 -0.00347
K3 0.00035 0.00000 0.00137
K4 0.00161 0.00000 -0.00040
K5 0.00109 -0.00302 -0.00582
K6 -0.00011 -0.00002 0.00118
K7 -0.00137 0.00003 0.00174
K8 0.00155 -0.00357 -0.00838
Cr1 -0.00409 -0.00069 0.00451
Cr2 -0.00447 0.00008 0.00077
Cr3 0.00399 0.00015 0.00365
Cr4 0.00680 0.00006 0.00314
Pd1 -0.00032 0.00003 0.00236
Pd2 0.03225 0.03234 -0.04063
Pd3 -0.04951 0.04860 -0.06802
Pd4 0.00137 -0.00001 0.00073

O9 moved by -0.00012 0.00000 0.01500
O1 -0.01225 -0.00003 0.00067
O2 0.01632 0.00061 0.00025
O3 0.00142 0.00016 -0.00479
O4 -0.00398 -0.00001 0.00521
O5 0.00102 0.00026 0.00541
O6 -0.00062 -0.00029 0.00029
O7 0.00775 -0.00032 0.01371
O8 -0.00608 0.00078 -0.00610
O9 -0.01465 0.08493 -0.10880
O10 -0.00208 0.00104 -0.01236
O11 -0.00001 -0.00013 0.00132
O12 -0.00001 0.00015 0.00133
O13 0.00148 -0.00127 0.00080
O14 0.00039 -0.00262 -0.00134
O15 -0.00487 -0.00824 -0.00366
O16 0.00211 -0.00217 0.00153
O17 -0.00387 0.00209 0.00227
O18 0.00412 -0.00513 -0.00387
O19 0.00152 0.00160 0.00060
O20 0.00045 0.00266 -0.00128
K1 0.00005 -0.00136 0.00526
K2 -0.00117 -0.00053 0.00297
K3 0.00047 0.00000 -0.00090
K4 0.00143 0.00000 -0.00247
K5 -0.00087 0.00268 0.00501
K6 -0.00001 0.00002 -0.00094
K7 -0.00099 -0.00003 -0.00017
K8 0.00076 0.00399 0.00752
Cr1 -0.00613 0.00062 -0.00008
Cr2 -0.00186 -0.00004 0.00022
Cr3 0.00224 -0.00015 -0.00475
Cr4 0.00344 -0.00007 -0.00757
Pd1 0.00047 -0.00003 0.00066
Pd2 -0.03258 -0.03290 0.03746
Pd3 0.04674 -0.04624 0.06710
Pd4 -0.00014 0.00001 -0.00054

O13 moved by 0.00000 -0.01500 0.00000
O1 -0.01297 0.00017 0.00023
O2 0.01183 -0.00001 0.00028
O3 0.00404 -0.00005 -0.00435
O4 0.01578 0.01198 -0.01613
O5 0.00184 -0.00066 0.00331
O6 0.01082 0.00463 0.02426
O7 0.00605 0.00006 0.00867
O8 -0.00513 -0.00005 -0.00652
O9 0.00008 -0.00070 -0.00074
O10 -0.00017 0.00063 -0.00041
O11 0.00946 -0.00481 0.00720
O12 -0.00038 0.00179 -0.00012
O13 -0.23165 0.40424 -0.07287
O14 0.00056 -0.00382 -0.00286
O15 -0.00057 -0.00331 0.00274
O16 -0.00091 -0.00225 0.00054
O17 -0.00058 0.00334 0.00276
O18 0.00117 0.00085 -0.00095
O19 -0.00309 -0.05537 0.00145
O20 -0.00067 0.00230 -0.00116
K1 -0.00140 -0.00001 0.00094
K2 -0.00098 0.00005 -0.00249
K3 0.00225 0.00172 -0.00016
K4 0.00053 0.00037 -0.00014
K5 0.00069 -0.00009 -0.00114
K6 -0.00365 -0.00367 0.00092
K7 -0.00125 -0.00032 0.00003
K8 0.00114 -0.00001 -0.00132
Cr1 -0.00532 -0.00001 0.00093
Cr2 -0.00597 0.00219 0.00137
Cr3 0.19526 -0.32363 0.04465
Cr4 0.00541 0.00067 -0.00337
Pd1 0.00055 0.00296 -0.00239
Pd2 -0.00008 -0.00009 -0.00150
Pd3 -0.00100 -0.00025 -0.00007
Pd4 0.00829 -0.03886 0.01840

O13 moved by 0.00000 0.01500 0.00000
O1 -0.01126 -0.00017 0.00006
O2 0.01237 0.00000 -0.00056
O3 0.00281 0.00004 -0.00358
O4 -0.02187 -0.01132 0.02295
O5 0.00068 0.00064 0.00455
O6 -0.01325 -0.00374 -0.03104
O7 0.00502 -0.00006 0.00606
O8 -0.00589 0.00005 -0.00814
O9 -0.00016 0.00044 -0.00033
O10 0.00010 -0.00037 -0.00066
O11 -0.00957 0.00534 -0.00632
O12 0.00055 -0.00219 0.00132
O13 0.21923 -0.38923 0.07179
O14 0.00050 -0.00250 -0.00196
O15 -0.00049 -0.00298 0.00206
O16 -0.00124 -0.00068 0.00005
O17 -0.00048 0.00295 0.00205
O18 -0.00326 0.00202 0.00150
O19 0.00510 0.05765 -0.00204
O20 0.00173 0.00399 -0.00363
K1 -0.00164 0.00001 0.00190
K2 0.00014 -0.00005 0.00195
K3 -0.00141 -0.00164 0.00065
K4 0.00248 -0.00037 -0.00265
K5 -0.00049 0.00028 0.00113
K6 0.00323 0.00356 -0.00065
K7 -0.00113 0.00032 0.00153
K8 0.00123 0.00000 -0.00026
Cr1 -0.00496 0.00001 0.00341
Cr2 -0.00038 -0.00212 -0.00029
Cr3 -0.17255 0.30206 -0.04277
Cr4 0.00488 -0.00064 -0.00106
Pd1 -0.00047 -0.00297 0.00550
Pd2 -0.00006 0.00009 -0.00153
Pd3 -0.00022 0.00023 -0.00010
Pd4 -0.00927 0.04134 -0.02087

O13 moved by -0.01500 0.00000 0.00000
O1 -0.01073 -0.00008 0.00054
O2 0.01215 0.00000 -0.00045
O3 0.00203 0.00004 -0.00366
O4 -0.02589 0.01457 0.01759
O5 -0.00199 -0.00001 0.00153
O6 -0.01016 0.01076 -0.02017
O7 0.00505 -0.00011 0.00621
O8 -0.00619 0.00006 -0.00837
O9 0.00024 -0.00001 -0.00094
O10 0.00030 -0.00001 -0.00098
O11 0.00200 0.00766 -0.00481
O12 -0.00477 0.00434 -0.00286
O13 0.21885 -0.22207 0.06312
O14 0.00034 -0.00240 -0.00156
O15 -0.00049 -0.00292 0.00209
O16 -0.00127 -0.00163 0.00040
O17 -0.00048 0.00290 0.00207
O18 -0.00444 0.00369 0.00286
O19 0.03037 0.00532 0.00393
O20 0.00185 0.00321 -0.00243
K1 -0.00158 0.00000 0.00192
K2 0.00020 0.00001 0.00167
K3 0.00351 0.00182 -0.00228
K4 0.00279 -0.00019 -0.00352
K5 -0.00307 -0.00106 -0.00086
K6 0.00327 0.00047 0.00026
K7 -0.00102 0.00019 0.00126
K8 0.00115 0.00000 -0.00031
Cr1 -0.00484 0.00002 0.00334
Cr2 0.00189 -0.00284 0.00190
Cr3 -0.18154 0.16802 -0.03675
Cr4 0.00461 -0.00040 -0.00199
Pd1 -0.00100 -0.00131 0.00012
Pd2 -0.00025 0.00000 -0.00135
Pd3 -0.00090 0.00046 -0.00066
Pd4 -0.02998 0.01147 -0.01687

O13 moved by 0.01500 0.00000 0.00000
O1 -0.01347 0.00008 -0.00025
O2 0.01205 0.00000 0.00016
O3 0.00476 -0.00005 -0.00425
O4 0.01946 -0.01529 -0.00968
O5 0.00446 0.00000 0.00631
O6 0.00777 -0.01103 0.01292
O7 0.00601 0.00010 0.00851
O8 -0.00486 -0.00005 -0.00631
O9 -0.00031 -0.00025 -0.00014
O10 -0.00036 0.00027 -0.00010
O11 -0.00195 -0.00711 0.00575
O12 0.00477 -0.00454 0.00376
O13 -0.22014 0.22846 -0.06314
O14 0.00072 -0.00389 -0.00323
O15 -0.00057 -0.00336 0.00271
O16 -0.00088 -0.00130 0.00020
O17 -0.00057 0.00338 0.00273
O18 0.00226 -0.00075 -0.00222
O19 -0.02905 -0.00289 -0.00464
O20 -0.00076 0.00306 -0.00235
K1 -0.00146 0.00000 0.00093
K2 -0.00103 -0.00002 -0.00218
K3 -0.00262 -0.00180 0.00275
K4 0.00025 0.00018 0.00068
K5 0.00319 0.00110 0.00066
K6 -0.00373 -0.00064 0.00003
K7 -0.00135 -0.00019 0.00030
K8 0.00122 0.00000 -0.00127
Cr1 -0.00542 -0.00002 0.00102
Cr2 -0.00813 0.00283 -0.00085
Cr3 0.19271 -0.17739 0.03619
Cr4 0.00568 0.00042 -0.00244
Pd1 0.00105 0.00132 0.00303
Pd2 0.00010 0.00000 -0.00168
Pd3 -0.00032 -0.00046 0.00046
Pd4 0.03052 -0.01017 0.01563

O13 moved by 0.00012 0.00000 -0.01500
O1 -0.01128 -0.00001 -0.00015
O2 0.01261 0.00000 -0.00057
O3 0.00337 0.00002 -0.00468
O4 0.00586 -0.01743 0.01473
O5 0.00132 0.00009 0.00523
O6 -0.01326 0.02587 0.00714
O7 0.00484 0.00002 0.00526
O8 -0.00660 0.00005 -0.00993
O9 0.00026 -0.00024 -0.00163
O10 0.00013 0.00019 -0.00144
O11 -0.00461 0.00247 0.00475
O12 -0.00327 0.00190 -0.00076
O13 0.06372 -0.07402 0.10322
O14 0.00023 -0.00284 -0.00259
O15 -0.00036 -0.00261 0.00175
O16 -0.00098 -0.00171 -0.00013
O17 -0.00035 0.00262 0.00175
O18 0.00146 0.00024 -0.00183
O19 0.00508 -0.00030 0.00926
O20 0.00081 0.00349 -0.00328
K1 -0.00156 0.00000 0.00235
K2 -0.00039 0.00006 0.00028
K3 -0.00054 -0.00078 -0.00109
K4 0.00181 -0.00009 -0.00101
K5 -0.00124 -0.00142 -0.00431
K6 -0.00119 0.00000 -0.00231
K7 -0.00112 0.00019 0.00166
K8 0.00124 0.00000 0.00019
Cr1 -0.00495 0.00001 0.00469
Cr2 -0.00531 0.00181 0.00046
Cr3 -0.02641 0.03642 -0.08102
Cr4 0.00456 -0.00058 0.00048
Pd1 -0.00023 -0.00455 -0.00408
Pd2 -0.00054 -0.00006 -0.00086
Pd3 -0.00038 -0.00034 0.00065
Pd4 -0.02272 0.03151 -0.04218

O13 moved by -0.00012 0.00000 0.01500
O1 -0.01292 0.00001 0.00043
O2 0.01159 0.00000 0.00028
O3 0.00343 -0.00002 -0.00323
O4 -0.01227 0.01742 -0.00691
O5 0.00114 -0.00009 0.00259
O6 0.01130 -0.02638 -0.01506
O7 0.00623 -0.00002 0.00947
O8 -0.00445 -0.00005 -0.00475
O9 -0.00033 -0.00002 0.00056
O10 -0.00018 0.00006 0.00036
O11 0.00458 -0.00205 -0.00359
O12 0.00316 -0.00206 0.00184
O13 -0.05896 0.06682 -0.10261
O14 0.00082 -0.00344 -0.00221
O15 -0.00070 -0.00368 0.00305
O16 -0.00118 -0.00122 0.00073
O17 -0.00070 0.00365 0.00305
O18 -0.00368 0.00272 0.00248
O19 -0.00300 0.00327 -0.00982
O20 0.00027 0.00281 -0.00157
K1 -0.00148 0.00000 0.00050
K2 -0.00042 -0.00006 -0.00074
K3 0.00136 0.00079 0.00157
K4 0.00122 0.00009 -0.00184
K5 0.00149 0.00170 0.00452
K6 0.00107 0.00003 0.00257
K7 -0.00125 -0.00019 -0.00010
K8 0.00113 -0.00001 -0.00177
Cr1 -0.00532 -0.00001 -0.00033
Cr2 -0.00089 -0.00184 0.00063
Cr3 0.03058 -0.03372 0.07943
Cr4 0.00569 0.00056 -0.00487
Pd1 0.00036 0.00449 0.00708
Pd2 0.00041 0.00006 -0.00217
Pd3 -0.00084 0.00035 -0.00085
Pd4 0.02274 -0.02999 0.04127

O14 moved by 0.00000 -0.01500 0.00000
O1 0.01733 0.00653 0.00267
O2 0.01201 -0.00036 0.00006
O3 0.00363 0.00000 -0.00481
O4 -0.00285 -0.00133 0.00040
O5 0.00046 -0.00007 0.00168
O6 -0.00199 0.00004 -0.00633
O7 -0.00285 0.01162 -0.00932
O8 -0.00417 -0.00054 -0.00512
O9 -0.00002 0.00024 -0.00108
O10 -0.00005 -0.00024 -0.00104
O11 -0.00269 0.00064 0.00156
O12 0.00593 -0.00221 -0.00431
O13 0.00183 -0.00213 0.00000
O14 -0.15546 0.41124 0.20240
O15 -0.00039 -0.00344 0.00221
O16 -0.00130 -0.00163 -0.00025
O17 -0.00037 0.00344 0.00229
O18 -0.00133 0.00166 -0.00023
O19 0.00100 0.00061 -0.00065
O20 0.00513 -0.05227 -0.00229
K1 -0.00212 -0.00015 0.00322
K2 -0.00039 0.00000 0.00056
K3 0.00069 -0.00100 -0.00071
K4 0.00221 0.00051 -0.00332
K5 -0.00007 -0.00002 0.00090
K6 0.00003 -0.00024 0.00084
K7 -0.00355 -0.00211 -0.00133
K8 0.00084 0.00175 -0.00343
Cr1 -0.00562 0.00001 0.00132
Cr2 -0.00235 -0.00004 0.00302
Cr3 0.00098 0.00112 0.00239
Cr4 0.11525 -0.33781 -0.18041
Pd1 0.01977 -0.03634 0.00104
Pd2 -0.00075 -0.00017 -0.00160
Pd3 -0.00019 -0.00002 0.00017
Pd4 0.00142 0.00272 -0.00049

O14 moved by 0.00000 0.01500 0.00000
O1 -0.04061 -0.00567 -0.00202
O2 0.01226 0.00034 -0.00036
O3 0.00319 0.00000 -0.00314
O4 -0.00394 0.00130 0.00750
O5 0.00198 0.00007 0.00606
O6 -0.00052 -0.00003 -0.00161
O7 0.01308 -0.01092 0.02303
O8 -0.00688 0.00053 -0.00952
O9 -0.00005 -0.00049 -0.00005
O10 -0.00001 0.00048 -0.00008
O11 0.00294 -0.00052 -0.00054
O12 -0.00599 0.00223 0.00563
O13 0.00034 -0.00081 -0.00061
O14 0.14971 -0.39911 -0.19381
O15 -0.00068 -0.00285 0.00258
O16 -0.00086 -0.00130 0.00082
O17 -0.00068 0.00284 0.00249
O18 -0.00085 0.00127 0.00081
O19 0.00116 0.00230 0.00003
O20 -0.00402 0.05782 -0.00245
K1 -0.00096 0.00014 -0.00029
K2 -0.00043 0.00000 -0.00100
K3 0.00020 0.00095 0.00122
K4 0.00101 -0.00032 0.00040
K5 0.00018 0.00001 -0.00111
K6 -0.00015 0.00025 -0.00056
K7 0.00102 0.00204 0.00275
K8 0.00154 -0.00168 0.00185
Cr1 -0.00468 -0.00001 0.00303
Cr2 -0.00386 0.00003 -0.00184
Cr3 0.00531 -0.00108 -0.00335
Cr4 -0.09547 0.31612 0.16173
Pd1 -0.02256 0.03861 0.00350
Pd2 0.00060 0.00017 -0.00140
Pd3 -0.00101 0.00002 -0.00033
Pd4 -0.00029 -0.00275 0.00062

O14 moved by -0.01500 0.00000 0.00000
O1 -0.01759 0.02749 0.01652
O2 0.01114 -0.00002 0.00040
O3 0.00336 -0.00001 -0.00375
O4 -0.00200 -0.00064 0.00088
O5 0.00123 0.00003 0.00431
O6 -0.00107 0.00010 -0.00348
O7 0.01828 -0.01339 0.00566
O8 -0.00742 0.00059 -0.00900
O9 -0.00004 -0.00020 -0.00041
O10 -0.00006 0.00020 -0.00047
O11 -0.00601 0.00263 0.00388
O12 0.00315 0.00281 0.00490
O13 0.00089 -0.00144 -0.00060
O14 0.15424 -0.15628 -0.09609
O15 -0.00067 -0.00328 0.00239
O16 -0.00104 -0.00143 0.00047
O17 -0.00066 0.00329 0.00233
O18 -0.00104 0.00141 0.00047
O19 0.00239 0.00267 -0.00001
O20 0.01392 -0.00161 -0.01010
K1 -0.00134 -0.00001 0.00084
K2 -0.00041 0.00000 -0.00044
K3 0.00164 -0.00077 0.00202
K4 -0.00068 -0.00002 -0.00044
K5 0.00006 0.00001 -0.00039
K6 0.00006 0.00012 -0.00011
K7 0.00140 0.00120 0.00110
K8 0.00035 -0.00030 -0.00020
Cr1 -0.00352 -0.00008 0.00311
Cr2 -0.00326 0.00001 -0.00011
Cr3 0.00085 -0.00104 0.00133
Cr4 -0.11797 0.11118 0.06242
Pd1 -0.04634 0.02785 0.01257
Pd2 0.00023 0.00004 -0.00115
Pd3 -0.00073 0.00002 -0.00016
Pd4 -0.00133 -0.00112 0.00132

O14 moved by 0.01500 0.00000 0.00000
O1 -0.00628 -0.02842 -0.01682
O2 0.01307 0.00002 -0.00070
O3 0.00345 0.00000 -0.00417
O4 -0.00481 0.00065 0.00705
O5 0.00124 -0.00004 0.00351
O6 -0.00141 -0.00010 -0.00438
O7 -0.00733 0.01359 0.00884
O8 -0.00367 -0.00058 -0.00574
O9 -0.00002 -0.00005 -0.00068
O10 0.00001 0.00006 -0.00063
O11 0.00586 -0.00230 -0.00261
O12 -0.00302 -0.00279 -0.00362
O13 0.00127 -0.00150 0.00000
O14 -0.15033 0.14877 0.09058
O15 -0.00039 -0.00300 0.00239
O16 -0.00112 -0.00151 0.00012
O17 -0.00040 0.00298 0.00246
O18 -0.00113 0.00152 0.00013
O19 -0.00022 0.00027 -0.00058
O20 -0.01293 0.00754 0.00564
K1 -0.00171 0.00001 0.00204
K2 -0.00041 0.00000 -0.00003
K3 -0.00080 0.00076 -0.00153
K4 0.00411 0.00023 -0.00244
K5 0.00006 -0.00002 0.00016
K6 -0.00019 -0.00012 0.00037
K7 -0.00390 -0.00128 0.00037
K8 0.00201 0.00030 -0.00137
Cr1 -0.00673 0.00008 0.00130
Cr2 -0.00298 -0.00001 0.00121
Cr3 0.00542 0.00103 -0.00238
Cr4 0.12739 -0.11171 -0.06721
Pd1 0.04424 -0.02554 -0.00815
Pd2 -0.00036 -0.00004 -0.00186
Pd3 -0.00049 -0.00002 -0.00002
Pd4 0.00249 0.00117 -0.00125

O14 moved by 0.00012 0.00000 -0.01500
O1 0.00461 0.00054 0.00546
O2 0.01446 0.00002 -0.00089
O3 0.00376 0.00000 -0.00508
O4 -0.00250 -0.00173 0.00003
O5 -0.00009 -0.00007 0.00048
O6 -0.00229 0.00000 -0.00707
O7 0.01086 -0.02364 -0.01533
O8 -0.00597 0.00017 -0.00663
O9 -0.00015 0.00004 -0.00159
O10 -0.00023 -0.00003 -0.00166
O11 0.00346 -0.00299 0.00063
O12 0.00473 -0.00374 0.00661
O13 0.00191 -0.00192 -0.00048
O14 -0.09484 0.19959 0.17673
O15 -0.00053 -0.00295 0.00197
O16 -0.00139 -0.00180 -0.00035
O17 -0.00059 0.00303 0.00194
O18 -0.00141 0.00182 -0.00035
O19 0.00103 0.00024 -0.00112
O20 -0.00765 0.00290 0.01993
K1 -0.00251 -0.00006 0.00349
K2 -0.00041 0.00000 0.00096
K3 0.00274 -0.00151 0.00138
K4 0.00244 0.00033 -0.00541
K5 -0.00011 -0.00004 0.00127
K6 -0.00006 -0.00019 0.00122
K7 -0.00187 -0.00066 -0.00266
K8 0.00193 -0.00151 0.00152
Cr1 -0.00630 -0.00019 0.00286
Cr2 -0.00214 -0.00003 0.00390
Cr3 0.00157 0.00129 0.00368
Cr4 0.06663 -0.16344 -0.16355
Pd1 0.01064 -0.00695 -0.02014
Pd2 -0.00011 -0.00013 -0.00087
Pd3 0.00004 0.00001 0.00045
Pd4 0.00033 0.00361 -0.00135

O14 moved by -0.00012 0.00000 0.01500
O1 -0.02859 -0.00045 -0.00491
O2 0.00975 -0.00003 0.00060
O3 0.00304 0.00000 -0.00283
O4 -0.00430 0.00177 0.00797
O5 0.00258 0.00006 0.00738
O6 -0.00017 0.00000 -0.00074
O7 0.00055 0.02250 0.02959
O8 -0.00508 -0.00017 -0.00807
O9 0.00008 -0.00029 0.00051
O10 0.00017 0.00029 0.00057
O11 -0.00348 0.00330 0.00041
O12 -0.00480 0.00375 -0.00546
O13 0.00024 -0.00102 -0.00011
O14 0.09421 -0.19881 -0.17911
O15 -0.00053 -0.00333 0.00282
O16 -0.00076 -0.00113 0.00095
O17 -0.00047 0.00324 0.00285
O18 -0.00075 0.00111 0.00096
O19 0.00114 0.00274 0.00060
O20 0.00829 0.00299 -0.02414
K1 -0.00054 0.00005 -0.00062
K2 -0.00041 0.00000 -0.00145
K3 -0.00192 0.00151 -0.00086
K4 0.00059 -0.00030 0.00258
K5 0.00023 0.00003 -0.00153
K6 -0.00007 0.00020 -0.00098
K7 -0.00056 0.00060 0.00424
K8 0.00044 0.00153 -0.00314
Cr1 -0.00397 0.00020 0.00152
Cr2 -0.00412 0.00003 -0.00285
Cr3 0.00471 -0.00131 -0.00480
Cr4 -0.05407 0.15703 0.15632
Pd1 -0.01104 0.00741 0.02309
Pd2 -0.00002 0.00014 -0.00214
Pd3 -0.00126 -0.00001 -0.00064
Pd4 0.00089 -0.00362 0.00143

K1 moved by -0.01195 -0.00907 0.00000
O1 -0.01575 -0.00081 0.00060
O2 0.00801 -0.00121 0.00063
O3 0.00447 -0.00015 -0.00231
O4 -0.00345 0.00000 0.00392
O5 0.00108 0.00000 0.00317
O6 -0.00155 0.00003 -0.00445
O7 -0.00450 -0.00037 0.01314
O8 -0.00450 0.00042 -0.00589
O9 -0.00163 0.00062 -0.00095
O10 -0.00189 -0.00427 -0.00269
O11 0.00020 0.00023 0.00062
O12 0.00019 -0.00022 0.00062
O13 0.00103 -0.00137 -0.00033
O14 0.00067 -0.00368 -0.00321
O15 -0.00233 -0.00341 0.00293
O16 0.00005 -0.00047 0.00059
O17 -0.00228 0.00400 0.00332
O18 -0.00017 0.00091 0.00049
O19 0.00103 0.00137 -0.00033
O20 0.00069 0.00351 -0.00315
K1 0.03686 0.02367 -0.01083
K2 0.00215 -0.00583 0.00119
K3 0.00049 0.00000 0.00043
K4 0.00186 -0.00012 -0.00200
K5 0.00000 0.00024 -0.00106
K6 -0.00010 0.00000 0.00034
K7 -0.00230 0.00019 -0.00075
K8 -0.00154 -0.00386 0.00102
Cr1 -0.00825 -0.01216 -0.00500
Cr2 -0.00751 0.00001 0.00440
Cr3 0.00335 0.00000 -0.00015
Cr4 0.00846 0.00109 0.00558
Pd1 -0.00007 -0.00004 0.00194
Pd2 -0.01144 0.00313 -0.00082
Pd3 -0.00197 -0.00149 -0.00106
Pd4 0.00063 0.00000 0.00007

K1 moved by 0.01195 0.00907 0.00000
O1 -0.00845 0.00081 -0.00028
O2 0.01638 0.00119 -0.00084
O3 0.00236 0.00012 -0.00566
O4 -0.00336 0.00000 0.00400
O5 0.00139 -0.00001 0.00466
O6 -0.00092 -0.00002 -0.00338
O7 0.01529 0.00045 0.00197
O8 -0.00657 -0.00043 -0.00884
O9 0.00151 -0.00084 -0.00014
O10 0.00137 0.00417 0.00128
O11 -0.00013 0.00003 0.00046
O12 -0.00014 -0.00004 0.00047
O13 0.00113 -0.00156 -0.00027
O14 0.00038 -0.00258 -0.00158
O15 0.00134 -0.00296 0.00186
O16 -0.00220 -0.00246 0.00001
O17 0.00169 0.00255 0.00149
O18 -0.00198 0.00201 0.00011
O19 0.00112 0.00157 -0.00027
O20 0.00037 0.00276 -0.00164
K1 -0.03977 -0.02407 0.01345
K2 -0.00297 0.00587 -0.00170
K3 0.00033 0.00000 0.00005
K4 0.00118 0.00012 -0.00085
K5 0.00013 -0.00024 0.00081
K6 -0.00001 0.00001 -0.00009
K7 -0.00007 -0.00019 0.00233
K8 0.00388 0.00375 -0.00255
Cr1 -0.00190 0.01266 0.00954
Cr2 0.00120 -0.00002 -0.00330
Cr3 0.00289 0.00000 -0.00093
Cr4 0.00182 -0.00108 -0.01000
Pd1 0.00021 0.00004 0.00108
Pd2 0.01115 -0.00307 -0.00226
Pd3 0.00074 0.00149 0.00086
Pd4 0.00059 0.00000 0.00012

K1 moved by 0.00012 0.00000 -0.01500
O1 -0.01532 0.00000 0.00647
O2 0.01891 0.00000 -0.00580
O3 0.00218 0.00000 -0.01691
O4 -0.00387 0.00000 0.00549
O5 0.00299 0.00000 0.00913
O6 0.00098 0.00000 0.00136
O7 0.01586 0.00000 -0.00008
O8 -0.00683 0.00000 -0.01130
O9 -0.00049 0.00240 -0.00435
O10 -0.00049 -0.00240 -0.00435
O11 -0.00013 -0.00021 0.00158
O12 -0.00013 0.00021 0.00158
O13 0.00158 -0.00194 0.00063
O14 -0.00007 -0.00138 -0.00034
O15 0.00050 -0.00128 -0.00160
O16 -0.00321 -0.00274 0.00069
O17 0.00050 0.00128 -0.00160
O18 -0.00321 0.00274 0.00069
O19 0.00158 0.00194 0.00063
O20 -0.00007 0.00138 -0.00034
K1 -0.01694 0.00000 0.05540
K2 0.00029 0.00000 -0.00407
K3 0.00023 0.00000 -0.00179
K4 0.00080 0.00000 -0.00255
K5 -0.00147 0.00000 -0.00399
K6 0.00022 0.00000 -0.00186
K7 -0.00234 0.00000 0.00002
K8 0.00413 0.00000 0.00191
Cr1 -0.01511 0.00000 0.01089
Cr2 0.00691 0.00000 -0.01112
Cr3 0.00160 0.00000 -0.00549
Cr4 0.01272 0.00000 -0.01867
Pd1 0.00049 0.00000 0.00033
Pd2 -0.00258 0.00000 0.00155
Pd3 0.00002 0.00000 -0.00156
Pd4 -0.00021 0.00000 -0.00059

K1 moved by -0.00012 0.00000 0.01500
O1 -0.00886 0.00000 -0.00627
O2 0.00535 0.00000 0.00556
O3 0.00509 0.00000 0.00767
O4 -0.00293 0.00000 0.00242
O5 -0.00052 0.00000 -0.00130
O6 -0.00345 0.00000 -0.00918
O7 -0.00535 0.00000 0.01540
O8 -0.00422 0.00000 -0.00332
O9 0.00032 -0.00256 0.00318
O10 0.00032 0.00256 0.00318
O11 0.00019 0.00046 -0.00049
O12 0.00019 -0.00046 -0.00049
O13 0.00058 -0.00098 -0.00123
O14 0.00113 -0.00490 -0.00446
O15 -0.00154 -0.00500 0.00639
O16 0.00101 -0.00021 -0.00010
O17 -0.00154 0.00500 0.00639
O18 0.00101 0.00021 -0.00010
O19 0.00058 0.00098 -0.00123
O20 0.00113 0.00490 -0.00446
K1 0.01436 0.00000 -0.05166
K2 -0.00110 0.00000 0.00361
K3 0.00059 0.00000 0.00227
K4 0.00225 0.00000 -0.00032
K5 0.00155 0.00000 0.00369
K6 -0.00034 0.00000 0.00211
K7 -0.00002 0.00000 0.00154
K8 -0.00174 0.00000 -0.00353
Cr1 0.00476 0.00000 -0.00665
Cr2 -0.01299 0.00000 0.01207
Cr3 0.00464 0.00000 0.00441
Cr4 -0.00276 0.00000 0.01456
Pd1 -0.00035 0.00000 0.00269
Pd2 0.00245 0.00000 -0.00452
Pd3 -0.00123 0.00000 0.00139
Pd4 0.00143 0.00000 0.00078

K2 moved by -0.01195 -0.00907 0.00000
O1 -0.01233 0.00000 0.00019
O2 0.01032 -0.00052 0.00045
O3 0.00260 -0.00630 -0.00469
O4 -0.00397 -0.00001 0.00444
O5 0.00092 0.00066 0.00267
O6 -0.00319 -0.00009 -0.00960
O7 0.00553 0.00003 0.00713
O8 -0.00546 -0.00007 -0.00677
O9 -0.00056 -0.00358 0.00052
O10 -0.00155 0.00103 -0.00025
O11 0.00017 0.00006 0.00050
O12 0.00016 -0.00005 0.00050
O13 0.00157 -0.00187 -0.00024
O14 0.00053 -0.00312 -0.00240
O15 0.00092 -0.00391 0.00517
O16 0.00029 -0.00192 0.00002
O17 -0.00001 0.00275 0.00335
O18 0.00246 0.00392 -0.00089
O19 0.00155 0.00194 -0.00032
O20 0.00053 0.00312 -0.00240
K1 0.00104 -0.00587 0.00202
K2 0.01677 0.02196 0.00822
K3 0.00057 -0.00001 0.00043
K4 0.00160 0.00000 -0.00157
K5 -0.00137 -0.00319 -0.00227
K6 -0.00042 0.00018 0.00149
K7 -0.00124 -0.00002 0.00061
K8 0.00018 0.00032 0.00081
Cr1 -0.00504 0.00287 -0.00699
Cr2 -0.00627 -0.00917 0.00647
Cr3 0.00175 0.00000 -0.00357
Cr4 0.00536 0.00000 -0.00205
Pd1 0.00004 0.00000 0.00154
Pd2 -0.00261 -0.00193 -0.00025
Pd3 -0.01134 0.00283 -0.00240
Pd4 0.00050 -0.00003 0.00014

K2 moved by 0.01195 0.00907 0.00000
O1 -0.01187 0.00000 0.00010
O2 0.01394 0.00052 -0.00073
O3 0.00439 0.00650 -0.00339
O4 -0.00282 0.00001 0.00346
O5 0.00156 -0.00067 0.00520
O6 0.00073 0.00015 0.00166
O7 0.00553 -0.00003 0.00756
O8 -0.00561 0.00007 -0.00794
O9 -0.00001 0.00297 -0.00144
O10 0.00141 -0.00072 -0.00084
O11 -0.00011 0.00020 0.00059
O12 -0.00011 -0.00021 0.00059
O13 0.00058 -0.00104 -0.00035
O14 0.00053 -0.00315 -0.00240
O15 -0.00196 -0.00233 -0.00038
O16 -0.00240 -0.00104 0.00056
O17 -0.00103 0.00353 0.00146
O18 -0.00462 -0.00102 0.00152
O19 0.00059 0.00098 -0.00027
O20 0.00053 0.00316 -0.00239
K1 -0.00408 0.00584 0.00088
K2 -0.01712 -0.02214 -0.00866
K3 0.00025 0.00002 0.00005
K4 0.00145 0.00000 -0.00129
K5 0.00149 0.00311 0.00198
K6 0.00029 -0.00017 -0.00124
K7 -0.00112 0.00003 0.00096
K8 0.00219 -0.00031 -0.00236
Cr1 -0.00530 -0.00295 0.01140
Cr2 -0.00001 0.00948 -0.00548
Cr3 0.00454 0.00000 0.00256
Cr4 0.00490 0.00000 -0.00232
Pd1 0.00010 0.00000 0.00148
Pd2 0.00246 0.00194 -0.00275
Pd3 0.01001 -0.00277 0.00220
Pd4 0.00072 0.00003 0.00005

K2 moved by 0.00012 0.00000 -0.01500
O1 -0.01370 0.00000 0.00130
O2 0.01860 0.00000 -0.00036
O3 0.00345 0.00000 -0.00893
O4 -0.00519 0.00000 0.00661
O5 -0.00147 0.00000 0.00102
O6 -0.00568 0.00000 -0.01969
O7 0.00650 0.00000 0.01166
O8 -0.00444 0.00000 -0.00318
O9 -0.00071 0.00095 -0.00377
O10 -0.00071 -0.00095 -0.00377
O11 0.00019 -0.00029 0.00168
O12 0.00019 0.00029 0.00168
O13 0.00300 -0.00368 0.00023
O14 0.00032 -0.00236 -0.00119
O15 0.00123 -0.00218 0.00353
O16 -0.00361 -0.00104 -0.00106
O17 0.00123 0.00218 0.00353
O18 -0.00361 0.00104 -0.00106
O19 0.00300 0.00368 0.00023
O20 0.00032 0.00236 -0.00119
K1 0.00026 0.00000 -0.00241
K2 0.01032 0.00000 0.05431
K3 0.00065 0.00000 -0.00083
K4 0.00176 0.00000 -0.00346
K5 -0.00304 0.00000 0.00098
K6 0.00117 0.00000 -0.00154
K7 -0.00149 0.00000 -0.00100
K8 0.00328 0.00000 -0.00366
Cr1 -0.01870 0.00000 -0.01336
Cr2 0.00396 0.00000 0.00310
Cr3 -0.00355 0.00000 -0.01488
Cr4 0.00520 0.00000 -0.00707
Pd1 0.00056 0.00000 0.00064
Pd2 -0.00045 0.00000 -0.00112
Pd3 0.00138 0.00000 0.00318
Pd4 -0.00026 0.00000 -0.00015

K2 moved by -0.00012 0.00000 0.01500
O1 -0.01050 0.00000 -0.00102
O2 0.00556 0.00000 0.00054
O3 0.00344 0.00000 0.00097
O4 -0.00162 0.00000 0.00132
O5 0.00388 0.00000 0.00673
O6 0.00252 0.00000 0.01026
O7 0.00457 0.00000 0.00305
O8 -0.00661 0.00000 -0.01151
O9 0.00062 -0.00123 0.00270
O10 0.00062 0.00123 0.00270
O11 -0.00013 0.00054 -0.00059
O12 -0.00013 -0.00054 -0.00059
O13 -0.00083 0.00074 -0.00082
O14 0.00073 -0.00392 -0.00360
O15 -0.00230 -0.00412 0.00130
O16 0.00148 -0.00188 0.00163
O17 -0.00230 0.00412 0.00130
O18 0.00148 0.00188 0.00163
O19 -0.00083 -0.00074 -0.00082
O20 0.00073 0.00392 -0.00360
K1 -0.00331 0.00000 0.00525
K2 -0.01059 0.00000 -0.05394
K3 0.00017 0.00000 0.00131
K4 0.00128 0.00000 0.00059
K5 0.00315 0.00000 -0.00117
K6 -0.00126 0.00000 0.00177
K7 -0.00088 0.00000 0.00256
K8 -0.00096 0.00000 0.00211
Cr1 0.00869 0.00000 0.01800
Cr2 -0.01022 0.00000 -0.00181
Cr3 0.00968 0.00000 0.01360
Cr4 0.00506 0.00000 0.00268
Pd1 -0.00042 0.00000 0.00238
Pd2 0.00030 0.00000 -0.00192
Pd3 -0.00259 0.00000 -0.00335
Pd4 0.00148 0.00000 0.00035

K5 moved by -0.01195 -0.00907 0.00000
O1 -0.01207 0.00000 0.00003
O2 0.01273 0.00002 0.00005
O3 0.00348 -0.00114 -0.01131
O4 -0.00362 0.00030 0.00379
O5 0.00750 -0.00078 0.00646
O6 -0.00557 0.00192 -0.00843
O7 0.00527 -0.00001 0.00694
O8 -0.00573 0.00000 -0.00783
O9 -0.00183 -0.00104 -0.00149
O10 -0.00072 -0.00146 0.00201
O11 0.00007 0.00014 0.00049
O12 -0.00006 -0.00032 0.00052
O13 -0.00207 -0.00115 -0.00242
O14 0.00053 -0.00325 -0.00255
O15 -0.00051 -0.00336 0.00252
O16 0.00132 -0.00093 -0.00057
O17 -0.00036 0.00306 0.00228
O18 0.00185 -0.00355 -0.00056
O19 -0.00074 0.00090 -0.00044
O20 0.00052 0.00323 -0.00251
K1 -0.00159 0.00024 0.00023
K2 -0.00184 -0.00311 -0.00270
K3 0.00005 0.00018 0.00120
K4 0.00148 0.00000 -0.00120
K5 0.03028 0.02126 0.00304
K6 -0.00109 -0.00047 -0.00043
K7 -0.00120 0.00000 0.00098
K8 0.00131 -0.00001 -0.00064
Cr1 -0.00547 0.00013 0.00244
Cr2 -0.03340 0.00481 0.00099
Cr3 0.00983 -0.01086 0.00514
Cr4 0.00521 0.00003 -0.00172
Pd1 0.00009 -0.00001 0.00155
Pd2 -0.00126 0.00155 0.00137
Pd3 -0.00283 -0.00715 0.00379
Pd4 0.00041 0.00086 -0.00103

K5 moved by 0.01195 0.00907 0.00000
O1 -0.01212 0.00000 0.00026
O2 0.01147 -0.00002 -0.00034
O3 0.00380 0.00111 0.00358
O4 -0.00316 -0.00030 0.00412
O5 -0.00504 0.00081 0.00141
O6 0.00318 -0.00174 0.00053
O7 0.00580 0.00001 0.00775
O8 -0.00533 0.00000 -0.00687
O9 0.00175 0.00079 0.00041
O10 0.00064 0.00166 -0.00298
O11 -0.00001 0.00011 0.00060
O12 0.00011 0.00007 0.00057
O13 0.00422 -0.00187 0.00169
O14 0.00052 -0.00303 -0.00224
O15 -0.00056 -0.00292 0.00227
O16 -0.00355 -0.00205 0.00117
O17 -0.00070 0.00321 0.00251
O18 -0.00439 0.00630 0.00120
O19 0.00294 0.00206 -0.00012
O20 0.00054 0.00305 -0.00228
K1 -0.00146 -0.00024 0.00264
K2 0.00102 0.00319 0.00226
K3 0.00076 -0.00018 -0.00073
K4 0.00157 0.00000 -0.00166
K5 -0.03014 -0.02107 -0.00364
K6 0.00096 0.00046 0.00065
K7 -0.00116 0.00001 0.00059
K8 0.00106 0.00001 -0.00093
Cr1 -0.00478 -0.00013 0.00195
Cr2 0.02710 -0.00477 0.00018
Cr3 -0.00362 0.01091 -0.00634
Cr4 0.00504 -0.00003 -0.00266
Pd1 0.00006 0.00001 0.00147
Pd2 0.00115 -0.00154 -0.00439
Pd3 0.00156 0.00694 -0.00387
Pd4 0.00082 -0.00086 0.00123

K5 moved by 0.00012 0.00000 -0.01500
O1 -0.01349 0.00000 0.00121
O2 0.01087 0.00000 0.00079
O3 0.00302 0.00000 -0.01147
O4 -0.00565 0.00000 0.00641
O5 -0.00509 0.00000 -0.00722
O6 -0.00437 0.00000 -0.01166
O7 0.00724 0.00000 0.01229
O8 -0.00383 0.00000 -0.00259
O9 -0.00169 -0.00190 -0.00571
O10 -0.00169 0.00190 -0.00571
O11 0.00038 -0.00041 0.00160
O12 0.00038 0.00041 0.00160
O13 0.00029 -0.00276 -0.00494
O14 0.00025 -0.00213 -0.00099
O15 -0.00077 -0.00383 0.00349
O16 -0.00099 -0.00227 -0.00212
O17 -0.00077 0.00383 0.00349
O18 -0.00099 0.00227 -0.00212
O19 0.00029 0.00276 -0.00494
O20 0.00025 0.00213 -0.00099
K1 -0.00268 0.00000 -0.00238
K2 -0.00306 0.00000 0.00082
K3 0.00214 0.00000 -0.00142
K4 0.00179 0.00000 -0.00342
K5 0.00411 0.00000 0.04986
K6 -0.00073 0.00000 0.00163
K7 -0.00138 0.00000 -0.00125
K8 0.00107 0.00000 -0.00271
Cr1 -0.00572 0.00000 -0.00255
Cr2 -0.00289 0.00000 0.01554
Cr3 0.01040 0.00000 -0.00700
Cr4 0.00494 0.00000 -0.00752
Pd1 0.00047 0.00000 0.00042
Pd2 0.00522 0.00000 -0.00821
Pd3 0.00522 0.00000 0.00164
Pd4 -0.00253 0.00000 -0.00384

K5 moved by -0.00012 0.00000 0.01500
O1 -0.01071 0.00000 -0.00092
O2 0.01332 0.00000 -0.00107
O3 0.00400 0.00000 0.00362
O4 -0.00115 0.00000 0.00151
O5 0.00758 0.00000 0.01499
O6 0.00182 0.00000 0.00367
O7 0.00383 0.00000 0.00241
O8 -0.00723 0.00000 -0.01210
O9 0.00151 0.00192 0.00516
O10 0.00151 -0.00192 0.00516
O11 -0.00032 0.00067 -0.00052
O12 -0.00032 -0.00067 -0.00052
O13 0.00176 -0.00047 0.00387
O14 0.00080 -0.00414 -0.00380
O15 -0.00029 -0.00244 0.00130
O16 -0.00117 -0.00064 0.00274
O17 -0.00029 0.00244 0.00130
O18 -0.00117 0.00064 0.00274
O19 0.00176 0.00047 0.00387
O20 0.00080 0.00414 -0.00380
K1 -0.00033 0.00000 0.00529
K2 0.00225 0.00000 -0.00135
K3 -0.00130 0.00000 0.00188
K4 0.00125 0.00000 0.00056
K5 -0.00370 0.00000 -0.05011
K6 0.00061 0.00000 -0.00137
K7 -0.00099 0.00000 0.00282
K8 0.00129 0.00000 0.00114
Cr1 -0.00454 0.00000 0.00693
Cr2 -0.00333 0.00000 -0.01443
Cr3 -0.00408 0.00000 0.00590
Cr4 0.00532 0.00000 0.00314
Pd1 -0.00032 0.00000 0.00260
Pd2 -0.00546 0.00000 0.00534
Pd3 -0.00647 0.00000 -0.00189
Pd4 0.00373 0.00000 0.00397

K7 moved by -0.01195 -0.00907 0.00000
O1 -0.03099 0.00051 0.00260
O2 0.01207 0.00048 0.00055
O3 0.00325 -0.00002 -0.00367
O4 -0.00262 0.00007 0.00318
O5 0.00123 -0.00001 0.00411
O6 -0.00104 -0.00001 -0.00347
O7 -0.00059 -0.00028 0.01536
O8 -0.00812 -0.00542 -0.00676
O9 -0.00006 -0.00029 -0.00067
O10 -0.00005 0.00021 -0.00071
O11 -0.00082 -0.00130 -0.00141
O12 -0.00279 -0.00194 0.00316
O13 0.00134 -0.00171 -0.00013
O14 0.00348 -0.00615 -0.00325
O15 -0.00101 -0.00183 0.00390
O16 -0.00111 -0.00143 0.00034
O17 -0.00137 0.00391 0.00206
O18 -0.00111 0.00143 0.00034
O19 0.00110 0.00132 -0.00036
O20 0.00194 0.00371 -0.00253
K1 -0.00263 0.00019 0.00049
K2 -0.00047 -0.00003 -0.00048
K3 -0.00059 0.00032 0.00193
K4 -0.00120 -0.00386 0.00091
K5 0.00004 -0.00001 -0.00028
K6 0.00007 -0.00001 0.00004
K7 0.07575 0.02007 -0.00572
K8 -0.00011 -0.00157 0.00120
Cr1 -0.00389 -0.00693 -0.00133
Cr2 -0.00300 0.00000 0.00019
Cr3 0.00212 0.00011 -0.00060
Cr4 -0.03945 0.00462 -0.00400
Pd1 0.00012 -0.00636 -0.00225
Pd2 0.00030 0.00042 -0.00125
Pd3 -0.00056 -0.00001 -0.00010
Pd4 0.00077 0.00178 -0.00137

K7 moved by 0.01195 0.00907 0.00000
O1 0.00513 -0.00029 -0.00213
O2 0.01211 -0.00047 -0.00082
O3 0.00355 0.00002 -0.00424
O4 -0.00417 -0.00007 0.00472
O5 0.00124 0.00000 0.00372
O6 -0.00143 0.00001 -0.00436
O7 0.01221 0.00023 -0.00093
O8 -0.00301 0.00527 -0.00812
O9 0.00000 0.00004 -0.00041
O10 0.00000 0.00005 -0.00037
O11 0.00089 0.00157 0.00254
O12 0.00287 0.00164 -0.00199
O13 0.00083 -0.00122 -0.00047
O14 -0.00224 0.00000 -0.00149
O15 -0.00006 -0.00446 0.00089
O16 -0.00105 -0.00150 0.00026
O17 0.00032 0.00239 0.00272
O18 -0.00105 0.00150 0.00026
O19 0.00106 0.00162 -0.00023
O20 -0.00078 0.00257 -0.00227
K1 -0.00041 -0.00019 0.00235
K2 -0.00035 0.00002 0.00000
K3 0.00141 -0.00031 -0.00143
K4 0.00422 0.00375 -0.00373
K5 0.00008 0.00000 0.00003
K6 -0.00019 0.00001 0.00021
K7 -0.07755 -0.01999 0.00727
K8 0.00248 0.00161 -0.00280
Cr1 -0.00633 0.00681 0.00568
Cr2 -0.00324 -0.00001 0.00089
Cr3 0.00410 -0.00010 -0.00047
Cr4 0.05002 -0.00481 -0.00035
Pd1 0.00002 0.00648 0.00537
Pd2 -0.00045 -0.00042 -0.00175
Pd3 -0.00066 0.00001 -0.00009
Pd4 0.00042 -0.00177 0.00153

K7 moved by 0.00012 0.00000 -0.01500
O1 -0.00752 0.00000 -0.00112
O2 0.01454 0.00000 -0.00019
O3 0.00304 0.00000 -0.00248
O4 -0.00335 0.00000 0.00435
O5 0.00297 0.00000 0.00885
O6 0.00060 0.00000 0.00099
O7 0.00727 0.00000 -0.00594
O8 -0.00568 0.00000 -0.01059
O9 -0.00041 -0.00050 0.00041
O10 -0.00041 0.00050 0.00041
O11 0.00253 -0.00293 -0.00705
O12 0.00253 0.00293 -0.00705
O13 0.00156 -0.00221 0.00058
O14 0.00088 -0.00514 -0.00582
O15 0.00007 -0.00048 0.00471
O16 -0.00060 -0.00093 0.00129
O17 0.00007 0.00048 0.00471
O18 -0.00060 0.00093 0.00129
O19 0.00156 0.00221 0.00058
O20 0.00088 0.00514 -0.00582
K1 -0.00345 0.00000 0.00067
K2 -0.00063 0.00000 -0.00202
K3 0.00239 0.00000 -0.00264
K4 0.00379 0.00000 0.00125
K5 0.00030 0.00000 -0.00215
K6 0.00012 0.00000 -0.00180
K7 -0.01028 0.00000 0.03289
K8 0.00371 0.00000 -0.00075
Cr1 -0.01161 0.00000 -0.00138
Cr2 -0.00464 0.00000 -0.00440
Cr3 0.00100 0.00000 -0.00443
Cr4 0.00704 0.00000 0.01462
Pd1 -0.00527 0.00000 0.00160
Pd2 0.00197 0.00000 -0.00477
Pd3 -0.00138 0.00000 -0.00088
Pd4 -0.00300 0.00000 -0.00791

K7 moved by -0.00012 0.00000 0.01500
O1 -0.01657 0.00000 0.00137
O2 0.00966 0.00000 -0.00011
O3 0.00376 0.00000 -0.00543
O4 -0.00346 0.00000 0.00358
O5 -0.00050 0.00000 -0.00102
O6 -0.00308 0.00000 -0.00883
O7 0.00403 0.00000 0.02060
O8 -0.00545 0.00000 -0.00425
O9 0.00035 0.00024 -0.00150
O10 0.00035 -0.00024 -0.00150
O11 -0.00249 0.00356 0.00882
O12 -0.00249 -0.00356 0.00882
O13 0.00060 -0.00071 -0.00118
O14 0.00020 -0.00109 0.00107
O15 -0.00111 -0.00576 0.00005
O16 -0.00156 -0.00200 -0.00069
O17 -0.00111 0.00576 0.00005
O18 -0.00156 0.00200 -0.00069
O19 0.00060 0.00071 -0.00118
O20 0.00020 0.00109 0.00107
K1 0.00039 0.00000 0.00220
K2 -0.00019 0.00000 0.00154
K3 -0.00161 0.00000 0.00314
K4 -0.00074 0.00000 -0.00417
K5 -0.00018 0.00000 0.00191
K6 -0.00024 0.00000 0.00205
K7 0.00759 0.00000 -0.03272
K8 -0.00133 0.00000 -0.00080
Cr1 0.00133 0.00000 0.00592
Cr2 -0.00160 0.00000 0.00548
Cr3 0.00526 0.00000 0.00334
Cr4 0.00314 0.00000 -0.01905
Pd1 0.00545 0.00000 0.00140
Pd2 -0.00209 0.00000 0.00170
Pd3 0.00016 0.00000 0.00069
Pd4 0.00428 0.00000 0.00832

Cr1 moved by -0.01195 -0.00907 0.00000
O1 -0.00954 0.00152 -0.00410
O2 -0.42892 -0.04585 0.01290
O3 0.00078 0.00167 -0.00296
O4 -0.00358 0.00000 0.00431
O5 0.00113 0.00002 0.00376
O6 -0.00034 0.00004 -0.00184
O7 0.01088 0.00089 0.00475
O8 -0.11830 -0.05174 -0.12015
O9 0.00315 0.00374 -0.00012
O10 0.00341 0.00609 0.00077
O11 0.00054 0.00015 0.00195
O12 0.00057 -0.00024 0.00187
O13 0.00133 -0.00161 -0.00014
O14 0.00177 -0.00351 -0.00344
O15 -0.16329 -0.27472 0.13974
O16 -0.00126 -0.00130 0.00019
O17 -0.03025 -0.11119 -0.04735
O18 -0.00174 0.00206 -0.00050
O19 0.00130 0.00160 -0.00015
O20 0.00186 0.00353 -0.00321
K1 -0.00475 -0.01258 -0.00660
K2 -0.00025 0.00292 -0.01119
K3 0.00065 0.00000 0.00029
K4 0.00489 0.00110 0.00477
K5 -0.00028 0.00012 -0.00061
K6 0.00002 0.00003 -0.00004
K7 0.00002 -0.00682 -0.00434
K8 -0.04345 0.00464 0.00043
Cr1 0.78636 0.51614 0.01810
Cr2 -0.00140 -0.00142 0.00076
Cr3 0.00253 0.00003 -0.00177
Cr4 -0.00271 -0.00030 0.00337
Pd1 -0.00182 0.00024 -0.00058
Pd2 -0.00651 -0.03633 0.00674
Pd3 -0.00288 0.00107 0.00462
Pd4 0.00011 0.00002 -0.00027

Cr1 moved by 0.01195 0.00907 0.00000
O1 -0.01472 -0.00147 0.00434
O2 0.42368 0.04946 -0.01266
O3 0.00602 -0.00168 -0.00498
O4 -0.00323 0.00000 0.00364
O5 0.00137 -0.00002 0.00413
O6 -0.00212 -0.00004 -0.00595
O7 0.00019 -0.00090 0.00975
O8 0.10682 0.05190 0.10894
O9 -0.00316 -0.00395 -0.00100
O10 -0.00318 -0.00595 -0.00170
O11 -0.00045 0.00009 -0.00082
O12 -0.00049 -0.00001 -0.00074
O13 0.00084 -0.00131 -0.00045
O14 -0.00070 -0.00278 -0.00137
O15 0.16686 0.28854 -0.14776
O16 -0.00089 -0.00167 0.00040
O17 0.03048 0.11626 0.05071
O18 -0.00040 0.00084 0.00109
O19 0.00086 0.00133 -0.00044
O20 -0.00078 0.00277 -0.00161
K1 0.00159 0.01224 0.00929
K2 -0.00051 -0.00290 0.01061
K3 0.00018 0.00000 0.00017
K4 -0.00175 -0.00107 -0.00762
K5 0.00041 -0.00014 0.00034
K6 -0.00014 -0.00002 0.00026
K7 -0.00242 0.00692 0.00595
K8 0.04601 -0.00480 -0.00193
Cr1 -0.77250 -0.53874 -0.00317
Cr2 -0.00489 0.00143 0.00027
Cr3 0.00371 -0.00002 0.00063
Cr4 0.01299 0.00028 -0.00756
Pd1 0.00192 -0.00026 0.00354
Pd2 0.00574 0.03666 -0.01007
Pd3 0.00159 -0.00098 -0.00467
Pd4 0.00109 -0.00002 0.00044

Cr1 moved by 0.00012 0.00000 -0.01500
O1 -0.02483 0.00000 0.00145
O2 0.03982 0.00000 -0.08470
O3 0.00096 0.00000 0.00285
O4 -0.00544 0.00000 0.00917
O5 0.00559 0.00000 0.01620
O6 0.00385 0.00000 0.00924
O7 0.00556 0.00000 -0.00314
O8 -0.15038 0.00000 -0.44356
O9 -0.00248 -0.00185 0.00155
O10 -0.00248 0.00185 0.00155
O11 0.00177 -0.00089 0.00588
O12 0.00177 0.00089 0.00588
O13 0.00223 -0.00269 0.00220
O14 0.00142 -0.00397 -0.00167
O15 0.06748 0.17353 -0.15892
O16 -0.00086 -0.00032 0.00296
O17 0.06748 -0.17353 -0.15892
O18 -0.00086 0.00032 0.00296
O19 0.00223 0.00269 0.00220
O20 0.00142 0.00397 -0.00167
K1 -0.01054 0.00000 0.01031
K2 -0.01205 0.00000 -0.01595
K3 0.00058 0.00000 -0.00462
K4 0.01113 0.00000 -0.01788
K5 0.00038 0.00000 -0.00484
K6 0.00052 0.00000 -0.00517
K7 -0.00557 0.00000 -0.00287
K8 -0.00062 0.00000 0.01595
Cr1 -0.01281 0.00000 0.88126
Cr2 -0.00362 0.00000 -0.01483
Cr3 0.00001 0.00000 -0.01353
Cr4 0.01206 0.00000 0.00345
Pd1 -0.00372 0.00000 -0.00524
Pd2 0.00912 0.00000 -0.02801
Pd3 0.00306 0.00000 -0.00718
Pd4 -0.00216 0.00000 -0.00235

Cr1 moved by -0.00012 0.00000 0.01500
O1 0.00068 0.00000 -0.00105
O2 -0.01410 0.00000 0.08508
O3 0.00591 0.00000 -0.01087
O4 -0.00135 0.00000 -0.00131
O5 -0.00314 0.00000 -0.00848
O6 -0.00637 0.00000 -0.01714
O7 0.00555 0.00000 0.01819
O8 0.15694 0.00000 0.46369
O9 0.00224 0.00159 -0.00298
O10 0.00224 -0.00159 -0.00298
O11 -0.00172 0.00118 -0.00483
O12 -0.00172 -0.00118 -0.00483
O13 -0.00010 -0.00022 -0.00283
O14 -0.00037 -0.00226 -0.00304
O15 -0.06412 -0.17005 0.16080
O16 -0.00132 -0.00263 -0.00241
O17 -0.06412 0.17005 0.16080
O18 -0.00132 0.00263 -0.00241
O19 -0.00010 0.00022 -0.00283
O20 -0.00037 0.00226 -0.00304
K1 0.00764 0.00000 -0.00723
K2 0.01105 0.00000 0.01537
K3 0.00023 0.00000 0.00512
K4 -0.00835 0.00000 0.01531
K5 -0.00025 0.00000 0.00462
K6 -0.00065 0.00000 0.00547
K7 0.00326 0.00000 0.00440
K8 0.00303 0.00000 -0.01765
Cr1 -0.02456 0.00000 -0.90823
Cr2 -0.00267 0.00000 0.01604
Cr3 0.00628 0.00000 0.01257
Cr4 -0.00183 0.00000 -0.00829
Pd1 0.00374 0.00000 0.00813
Pd2 -0.00948 0.00000 0.02708
Pd3 -0.00421 0.00000 0.00720
Pd4 0.00341 0.00000 0.00255

Cr2 moved by -0.01195 -0.00907 0.00000
O1 -0.01220 0.00000 0.00076
O2 0.00784 0.00003 -0.00139
O3 -0.25484 -0.04902 0.16882
O4 -0.00136 0.00020 0.00371
O5 -0.12342 -0.04671 -0.13192
O6 0.00685 0.00182 0.00451
O7 0.00746 0.00004 0.00945
O8 -0.00419 0.00002 -0.00439
O9 0.01037 0.00340 -0.00149
O10 0.01000 0.00681 -0.00157
O11 -0.00053 -0.00069 0.00131
O12 -0.00030 0.00065 0.00114
O13 0.00338 -0.00240 -0.00095
O14 0.00042 -0.00256 -0.00163
O15 -0.00174 -0.00077 0.00035
O16 -0.24473 -0.32097 -0.04402
O17 -0.00296 0.00207 0.00191
O18 -0.04530 -0.04112 -0.00116
O19 0.00675 0.00498 -0.00308
O20 0.00041 0.00252 -0.00160
K1 -0.00586 0.00002 0.00933
K2 -0.00359 -0.00943 0.00545
K3 -0.00097 0.00001 -0.00500
K4 0.00175 0.00000 -0.00263
K5 -0.03011 0.00476 -0.00024
K6 0.00664 -0.01081 0.00587
K7 -0.00107 0.00001 -0.00041
K8 0.00020 0.00010 -0.00247
Cr1 -0.00339 -0.00142 0.00187
Cr2 0.70824 0.49899 0.00295
Cr3 -0.00892 -0.00359 -0.00657
Cr4 0.00455 0.00002 -0.00466
Pd1 0.00037 0.00008 0.00118
Pd2 0.00006 0.00031 -0.00389
Pd3 -0.03070 -0.03801 -0.00056
Pd4 0.00091 0.00065 0.00100

Cr2 moved by 0.01195 0.00907 0.00000
O1 -0.01200 0.00000 -0.00049
O2 0.01636 -0.00003 0.00109
O3 0.25168 0.05248 -0.16491
O4 -0.00552 -0.00017 0.00425
O5 0.12633 0.04950 0.13630
O6 -0.00926 -0.00172 -0.01216
O7 0.00356 -0.00004 0.00517
O8 -0.00689 -0.00001 -0.01036
O9 -0.01041 -0.00371 0.00035
O10 -0.00975 -0.00637 0.00042
O11 0.00063 0.00096 -0.00026
O12 0.00037 -0.00092 -0.00007
O13 -0.00117 -0.00055 0.00034
O14 0.00063 -0.00372 -0.00317
O15 0.00066 -0.00554 0.00445
O16 0.26252 0.35052 0.04809
O17 0.00193 0.00419 0.00289
O18 0.04402 0.04434 0.00254
O19 -0.00466 -0.00208 0.00256
O20 0.00065 0.00377 -0.00321
K1 0.00284 0.00000 -0.00645
K2 0.00266 0.00922 -0.00579
K3 0.00182 0.00001 0.00554
K4 0.00129 0.00000 -0.00021
K5 0.03037 -0.00481 -0.00008
K6 -0.00681 0.01096 -0.00578
K7 -0.00130 0.00000 0.00200
K8 0.00218 -0.00011 0.00093
Cr1 -0.00688 0.00143 0.00259
Cr2 -0.72538 -0.53917 -0.01466
Cr3 0.01522 0.00366 0.00532
Cr4 0.00573 -0.00003 0.00034
Pd1 -0.00024 -0.00008 0.00185
Pd2 -0.00029 -0.00028 0.00065
Pd3 0.02883 0.03896 0.00074
Pd4 0.00026 -0.00066 -0.00079

Cr2 moved by 0.00012 0.00000 -0.01500
O1 -0.01474 0.00000 0.00341
O2 0.01007 0.00000 0.00313
O3 0.21635 0.00000 -0.27280
O4 0.00318 0.00000 0.00345
O5 -0.18245 0.00000 -0.48892
O6 0.00071 0.00000 -0.01563
O7 0.00943 0.00000 0.01993
O8 -0.00199 0.00000 0.00411
O9 -0.00510 0.00179 -0.00014
O10 -0.00510 -0.00179 -0.00014
O11 -0.00192 -0.00141 0.00473
O12 -0.00192 0.00141 0.00473
O13 0.00244 -0.00061 -0.00040
O14 -0.00014 -0.00070 0.00098
O15 0.00132 -0.00605 0.00671
O16 -0.03632 -0.04345 -0.08045
O17 0.00132 0.00605 0.00671
O18 -0.03632 0.04345 -0.08045
O19 0.00244 0.00061 -0.00040
O20 -0.00014 0.00070 0.00098
K1 0.00335 0.00000 -0.01023
K2 0.00715 0.00000 0.00214
K3 -0.00348 0.00000 -0.01407
K4 0.00201 0.00000 -0.00638
K5 0.00075 0.00000 0.01491
K6 0.00716 0.00000 -0.00626
K7 -0.00162 0.00000 -0.00416
K8 0.00111 0.00000 -0.00467
Cr1 -0.00486 0.00000 -0.01327
Cr2 0.02096 0.00000 0.93683
Cr3 -0.00428 0.00000 0.00562
Cr4 0.00363 0.00000 -0.01526
Pd1 0.00217 0.00000 -0.00090
Pd2 -0.00405 0.00000 -0.00274
Pd3 0.00740 0.00000 0.00138
Pd4 0.00150 0.00000 -0.00246

Cr2 moved by -0.00012 0.00000 0.01500
O1 -0.00946 0.00000 -0.00309
O2 0.01412 0.00000 -0.00339
O3 -0.22740 0.00000 0.27513
O4 -0.00982 0.00000 0.00437
O5 0.16556 0.00000 0.46054
O6 -0.00326 0.00000 0.00755
O7 0.00161 0.00000 -0.00529
O8 -0.00904 0.00000 -0.01872
O9 0.00503 -0.00212 -0.00062
O10 0.00503 0.00212 -0.00062
O11 0.00195 0.00164 -0.00362
O12 0.00195 -0.00164 -0.00362
O13 -0.00023 -0.00232 -0.00028
O14 0.00118 -0.00555 -0.00574
O15 -0.00243 -0.00027 -0.00183
O16 0.03354 0.04083 0.08008
O17 -0.00243 0.00027 -0.00183
O18 0.03354 -0.04083 0.08008
O19 -0.00023 0.00232 -0.00028
O20 0.00118 0.00555 -0.00574
K1 -0.00640 0.00000 0.01304
K2 -0.00791 0.00000 -0.00279
K3 0.00421 0.00000 0.01437
K4 0.00103 0.00000 0.00349
K5 -0.00091 0.00000 -0.01507
K6 -0.00711 0.00000 0.00664
K7 -0.00075 0.00000 0.00570
K8 0.00126 0.00000 0.00307
Cr1 -0.00543 0.00000 0.01760
Cr2 0.01285 0.00000 -0.90605
Cr3 0.01038 0.00000 -0.00640
Cr4 0.00664 0.00000 0.01082
Pd1 -0.00203 0.00000 0.00392
Pd2 0.00375 0.00000 -0.00103
Pd3 -0.00965 0.00000 -0.00315
Pd4 -0.00033 0.00000 0.00276

Pd1 moved by -0.01195 -0.00907 0.00000
O1 -0.01300 0.00386 0.00110
O2 0.01256 -0.00012 -0.00033
O3 0.00365 -0.00001 -0.00444
O4 -0.00439 -0.00116 0.00604
O5 0.00119 0.00024 0.00221
O6 -0.00077 -0.00006 -0.00437
O7 0.00584 0.00141 0.00898
O8 -0.00545 0.00002 -0.00633
O9 -0.00003 -0.00009 -0.00084
O10 -0.00003 0.00006 -0.00088
O11 -0.13470 -0.11747 0.04782
O12 -0.06265 -0.00537 0.00593
O13 -0.00048 0.00068 -0.00325
O14 -0.01920 -0.00889 0.00174
O15 -0.00032 -0.00271 0.00245
O16 -0.00122 -0.00151 -0.00005
O17 -0.00027 0.00250 0.00229
O18 -0.00123 0.00140 -0.00012
O19 0.00104 0.00286 0.00216
O20 -0.04905 -0.03348 0.00847
K1 -0.00167 -0.00004 0.00177
K2 -0.00045 0.00000 0.00015
K3 -0.00217 -0.00194 -0.00006
K4 -0.00988 0.00314 -0.00358
K5 0.00007 -0.00002 0.00019
K6 -0.00127 0.00156 0.00443
K7 -0.00118 -0.00651 -0.00360
K8 0.00156 0.00042 0.00082
Cr1 -0.00703 0.00025 -0.00086
Cr2 -0.00282 0.00008 0.00223
Cr3 0.00329 0.00030 -0.00348
Cr4 -0.00082 -0.03658 0.00507
Pd1 0.26719 0.22057 -0.07893
Pd2 -0.00027 -0.00002 -0.00166
Pd3 -0.00032 0.00001 0.00017
Pd4 0.02425 -0.02338 0.00878

Pd1 moved by 0.01195 0.00907 0.00000
O1 -0.01088 -0.00393 -0.00082
O2 0.01165 0.00012 0.00005
O3 0.00316 0.00001 -0.00348
O4 -0.00221 0.00118 0.00166
O5 0.00128 -0.00024 0.00560
O6 -0.00169 0.00004 -0.00343
O7 0.00509 -0.00144 0.00540
O8 -0.00553 0.00001 -0.00825
O9 -0.00004 -0.00016 -0.00025
O10 -0.00003 0.00019 -0.00021
O11 0.12611 0.10783 -0.04129
O12 0.06273 0.00562 -0.00525
O13 0.00274 -0.00372 0.00271
O14 0.02068 0.00274 -0.00653
O15 -0.00075 -0.00358 0.00235
O16 -0.00094 -0.00141 0.00064
O17 -0.00079 0.00378 0.00252
O18 -0.00094 0.00152 0.00071
O19 0.00108 0.00009 -0.00284
O20 0.05544 0.04564 -0.01674
K1 -0.00140 0.00004 0.00111
K2 -0.00038 0.00000 -0.00063
K3 0.00291 0.00193 0.00058
K4 0.01271 -0.00306 0.00061
K5 0.00005 0.00001 -0.00044
K6 0.00114 -0.00152 -0.00406
K7 -0.00128 0.00633 0.00494
K8 0.00082 -0.00042 -0.00242
Cr1 -0.00328 -0.00024 0.00511
Cr2 -0.00343 -0.00008 -0.00113
Cr3 0.00295 -0.00029 0.00273
Cr4 0.01143 0.03639 -0.00966
Pd1 -0.26455 -0.21709 0.08047
Pd2 0.00014 0.00002 -0.00138
Pd3 -0.00090 -0.00001 -0.00035
Pd4 -0.02309 0.02373 -0.00804

Pd1 moved by 0.00012 0.00000 -0.01500
O1 -0.01500 0.00000 0.00250
O2 0.01069 0.00000 0.00043
O3 0.00313 0.00000 -0.00313
O4 -0.00555 0.00000 0.00281
O5 0.00198 0.00000 0.00611
O6 -0.00120 0.00000 -0.00224
O7 0.00712 0.00000 0.01542
O8 -0.00378 0.00000 -0.00391
O9 0.00014 -0.00017 0.00031
O10 0.00014 0.00017 0.00031
O11 0.03867 0.03305 -0.03863
O12 0.03867 -0.03305 -0.03863
O13 -0.00033 -0.00537 -0.00577
O14 0.01189 -0.00509 -0.02422
O15 -0.00017 -0.00304 0.00304
O16 -0.00091 -0.00148 0.00096
O17 -0.00017 0.00304 0.00304
O18 -0.00091 0.00148 0.00096
O19 -0.00033 0.00537 -0.00577
O20 0.01189 0.00509 -0.02422
K1 -0.00098 0.00000 0.00025
K2 -0.00037 0.00000 -0.00112
K3 0.00200 0.00000 0.00065
K4 0.00253 0.00000 0.00165
K5 0.00011 0.00000 -0.00122
K6 0.00351 0.00000 -0.00661
K7 -0.00599 0.00000 0.00089
K8 0.00150 0.00000 -0.00406
Cr1 -0.00774 0.00000 -0.00456
Cr2 -0.00355 0.00000 -0.00189
Cr3 0.00029 0.00000 -0.00136
Cr4 0.01566 0.00000 -0.03002
Pd1 -0.10279 0.00000 0.17232
Pd2 -0.00025 0.00000 -0.00207
Pd3 -0.00118 0.00000 -0.00059
Pd4 0.00130 0.00000 -0.01164

Pd1 moved by -0.00012 0.00000 0.01500
O1 -0.00900 0.00000 -0.00216
O2 0.01352 0.00000 -0.00072
O3 0.00368 0.00000 -0.00479
O4 -0.00118 0.00000 0.00503
O5 0.00050 0.00000 0.00174
O6 -0.00121 0.00000 -0.00550
O7 0.00411 0.00000 -0.00055
O8 -0.00725 0.00000 -0.01063
O9 -0.00020 -0.00008 -0.00139
O10 -0.00020 0.00008 -0.00139
O11 -0.03954 -0.03392 0.03933
O12 -0.03954 0.03392 0.03933
O13 0.00257 0.00253 0.00540
O14 -0.00954 -0.00230 0.01901
O15 -0.00087 -0.00323 0.00176
O16 -0.00125 -0.00145 -0.00036
O17 -0.00087 0.00323 0.00176
O18 -0.00125 0.00145 -0.00036
O19 0.00257 -0.00253 0.00540
O20 -0.00954 0.00230 0.01901
K1 -0.00206 0.00000 0.00261
K2 -0.00045 0.00000 0.00063
K3 -0.00120 0.00000 -0.00018
K4 0.00049 0.00000 -0.00448
K5 0.00001 0.00000 0.00097
K6 -0.00373 0.00000 0.00697
K7 0.00356 0.00000 0.00069
K8 0.00088 0.00000 0.00244
Cr1 -0.00261 0.00000 0.00880
Cr2 -0.00271 0.00000 0.00297
Cr3 0.00599 0.00000 0.00034
Cr4 -0.00556 0.00000 0.02503
Pd1 0.10241 0.00000 -0.16735
Pd2 0.00010 0.00000 -0.00095
Pd3 -0.00004 0.00000 0.00040
Pd4 -0.00061 0.00000 0.01122

Pd3 moved by -0.01195 -0.00907 0.00000
O1 -0.01230 0.00001 0.00045
O2 0.01217 -0.00066 -0.00023
O3 0.01014 0.00147 -0.01026
O4 -0.00345 -0.00009 0.00460
O5 0.00392 0.00375 0.00340
O6 -0.00121 -0.00027 -0.00425
O7 0.00654 0.00031 0.00991
O8 -0.00533 -0.00014 -0.00632
O9 -0.04996 -0.01892 -0.01077
O10 -0.09906 -0.09710 -0.06510
O11 -0.00012 0.00007 0.00114
O12 -0.00012 -0.00007 0.00115
O13 0.00113 -0.00192 -0.00032
O14 0.00044 -0.00282 -0.00187
O15 -0.00133 -0.00215 -0.00009
O16 -0.03328 -0.03510 -0.03890
O17 -0.00281 0.00549 0.00441
O18 -0.01860 -0.01595 0.00060
O19 0.00056 0.00163 0.00010
O20 0.00043 0.00280 -0.00188
K1 -0.00283 -0.00148 0.00193
K2 -0.01100 0.00277 0.00126
K3 0.00030 -0.00003 -0.00045
K4 0.00154 0.00000 -0.00209
K5 -0.00205 -0.00695 0.00443
K6 -0.00027 0.00088 -0.00238
K7 -0.00113 -0.00001 0.00017
K8 0.00135 0.00176 -0.00364
Cr1 -0.00736 0.00100 0.00510
Cr2 -0.03319 -0.03837 0.00689
Cr3 0.00345 0.00066 0.00014
Cr4 0.00465 0.00002 -0.00441
Pd1 0.00036 0.00001 0.00106
Pd2 0.02357 -0.02371 -0.00035
Pd3 0.21441 0.22325 0.10683
Pd4 0.00046 -0.00011 -0.00024

Pd3 moved by 0.01195 0.00907 0.00000
O1 -0.01192 0.00000 -0.00016
O2 0.01190 0.00066 -0.00008
O3 -0.00361 -0.00148 0.00258
O4 -0.00336 0.00009 0.00333
O5 -0.00150 -0.00367 0.00427
O6 -0.00127 0.00027 -0.00350
O7 0.00452 -0.00032 0.00477
O8 -0.00570 0.00015 -0.00833
O9 0.04997 0.01859 0.00933
O10 0.10402 0.10508 0.07068
O11 0.00019 0.00019 -0.00005
O12 0.00018 -0.00018 -0.00006
O13 0.00103 -0.00101 -0.00027
O14 0.00061 -0.00345 -0.00292
O15 0.00033 -0.00410 0.00475
O16 0.02805 0.02740 0.03505
O17 0.00162 0.00082 0.00051
O18 0.01649 0.01858 -0.00011
O19 0.00159 0.00130 -0.00067
O20 0.00064 0.00348 -0.00290
K1 -0.00013 0.00150 0.00096
K2 0.01035 -0.00283 -0.00172
K3 0.00053 0.00003 0.00094
K4 0.00151 0.00000 -0.00078
K5 0.00234 0.00715 -0.00485
K6 0.00014 -0.00085 0.00260
K7 -0.00123 0.00001 0.00140
K8 0.00100 -0.00179 0.00215
Cr1 -0.00289 -0.00105 -0.00066
Cr2 0.02633 0.03859 -0.00619
Cr3 0.00280 -0.00065 -0.00133
Cr4 0.00563 -0.00002 0.00004
Pd1 -0.00022 -0.00001 0.00196
Pd2 -0.02376 0.02340 -0.00228
Pd3 -0.21691 -0.22599 -0.10885
Pd4 0.00075 0.00011 0.00042

Pd3 moved by 0.00012 0.00000 -0.01500
O1 -0.01255 0.00000 0.00056
O2 0.01357 0.00000 -0.00018
O3 0.00187 0.00000 -0.00420
O4 -0.00362 0.00000 0.00459
O5 -0.00298 0.00000 -0.00091
O6 -0.00063 0.00000 -0.00316
O7 0.00627 0.00000 0.00973
O8 -0.00589 0.00000 -0.00685
O9 -0.05505 0.04857 -0.06780
O10 -0.05505 -0.04857 -0.06780
O11 -0.00005 0.00011 0.00118
O12 -0.00005 -0.00011 0.00118
O13 0.00052 -0.00145 0.00044
O14 0.00046 -0.00289 -0.00186
O15 0.00070 -0.00258 0.00103
O16 -0.01807 -0.02215 -0.04218
O17 0.00070 0.00258 0.00103
O18 -0.01807 0.02215 -0.04218
O19 0.00052 0.00145 0.00044
O20 0.00046 0.00289 -0.00186
K1 -0.00267 0.00000 -0.00005
K2 -0.00319 0.00000 0.00298
K3 0.00047 0.00000 0.00000
K4 0.00149 0.00000 -0.00212
K5 0.00493 0.00000 0.00162
K6 -0.00150 0.00000 -0.00379
K7 -0.00120 0.00000 0.00001
K8 -0.00061 0.00000 -0.00879
Cr1 0.00066 0.00000 -0.00483
Cr2 -0.00354 0.00000 0.00257
Cr3 0.00423 0.00000 -0.00319
Cr4 0.00469 0.00000 -0.00462
Pd1 0.00040 0.00000 0.00102
Pd2 0.01041 0.00000 -0.01287
Pd3 0.13215 0.00000 0.25108
Pd4 0.00020 0.00000 -0.00022

Pd3 moved by -0.00012 0.00000 0.01500
O1 -0.01167 0.00000 -0.00026
O2 0.01051 0.00000 -0.00012
O3 0.00460 0.00000 -0.00347
O4 -0.00319 0.00000 0.00334
O5 0.00536 0.00000 0.00867
O6 -0.00183 0.00000 -0.00459
O7 0.00478 0.00000 0.00495
O8 -0.00514 0.00000 -0.00781
O9 0.05743 -0.05169 0.06744
O10 0.05743 0.05169 0.06744
O11 0.00011 0.00015 -0.00008
O12 0.00011 -0.00015 -0.00008
O13 0.00163 -0.00149 -0.00104
O14 0.00060 -0.00338 -0.00293
O15 -0.00191 -0.00370 0.00379
O16 0.01397 0.01696 0.04116
O17 -0.00191 0.00370 0.00379
O18 0.01397 -0.01696 0.04116
O19 0.00163 0.00149 -0.00104
O20 0.00060 0.00338 -0.00293
K1 -0.00030 0.00000 0.00293
K2 0.00237 0.00000 -0.00347
K3 0.00036 0.00000 0.00048
K4 0.00155 0.00000 -0.00076
K5 -0.00473 0.00000 -0.00190
K6 0.00134 0.00000 0.00400
K7 -0.00117 0.00000 0.00156
K8 0.00304 0.00000 0.00742
Cr1 -0.01105 0.00000 0.00952
Cr2 -0.00250 0.00000 -0.00182
Cr3 0.00199 0.00000 0.00204
Cr4 0.00559 0.00000 0.00025
Pd1 -0.00025 0.00000 0.00200
Pd2 -0.01021 0.00000 0.00984
Pd3 -0.13409 0.00000 -0.24983
Pd4 0.00102 0.00000 0.00040
```

### The stretched cell

Its vectors, as rows in Å, are:

```
  0.0000   -5.4488    0.0000
 -7.2077    0.0000   -0.0013
  0.1073    0.0000  -13.9547
```

It returned this stress in GPa, positive in tension:

```
 0.4679   0.0000  -0.0015
 0.0000   0.4588   0.0000
-0.0015   0.0000   0.4634
```

So its pressure is -0.4629 GPa from the relaxed cell's -0.0005, at a volume +1.20% from it. The largest force left on an atom is 11.6 meV/Å. Its displaced cells returned these forces in eV/Å, with the shifts in Å:

```
at rest
O1 -0.01159 0.00000 -0.00045
O2 0.01159 0.00000 0.00045
O3 0.00340 0.00000 -0.00360
O4 -0.00340 0.00000 0.00360
O5 0.00076 0.00000 0.00359
O6 -0.00076 0.00000 -0.00359
O7 0.00459 0.00000 0.00703
O8 -0.00459 0.00000 -0.00703
O9 -0.00005 -0.00018 -0.00051
O10 -0.00005 0.00018 -0.00051
O11 0.00005 0.00018 0.00051
O12 0.00005 -0.00018 0.00051
O13 0.00094 -0.00130 -0.00039
O14 0.00055 -0.00292 -0.00207
O15 -0.00055 -0.00292 0.00207
O16 -0.00094 -0.00130 0.00039
O17 -0.00055 0.00292 0.00207
O18 -0.00094 0.00130 0.00039
O19 0.00094 0.00130 -0.00039
O20 0.00055 0.00292 -0.00207
K1 -0.00137 0.00000 0.00180
K2 -0.00030 0.00000 -0.00023
K3 0.00030 0.00000 0.00023
K4 0.00137 0.00000 -0.00180
K5 0.00012 0.00000 -0.00014
K6 -0.00012 0.00000 0.00014
K7 -0.00088 0.00000 0.00064
K8 0.00088 0.00000 -0.00064
Cr1 -0.00486 0.00000 0.00234
Cr2 -0.00273 0.00000 0.00048
Cr3 0.00273 0.00000 -0.00048
Cr4 0.00486 0.00000 -0.00234
Pd1 0.00014 0.00000 0.00132
Pd2 -0.00014 0.00000 -0.00132
Pd3 -0.00063 0.00000 -0.00027
Pd4 0.00063 0.00000 0.00027

O1 moved by -0.01197 -0.00905 0.00000
O1 0.48362 0.03653 -0.00536
O2 0.01101 -0.00135 0.00277
O3 0.00314 0.00000 -0.00279
O4 0.00007 -0.00008 0.00102
O5 0.00091 -0.00001 0.00480
O6 0.00035 0.00000 -0.00063
O7 -0.00637 0.00354 -0.02508
O8 -0.00715 -0.00131 -0.00023
O9 -0.00027 -0.00038 -0.00042
O10 -0.00029 0.00041 -0.00045
O11 -0.00672 -0.00243 -0.00315
O12 -0.00641 0.00191 -0.00246
O13 0.00205 -0.00192 0.00028
O14 0.01196 0.02425 0.01194
O15 -0.00127 -0.00317 0.00389
O16 -0.00090 -0.00111 0.00079
O17 -0.00131 0.00281 0.00387
O18 -0.00090 0.00110 0.00078
O19 0.00214 0.00214 0.00028
O20 -0.02263 -0.01673 0.01015
K1 -0.00459 -0.00063 -0.00040
K2 -0.00053 0.00000 -0.00141
K3 -0.00134 -0.00052 0.00561
K4 -0.00249 -0.00129 0.00350
K5 0.00016 0.00000 -0.00121
K6 0.00054 0.00002 -0.00078
K7 -0.01421 0.00002 0.00450
K8 0.00102 0.00040 0.00133
Cr1 -0.00349 0.00126 -0.00793
Cr2 -0.00291 0.00000 -0.00140
Cr3 -0.00175 0.00003 -0.00191
Cr4 -0.43102 -0.04667 0.00299
Pd1 -0.00073 0.00398 -0.00139
Pd2 0.00042 -0.00011 -0.00237
Pd3 -0.00083 0.00001 -0.00059
Pd4 0.00070 -0.00069 0.00144

O1 moved by 0.01197 0.00905 0.00000
O1 -0.48062 -0.03974 0.00459
O2 0.01211 0.00137 -0.00183
O3 0.00365 0.00001 -0.00442
O4 -0.00683 0.00008 0.00617
O5 0.00061 0.00001 0.00234
O6 -0.00188 0.00001 -0.00654
O7 0.01559 -0.00344 0.03832
O8 -0.00206 0.00136 -0.01385
O9 0.00018 0.00004 -0.00062
O10 0.00020 -0.00005 -0.00058
O11 0.00685 0.00276 0.00422
O12 0.00641 -0.00229 0.00348
O13 -0.00014 -0.00068 -0.00105
O14 -0.01030 -0.02932 -0.01559
O15 0.00016 -0.00267 0.00024
O16 -0.00099 -0.00151 0.00000
O17 0.00020 0.00303 0.00027
O18 -0.00100 0.00150 -0.00001
O19 -0.00025 0.00047 -0.00106
O20 0.02294 0.02184 -0.01373
K1 0.00185 0.00063 0.00391
K2 -0.00008 0.00000 0.00095
K3 0.00198 0.00053 -0.00505
K4 0.00533 0.00139 -0.00691
K5 0.00008 0.00000 0.00092
K6 -0.00077 -0.00002 0.00108
K7 0.01395 -0.00019 -0.00340
K8 0.00072 -0.00039 -0.00258
Cr1 -0.00612 -0.00132 0.01263
Cr2 -0.00255 0.00000 0.00237
Cr3 0.00719 -0.00003 0.00096
Cr4 0.41314 0.04963 -0.00803
Pd1 0.00108 -0.00381 0.00396
Pd2 -0.00069 0.00011 -0.00025
Pd3 -0.00043 0.00000 0.00005
Pd4 0.00054 0.00069 -0.00094

O1 moved by 0.00012 0.00000 -0.01500
O1 -0.02413 0.00000 0.05860
O2 0.01450 0.00000 -0.00147
O3 0.00395 0.00000 -0.00468
O4 -0.00123 0.00000 0.00146
O5 -0.00090 0.00000 -0.00053
O6 -0.00136 0.00000 -0.00563
O7 -0.02466 0.00000 0.02337
O8 -0.00363 0.00000 -0.00607
O9 -0.00016 0.00006 -0.00102
O10 -0.00016 -0.00006 -0.00102
O11 -0.00249 -0.00053 0.00014
O12 -0.00249 0.00053 0.00014
O13 0.00140 -0.00126 -0.00063
O14 0.01693 0.00027 0.00443
O15 -0.00007 -0.00305 0.00134
O16 -0.00127 -0.00173 -0.00002
O17 -0.00007 0.00305 0.00134
O18 -0.00127 0.00173 -0.00002
O19 0.00140 0.00126 -0.00063
O20 0.01693 -0.00027 0.00443
K1 -0.00060 0.00000 0.00742
K2 -0.00025 0.00000 0.00084
K3 0.00107 0.00000 -0.00051
K4 0.00209 0.00000 -0.00737
K5 -0.00004 0.00000 0.00086
K6 0.00015 0.00000 0.00103
K7 0.00340 0.00000 -0.00119
K8 0.00159 0.00000 -0.00056
Cr1 -0.00908 0.00000 0.00392
Cr2 -0.00190 0.00000 0.00362
Cr3 0.00093 0.00000 0.00266
Cr4 0.01040 0.00000 -0.08719
Pd1 0.00123 0.00000 0.00341
Pd2 -0.00045 0.00000 -0.00078
Pd3 -0.00023 0.00000 0.00011
Pd4 0.00048 0.00000 0.00022

O1 moved by -0.00012 0.00000 0.01500
O1 -0.00236 0.00000 -0.05971
O2 0.00872 0.00000 0.00234
O3 0.00284 0.00000 -0.00254
O4 -0.00561 0.00000 0.00578
O5 0.00245 0.00000 0.00772
O6 -0.00019 0.00000 -0.00158
O7 0.03331 0.00000 -0.00925
O8 -0.00551 0.00000 -0.00798
O9 0.00006 -0.00041 -0.00001
O10 0.00006 0.00041 -0.00001
O11 0.00265 0.00091 0.00090
O12 0.00265 -0.00091 0.00090
O13 0.00047 -0.00133 -0.00016
O14 -0.01602 -0.00616 -0.00876
O15 -0.00102 -0.00280 0.00278
O16 -0.00061 -0.00087 0.00080
O17 -0.00102 0.00280 0.00278
O18 -0.00061 0.00087 0.00080
O19 0.00047 0.00133 -0.00016
O20 -0.01602 0.00616 -0.00876
K1 -0.00211 0.00000 -0.00376
K2 -0.00035 0.00000 -0.00129
K3 -0.00047 0.00000 0.00142
K4 0.00069 0.00000 0.00374
K5 0.00027 0.00000 -0.00114
K6 -0.00040 0.00000 -0.00073
K7 -0.00546 0.00000 0.00252
K8 0.00018 0.00000 -0.00073
Cr1 -0.00069 0.00000 0.00079
Cr2 -0.00358 0.00000 -0.00265
Cr3 0.00461 0.00000 -0.00361
Cr4 0.00358 0.00000 0.08252
Pd1 -0.00088 0.00000 -0.00078
Pd2 0.00017 0.00000 -0.00185
Pd3 -0.00103 0.00000 -0.00065
Pd4 0.00080 0.00000 0.00031

O3 moved by -0.01197 -0.00905 0.00000
O1 -0.01184 0.00000 -0.00002
O2 0.01506 -0.00009 0.00223
O3 0.27602 0.04121 -0.19325
O4 -0.00179 -0.00008 0.00293
O5 0.02692 0.00402 0.01905
O6 -0.00370 -0.00116 -0.01121
O7 0.00406 -0.00001 0.00878
O8 -0.00465 -0.00006 -0.00679
O9 -0.00775 0.00196 0.00090
O10 -0.00842 -0.00177 0.00107
O11 -0.00031 0.00018 0.00096
O12 -0.00032 -0.00017 0.00095
O13 -0.00011 -0.00080 -0.00043
O14 0.00050 -0.00275 -0.00180
O15 0.00087 -0.00402 0.00365
O16 -0.02798 -0.00933 0.01701
O17 0.00022 0.00261 0.00181
O18 -0.01008 0.02329 -0.00302
O19 -0.00016 0.00075 -0.00048
O20 0.00051 0.00275 -0.00180
K1 -0.00024 -0.00026 0.00003
K2 -0.00115 -0.00562 -0.00036
K3 -0.00028 -0.00002 -0.00123
K4 0.00132 0.00000 -0.00215
K5 0.00096 -0.00114 -0.00012
K6 -0.00028 0.00028 -0.00170
K7 -0.00102 -0.00002 0.00037
K8 0.00164 0.00007 -0.00059
Cr1 -0.00773 0.00157 0.00050
Cr2 -0.25567 -0.05184 0.16649
Cr3 0.00472 0.00017 0.00499
Cr4 0.00457 0.00000 -0.00393
Pd1 0.00039 -0.00001 0.00112
Pd2 -0.00103 -0.00113 -0.00295
Pd3 0.00619 0.00149 -0.00120
Pd4 0.00058 -0.00008 0.00015

O3 moved by 0.01197 0.00905 0.00000
O1 -0.01134 0.00001 -0.00089
O2 0.00816 0.00007 -0.00132
O3 -0.27801 -0.03876 0.19685
O4 -0.00500 0.00007 0.00426
O5 -0.02609 -0.00398 -0.01196
O6 0.00216 0.00113 0.00402
O7 0.00511 0.00002 0.00523
O8 -0.00454 0.00005 -0.00730
O9 0.00763 -0.00229 -0.00190
O10 0.00825 0.00213 -0.00206
O11 0.00041 0.00017 0.00005
O12 0.00042 -0.00019 0.00006
O13 0.00199 -0.00180 -0.00036
O14 0.00060 -0.00310 -0.00235
O15 -0.00198 -0.00180 0.00046
O16 0.02705 0.00706 -0.01681
O17 -0.00132 0.00320 0.00230
O18 0.00823 -0.02116 0.00414
O19 0.00205 0.00187 -0.00033
O20 0.00060 0.00310 -0.00235
K1 -0.00250 0.00027 0.00362
K2 0.00038 0.00542 -0.00001
K3 0.00089 0.00001 0.00171
K4 0.00142 0.00001 -0.00144
K5 -0.00115 0.00116 -0.00042
K6 0.00004 -0.00028 0.00200
K7 -0.00074 0.00001 0.00091
K8 0.00013 -0.00005 -0.00068
Cr1 -0.00202 -0.00155 0.00424
Cr2 0.25948 0.04966 -0.17588
Cr3 0.00075 -0.00018 -0.00592
Cr4 0.00515 0.00000 -0.00071
Pd1 -0.00011 0.00001 0.00153
Pd2 0.00082 0.00111 0.00030
Pd3 -0.00757 -0.00148 0.00058
Pd4 0.00068 0.00008 0.00041

O3 moved by 0.00012 0.00000 -0.01500
O1 -0.01057 0.00000 -0.00151
O2 0.00834 0.00000 -0.00175
O3 -0.25121 0.00000 0.29834
O4 -0.00426 0.00000 0.00318
O5 0.01786 0.00000 -0.02995
O6 -0.00021 0.00000 -0.00044
O7 0.00471 0.00000 0.00135
O8 -0.00505 0.00000 -0.00988
O9 0.00720 -0.00271 0.00034
O10 0.00720 0.00271 0.00034
O11 0.00036 0.00050 -0.00067
O12 0.00036 -0.00050 -0.00067
O13 0.00125 -0.00167 -0.00105
O14 0.00078 -0.00372 -0.00312
O15 -0.00339 0.00018 -0.00137
O16 0.01224 0.01840 0.01200
O17 -0.00339 -0.00018 -0.00137
O18 0.01224 -0.01840 0.01200
O19 0.00125 0.00167 -0.00105
O20 0.00078 0.00372 -0.00312
K1 -0.00015 0.00000 -0.00785
K2 -0.00131 0.00000 -0.00508
K3 0.00090 0.00000 0.00283
K4 0.00132 0.00000 -0.00034
K5 -0.00884 0.00000 -0.00724
K6 -0.00038 0.00000 0.00254
K7 -0.00054 0.00000 0.00206
K8 -0.00003 0.00000 -0.00021
Cr1 -0.00320 0.00000 0.00884
Cr2 0.21286 0.00000 -0.26833
Cr3 0.00243 0.00000 -0.00119
Cr4 0.00543 0.00000 0.00277
Pd1 -0.00045 0.00000 0.00207
Pd2 0.00253 0.00000 -0.00236
Pd3 -0.00846 0.00000 -0.00097
Pd4 0.00139 0.00000 0.00084

O3 moved by -0.00012 0.00000 0.01500
O1 -0.01262 0.00000 0.00062
O2 0.01486 0.00000 0.00264
O3 0.24332 0.00000 -0.29746
O4 -0.00256 0.00000 0.00405
O5 -0.01576 0.00000 0.03585
O6 -0.00125 0.00000 -0.00658
O7 0.00445 0.00000 0.01275
O8 -0.00413 0.00000 -0.00416
O9 -0.00731 0.00237 -0.00138
O10 -0.00731 -0.00237 -0.00138
O11 -0.00025 -0.00015 0.00170
O12 -0.00025 0.00015 0.00170
O13 0.00066 -0.00095 0.00028
O14 0.00032 -0.00212 -0.00101
O15 0.00232 -0.00607 0.00556
O16 -0.01409 -0.02046 -0.01069
O17 0.00232 0.00607 0.00556
O18 -0.01409 0.02046 -0.01069
O19 0.00066 0.00095 0.00028
O20 0.00032 0.00212 -0.00101
K1 -0.00302 0.00000 0.01262
K2 0.00067 0.00000 0.00470
K3 -0.00028 0.00000 -0.00236
K4 0.00141 0.00000 -0.00327
K5 0.00876 0.00000 0.00690
K6 0.00015 0.00000 -0.00225
K7 -0.00123 0.00000 -0.00080
K8 0.00181 0.00000 -0.00106
Cr1 -0.00652 0.00000 -0.00419
Cr2 -0.20348 0.00000 0.26030
Cr3 0.00299 0.00000 0.00009
Cr4 0.00428 0.00000 -0.00749
Pd1 0.00072 0.00000 0.00057
Pd2 -0.00286 0.00000 -0.00033
Pd3 0.00712 0.00000 0.00025
Pd4 -0.00013 0.00000 -0.00030

O5 moved by -0.01197 -0.00905 0.00000
O1 -0.01143 0.00000 -0.00179
O2 0.01272 -0.00001 -0.00001
O3 0.02986 0.00408 0.00997
O4 -0.00634 -0.00117 0.00399
O5 0.11047 0.03758 0.15518
O6 -0.00473 -0.00252 -0.00360
O7 0.00348 0.00001 0.00366
O8 -0.00565 -0.00001 -0.01041
O9 -0.00159 0.00046 -0.00052
O10 -0.00138 -0.00096 -0.00020
O11 0.00041 0.00037 0.00021
O12 0.00084 -0.00052 -0.00011
O13 -0.00149 -0.00119 -0.00031
O14 0.00059 -0.00353 -0.00306
O15 -0.00047 -0.00236 0.00130
O16 -0.01370 -0.00767 -0.02565
O17 -0.00035 0.00239 0.00129
O18 -0.00122 0.01302 0.00608
O19 -0.00152 0.00044 -0.00040
O20 0.00056 0.00345 -0.00299
K1 -0.00150 0.00000 0.00312
K2 -0.00055 0.00064 -0.00236
K3 -0.00160 -0.00020 -0.00258
K4 0.00106 0.00003 -0.00010
K5 0.00626 -0.00073 -0.00495
K6 -0.00428 0.00207 -0.00227
K7 -0.00086 -0.00001 0.00199
K8 0.00109 0.00000 0.00080
Cr1 -0.00498 0.00003 0.00572
Cr2 -0.12305 -0.04898 -0.13241
Cr3 0.01046 0.00171 0.00106
Cr4 0.00575 0.00004 0.00157
Pd1 0.00009 0.00023 0.00186
Pd2 0.00029 -0.00007 -0.00133
Pd3 0.00202 0.00366 -0.00340
Pd4 0.00073 -0.00027 0.00066

O5 moved by 0.01197 0.00905 0.00000
O1 -0.01174 0.00001 0.00088
O2 0.01049 0.00000 0.00091
O3 -0.02315 -0.00393 -0.01724
O4 -0.00048 0.00113 0.00321
O5 -0.10798 -0.03678 -0.14957
O6 0.00313 0.00244 -0.00356
O7 0.00567 0.00000 0.01032
O8 -0.00354 0.00000 -0.00371
O9 0.00147 -0.00078 -0.00050
O10 0.00127 0.00133 -0.00084
O11 -0.00031 -0.00002 0.00080
O12 -0.00074 0.00015 0.00112
O13 0.00334 -0.00141 -0.00047
O14 0.00051 -0.00232 -0.00109
O15 -0.00063 -0.00348 0.00282
O16 0.01223 0.00539 0.02734
O17 -0.00075 0.00344 0.00284
O18 -0.00070 -0.01032 -0.00534
O19 0.00338 0.00217 -0.00038
O20 0.00055 0.00241 -0.00116
K1 -0.00124 -0.00001 0.00050
K2 -0.00006 -0.00063 0.00186
K3 0.00226 0.00023 0.00309
K4 0.00166 -0.00002 -0.00347
K5 -0.00599 0.00071 0.00458
K6 0.00410 -0.00190 0.00248
K7 -0.00090 0.00000 -0.00070
K8 0.00067 0.00002 -0.00204
Cr1 -0.00474 -0.00003 -0.00098
Cr2 0.11636 0.04757 0.13427
Cr3 -0.00490 -0.00167 -0.00199
Cr4 0.00398 -0.00003 -0.00618
Pd1 0.00019 -0.00023 0.00079
Pd2 -0.00057 0.00008 -0.00132
Pd3 -0.00338 -0.00376 0.00283
Pd4 0.00056 0.00026 -0.00011

O5 moved by 0.00012 0.00000 -0.01500
O1 -0.01007 0.00000 -0.00455
O2 0.01527 0.00000 -0.00153
O3 0.02214 0.00000 -0.03593
O4 -0.01292 0.00000 0.00662
O5 0.18272 0.00000 0.51616
O6 -0.00067 0.00000 0.00897
O7 0.00063 0.00000 -0.00524
O8 -0.00841 0.00000 -0.01906
O9 -0.00209 0.00169 -0.00198
O10 -0.00209 -0.00169 -0.00198
O11 0.00279 0.00233 -0.00355
O12 0.00279 -0.00233 -0.00355
O13 -0.00122 -0.00192 0.00080
O14 0.00105 -0.00505 -0.00531
O15 -0.00003 -0.00061 -0.00097
O16 -0.01755 -0.02854 0.01074
O17 -0.00003 0.00061 -0.00097
O18 -0.01755 0.02854 0.01074
O19 -0.00122 0.00192 0.00080
O20 0.00105 0.00505 -0.00531
K1 -0.00227 0.00000 0.00695
K2 -0.00184 0.00000 -0.00326
K3 -0.00640 0.00000 -0.01385
K4 0.00069 0.00000 0.00347
K5 0.00327 0.00000 -0.01107
K6 -0.00573 0.00000 -0.00752
K7 -0.00056 0.00000 0.00565
K8 0.00151 0.00000 0.00437
Cr1 -0.00508 0.00000 0.01479
Cr2 -0.15493 0.00000 -0.46256
Cr3 0.01283 0.00000 -0.01236
Cr4 0.00752 0.00000 0.01089
Pd1 -0.00198 0.00000 0.00336
Pd2 -0.00072 0.00000 0.00026
Pd3 -0.00112 0.00000 -0.00499
Pd4 0.00023 0.00000 0.00099

O5 moved by -0.00012 0.00000 0.01500
O1 -0.01315 0.00000 0.00364
O2 0.00788 0.00000 0.00245
O3 -0.01624 0.00000 0.02983
O4 0.00612 0.00000 0.00063
O5 -0.19751 0.00000 -0.54326
O6 -0.00069 0.00000 -0.01602
O7 0.00856 0.00000 0.01935
O8 -0.00073 0.00000 0.00513
O9 0.00196 -0.00205 0.00097
O10 0.00196 0.00205 0.00097
O11 -0.00265 -0.00197 0.00458
O12 -0.00265 0.00197 0.00458
O13 0.00316 -0.00070 -0.00157
O14 0.00003 -0.00076 0.00121
O15 -0.00106 -0.00524 0.00513
O16 0.01611 0.02695 -0.01056
O17 -0.00106 0.00524 0.00513
O18 0.01611 -0.02695 -0.01056
O19 0.00316 0.00070 -0.00157
O20 0.00003 0.00076 0.00121
K1 -0.00043 0.00000 -0.00340
K2 0.00125 0.00000 0.00289
K3 0.00636 0.00000 0.01272
K4 0.00204 0.00000 -0.00710
K5 -0.00323 0.00000 0.01095
K6 0.00565 0.00000 0.00771
K7 -0.00122 0.00000 -0.00442
K8 0.00025 0.00000 -0.00567
Cr1 -0.00464 0.00000 -0.01022
Cr2 0.16641 0.00000 0.49947
Cr3 -0.00749 0.00000 0.01121
Cr4 0.00224 0.00000 -0.01565
Pd1 0.00226 0.00000 -0.00075
Pd2 0.00046 0.00000 -0.00293
Pd3 -0.00008 0.00000 0.00435
Pd4 0.00087 0.00000 -0.00041

O7 moved by -0.01197 -0.00905 0.00000
O1 -0.02252 0.00340 -0.02336
O2 0.00907 -0.00133 0.00118
O3 0.00288 -0.00001 -0.00352
O4 -0.00345 -0.00006 0.00323
O5 -0.00034 0.00000 0.00039
O6 -0.00183 0.00000 -0.00669
O7 0.11400 0.04010 0.12658
O8 -0.00623 -0.00057 -0.00645
O9 0.00058 0.00021 -0.00197
O10 0.00022 -0.00039 -0.00228
O11 0.00122 0.00162 0.00042
O12 0.00148 -0.00121 0.00131
O13 0.00050 -0.00085 -0.00092
O14 0.00322 -0.00242 -0.01131
O15 -0.00214 -0.00411 0.00167
O16 -0.00150 -0.00167 -0.00046
O17 -0.00154 0.00353 0.00184
O18 -0.00144 0.00161 -0.00042
O19 0.00061 0.00092 -0.00095
O20 0.01852 0.01556 0.01768
K1 -0.00963 -0.00054 0.00953
K2 -0.00032 0.00003 0.00056
K3 0.00034 -0.00008 0.00110
K4 0.00234 0.00043 -0.00276
K5 -0.00015 -0.00001 0.00120
K6 -0.00032 0.00000 0.00150
K7 -0.00484 -0.00044 0.00035
K8 -0.00178 -0.00389 -0.00071
Cr1 0.00024 0.00084 0.00228
Cr2 -0.00085 0.00003 0.00356
Cr3 0.00405 0.00003 0.00228
Cr4 -0.10181 -0.05228 -0.11737
Pd1 0.00051 0.00151 0.00229
Pd2 -0.00035 -0.00008 -0.00014
Pd3 0.00036 0.00028 0.00030
Pd4 0.00087 -0.00016 0.00005

O7 moved by 0.01197 0.00905 0.00000
O1 -0.00056 -0.00359 0.02305
O2 0.01415 0.00134 -0.00028
O3 0.00392 0.00002 -0.00371
O4 -0.00335 0.00005 0.00397
O5 0.00185 0.00000 0.00674
O6 0.00028 0.00000 -0.00054
O7 -0.10359 -0.03860 -0.11346
O8 -0.00299 0.00055 -0.00761
O9 -0.00070 -0.00056 0.00090
O10 -0.00033 0.00075 0.00121
O11 -0.00108 -0.00123 0.00064
O12 -0.00136 0.00083 -0.00027
O13 0.00138 -0.00174 0.00014
O14 -0.00222 -0.00353 0.00719
O15 0.00100 -0.00176 0.00244
O16 -0.00039 -0.00095 0.00124
O17 0.00042 0.00231 0.00228
O18 -0.00045 0.00100 0.00119
O19 0.00126 0.00169 0.00015
O20 -0.01752 -0.01003 -0.02169
K1 0.00707 0.00045 -0.00626
K2 -0.00029 -0.00003 -0.00099
K3 0.00027 0.00007 -0.00064
K4 0.00040 -0.00042 -0.00088
K5 0.00038 0.00001 -0.00147
K6 0.00008 0.00000 -0.00118
K7 0.00271 0.00046 0.00108
K8 0.00348 0.00376 -0.00067
Cr1 -0.00991 -0.00082 0.00242
Cr2 -0.00461 -0.00003 -0.00254
Cr3 0.00144 -0.00003 -0.00319
Cr4 0.11047 0.05155 0.11315
Pd1 -0.00015 -0.00149 0.00033
Pd2 0.00015 0.00008 -0.00239
Pd3 -0.00162 -0.00028 -0.00082
Pd4 0.00039 0.00016 0.00047

O7 moved by 0.00012 0.00000 -0.01500
O1 -0.05057 0.00000 0.01529
O2 0.02012 0.00000 0.00147
O3 0.00563 0.00000 -0.00927
O4 -0.00308 0.00000 0.00078
O5 -0.00337 0.00000 -0.00863
O6 -0.00492 0.00000 -0.01558
O7 0.14579 0.00000 0.49959
O8 -0.00383 0.00000 0.00616
O9 -0.00173 0.00203 -0.00639
O10 -0.00173 -0.00203 -0.00639
O11 0.00214 0.00188 -0.00074
O12 0.00214 -0.00188 -0.00074
O13 -0.00028 0.00012 -0.00255
O14 -0.00009 -0.01930 -0.02385
O15 -0.00182 -0.00475 0.00268
O16 -0.00201 -0.00223 -0.00220
O17 -0.00182 0.00475 0.00268
O18 -0.00201 0.00223 -0.00220
O19 -0.00028 -0.00012 -0.00255
O20 -0.00009 0.01930 -0.02385
K1 0.00481 0.00000 -0.00532
K2 -0.00055 0.00000 0.00433
K3 0.00096 0.00000 0.00453
K4 0.00320 0.00000 -0.00584
K5 -0.00044 0.00000 0.00498
K6 -0.00079 0.00000 0.00510
K7 0.00723 0.00000 -0.01208
K8 0.00213 0.00000 -0.00368
Cr1 -0.00941 0.00000 -0.00888
Cr2 -0.00016 0.00000 0.01336
Cr3 0.00661 0.00000 0.01119
Cr4 -0.11943 0.00000 -0.44477
Pd1 0.00218 0.00000 0.00888
Pd2 0.00089 0.00000 0.00160
Pd3 0.00254 0.00000 0.00211
Pd4 0.00201 0.00000 0.00078

O7 moved by -0.00012 0.00000 0.01500
O1 0.02872 0.00000 -0.01717
O2 0.00299 0.00000 -0.00056
O3 0.00117 0.00000 0.00210
O4 -0.00372 0.00000 0.00648
O5 0.00496 0.00000 0.01596
O6 0.00345 0.00000 0.00861
O7 -0.15329 0.00000 -0.51998
O8 -0.00531 0.00000 -0.02031
O9 0.00160 -0.00236 0.00534
O10 0.00160 0.00236 0.00534
O11 -0.00206 -0.00157 0.00178
O12 -0.00206 0.00157 0.00178
O13 0.00217 -0.00272 0.00180
O14 0.00084 0.01451 0.02027
O15 0.00070 -0.00112 0.00145
O16 0.00016 -0.00034 0.00303
O17 0.00070 0.00112 0.00145
O18 0.00016 0.00034 0.00303
O19 0.00217 0.00272 0.00180
O20 0.00084 -0.01451 0.02027
K1 -0.00679 0.00000 0.00824
K2 -0.00006 0.00000 -0.00483
K3 -0.00039 0.00000 -0.00416
K4 -0.00051 0.00000 0.00230
K5 0.00069 0.00000 -0.00535
K6 0.00056 0.00000 -0.00488
K7 -0.00933 0.00000 0.01357
K8 -0.00042 0.00000 0.00228
Cr1 -0.00031 0.00000 0.01364
Cr2 -0.00541 0.00000 -0.01257
Cr3 -0.00116 0.00000 -0.01235
Cr4 0.14476 0.00000 0.47501
Pd1 -0.00190 0.00000 -0.00644
Pd2 -0.00091 0.00000 -0.00400
Pd3 -0.00383 0.00000 -0.00267
Pd4 -0.00077 0.00000 -0.00025

O9 moved by 0.00000 -0.01500 0.00000
O1 -0.01189 0.00002 -0.00021
O2 0.00853 -0.00043 -0.00031
O3 0.00586 0.00015 -0.00605
O4 -0.00341 0.00000 0.00393
O5 0.00185 -0.00043 0.00542
O6 -0.00043 -0.00012 -0.00140
O7 0.00518 -0.00014 0.00918
O8 -0.00302 0.00034 -0.00524
O9 0.01602 0.23014 -0.08601
O10 0.00106 -0.03807 0.00046
O11 0.00002 0.00011 0.00076
O12 0.00001 -0.00011 0.00078
O13 0.00108 -0.00183 -0.00048
O14 0.00047 -0.00259 -0.00192
O15 -0.00378 -0.00553 0.00594
O16 -0.00532 0.00050 -0.00163
O17 0.00217 0.00338 -0.00120
O18 0.00616 -0.00364 0.00256
O19 0.00109 0.00179 -0.00045
O20 0.00048 0.00259 -0.00191
K1 0.00167 -0.00279 0.00418
K2 -0.00259 -0.00183 0.00076
K3 0.00022 0.00000 -0.00018
K4 0.00149 0.00001 -0.00215
K5 0.00041 -0.00178 -0.00157
K6 0.00001 -0.00014 -0.00037
K7 -0.00104 -0.00007 0.00025
K8 0.00104 -0.00212 -0.00291
Cr1 -0.00610 0.00843 0.00055
Cr2 -0.00452 0.00821 0.00221
Cr3 0.00179 -0.00003 -0.00196
Cr4 0.00495 -0.00006 -0.00332
Pd1 0.00021 -0.00002 0.00127
Pd2 -0.06828 -0.09938 0.03355
Pd3 0.04803 -0.09459 0.04722
Pd4 0.00055 0.00000 0.00025

O9 moved by 0.00000 0.01500 0.00000
O1 -0.01133 -0.00001 -0.00068
O2 0.01443 0.00039 0.00117
O3 0.00075 -0.00013 -0.00101
O4 -0.00340 -0.00002 0.00328
O5 -0.00036 0.00044 0.00167
O6 -0.00109 0.00011 -0.00571
O7 0.00398 0.00017 0.00478
O8 -0.00609 -0.00033 -0.00871
O9 -0.00760 -0.23045 0.08618
O10 -0.00129 0.03844 -0.00154
O11 0.00009 0.00023 0.00027
O12 0.00009 -0.00025 0.00025
O13 0.00082 -0.00077 -0.00029
O14 0.00063 -0.00326 -0.00223
O15 0.00238 -0.00043 -0.00161
O16 0.00360 -0.00316 0.00245
O17 -0.00318 0.00247 0.00519
O18 -0.00839 0.00639 -0.00198
O19 0.00080 0.00083 -0.00034
O20 0.00063 0.00326 -0.00223
K1 -0.00412 0.00263 -0.00041
K2 0.00225 0.00198 -0.00129
K3 0.00039 -0.00001 0.00064
K4 0.00125 0.00000 -0.00146
K5 -0.00014 0.00166 0.00106
K6 -0.00025 0.00015 0.00067
K7 -0.00074 0.00005 0.00101
K8 0.00070 0.00226 0.00190
Cr1 -0.00363 -0.00816 0.00416
Cr2 -0.00091 -0.00846 -0.00139
Cr3 0.00366 0.00003 0.00094
Cr4 0.00481 0.00006 -0.00129
Pd1 0.00007 0.00002 0.00138
Pd2 0.06341 0.09457 -0.03361
Pd3 -0.05290 0.09930 -0.05152
Pd4 0.00071 0.00000 0.00029

O9 moved by -0.01500 0.00000 0.00000
O1 -0.01190 0.00002 -0.00056
O2 0.00334 -0.00030 -0.00217
O3 -0.00665 0.00050 0.00360
O4 -0.00386 0.00001 0.00390
O5 -0.00105 -0.00019 0.00153
O6 -0.00006 -0.00035 -0.00087
O7 0.00514 0.00030 0.00534
O8 -0.00295 -0.00023 -0.00490
O9 0.19986 0.01257 0.01571
O10 0.02876 -0.00100 0.00170
O11 0.00016 0.00014 0.00055
O12 0.00017 -0.00014 0.00055
O13 0.00120 -0.00120 -0.00011
O14 0.00055 -0.00292 -0.00219
O15 0.00265 -0.00918 0.00691
O16 -0.00568 -0.00076 -0.00297
O17 -0.00676 0.00015 0.00576
O18 0.00123 0.01070 -0.00410
O19 0.00125 0.00143 -0.00024
O20 0.00053 0.00296 -0.00226
K1 -0.00297 -0.00033 0.00171
K2 -0.00097 0.00126 -0.00106
K3 0.00047 0.00000 0.00041
K4 0.00158 0.00000 -0.00198
K5 -0.00141 -0.00102 -0.00201
K6 -0.00017 0.00010 0.00051
K7 -0.00095 0.00000 0.00024
K8 -0.00140 0.00157 0.00177
Cr1 -0.00054 -0.00039 -0.00004
Cr2 0.00984 0.00056 -0.00419
Cr3 0.00224 -0.00018 -0.00237
Cr4 0.00555 -0.00001 -0.00067
Pd1 0.00013 0.00000 0.00147
Pd2 -0.12171 -0.05674 0.03842
Pd3 -0.09610 0.04267 -0.05759
Pd4 0.00046 0.00000 0.00019

O9 moved by 0.01500 0.00000 0.00000
O1 -0.01131 -0.00001 -0.00034
O2 0.01988 0.00033 0.00310
O3 0.01344 -0.00056 -0.01077
O4 -0.00294 -0.00002 0.00330
O5 0.00253 0.00016 0.00560
O6 -0.00150 0.00036 -0.00632
O7 0.00399 -0.00030 0.00865
O8 -0.00618 0.00022 -0.00912
O9 -0.19448 -0.01107 -0.01647
O10 -0.02874 0.00136 -0.00272
O11 -0.00006 0.00021 0.00047
O12 -0.00007 -0.00022 0.00048
O13 0.00069 -0.00139 -0.00066
O14 0.00055 -0.00292 -0.00195
O15 -0.00361 0.00320 -0.00267
O16 0.00387 -0.00161 0.00369
O17 0.00551 0.00542 -0.00157
O18 -0.00297 -0.00794 0.00479
O19 0.00063 0.00117 -0.00054
O20 0.00057 0.00290 -0.00188
K1 0.00056 0.00013 0.00206
K2 0.00074 -0.00106 0.00050
K3 0.00014 0.00000 0.00005
K4 0.00116 0.00001 -0.00162
K5 0.00170 0.00103 0.00167
K6 -0.00007 -0.00010 -0.00022
K7 -0.00083 -0.00001 0.00103
K8 0.00322 -0.00158 -0.00302
Cr1 -0.00938 0.00034 0.00485
Cr2 -0.01538 -0.00049 0.00503
Cr3 0.00324 0.00018 0.00140
Cr4 0.00420 0.00002 -0.00396
Pd1 0.00015 -0.00001 0.00118
Pd2 0.11726 0.05251 -0.03882
Pd3 0.09266 -0.04025 0.05446
Pd4 0.00081 0.00000 0.00035

O9 moved by 0.00012 0.00000 -0.01500
O1 -0.01149 0.00004 -0.00095
O2 0.00747 -0.00060 0.00005
O3 0.00531 -0.00013 -0.00276
O4 -0.00283 0.00000 0.00243
O5 0.00099 -0.00028 0.00215
O6 -0.00134 0.00027 -0.00767
O7 0.00260 0.00026 0.00118
O8 -0.00419 -0.00073 -0.00830
O9 0.01557 -0.08719 0.10508
O10 0.00201 -0.00080 0.01121
O11 0.00009 0.00042 -0.00024
O12 0.00008 -0.00045 -0.00024
O13 0.00057 -0.00145 -0.00143
O14 0.00071 -0.00343 -0.00306
O15 0.00367 0.00211 0.00803
O16 -0.00452 -0.00057 -0.00107
O17 0.00297 0.00400 0.00206
O18 -0.00623 0.00791 0.00455
O19 0.00052 0.00116 -0.00126
O20 0.00067 0.00341 -0.00310
K1 -0.00258 0.00102 -0.00177
K2 0.00044 0.00051 -0.00345
K3 0.00024 0.00000 0.00132
K4 0.00144 0.00001 -0.00079
K5 0.00088 -0.00229 -0.00470
K6 -0.00016 -0.00002 0.00118
K7 -0.00105 0.00002 0.00160
K8 0.00116 -0.00267 -0.00673
Cr1 -0.00383 -0.00069 0.00477
Cr2 -0.00400 0.00019 0.00079
Cr3 0.00354 0.00014 0.00356
Cr4 0.00634 0.00005 0.00277
Pd1 -0.00026 0.00002 0.00209
Pd2 0.03207 0.03247 -0.04116
Pd3 -0.04823 0.04730 -0.06703
Pd4 0.00137 -0.00001 0.00088

O9 moved by -0.00012 0.00000 0.01500
O1 -0.01170 -0.00003 0.00005
O2 0.01568 0.00059 0.00084
O3 0.00143 0.00015 -0.00440
O4 -0.00396 -0.00001 0.00478
O5 0.00057 0.00027 0.00506
O6 -0.00019 -0.00027 0.00052
O7 0.00659 -0.00026 0.01292
O8 -0.00501 0.00075 -0.00575
O9 -0.01357 0.08505 -0.10534
O10 -0.00196 0.00117 -0.01222
O11 0.00001 -0.00008 0.00127
O12 0.00001 0.00009 0.00127
O13 0.00132 -0.00116 0.00065
O14 0.00039 -0.00240 -0.00108
O15 -0.00498 -0.00812 -0.00395
O16 0.00246 -0.00201 0.00172
O17 -0.00418 0.00188 0.00205
O18 0.00416 -0.00514 -0.00379
O19 0.00137 0.00145 0.00047
O20 0.00043 0.00244 -0.00102
K1 0.00001 -0.00114 0.00548
K2 -0.00096 -0.00046 0.00297
K3 0.00037 0.00000 -0.00087
K4 0.00129 0.00000 -0.00281
K5 -0.00056 0.00200 0.00390
K6 -0.00007 0.00002 -0.00090
K7 -0.00071 -0.00003 -0.00032
K8 0.00056 0.00305 0.00610
Cr1 -0.00585 0.00061 -0.00004
Cr2 -0.00154 -0.00015 0.00009
Cr3 0.00192 -0.00014 -0.00454
Cr4 0.00336 -0.00005 -0.00748
Pd1 0.00054 -0.00003 0.00054
Pd2 -0.03258 -0.03309 0.03840
Pd3 0.04545 -0.04498 0.06577
Pd4 -0.00010 0.00000 -0.00034

O13 moved by 0.00000 -0.01500 0.00000
O1 -0.01253 0.00018 -0.00043
O2 0.01134 -0.00001 0.00088
O3 0.00408 -0.00005 -0.00396
O4 0.01604 0.01195 -0.01622
O5 0.00140 -0.00063 0.00299
O6 0.01064 0.00471 0.02477
O7 0.00512 0.00006 0.00847
O8 -0.00415 -0.00005 -0.00606
O9 0.00004 -0.00071 -0.00065
O10 -0.00019 0.00066 -0.00036
O11 0.00928 -0.00471 0.00701
O12 -0.00031 0.00158 -0.00015
O13 -0.22765 0.39905 -0.07603
O14 0.00060 -0.00361 -0.00252
O15 -0.00061 -0.00311 0.00241
O16 -0.00073 -0.00202 0.00061
O17 -0.00062 0.00313 0.00242
O18 0.00113 0.00072 -0.00071
O19 -0.00333 -0.05521 0.00120
O20 -0.00065 0.00206 -0.00087
K1 -0.00125 -0.00001 0.00129
K2 -0.00085 0.00005 -0.00250
K3 0.00211 0.00166 -0.00007
K4 0.00038 0.00038 -0.00050
K5 0.00096 0.00034 -0.00035
K6 -0.00363 -0.00367 0.00094
K7 -0.00096 -0.00032 -0.00013
K8 0.00083 0.00000 -0.00120
Cr1 -0.00505 -0.00001 0.00103
Cr2 -0.00550 0.00199 0.00130
Cr3 0.19213 -0.32096 0.04750
Cr4 0.00523 0.00069 -0.00357
Pd1 0.00063 0.00288 -0.00224
Pd2 -0.00013 -0.00008 -0.00132
Pd3 -0.00103 -0.00022 -0.00027
Pd4 0.00723 -0.03671 0.01728

O13 moved by 0.00000 0.01500 0.00000
O1 -0.01069 -0.00017 -0.00048
O2 0.01185 0.00000 0.00003
O3 0.00275 0.00005 -0.00326
O4 -0.02210 -0.01132 0.02234
O5 0.00017 0.00062 0.00420
O6 -0.01216 -0.00382 -0.03090
O7 0.00407 -0.00005 0.00562
O8 -0.00499 0.00004 -0.00795
O9 -0.00015 0.00036 -0.00036
O10 0.00008 -0.00029 -0.00065
O11 -0.00935 0.00533 -0.00618
O12 0.00053 -0.00208 0.00129
O13 0.21506 -0.38371 0.07446
O14 0.00051 -0.00226 -0.00164
O15 -0.00050 -0.00275 0.00174
O16 -0.00115 -0.00060 0.00018
O17 -0.00049 0.00271 0.00173
O18 -0.00295 0.00183 0.00144
O19 0.00508 0.05713 -0.00198
O20 0.00175 0.00379 -0.00327
K1 -0.00149 0.00000 0.00230
K2 0.00023 -0.00005 0.00199
K3 -0.00150 -0.00159 0.00054
K4 0.00232 -0.00037 -0.00304
K5 -0.00066 -0.00015 0.00027
K6 0.00310 0.00356 -0.00062
K7 -0.00081 0.00030 0.00139
K8 0.00094 0.00001 -0.00008
Cr1 -0.00468 0.00001 0.00360
Cr2 -0.00007 -0.00192 -0.00034
Cr3 -0.17035 0.29951 -0.04525
Cr4 0.00452 -0.00066 -0.00115
Pd1 -0.00041 -0.00289 0.00497
Pd2 -0.00015 0.00008 -0.00133
Pd3 -0.00023 0.00021 -0.00026
Pd4 -0.00808 0.03914 -0.01933

O13 moved by -0.01500 0.00000 0.00000
O1 -0.01016 -0.00008 0.00003
O2 0.01166 -0.00001 0.00013
O3 0.00204 0.00004 -0.00332
O4 -0.02619 0.01485 0.01660
O5 -0.00228 0.00003 0.00138
O6 -0.00902 0.01041 -0.02019
O7 0.00411 -0.00009 0.00581
O8 -0.00524 0.00004 -0.00810
O9 0.00021 -0.00005 -0.00089
O10 0.00026 0.00004 -0.00093
O11 0.00214 0.00759 -0.00474
O12 -0.00475 0.00431 -0.00311
O13 0.21535 -0.21789 0.06374
O14 0.00036 -0.00221 -0.00128
O15 -0.00050 -0.00271 0.00178
O16 -0.00119 -0.00151 0.00053
O17 -0.00050 0.00269 0.00176
O18 -0.00393 0.00335 0.00259
O19 0.03018 0.00527 0.00419
O20 0.00189 0.00308 -0.00214
K1 -0.00143 -0.00001 0.00230
K2 0.00027 0.00001 0.00168
K3 0.00353 0.00176 -0.00230
K4 0.00263 -0.00019 -0.00386
K5 -0.00299 -0.00098 -0.00065
K6 0.00322 0.00056 0.00023
K7 -0.00070 0.00017 0.00114
K8 0.00086 0.00001 -0.00014
Cr1 -0.00459 0.00002 0.00351
Cr2 0.00200 -0.00255 0.00168
Cr3 -0.18028 0.16548 -0.03808
Cr4 0.00422 -0.00042 -0.00207
Pd1 -0.00103 -0.00111 0.00003
Pd2 -0.00031 0.00000 -0.00117
Pd3 -0.00087 0.00042 -0.00080
Pd4 -0.02895 0.00969 -0.01534

O13 moved by 0.01500 0.00000 0.00000
O1 -0.01303 0.00009 -0.00093
O2 0.01153 -0.00001 0.00078
O3 0.00475 -0.00003 -0.00388
O4 0.01977 -0.01559 -0.00939
O5 0.00381 -0.00004 0.00581
O6 0.00755 -0.01065 0.01359
O7 0.00507 0.00010 0.00827
O8 -0.00393 -0.00005 -0.00593
O9 -0.00030 -0.00030 -0.00014
O10 -0.00036 0.00033 -0.00009
O11 -0.00206 -0.00696 0.00563
O12 0.00480 -0.00461 0.00395
O13 -0.21690 0.22455 -0.06410
O14 0.00075 -0.00364 -0.00286
O15 -0.00060 -0.00314 0.00237
O16 -0.00069 -0.00110 0.00027
O17 -0.00060 0.00315 0.00239
O18 0.00204 -0.00074 -0.00178
O19 -0.02912 -0.00315 -0.00511
O20 -0.00077 0.00276 -0.00199
K1 -0.00130 0.00000 0.00129
K2 -0.00088 -0.00001 -0.00216
K3 -0.00285 -0.00174 0.00275
K4 0.00010 0.00019 0.00028
K5 0.00322 0.00102 0.00040
K6 -0.00379 -0.00073 0.00010
K7 -0.00106 -0.00019 0.00012
K8 0.00090 0.00001 -0.00114
Cr1 -0.00513 -0.00002 0.00114
Cr2 -0.00747 0.00254 -0.00074
Cr3 0.19063 -0.17474 0.03775
Cr4 0.00552 0.00044 -0.00266
Pd1 0.00123 0.00113 0.00273
Pd2 0.00003 0.00000 -0.00148
Pd3 -0.00040 -0.00041 0.00024
Pd4 0.02958 -0.00845 0.01452

O13 moved by 0.00012 0.00000 -0.01500
O1 -0.01077 0.00000 -0.00069
O2 0.01209 -0.00001 0.00005
O3 0.00334 0.00004 -0.00427
O4 0.00532 -0.01710 0.01487
O5 0.00083 0.00007 0.00478
O6 -0.01347 0.02634 0.00705
O7 0.00392 0.00003 0.00487
O8 -0.00561 0.00004 -0.00963
O9 0.00022 -0.00027 -0.00154
O10 0.00010 0.00023 -0.00137
O11 -0.00446 0.00247 0.00472
O12 -0.00333 0.00188 -0.00089
O13 0.06442 -0.07680 0.10225
O14 0.00027 -0.00263 -0.00222
O15 -0.00038 -0.00242 0.00147
O16 -0.00081 -0.00152 -0.00004
O17 -0.00038 0.00244 0.00147
O18 0.00124 0.00022 -0.00143
O19 0.00532 -0.00031 0.00931
O20 0.00087 0.00329 -0.00291
K1 -0.00141 -0.00001 0.00271
K2 -0.00028 0.00007 0.00030
K3 -0.00064 -0.00074 -0.00113
K4 0.00166 -0.00008 -0.00143
K5 -0.00081 -0.00072 -0.00317
K6 -0.00121 0.00000 -0.00229
K7 -0.00079 0.00017 0.00152
K8 0.00094 0.00001 0.00034
Cr1 -0.00469 0.00000 0.00481
Cr2 -0.00474 0.00160 0.00045
Cr3 -0.02847 0.03922 -0.08323
Cr4 0.00422 -0.00060 0.00029
Pd1 -0.00015 -0.00419 -0.00396
Pd2 -0.00059 -0.00005 -0.00073
Pd3 -0.00041 -0.00030 0.00045
Pd4 -0.02134 0.02962 -0.04078

O13 moved by -0.00012 0.00000 0.01500
O1 -0.01242 0.00002 -0.00022
O2 0.01110 -0.00001 0.00086
O3 0.00345 -0.00002 -0.00293
O4 -0.01173 0.01710 -0.00775
O5 0.00070 -0.00007 0.00237
O6 0.01246 -0.02688 -0.01430
O7 0.00527 -0.00001 0.00921
O8 -0.00355 -0.00004 -0.00440
O9 -0.00032 -0.00007 0.00053
O10 -0.00020 0.00012 0.00035
O11 0.00447 -0.00196 -0.00363
O12 0.00327 -0.00214 0.00190
O13 -0.06003 0.07016 -0.10171
O14 0.00083 -0.00321 -0.00192
O15 -0.00072 -0.00343 0.00267
O16 -0.00108 -0.00109 0.00083
O17 -0.00072 0.00340 0.00267
O18 -0.00318 0.00240 0.00225
O19 -0.00352 0.00295 -0.01006
O20 0.00025 0.00257 -0.00128
K1 -0.00132 0.00000 0.00089
K2 -0.00033 -0.00006 -0.00074
K3 0.00125 0.00074 0.00158
K4 0.00106 0.00009 -0.00216
K5 0.00114 0.00096 0.00329
K6 0.00097 0.00002 0.00260
K7 -0.00097 -0.00019 -0.00025
K8 0.00082 0.00000 -0.00162
Cr1 -0.00503 -0.00001 -0.00016
Cr2 -0.00068 -0.00164 0.00052
Cr3 0.03196 -0.03664 0.08170
Cr4 0.00549 0.00058 -0.00498
Pd1 0.00043 0.00414 0.00658
Pd2 0.00032 0.00005 -0.00192
Pd3 -0.00086 0.00031 -0.00101
Pd4 0.02145 -0.02814 0.04024

O14 moved by 0.00000 -0.01500 0.00000
O1 0.01774 0.00666 0.00319
O2 0.01172 -0.00031 0.00057
O3 0.00362 0.00001 -0.00442
O4 -0.00288 -0.00118 0.00048
O5 0.00005 -0.00007 0.00139
O6 -0.00146 0.00003 -0.00596
O7 -0.00348 0.01143 -0.01044
O8 -0.00346 -0.00048 -0.00518
O9 -0.00005 0.00017 -0.00105
O10 -0.00008 -0.00016 -0.00102
O11 -0.00249 0.00057 0.00152
O12 0.00619 -0.00260 -0.00444
O13 0.00166 -0.00198 -0.00009
O14 -0.16031 0.40815 0.19733
O15 -0.00042 -0.00318 0.00187
O16 -0.00116 -0.00149 -0.00012
O17 -0.00041 0.00316 0.00194
O18 -0.00118 0.00151 -0.00011
O19 0.00078 0.00042 -0.00076
O20 0.00459 -0.05262 -0.00178
K1 -0.00198 -0.00014 0.00358
K2 -0.00029 0.00000 0.00057
K3 0.00046 -0.00084 -0.00088
K4 0.00275 0.00094 -0.00364
K5 -0.00001 -0.00002 0.00086
K6 -0.00007 -0.00024 0.00086
K7 -0.00322 -0.00212 -0.00135
K8 0.00059 0.00165 -0.00316
Cr1 -0.00535 0.00004 0.00167
Cr2 -0.00203 -0.00003 0.00286
Cr3 0.00084 0.00114 0.00229
Cr4 0.11985 -0.33572 -0.17598
Pd1 0.01902 -0.03526 0.00109
Pd2 -0.00074 -0.00013 -0.00134
Pd3 -0.00021 -0.00002 -0.00002
Pd4 0.00145 0.00269 -0.00034

O14 moved by 0.00000 0.01500 0.00000
O1 -0.04001 -0.00579 -0.00369
O2 0.01154 0.00028 0.00032
O3 0.00318 0.00000 -0.00282
O4 -0.00391 0.00114 0.00672
O5 0.00145 0.00006 0.00569
O6 -0.00010 -0.00002 -0.00132
O7 0.01186 -0.01071 0.02349
O8 -0.00569 0.00046 -0.00882
O9 -0.00005 -0.00050 -0.00002
O10 -0.00002 0.00051 -0.00004
O11 0.00278 -0.00035 -0.00056
O12 -0.00619 0.00251 0.00569
O13 0.00024 -0.00063 -0.00069
O14 0.15418 -0.39557 -0.18848
O15 -0.00069 -0.00268 0.00226
O16 -0.00074 -0.00113 0.00088
O17 -0.00069 0.00268 0.00220
O18 -0.00072 0.00110 0.00086
O19 0.00110 0.00216 -0.00004
O20 -0.00344 0.05772 -0.00231
K1 -0.00079 0.00012 0.00009
K2 -0.00032 0.00000 -0.00099
K3 0.00021 0.00078 0.00136
K4 0.00013 -0.00075 -0.00002
K5 0.00024 0.00002 -0.00111
K6 -0.00017 0.00025 -0.00053
K7 0.00130 0.00203 0.00247
K8 0.00119 -0.00158 0.00187
Cr1 -0.00441 -0.00004 0.00298
Cr2 -0.00341 0.00003 -0.00179
Cr3 0.00467 -0.00110 -0.00313
Cr4 -0.10021 0.31400 0.15736
Pd1 -0.02165 0.03755 0.00309
Pd2 0.00046 0.00013 -0.00128
Pd3 -0.00103 0.00002 -0.00051
Pd4 -0.00027 -0.00273 0.00084

O14 moved by -0.01500 0.00000 0.00000
O1 -0.01873 0.02764 0.01568
O2 0.01068 -0.00004 0.00092
O3 0.00333 0.00000 -0.00338
O4 -0.00202 -0.00055 0.00076
O5 0.00079 0.00003 0.00408
O6 -0.00059 0.00010 -0.00309
O7 0.01753 -0.01257 0.00656
O8 -0.00620 0.00049 -0.00831
O9 -0.00005 -0.00025 -0.00036
O10 -0.00007 0.00025 -0.00040
O11 -0.00620 0.00288 0.00415
O12 0.00321 0.00304 0.00495
O13 0.00075 -0.00126 -0.00067
O14 0.15619 -0.16035 -0.09686
O15 -0.00068 -0.00306 0.00208
O16 -0.00090 -0.00125 0.00056
O17 -0.00067 0.00306 0.00203
O18 -0.00089 0.00123 0.00056
O19 0.00229 0.00251 -0.00007
O20 0.01481 -0.00128 -0.01021
K1 -0.00116 -0.00002 0.00117
K2 -0.00030 0.00000 -0.00046
K3 0.00166 -0.00080 0.00210
K4 0.00038 0.00062 -0.00074
K5 0.00012 0.00001 -0.00044
K6 0.00001 0.00011 -0.00012
K7 0.00180 0.00125 0.00107
K8 0.00006 -0.00030 -0.00007
Cr1 -0.00344 -0.00006 0.00310
Cr2 -0.00288 0.00001 -0.00022
Cr3 0.00052 -0.00101 0.00122
Cr4 -0.12226 0.11439 0.06271
Pd1 -0.04516 0.02612 0.01188
Pd2 0.00012 0.00003 -0.00107
Pd3 -0.00076 0.00002 -0.00035
Pd4 -0.00129 -0.00100 0.00123

O14 moved by 0.01500 0.00000 0.00000
O1 -0.00410 -0.02860 -0.01716
O2 0.01252 0.00003 -0.00002
O3 0.00346 0.00001 -0.00384
O4 -0.00478 0.00054 0.00645
O5 0.00073 -0.00004 0.00307
O6 -0.00095 -0.00010 -0.00411
O7 -0.00847 0.01280 0.00730
O8 -0.00300 -0.00049 -0.00577
O9 -0.00005 -0.00010 -0.00067
O10 -0.00003 0.00011 -0.00064
O11 0.00608 -0.00247 -0.00292
O12 -0.00304 -0.00312 -0.00375
O13 0.00114 -0.00135 -0.00010
O14 -0.15242 0.15382 0.09218
O15 -0.00043 -0.00279 0.00206
O16 -0.00099 -0.00136 0.00022
O17 -0.00043 0.00278 0.00210
O18 -0.00100 0.00137 0.00022
O19 -0.00038 0.00011 -0.00071
O20 -0.01380 0.00676 0.00642
K1 -0.00158 0.00001 0.00245
K2 -0.00031 0.00000 0.00001
K3 -0.00104 0.00079 -0.00164
K4 0.00267 -0.00044 -0.00287
K5 0.00011 -0.00001 0.00016
K6 -0.00025 -0.00011 0.00042
K7 -0.00369 -0.00135 0.00010
K8 0.00170 0.00032 -0.00120
Cr1 -0.00627 0.00006 0.00160
Cr2 -0.00258 -0.00001 0.00120
Cr3 0.00497 0.00100 -0.00215
Cr4 0.13132 -0.11532 -0.06801
Pd1 0.04328 -0.02384 -0.00784
Pd2 -0.00039 -0.00003 -0.00157
Pd3 -0.00050 -0.00001 -0.00019
Pd4 0.00249 0.00104 -0.00081

O14 moved by 0.00012 0.00000 -0.01500
O1 0.00466 0.00136 0.00627
O2 0.01387 -0.00003 -0.00025
O3 0.00374 0.00000 -0.00465
O4 -0.00256 -0.00151 0.00021
O5 -0.00042 -0.00006 0.00033
O6 -0.00172 -0.00001 -0.00664
O7 0.01122 -0.02447 -0.01519
O8 -0.00495 0.00013 -0.00640
O9 -0.00017 -0.00002 -0.00150
O10 -0.00024 0.00002 -0.00155
O11 0.00372 -0.00301 0.00050
O12 0.00475 -0.00385 0.00654
O13 0.00173 -0.00174 -0.00052
O14 -0.09600 0.19433 0.17209
O15 -0.00054 -0.00273 0.00165
O16 -0.00124 -0.00164 -0.00021
O17 -0.00059 0.00279 0.00163
O18 -0.00126 0.00165 -0.00021
O19 0.00086 0.00011 -0.00118
O20 -0.00809 0.00249 0.01977
K1 -0.00228 -0.00007 0.00379
K2 -0.00031 0.00000 0.00094
K3 0.00262 -0.00148 0.00140
K4 0.00224 0.00039 -0.00567
K5 -0.00005 -0.00003 0.00119
K6 -0.00015 -0.00018 0.00120
K7 -0.00157 -0.00064 -0.00261
K8 0.00171 -0.00135 0.00174
Cr1 -0.00604 -0.00015 0.00299
Cr2 -0.00185 -0.00002 0.00364
Cr3 0.00143 0.00129 0.00347
Cr4 0.06654 -0.15828 -0.16036
Pd1 0.01076 -0.00673 -0.02069
Pd2 -0.00020 -0.00009 -0.00073
Pd3 -0.00001 0.00002 0.00024
Pd4 0.00036 0.00349 -0.00120

O14 moved by -0.00012 0.00000 0.01500
O1 -0.02767 -0.00124 -0.00691
O2 0.00932 0.00001 0.00116
O3 0.00305 0.00001 -0.00255
O4 -0.00423 0.00153 0.00708
O5 0.00197 0.00006 0.00687
O6 0.00021 0.00001 -0.00051
O7 -0.00167 0.02333 0.02883
O8 -0.00422 -0.00014 -0.00765
O9 0.00007 -0.00033 0.00048
O10 0.00014 0.00034 0.00053
O11 -0.00371 0.00341 0.00049
O12 -0.00477 0.00375 -0.00545
O13 0.00015 -0.00086 -0.00024
O14 0.09547 -0.19357 -0.17408
O15 -0.00056 -0.00312 0.00249
O16 -0.00065 -0.00097 0.00100
O17 -0.00051 0.00305 0.00251
O18 -0.00063 0.00095 0.00100
O19 0.00103 0.00254 0.00046
O20 0.00877 0.00297 -0.02337
K1 -0.00045 0.00006 -0.00019
K2 -0.00030 0.00000 -0.00140
K3 -0.00202 0.00148 -0.00092
K4 0.00049 -0.00035 0.00210
K5 0.00028 0.00003 -0.00149
K6 -0.00009 0.00019 -0.00092
K7 -0.00027 0.00057 0.00389
K8 0.00006 0.00139 -0.00305
Cr1 -0.00369 0.00015 0.00168
Cr2 -0.00362 0.00002 -0.00270
Cr3 0.00407 -0.00132 -0.00448
Cr4 -0.05454 0.15228 0.15310
Pd1 -0.01104 0.00721 0.02328
Pd2 -0.00007 0.00010 -0.00190
Pd3 -0.00126 -0.00001 -0.00078
Pd4 0.00091 -0.00351 0.00163

K1 moved by -0.01197 -0.00905 0.00000
O1 -0.01481 -0.00063 0.00014
O2 0.00778 -0.00135 0.00101
O3 0.00454 -0.00027 -0.00249
O4 -0.00345 -0.00001 0.00357
O5 0.00063 0.00000 0.00285
O6 -0.00106 0.00003 -0.00412
O7 -0.00386 -0.00046 0.01177
O8 -0.00362 0.00041 -0.00555
O9 -0.00163 0.00052 -0.00091
O10 -0.00155 -0.00394 -0.00236
O11 0.00021 0.00027 0.00058
O12 0.00022 -0.00027 0.00057
O13 0.00089 -0.00121 -0.00042
O14 0.00071 -0.00347 -0.00283
O15 -0.00174 -0.00350 0.00254
O16 0.00018 -0.00030 0.00069
O17 -0.00096 0.00458 0.00300
O18 -0.00005 0.00075 0.00058
O19 0.00089 0.00121 -0.00043
O20 0.00073 0.00332 -0.00276
K1 0.03172 0.02254 -0.00876
K2 0.00226 -0.00573 0.00116
K3 0.00037 0.00000 0.00041
K4 0.00168 -0.00009 -0.00235
K5 0.00005 0.00024 -0.00105
K6 -0.00017 0.00000 0.00036
K7 -0.00191 0.00016 -0.00077
K8 -0.00171 -0.00374 0.00114
Cr1 -0.00779 -0.01148 -0.00447
Cr2 -0.00713 0.00001 0.00424
Cr3 0.00296 0.00000 -0.00009
Cr4 0.00807 0.00087 0.00449
Pd1 0.00001 -0.00004 0.00172
Pd2 -0.01118 0.00310 -0.00048
Pd3 -0.00195 -0.00152 -0.00121
Pd4 0.00066 0.00000 0.00025

K1 moved by 0.01197 0.00905 0.00000
O1 -0.00837 0.00064 -0.00102
O2 0.01560 0.00133 -0.00004
O3 0.00228 0.00026 -0.00478
O4 -0.00335 0.00000 0.00364
O5 0.00089 -0.00001 0.00432
O6 -0.00046 -0.00002 -0.00305
O7 0.01283 0.00054 0.00264
O8 -0.00556 -0.00044 -0.00853
O9 0.00147 -0.00083 -0.00013
O10 0.00100 0.00396 0.00104
O11 -0.00012 0.00007 0.00045
O12 -0.00012 -0.00009 0.00045
O13 0.00100 -0.00139 -0.00035
O14 0.00039 -0.00236 -0.00130
O15 0.00071 -0.00243 0.00161
O16 -0.00206 -0.00230 0.00010
O17 0.00023 0.00147 0.00116
O18 -0.00183 0.00184 0.00020
O19 0.00099 0.00140 -0.00036
O20 0.00038 0.00252 -0.00138
K1 -0.03429 -0.02288 0.01216
K2 -0.00287 0.00577 -0.00165
K3 0.00024 0.00000 0.00005
K4 0.00105 0.00010 -0.00125
K5 0.00019 -0.00024 0.00077
K6 -0.00007 0.00000 -0.00007
K7 0.00015 -0.00018 0.00206
K8 0.00346 0.00365 -0.00238
Cr1 -0.00184 0.01194 0.00931
Cr2 0.00160 -0.00002 -0.00326
Cr3 0.00250 0.00000 -0.00087
Cr4 0.00166 -0.00086 -0.00919
Pd1 0.00027 0.00003 0.00092
Pd2 0.01075 -0.00303 -0.00222
Pd3 0.00068 0.00153 0.00066
Pd4 0.00061 0.00000 0.00029

K1 moved by 0.00012 0.00000 -0.01500
O1 -0.01425 0.00000 0.00506
O2 0.01820 0.00000 -0.00503
O3 0.00135 0.00000 -0.01447
O4 -0.00384 0.00000 0.00506
O5 0.00240 0.00000 0.00877
O6 0.00135 0.00000 0.00173
O7 0.01429 0.00000 0.00061
O8 -0.00577 0.00000 -0.01108
O9 -0.00026 0.00214 -0.00417
O10 -0.00026 -0.00214 -0.00417
O11 -0.00013 -0.00017 0.00152
O12 -0.00013 0.00017 0.00152
O13 0.00145 -0.00181 0.00052
O14 -0.00009 -0.00117 -0.00008
O15 0.00053 -0.00110 -0.00181
O16 -0.00304 -0.00259 0.00073
O17 0.00053 0.00110 -0.00181
O18 -0.00304 0.00259 0.00073
O19 0.00145 0.00181 0.00052
O20 -0.00009 0.00117 -0.00008
K1 -0.01461 0.00000 0.05175
K2 0.00028 0.00000 -0.00402
K3 0.00014 0.00000 -0.00178
K4 0.00068 0.00000 -0.00287
K5 -0.00136 0.00000 -0.00392
K6 0.00018 0.00000 -0.00183
K7 -0.00188 0.00000 -0.00003
K8 0.00389 0.00000 0.00194
Cr1 -0.01467 0.00000 0.01053
Cr2 0.00725 0.00000 -0.01081
Cr3 0.00124 0.00000 -0.00539
Cr4 0.01046 0.00000 -0.01739
Pd1 0.00061 0.00000 0.00019
Pd2 -0.00268 0.00000 0.00162
Pd3 0.00000 0.00000 -0.00166
Pd4 -0.00020 0.00000 -0.00040

K1 moved by -0.00012 0.00000 0.01500
O1 -0.00891 0.00000 -0.00607
O2 0.00505 0.00000 0.00598
O3 0.00586 0.00000 0.00606
O4 -0.00295 0.00000 0.00214
O5 -0.00088 0.00000 -0.00161
O6 -0.00288 0.00000 -0.00889
O7 -0.00568 0.00000 0.01411
O8 -0.00339 0.00000 -0.00289
O9 0.00006 -0.00241 0.00306
O10 0.00006 0.00241 0.00306
O11 0.00023 0.00052 -0.00049
O12 0.00023 -0.00052 -0.00049
O13 0.00044 -0.00079 -0.00131
O14 0.00120 -0.00467 -0.00407
O15 -0.00162 -0.00474 0.00595
O16 0.00112 -0.00003 0.00004
O17 -0.00162 0.00474 0.00595
O18 0.00112 0.00003 0.00004
O19 0.00044 0.00079 -0.00131
O20 0.00120 0.00467 -0.00407
K1 0.01230 0.00000 -0.04737
K2 -0.00088 0.00000 0.00359
K3 0.00047 0.00000 0.00224
K4 0.00207 0.00000 -0.00074
K5 0.00155 0.00000 0.00359
K6 -0.00042 0.00000 0.00213
K7 0.00013 0.00000 0.00130
K8 -0.00212 0.00000 -0.00327
Cr1 0.00486 0.00000 -0.00599
Cr2 -0.01256 0.00000 0.01165
Cr3 0.00422 0.00000 0.00442
Cr4 -0.00100 0.00000 0.01293
Pd1 -0.00033 0.00000 0.00246
Pd2 0.00241 0.00000 -0.00422
Pd3 -0.00126 0.00000 0.00114
Pd4 0.00147 0.00000 0.00094

K2 moved by -0.01197 -0.00905 0.00000
O1 -0.01181 0.00001 -0.00041
O2 0.00996 -0.00053 0.00105
O3 0.00272 -0.00541 -0.00448
O4 -0.00397 -0.00002 0.00407
O5 0.00053 0.00063 0.00237
O6 -0.00268 -0.00019 -0.00874
O7 0.00457 0.00003 0.00683
O8 -0.00455 -0.00008 -0.00650
O9 -0.00028 -0.00342 0.00042
O10 -0.00147 0.00099 -0.00025
O11 0.00018 0.00011 0.00047
O12 0.00018 -0.00011 0.00046
O13 0.00141 -0.00169 -0.00032
O14 0.00055 -0.00291 -0.00207
O15 0.00101 -0.00350 0.00482
O16 0.00057 -0.00178 0.00009
O17 0.00006 0.00253 0.00304
O18 0.00265 0.00370 -0.00077
O19 0.00139 0.00176 -0.00041
O20 0.00056 0.00291 -0.00207
K1 0.00120 -0.00577 0.00230
K2 0.01555 0.02059 0.00745
K3 0.00046 -0.00002 0.00044
K4 0.00143 0.00000 -0.00193
K5 -0.00129 -0.00317 -0.00227
K6 -0.00051 0.00016 0.00146
K7 -0.00095 -0.00003 0.00048
K8 -0.00001 0.00031 0.00087
Cr1 -0.00483 0.00258 -0.00610
Cr2 -0.00623 -0.00855 0.00626
Cr3 0.00150 0.00000 -0.00340
Cr4 0.00508 0.00000 -0.00221
Pd1 0.00010 0.00000 0.00135
Pd2 -0.00258 -0.00189 -0.00002
Pd3 -0.01104 0.00278 -0.00257
Pd4 0.00053 -0.00003 0.00030

K2 moved by 0.01197 0.00905 0.00000
O1 -0.01137 0.00001 -0.00049
O2 0.01328 0.00052 -0.00015
O3 0.00425 0.00563 -0.00289
O4 -0.00281 0.00001 0.00313
O5 0.00101 -0.00064 0.00484
O6 0.00117 0.00024 0.00146
O7 0.00460 -0.00002 0.00722
O8 -0.00462 0.00007 -0.00757
O9 -0.00031 0.00274 -0.00129
O10 0.00129 -0.00057 -0.00077
O11 -0.00009 0.00024 0.00056
O12 -0.00009 -0.00025 0.00056
O13 0.00047 -0.00089 -0.00045
O14 0.00055 -0.00293 -0.00207
O15 -0.00210 -0.00232 -0.00070
O16 -0.00242 -0.00086 0.00068
O17 -0.00114 0.00331 0.00111
O18 -0.00455 -0.00114 0.00158
O19 0.00048 0.00084 -0.00037
O20 0.00055 0.00294 -0.00207
K1 -0.00393 0.00573 0.00134
K2 -0.01568 -0.02075 -0.00787
K3 0.00015 0.00001 0.00002
K4 0.00130 0.00001 -0.00167
K5 0.00152 0.00309 0.00194
K6 0.00027 -0.00016 -0.00117
K7 -0.00082 0.00001 0.00080
K8 0.00178 -0.00028 -0.00213
Cr1 -0.00497 -0.00266 0.01080
Cr2 0.00072 0.00885 -0.00539
Cr3 0.00400 0.00001 0.00250
Cr4 0.00464 0.00000 -0.00246
Pd1 0.00018 0.00000 0.00130
Pd2 0.00229 0.00191 -0.00260
Pd3 0.00965 -0.00272 0.00201
Pd4 0.00074 0.00003 0.00024

K2 moved by 0.00012 0.00000 -0.01500
O1 -0.01307 0.00000 0.00060
O2 0.01828 0.00000 -0.00022
O3 0.00322 0.00000 -0.00851
O4 -0.00523 0.00000 0.00619
O5 -0.00190 0.00000 0.00046
O6 -0.00462 0.00000 -0.01761
O7 0.00556 0.00000 0.01162
O8 -0.00349 0.00000 -0.00267
O9 -0.00083 0.00085 -0.00372
O10 -0.00083 -0.00085 -0.00372
O11 0.00023 -0.00023 0.00161
O12 0.00023 0.00023 0.00161
O13 0.00287 -0.00355 0.00015
O14 0.00032 -0.00214 -0.00090
O15 0.00130 -0.00182 0.00324
O16 -0.00348 -0.00098 -0.00099
O17 0.00130 0.00182 0.00324
O18 -0.00348 0.00098 -0.00099
O19 0.00287 0.00355 0.00015
O20 0.00032 0.00214 -0.00090
K1 0.00036 0.00000 -0.00201
K2 0.00942 0.00000 0.05150
K3 0.00057 0.00000 -0.00080
K4 0.00159 0.00000 -0.00381
K5 -0.00301 0.00000 0.00102
K6 0.00103 0.00000 -0.00130
K7 -0.00120 0.00000 -0.00118
K8 0.00283 0.00000 -0.00351
Cr1 -0.01800 0.00000 -0.01213
Cr2 0.00429 0.00000 0.00323
Cr3 -0.00358 0.00000 -0.01478
Cr4 0.00487 0.00000 -0.00727
Pd1 0.00062 0.00000 0.00049
Pd2 -0.00052 0.00000 -0.00104
Pd3 0.00143 0.00000 0.00297
Pd4 -0.00024 0.00000 0.00001

K2 moved by -0.00012 0.00000 0.01500
O1 -0.01012 0.00000 -0.00150
O2 0.00488 0.00000 0.00163
O3 0.00365 0.00000 0.00126
O4 -0.00156 0.00000 0.00104
O5 0.00338 0.00000 0.00663
O6 0.00246 0.00000 0.00892
O7 0.00362 0.00000 0.00244
O8 -0.00567 0.00000 -0.01137
O9 0.00071 -0.00123 0.00272
O10 0.00071 0.00123 0.00272
O11 -0.00013 0.00059 -0.00058
O12 -0.00013 -0.00059 -0.00058
O13 -0.00097 0.00093 -0.00093
O14 0.00078 -0.00370 -0.00324
O15 -0.00242 -0.00405 0.00093
O16 0.00162 -0.00162 0.00175
O17 -0.00242 0.00405 0.00093
O18 0.00162 0.00162 0.00175
O19 -0.00097 -0.00093 -0.00093
O20 0.00078 0.00370 -0.00324
K1 -0.00310 0.00000 0.00559
K2 -0.00949 0.00000 -0.05120
K3 0.00004 0.00000 0.00126
K4 0.00114 0.00000 0.00020
K5 0.00323 0.00000 -0.00126
K6 -0.00124 0.00000 0.00158
K7 -0.00056 0.00000 0.00245
K8 -0.00110 0.00000 0.00226
Cr1 0.00851 0.00000 0.01703
Cr2 -0.00979 0.00000 -0.00206
Cr3 0.00894 0.00000 0.01362
Cr4 0.00485 0.00000 0.00259
Pd1 -0.00034 0.00000 0.00214
Pd2 0.00023 0.00000 -0.00162
Pd3 -0.00268 0.00000 -0.00350
Pd4 0.00151 0.00000 0.00054

K5 moved by -0.01197 -0.00905 0.00000
O1 -0.01155 0.00001 -0.00058
O2 0.01225 0.00001 0.00067
O3 0.00468 -0.00115 -0.01054
O4 -0.00355 0.00027 0.00339
O5 0.00688 -0.00071 0.00624
O6 -0.00492 0.00206 -0.00819
O7 0.00432 0.00000 0.00658
O8 -0.00479 -0.00001 -0.00757
O9 -0.00191 -0.00098 -0.00124
O10 -0.00068 -0.00110 0.00140
O11 0.00007 0.00019 0.00047
O12 -0.00005 -0.00037 0.00049
O13 -0.00214 -0.00054 -0.00174
O14 0.00056 -0.00303 -0.00222
O15 -0.00052 -0.00311 0.00216
O16 0.00142 -0.00083 -0.00045
O17 -0.00038 0.00281 0.00194
O18 0.00206 -0.00365 -0.00044
O19 -0.00091 0.00082 -0.00066
O20 0.00055 0.00301 -0.00218
K1 -0.00144 0.00023 0.00064
K2 -0.00171 -0.00309 -0.00271
K3 -0.00009 0.00016 0.00113
K4 0.00132 0.00000 -0.00156
K5 0.02835 0.01914 0.00240
K6 -0.00115 -0.00049 -0.00051
K7 -0.00089 -0.00001 0.00085
K8 0.00101 0.00000 -0.00047
Cr1 -0.00524 0.00012 0.00266
Cr2 -0.03223 0.00476 0.00108
Cr3 0.00909 -0.01012 0.00539
Cr4 0.00493 0.00003 -0.00183
Pd1 0.00016 -0.00001 0.00137
Pd2 -0.00127 0.00151 0.00133
Pd3 -0.00272 -0.00674 0.00347
Pd4 0.00050 0.00083 -0.00075

K5 moved by 0.01197 0.00905 0.00000
O1 -0.01163 0.00001 -0.00033
O2 0.01094 -0.00003 0.00022
O3 0.00256 0.00114 0.00350
O4 -0.00323 -0.00029 0.00381
O5 -0.00537 0.00073 0.00097
O6 0.00347 -0.00190 0.00095
O7 0.00485 0.00001 0.00747
O8 -0.00439 0.00000 -0.00649
O9 0.00180 0.00065 0.00022
O10 0.00056 0.00141 -0.00232
O11 0.00002 0.00015 0.00056
O12 0.00015 0.00001 0.00053
O13 0.00402 -0.00213 0.00087
O14 0.00054 -0.00281 -0.00192
O15 -0.00059 -0.00273 0.00198
O16 -0.00340 -0.00183 0.00124
O17 -0.00072 0.00302 0.00220
O18 -0.00432 0.00608 0.00126
O19 0.00284 0.00182 -0.00010
O20 0.00056 0.00284 -0.00196
K1 -0.00130 -0.00024 0.00296
K2 0.00110 0.00317 0.00229
K3 0.00069 -0.00016 -0.00067
K4 0.00142 0.00001 -0.00204
K5 -0.02803 -0.01898 -0.00303
K6 0.00091 0.00049 0.00078
K7 -0.00087 0.00000 0.00043
K8 0.00076 0.00002 -0.00080
Cr1 -0.00448 -0.00012 0.00203
Cr2 0.02668 -0.00470 -0.00003
Cr3 -0.00365 0.01018 -0.00645
Cr4 0.00478 -0.00002 -0.00284
Pd1 0.00013 0.00001 0.00127
Pd2 0.00102 -0.00150 -0.00397
Pd3 0.00141 0.00656 -0.00391
Pd4 0.00079 -0.00084 0.00131

K5 moved by 0.00012 0.00000 -0.01500
O1 -0.01293 0.00000 0.00054
O2 0.01042 0.00000 0.00132
O3 0.00367 0.00000 -0.01057
O4 -0.00571 0.00000 0.00598
O5 -0.00526 0.00000 -0.00753
O6 -0.00373 0.00000 -0.01126
O7 0.00626 0.00000 0.01220
O8 -0.00291 0.00000 -0.00201
O9 -0.00192 -0.00138 -0.00460
O10 -0.00192 0.00138 -0.00460
O11 0.00041 -0.00034 0.00155
O12 0.00041 0.00034 0.00155
O13 0.00040 -0.00175 -0.00383
O14 0.00025 -0.00194 -0.00073
O15 -0.00083 -0.00362 0.00313
O16 -0.00091 -0.00210 -0.00204
O17 -0.00083 0.00362 0.00313
O18 -0.00091 0.00210 -0.00204
O19 0.00040 0.00175 -0.00383
O20 0.00025 0.00194 -0.00073
K1 -0.00249 0.00000 -0.00193
K2 -0.00292 0.00000 0.00089
K3 0.00197 0.00000 -0.00122
K4 0.00164 0.00000 -0.00378
K5 0.00335 0.00000 0.04352
K6 -0.00092 0.00000 0.00169
K7 -0.00110 0.00000 -0.00144
K8 0.00073 0.00000 -0.00261
Cr1 -0.00543 0.00000 -0.00249
Cr2 -0.00246 0.00000 0.01522
Cr3 0.01017 0.00000 -0.00627
Cr4 0.00468 0.00000 -0.00771
Pd1 0.00055 0.00000 0.00030
Pd2 0.00492 0.00000 -0.00761
Pd3 0.00507 0.00000 0.00136
Pd4 -0.00238 0.00000 -0.00359

K5 moved by -0.00012 0.00000 0.01500
O1 -0.01026 0.00000 -0.00144
O2 0.01276 0.00000 -0.00042
O3 0.00331 0.00000 0.00342
O4 -0.00108 0.00000 0.00122
O5 0.00680 0.00000 0.01464
O6 0.00214 0.00000 0.00393
O7 0.00291 0.00000 0.00184
O8 -0.00627 0.00000 -0.01203
O9 0.00173 0.00127 0.00405
O10 0.00173 -0.00127 0.00405
O11 -0.00032 0.00070 -0.00053
O12 -0.00032 -0.00070 -0.00053
O13 0.00140 -0.00111 0.00262
O14 0.00085 -0.00390 -0.00341
O15 -0.00028 -0.00222 0.00101
O16 -0.00098 -0.00049 0.00283
O17 -0.00028 0.00222 0.00101
O18 -0.00098 0.00049 0.00283
O19 0.00140 0.00111 0.00262
O20 0.00085 0.00390 -0.00341
K1 -0.00021 0.00000 0.00558
K2 0.00232 0.00000 -0.00140
K3 -0.00134 0.00000 0.00166
K4 0.00110 0.00000 0.00018
K5 -0.00290 0.00000 -0.04383
K6 0.00068 0.00000 -0.00138
K7 -0.00066 0.00000 0.00271
K8 0.00103 0.00000 0.00133
Cr1 -0.00428 0.00000 0.00716
Cr2 -0.00297 0.00000 -0.01423
Cr3 -0.00462 0.00000 0.00529
Cr4 0.00504 0.00000 0.00303
Pd1 -0.00026 0.00000 0.00234
Pd2 -0.00529 0.00000 0.00511
Pd3 -0.00637 0.00000 -0.00196
Pd4 0.00362 0.00000 0.00407

K7 moved by -0.01197 -0.00905 0.00000
O1 -0.02642 0.00021 0.00308
O2 0.01173 0.00040 0.00102
O3 0.00326 -0.00001 -0.00333
O4 -0.00264 0.00006 0.00287
O5 0.00079 -0.00001 0.00385
O6 -0.00055 -0.00001 -0.00308
O7 0.00105 -0.00047 0.01350
O8 -0.00726 -0.00390 -0.00611
O9 -0.00009 -0.00033 -0.00064
O10 -0.00010 0.00026 -0.00067
O11 -0.00084 -0.00100 -0.00095
O12 -0.00273 -0.00166 0.00249
O13 0.00120 -0.00155 -0.00021
O14 0.00361 -0.00591 -0.00290
O15 -0.00103 -0.00172 0.00355
O16 -0.00096 -0.00127 0.00044
O17 -0.00138 0.00367 0.00189
O18 -0.00096 0.00126 0.00044
O19 0.00098 0.00118 -0.00043
O20 0.00200 0.00348 -0.00221
K1 -0.00240 0.00016 0.00098
K2 -0.00037 -0.00002 -0.00049
K3 -0.00059 0.00030 0.00180
K4 -0.00123 -0.00374 0.00060
K5 0.00011 -0.00001 -0.00032
K6 0.00001 -0.00001 0.00003
K7 0.06734 0.01747 -0.00499
K8 -0.00032 -0.00151 0.00136
Cr1 -0.00404 -0.00594 -0.00134
Cr2 -0.00265 0.00001 0.00009
Cr3 0.00174 0.00010 -0.00062
Cr4 -0.03775 0.00447 -0.00482
Pd1 0.00017 -0.00605 -0.00224
Pd2 0.00022 0.00039 -0.00120
Pd3 -0.00060 -0.00001 -0.00029
Pd4 0.00070 0.00171 -0.00114

K7 moved by 0.01197 0.00905 0.00000
O1 0.00175 -0.00001 -0.00377
O2 0.01143 -0.00040 -0.00011
O3 0.00353 0.00002 -0.00388
O4 -0.00415 -0.00007 0.00432
O5 0.00074 0.00000 0.00332
O6 -0.00097 0.00001 -0.00409
O7 0.00859 0.00044 0.00035
O8 -0.00200 0.00375 -0.00811
O9 0.00000 -0.00002 -0.00039
O10 0.00000 0.00010 -0.00036
O11 0.00094 0.00137 0.00203
O12 0.00285 0.00126 -0.00139
O13 0.00070 -0.00105 -0.00057
O14 -0.00233 0.00020 -0.00118
O15 -0.00009 -0.00414 0.00059
O16 -0.00093 -0.00135 0.00034
O17 0.00029 0.00219 0.00224
O18 -0.00093 0.00134 0.00034
O19 0.00091 0.00143 -0.00036
O20 -0.00081 0.00237 -0.00193
K1 -0.00033 -0.00017 0.00261
K2 -0.00024 0.00002 0.00003
K3 0.00120 -0.00029 -0.00132
K4 0.00394 0.00365 -0.00416
K5 0.00013 0.00000 0.00003
K6 -0.00024 0.00001 0.00026
K7 -0.06858 -0.01740 0.00613
K8 0.00208 0.00157 -0.00266
Cr1 -0.00564 0.00584 0.00599
Cr2 -0.00281 -0.00001 0.00087
Cr3 0.00371 -0.00010 -0.00033
Cr4 0.04777 -0.00464 0.00019
Pd1 0.00012 0.00616 0.00497
Pd2 -0.00051 -0.00038 -0.00142
Pd3 -0.00067 0.00001 -0.00025
Pd4 0.00054 -0.00171 0.00166

K7 moved by 0.00012 0.00000 -0.01500
O1 -0.00647 0.00000 -0.00233
O2 0.01404 0.00000 0.00055
O3 0.00306 0.00000 -0.00218
O4 -0.00335 0.00000 0.00404
O5 0.00245 0.00000 0.00863
O6 0.00101 0.00000 0.00144
O7 0.00426 0.00000 -0.00588
O8 -0.00463 0.00000 -0.01010
O9 -0.00044 -0.00055 0.00044
O10 -0.00044 0.00055 0.00044
O11 0.00246 -0.00207 -0.00558
O12 0.00246 0.00207 -0.00558
O13 0.00145 -0.00206 0.00050
O14 0.00103 -0.00479 -0.00530
O15 0.00003 -0.00038 0.00445
O16 -0.00044 -0.00074 0.00138
O17 0.00003 0.00038 0.00445
O18 -0.00044 0.00074 0.00138
O19 0.00145 0.00206 0.00050
O20 0.00103 0.00479 -0.00530
K1 -0.00314 0.00000 0.00113
K2 -0.00051 0.00000 -0.00204
K3 0.00217 0.00000 -0.00265
K4 0.00360 0.00000 0.00077
K5 0.00038 0.00000 -0.00221
K6 0.00009 0.00000 -0.00182
K7 -0.00863 0.00000 0.02851
K8 0.00342 0.00000 -0.00056
Cr1 -0.01112 0.00000 -0.00126
Cr2 -0.00426 0.00000 -0.00446
Cr3 0.00065 0.00000 -0.00448
Cr4 0.00639 0.00000 0.01417
Pd1 -0.00510 0.00000 0.00142
Pd2 0.00186 0.00000 -0.00427
Pd3 -0.00144 0.00000 -0.00104
Pd4 -0.00290 0.00000 -0.00716

K7 moved by -0.00012 0.00000 0.01500
O1 -0.01665 0.00000 0.00137
O2 0.00915 0.00000 0.00035
O3 0.00373 0.00000 -0.00503
O4 -0.00345 0.00000 0.00318
O5 -0.00092 0.00000 -0.00147
O6 -0.00254 0.00000 -0.00862
O7 0.00510 0.00000 0.01990
O8 -0.00462 0.00000 -0.00411
O9 0.00035 0.00020 -0.00147
O10 0.00035 -0.00020 -0.00147
O11 -0.00237 0.00275 0.00722
O12 -0.00237 -0.00275 0.00722
O13 0.00044 -0.00054 -0.00128
O14 0.00010 -0.00101 0.00119
O15 -0.00112 -0.00542 -0.00033
O16 -0.00144 -0.00186 -0.00059
O17 -0.00112 0.00542 -0.00033
O18 -0.00144 0.00186 -0.00059
O19 0.00044 0.00054 -0.00128
O20 0.00010 0.00101 0.00119
K1 0.00039 0.00000 0.00247
K2 -0.00010 0.00000 0.00159
K3 -0.00160 0.00000 0.00313
K4 -0.00086 0.00000 -0.00443
K5 -0.00015 0.00000 0.00192
K6 -0.00032 0.00000 0.00211
K7 0.00663 0.00000 -0.02849
K8 -0.00164 0.00000 -0.00069
Cr1 0.00138 0.00000 0.00610
Cr2 -0.00121 0.00000 0.00543
Cr3 0.00483 0.00000 0.00351
Cr4 0.00325 0.00000 -0.01888
Pd1 0.00543 0.00000 0.00120
Pd2 -0.00212 0.00000 0.00158
Pd3 0.00017 0.00000 0.00049
Pd4 0.00422 0.00000 0.00790

Cr1 moved by -0.01197 -0.00905 0.00000
O1 -0.01032 0.00132 -0.00380
O2 -0.42512 -0.04634 -0.00046
O3 0.00053 0.00156 -0.00231
O4 -0.00369 0.00000 0.00408
O5 0.00066 0.00003 0.00344
O6 0.00013 0.00004 -0.00144
O7 0.00967 0.00083 0.00333
O8 -0.11104 -0.05179 -0.11167
O9 0.00329 0.00386 -0.00009
O10 0.00383 0.00611 0.00080
O11 0.00059 0.00019 0.00175
O12 0.00061 -0.00026 0.00170
O13 0.00118 -0.00145 -0.00024
O14 0.00165 -0.00327 -0.00310
O15 -0.16839 -0.27620 0.13636
O16 -0.00120 -0.00120 0.00024
O17 -0.03181 -0.10575 -0.04420
O18 -0.00171 0.00197 -0.00048
O19 0.00115 0.00145 -0.00025
O20 0.00173 0.00333 -0.00292
K1 -0.00440 -0.01187 -0.00610
K2 -0.00020 0.00263 -0.01085
K3 0.00053 0.00000 0.00023
K4 0.00462 0.00088 0.00279
K5 -0.00026 0.00011 -0.00062
K6 -0.00004 0.00003 -0.00001
K7 -0.00010 -0.00586 -0.00432
K8 -0.04179 0.00449 0.00033
Cr1 0.78015 0.51222 0.02344
Cr2 -0.00068 -0.00143 0.00059
Cr3 0.00224 0.00002 -0.00178
Cr4 -0.00080 -0.00034 0.00386
Pd1 -0.00139 0.00019 -0.00002
Pd2 -0.00692 -0.03661 0.00735
Pd3 -0.00286 0.00112 0.00445
Pd4 0.00018 0.00002 -0.00007

Cr1 moved by 0.01197 0.00905 0.00000
O1 -0.01295 -0.00126 0.00287
O2 0.41904 0.04992 0.00064
O3 0.00625 -0.00156 -0.00492
O4 -0.00312 -0.00001 0.00317
O5 0.00089 -0.00003 0.00379
O6 -0.00164 -0.00003 -0.00567
O7 -0.00049 -0.00082 0.01051
O8 0.10123 0.05203 0.10051
O9 -0.00332 -0.00416 -0.00097
O10 -0.00365 -0.00586 -0.00166
O11 -0.00047 0.00014 -0.00068
O12 -0.00049 -0.00009 -0.00062
O13 0.00072 -0.00115 -0.00052
O14 -0.00054 -0.00257 -0.00106
O15 0.17249 0.29105 -0.14507
O16 -0.00069 -0.00145 0.00054
O17 0.03192 0.11055 0.04704
O18 -0.00016 0.00060 0.00125
O19 0.00074 0.00117 -0.00052
O20 -0.00061 0.00254 -0.00124
K1 0.00155 0.01155 0.00953
K2 -0.00034 -0.00261 0.01029
K3 0.00009 0.00000 0.00021
K4 -0.00180 -0.00084 -0.00640
K5 0.00050 -0.00013 0.00030
K6 -0.00019 -0.00002 0.00028
K7 -0.00170 0.00593 0.00563
K8 0.04373 -0.00462 -0.00152
Cr1 -0.76618 -0.53575 -0.00644
Cr2 -0.00484 0.00145 0.00032
Cr3 0.00321 -0.00002 0.00075
Cr4 0.01057 0.00032 -0.00833
Pd1 0.00164 -0.00020 0.00262
Pd2 0.00601 0.03700 -0.01034
Pd3 0.00152 -0.00103 -0.00486
Pd4 0.00106 -0.00003 0.00059

Cr1 moved by 0.00012 0.00000 -0.01500
O1 -0.02445 0.00000 0.00108
O2 0.02337 0.00000 -0.08384
O3 0.00111 0.00000 0.00283
O4 -0.00540 0.00000 0.00869
O5 0.00495 0.00000 0.01607
O6 0.00406 0.00000 0.00966
O7 0.00448 0.00000 -0.00402
O8 -0.13984 0.00000 -0.44901
O9 -0.00261 -0.00197 0.00169
O10 -0.00261 0.00197 0.00169
O11 0.00168 -0.00083 0.00561
O12 0.00168 0.00083 0.00561
O13 0.00211 -0.00257 0.00208
O14 0.00129 -0.00355 -0.00137
O15 0.06800 0.16909 -0.15586
O16 -0.00066 -0.00010 0.00301
O17 0.06800 -0.16909 -0.15586
O18 -0.00066 0.00010 0.00301
O19 0.00211 0.00257 0.00208
O20 0.00129 0.00355 -0.00137
K1 -0.00991 0.00000 0.01017
K2 -0.01097 0.00000 -0.01483
K3 0.00045 0.00000 -0.00469
K4 0.00979 0.00000 -0.01681
K5 0.00052 0.00000 -0.00494
K6 0.00052 0.00000 -0.00519
K7 -0.00545 0.00000 -0.00305
K8 -0.00182 0.00000 0.01579
Cr1 -0.00652 0.00000 0.87544
Cr2 -0.00342 0.00000 -0.01459
Cr3 -0.00029 0.00000 -0.01342
Cr4 0.01251 0.00000 0.00417
Pd1 -0.00263 0.00000 -0.00398
Pd2 0.00875 0.00000 -0.02666
Pd3 0.00272 0.00000 -0.00713
Pd4 -0.00215 0.00000 -0.00209

Cr1 moved by -0.00012 0.00000 0.01500
O1 0.00135 0.00000 -0.00191
O2 0.00132 0.00000 0.08572
O3 0.00575 0.00000 -0.01014
O4 -0.00137 0.00000 -0.00154
O5 -0.00345 0.00000 -0.00901
O6 -0.00563 0.00000 -0.01691
O7 0.00474 0.00000 0.01844
O8 0.14741 0.00000 0.47092
O9 0.00234 0.00161 -0.00306
O10 0.00234 -0.00161 -0.00306
O11 -0.00159 0.00121 -0.00463
O12 -0.00159 -0.00121 -0.00463
O13 -0.00025 -0.00001 -0.00290
O14 -0.00019 -0.00225 -0.00270
O15 -0.06477 -0.16563 0.15747
O16 -0.00126 -0.00252 -0.00227
O17 -0.06477 0.16563 0.15747
O18 -0.00126 0.00252 -0.00227
O19 -0.00025 0.00001 -0.00290
O20 -0.00019 0.00225 -0.00270
K1 0.00731 0.00000 -0.00636
K2 0.01021 0.00000 0.01428
K3 0.00014 0.00000 0.00517
K4 -0.00730 0.00000 0.01347
K5 -0.00028 0.00000 0.00469
K6 -0.00076 0.00000 0.00553
K7 0.00376 0.00000 0.00429
K8 0.00364 0.00000 -0.01719
Cr1 -0.02933 0.00000 -0.90431
Cr2 -0.00209 0.00000 0.01569
Cr3 0.00580 0.00000 0.01257
Cr4 -0.00287 0.00000 -0.00929
Pd1 0.00280 0.00000 0.00649
Pd2 -0.00924 0.00000 0.02614
Pd3 -0.00393 0.00000 0.00679
Pd4 0.00344 0.00000 0.00265

Cr2 moved by -0.01197 -0.00905 0.00000
O1 -0.01177 0.00001 0.00021
O2 0.00713 0.00002 -0.00106
O3 -0.25944 -0.04900 0.16640
O4 -0.00145 0.00019 0.00341
O5 -0.11861 -0.04688 -0.12686
O6 0.00695 0.00174 0.00467
O7 0.00645 0.00003 0.00910
O8 -0.00329 0.00002 -0.00394
O9 0.01033 0.00339 -0.00134
O10 0.00985 0.00673 -0.00155
O11 -0.00045 -0.00058 0.00122
O12 -0.00023 0.00054 0.00106
O13 0.00321 -0.00230 -0.00101
O14 0.00044 -0.00239 -0.00138
O15 -0.00173 -0.00073 0.00022
O16 -0.24177 -0.31699 -0.04668
O17 -0.00292 0.00206 0.00179
O18 -0.04592 -0.04111 -0.00080
O19 0.00622 0.00464 -0.00291
O20 0.00043 0.00236 -0.00135
K1 -0.00572 0.00002 0.00968
K2 -0.00383 -0.00879 0.00543
K3 -0.00093 0.00000 -0.00474
K4 0.00160 0.00001 -0.00298
K5 -0.02926 0.00470 -0.00020
K6 0.00623 -0.01008 0.00601
K7 -0.00080 0.00000 -0.00057
K8 -0.00010 0.00010 -0.00230
Cr1 -0.00278 -0.00144 0.00186
Cr2 0.70543 0.49379 0.00252
Cr3 -0.00849 -0.00327 -0.00644
Cr4 0.00438 0.00002 -0.00474
Pd1 0.00042 0.00007 0.00103
Pd2 0.00001 0.00043 -0.00373
Pd3 -0.03042 -0.03790 -0.00109
Pd4 0.00086 0.00057 0.00107

Cr2 moved by 0.01197 0.00905 0.00000
O1 -0.01142 0.00001 -0.00113
O2 0.01607 -0.00003 0.00195
O3 0.25570 0.05245 -0.16166
O4 -0.00542 -0.00017 0.00383
O5 0.12077 0.04963 0.13106
O6 -0.00841 -0.00165 -0.01166
O7 0.00269 -0.00003 0.00488
O8 -0.00590 -0.00003 -0.01016
O9 -0.01041 -0.00379 0.00026
O10 -0.00964 -0.00619 0.00046
O11 0.00058 0.00094 -0.00023
O12 0.00035 -0.00091 -0.00006
O13 -0.00128 -0.00033 0.00023
O14 0.00067 -0.00345 -0.00277
O15 0.00061 -0.00514 0.00392
O16 0.25958 0.34657 0.05133
O17 0.00184 0.00377 0.00236
O18 0.04489 0.04397 0.00240
O19 -0.00440 -0.00206 0.00220
O20 0.00068 0.00350 -0.00280
K1 0.00301 -0.00001 -0.00605
K2 0.00312 0.00860 -0.00575
K3 0.00157 0.00001 0.00526
K4 0.00113 0.00000 -0.00060
K5 0.02965 -0.00475 -0.00016
K6 -0.00651 0.01022 -0.00588
K7 -0.00096 -0.00001 0.00187
K8 0.00187 -0.00009 0.00105
Cr1 -0.00694 0.00145 0.00289
Cr2 -0.72116 -0.53357 -0.01536
Cr3 0.01401 0.00333 0.00530
Cr4 0.00536 -0.00002 0.00013
Pd1 -0.00015 -0.00008 0.00162
Pd2 -0.00038 -0.00042 0.00089
Pd3 0.02848 0.03886 0.00092
Pd4 0.00037 -0.00059 -0.00051

Cr2 moved by 0.00012 0.00000 -0.01500
O1 -0.01395 0.00000 0.00268
O2 0.00983 0.00000 0.00360
O3 0.21194 0.00000 -0.26319
O4 0.00350 0.00000 0.00297
O5 -0.17477 0.00000 -0.49613
O6 0.00104 0.00000 -0.01556
O7 0.00838 0.00000 0.01999
O8 -0.00115 0.00000 0.00479
O9 -0.00476 0.00160 -0.00003
O10 -0.00476 -0.00160 -0.00003
O11 -0.00185 -0.00128 0.00455
O12 -0.00185 0.00128 0.00455
O13 0.00214 -0.00046 -0.00044
O14 -0.00016 -0.00059 0.00110
O15 0.00112 -0.00567 0.00611
O16 -0.03767 -0.04605 -0.08265
O17 0.00112 0.00567 0.00611
O18 -0.03767 0.04605 -0.08265
O19 0.00214 0.00046 -0.00044
O20 -0.00016 0.00059 0.00110
K1 0.00338 0.00000 -0.00950
K2 0.00706 0.00000 0.00234
K3 -0.00342 0.00000 -0.01405
K4 0.00186 0.00000 -0.00671
K5 0.00096 0.00000 0.01463
K6 0.00733 0.00000 -0.00558
K7 -0.00137 0.00000 -0.00432
K8 0.00072 0.00000 -0.00464
Cr1 -0.00472 0.00000 -0.01283
Cr2 0.02083 0.00000 0.93777
Cr3 -0.00459 0.00000 0.00625
Cr4 0.00329 0.00000 -0.01535
Pd1 0.00220 0.00000 -0.00090
Pd2 -0.00384 0.00000 -0.00259
Pd3 0.00662 0.00000 0.00107
Pd4 0.00126 0.00000 -0.00206

Cr2 moved by -0.00012 0.00000 0.01500
O1 -0.00923 0.00000 -0.00355
O2 0.01334 0.00000 -0.00267
O3 -0.22239 0.00000 0.26528
O4 -0.01013 0.00000 0.00415
O5 0.15760 0.00000 0.46596
O6 -0.00263 0.00000 0.00814
O7 0.00078 0.00000 -0.00597
O8 -0.00799 0.00000 -0.01875
O9 0.00465 -0.00203 -0.00067
O10 0.00465 0.00203 -0.00067
O11 0.00192 0.00161 -0.00350
O12 0.00192 -0.00161 -0.00350
O13 -0.00021 -0.00214 -0.00042
O14 0.00125 -0.00523 -0.00521
O15 -0.00228 -0.00022 -0.00189
O16 0.03523 0.04381 0.08236
O17 -0.00228 0.00022 -0.00189
O18 0.03523 -0.04381 0.08236
O19 -0.00021 0.00214 -0.00042
O20 0.00125 0.00523 -0.00521
K1 -0.00611 0.00000 0.01304
K2 -0.00761 0.00000 -0.00296
K3 0.00394 0.00000 0.01431
K4 0.00088 0.00000 0.00307
K5 -0.00099 0.00000 -0.01483
K6 -0.00739 0.00000 0.00599
K7 -0.00039 0.00000 0.00556
K8 0.00105 0.00000 0.00333
Cr1 -0.00503 0.00000 0.01745
Cr2 0.01224 0.00000 -0.90488
Cr3 0.00991 0.00000 -0.00691
Cr4 0.00644 0.00000 0.01062
Pd1 -0.00192 0.00000 0.00354
Pd2 0.00341 0.00000 -0.00078
Pd3 -0.00886 0.00000 -0.00317
Pd4 -0.00004 0.00000 0.00270

Pd1 moved by -0.01197 -0.00905 0.00000
O1 -0.01234 0.00387 0.00039
O2 0.01216 -0.00012 0.00021
O3 0.00365 -0.00001 -0.00407
O4 -0.00422 -0.00111 0.00564
O5 0.00071 0.00023 0.00189
O6 -0.00033 -0.00008 -0.00403
O7 0.00486 0.00149 0.00850
O8 -0.00480 -0.00007 -0.00626
O9 -0.00005 -0.00013 -0.00082
O10 -0.00006 0.00012 -0.00085
O11 -0.13248 -0.11578 0.04788
O12 -0.06229 -0.00592 0.00583
O13 -0.00058 0.00079 -0.00311
O14 -0.01947 -0.00859 0.00227
O15 -0.00037 -0.00253 0.00209
O16 -0.00108 -0.00136 0.00006
O17 -0.00033 0.00236 0.00197
O18 -0.00108 0.00125 -0.00001
O19 0.00070 0.00264 0.00184
O20 -0.04722 -0.03239 0.00875
K1 -0.00151 -0.00004 0.00218
K2 -0.00034 0.00000 0.00015
K3 -0.00217 -0.00191 -0.00007
K4 -0.00971 0.00311 -0.00397
K5 0.00013 -0.00002 0.00017
K6 -0.00127 0.00152 0.00427
K7 -0.00090 -0.00620 -0.00368
K8 0.00125 0.00039 0.00094
Cr1 -0.00640 0.00020 0.00010
Cr2 -0.00245 0.00008 0.00213
Cr3 0.00292 0.00044 -0.00322
Cr4 -0.00143 -0.03690 0.00467
Pd1 0.26254 0.21770 -0.07947
Pd2 -0.00033 -0.00002 -0.00141
Pd3 -0.00034 0.00001 -0.00001
Pd4 0.02462 -0.02301 0.00904

Pd1 moved by 0.01197 0.00905 0.00000
O1 -0.01054 -0.00392 -0.00128
O2 0.01105 0.00010 0.00070
O3 0.00315 0.00002 -0.00314
O4 -0.00237 0.00113 0.00136
O5 0.00082 -0.00023 0.00527
O6 -0.00118 0.00006 -0.00311
O7 0.00420 -0.00151 0.00525
O8 -0.00431 0.00009 -0.00769
O9 -0.00005 -0.00021 -0.00021
O10 -0.00004 0.00024 -0.00018
O11 0.12413 0.10634 -0.04140
O12 0.06244 0.00604 -0.00523
O13 0.00257 -0.00351 0.00240
O14 0.02096 0.00291 -0.00640
O15 -0.00074 -0.00333 0.00207
O16 -0.00081 -0.00124 0.00072
O17 -0.00077 0.00348 0.00218
O18 -0.00081 0.00134 0.00078
O19 0.00115 -0.00002 -0.00271
O20 0.05353 0.04404 -0.01637
K1 -0.00124 0.00003 0.00144
K2 -0.00027 0.00000 -0.00061
K3 0.00269 0.00189 0.00057
K4 0.01223 -0.00302 0.00026
K5 0.00010 0.00001 -0.00047
K6 0.00102 -0.00149 -0.00386
K7 -0.00095 0.00601 0.00472
K8 0.00052 -0.00038 -0.00225
Cr1 -0.00337 -0.00019 0.00445
Cr2 -0.00302 -0.00007 -0.00116
Cr3 0.00253 -0.00042 0.00256
Cr4 0.01150 0.03669 -0.00958
Pd1 -0.25985 -0.21420 0.08062
Pd2 0.00005 0.00002 -0.00124
Pd3 -0.00092 -0.00001 -0.00053
Pd4 -0.02340 0.02333 -0.00796

Pd1 moved by 0.00012 0.00000 -0.01500
O1 -0.01485 0.00000 0.00164
O2 0.01026 0.00000 0.00097
O3 0.00314 0.00000 -0.00285
O4 -0.00539 0.00000 0.00251
O5 0.00144 0.00000 0.00567
O6 -0.00074 0.00000 -0.00194
O7 0.00590 0.00000 0.01478
O8 -0.00317 0.00000 -0.00415
O9 0.00010 -0.00023 0.00027
O10 0.00010 0.00023 0.00027
O11 0.03909 0.03365 -0.03939
O12 0.03909 -0.03365 -0.03939
O13 -0.00036 -0.00486 -0.00555
O14 0.01138 -0.00461 -0.02429
O15 -0.00030 -0.00289 0.00266
O16 -0.00078 -0.00131 0.00099
O17 -0.00030 0.00289 0.00266
O18 -0.00078 0.00131 0.00099
O19 -0.00036 0.00486 -0.00555
O20 0.01138 0.00461 -0.02429
K1 -0.00087 0.00000 0.00066
K2 -0.00027 0.00000 -0.00106
K3 0.00193 0.00000 0.00053
K4 0.00255 0.00000 0.00116
K5 0.00018 0.00000 -0.00117
K6 0.00317 0.00000 -0.00618
K7 -0.00543 0.00000 0.00075
K8 0.00103 0.00000 -0.00360
Cr1 -0.00653 0.00000 -0.00294
Cr2 -0.00311 0.00000 -0.00176
Cr3 -0.00015 0.00000 -0.00136
Cr4 0.01596 0.00000 -0.02904
Pd1 -0.10282 0.00000 0.17222
Pd2 -0.00025 0.00000 -0.00181
Pd3 -0.00116 0.00000 -0.00072
Pd4 0.00096 0.00000 -0.01170

Pd1 moved by -0.00012 0.00000 0.01500
O1 -0.00816 0.00000 -0.00248
O2 0.01293 0.00000 -0.00008
O3 0.00366 0.00000 -0.00436
O4 -0.00133 0.00000 0.00462
O5 0.00010 0.00000 0.00152
O6 -0.00072 0.00000 -0.00514
O7 0.00344 0.00000 -0.00052
O8 -0.00598 0.00000 -0.00976
O9 -0.00020 -0.00012 -0.00129
O10 -0.00020 0.00012 -0.00129
O11 -0.03996 -0.03446 0.04004
O12 -0.03996 0.03446 0.04004
O13 0.00232 0.00235 0.00500
O14 -0.00901 -0.00232 0.01969
O15 -0.00080 -0.00295 0.00149
O16 -0.00110 -0.00129 -0.00021
O17 -0.00080 0.00295 0.00149
O18 -0.00110 0.00129 -0.00021
O19 0.00232 -0.00235 0.00500
O20 -0.00901 0.00232 0.01969
K1 -0.00186 0.00000 0.00293
K2 -0.00034 0.00000 0.00060
K3 -0.00135 0.00000 -0.00009
K4 0.00016 0.00000 -0.00474
K5 0.00006 0.00000 0.00088
K6 -0.00349 0.00000 0.00657
K7 0.00361 0.00000 0.00053
K8 0.00075 0.00000 0.00228
Cr1 -0.00325 0.00000 0.00751
Cr2 -0.00237 0.00000 0.00272
Cr3 0.00565 0.00000 0.00045
Cr4 -0.00635 0.00000 0.02372
Pd1 0.10266 0.00000 -0.16758
Pd2 -0.00003 0.00000 -0.00084
Pd3 -0.00011 0.00000 0.00018
Pd4 -0.00021 0.00000 0.01165

Pd3 moved by -0.01197 -0.00905 0.00000
O1 -0.01180 0.00001 -0.00013
O2 0.01161 -0.00069 0.00031
O3 0.01014 0.00149 -0.00965
O4 -0.00345 -0.00009 0.00421
O5 0.00344 0.00375 0.00311
O6 -0.00068 -0.00027 -0.00381
O7 0.00557 0.00028 0.00957
O8 -0.00434 -0.00016 -0.00590
O9 -0.05031 -0.01843 -0.01063
O10 -0.09788 -0.09475 -0.06328
O11 -0.00009 0.00011 0.00110
O12 -0.00009 -0.00012 0.00110
O13 0.00101 -0.00175 -0.00039
O14 0.00045 -0.00260 -0.00156
O15 -0.00141 -0.00196 -0.00033
O16 -0.03125 -0.03261 -0.03650
O17 -0.00274 0.00526 0.00401
O18 -0.01880 -0.01562 0.00053
O19 0.00050 0.00149 -0.00002
O20 0.00044 0.00258 -0.00158
K1 -0.00264 -0.00151 0.00230
K2 -0.01056 0.00272 0.00134
K3 0.00021 -0.00004 -0.00046
K4 0.00139 0.00001 -0.00247
K5 -0.00186 -0.00655 0.00432
K6 -0.00027 0.00085 -0.00226
K7 -0.00085 -0.00002 -0.00001
K8 0.00096 0.00171 -0.00344
Cr1 -0.00704 0.00105 0.00501
Cr2 -0.03249 -0.03826 0.00623
Cr3 0.00298 0.00058 -0.00001
Cr4 0.00443 0.00002 -0.00456
Pd1 0.00043 0.00001 0.00090
Pd2 0.02385 -0.02331 -0.00048
Pd3 0.21068 0.21692 0.10347
Pd4 0.00046 -0.00010 -0.00005

Pd3 moved by 0.01197 0.00905 0.00000
O1 -0.01140 0.00000 -0.00077
O2 0.01145 0.00069 0.00056
O3 -0.00362 -0.00148 0.00267
O4 -0.00335 0.00008 0.00301
O5 -0.00196 -0.00367 0.00390
O6 -0.00086 0.00026 -0.00329
O7 0.00360 -0.00028 0.00447
O8 -0.00482 0.00016 -0.00812
O9 0.05027 0.01799 0.00924
O10 0.10275 0.10275 0.06880
O11 0.00019 0.00024 -0.00007
O12 0.00019 -0.00024 -0.00007
O13 0.00088 -0.00085 -0.00037
O14 0.00065 -0.00323 -0.00258
O15 0.00037 -0.00386 0.00434
O16 0.02641 0.02538 0.03299
O17 0.00151 0.00062 0.00026
O18 0.01696 0.01793 0.00013
O19 0.00137 0.00111 -0.00074
O20 0.00067 0.00326 -0.00256
K1 -0.00001 0.00153 0.00133
K2 0.01014 -0.00278 -0.00178
K3 0.00041 0.00003 0.00093
K4 0.00135 0.00000 -0.00114
K5 0.00226 0.00674 -0.00478
K6 0.00002 -0.00082 0.00253
K7 -0.00092 0.00000 0.00128
K8 0.00079 -0.00172 0.00224
Cr1 -0.00266 -0.00110 -0.00027
Cr2 0.02641 0.03849 -0.00566
Cr3 0.00249 -0.00058 -0.00106
Cr4 0.00531 -0.00002 -0.00010
Pd1 -0.00015 -0.00001 0.00174
Pd2 -0.02417 0.02303 -0.00177
Pd3 -0.21331 -0.21975 -0.10586
Pd4 0.00080 0.00010 0.00059

Pd3 moved by 0.00012 0.00000 -0.01500
O1 -0.01200 0.00000 -0.00008
O2 0.01303 0.00000 0.00041
O3 0.00205 0.00000 -0.00405
O4 -0.00356 0.00000 0.00418
O5 -0.00321 0.00000 -0.00115
O6 -0.00028 0.00000 -0.00284
O7 0.00527 0.00000 0.00939
O8 -0.00484 0.00000 -0.00650
O9 -0.05413 0.04737 -0.06661
O10 -0.05413 -0.04737 -0.06661
O11 -0.00002 0.00016 0.00112
O12 -0.00002 -0.00016 0.00112
O13 0.00043 -0.00130 0.00033
O14 0.00047 -0.00268 -0.00156
O15 0.00042 -0.00232 0.00069
O16 -0.01659 -0.02064 -0.04087
O17 0.00042 0.00232 0.00069
O18 -0.01659 0.02064 -0.04087
O19 0.00043 0.00130 0.00033
O20 0.00047 0.00268 -0.00156
K1 -0.00249 0.00000 0.00040
K2 -0.00308 0.00000 0.00296
K3 0.00035 0.00000 -0.00003
K4 0.00134 0.00000 -0.00247
K5 0.00480 0.00000 0.00149
K6 -0.00142 0.00000 -0.00369
K7 -0.00091 0.00000 -0.00013
K8 -0.00085 0.00000 -0.00806
Cr1 0.00093 0.00000 -0.00445
Cr2 -0.00362 0.00000 0.00237
Cr3 0.00371 0.00000 -0.00289
Cr4 0.00446 0.00000 -0.00469
Pd1 0.00046 0.00000 0.00088
Pd2 0.01046 0.00000 -0.01293
Pd3 0.12800 0.00000 0.24573
Pd4 0.00024 0.00000 -0.00002

Pd3 moved by -0.00012 0.00000 0.01500
O1 -0.01121 0.00000 -0.00082
O2 0.01003 0.00000 0.00047
O3 0.00441 0.00000 -0.00292
O4 -0.00324 0.00000 0.00305
O5 0.00465 0.00000 0.00824
O6 -0.00124 0.00000 -0.00426
O7 0.00389 0.00000 0.00465
O8 -0.00431 0.00000 -0.00751
O9 0.05642 -0.05054 0.06630
O10 0.05642 0.05054 0.06630
O11 0.00012 0.00020 -0.00009
O12 0.00012 -0.00020 -0.00009
O13 0.00146 -0.00131 -0.00112
O14 0.00063 -0.00316 -0.00258
O15 -0.00166 -0.00351 0.00349
O16 0.01282 0.01583 0.04005
O17 -0.00166 0.00351 0.00349
O18 0.01282 -0.01583 0.04005
O19 0.00146 0.00131 -0.00112
O20 0.00063 0.00316 -0.00258
K1 -0.00017 0.00000 0.00322
K2 0.00247 0.00000 -0.00343
K3 0.00026 0.00000 0.00049
K4 0.00139 0.00000 -0.00114
K5 -0.00449 0.00000 -0.00182
K6 0.00115 0.00000 0.00394
K7 -0.00086 0.00000 0.00140
K8 0.00266 0.00000 0.00697
Cr1 -0.01080 0.00000 0.00944
Cr2 -0.00165 0.00000 -0.00174
Cr3 0.00174 0.00000 0.00187
Cr4 0.00528 0.00000 0.00002
Pd1 -0.00018 0.00000 0.00176
Pd2 -0.01039 0.00000 0.01027
Pd3 -0.13002 0.00000 -0.24482
Pd4 0.00103 0.00000 0.00056
```

### The modes' shifts

Each relaxed mode's eigenvector was applied to the two cells' dynamical matrices, which gives its frequency in each to first order and keeps the modes paired. The bulk modulus from the two cells is 0.9340/0.02400 = 38.9 GPa. For the highest mode the slope is (978.33 − 976.70)/0.9340 = 1.74 cm⁻¹ per GPa, and its Grüneisen parameter, the modulus times the slope over the frequency, is 38.9 × 1.74/977.9 = 0.07. An error bar is half the difference between the slopes from squeezing and from stretching, so it holds both the noise and the curvature.

| cm⁻¹ | Symmetry | Squeezed | Stretched | Slope (cm⁻¹ per GPa) | Grüneisen parameter | Kinetic energy and motion |
| --- | --- | --- | --- | --- | --- | --- |
| 34.16 | Bg | 35.21 | 33.93 | 1.37 ± 0.88 | 1.56 | O 45%, Pd 35% |
| 42.01 | Ag | 43.03 | 41.36 | 1.79 ± 0.39 | 1.66 | Pd 43%, O 26%, K 19% |
| 54.84 | Au | 54.87 | 55.53 | -0.71 ± 0.78 | -0.51 | O 64%, K 25%; turns CrO₄ groups |
| 62.91 | Ag | 65.33 | 60.88 | 4.77 ± 0.37 | 2.95 | Pd 50%, O 23%, K 22% |
| 64.73 | Bu | 65.90 | 63.62 | 2.44 ± 0.05 | 1.47 | O 32%, K 30%, Cr 23% |
| 65.79 | Bg | 65.66 | 66.33 | -0.71 ± 0.46 | -0.42 | O 57%, K 30% |
| 66.14 | Au | 66.73 | 66.10 | 0.67 ± 0.59 | 0.40 | O 73%; turns CrO₄ groups |
| 72.00 | Ag | 73.34 | 71.24 | 2.25 ± 0.61 | 1.22 | K 42%, O 32%, Cr 19% |
| 76.69 | Au | 76.78 | 76.74 | 0.04 ± 0.14 | 0.02 | K 44%, O 39% |
| 77.46 | Bg | 78.67 | 76.62 | 2.19 ± 0.38 | 1.10 | O 67%, Pd 22% |
| 79.22 | Ag | 81.09 | 78.60 | 2.66 ± 1.30 | 1.31 | K 46%, O 34% |
| 81.88 | Bu | 83.94 | 80.71 | 3.46 ± 0.92 | 1.65 | K 44%, O 43% |
| 85.56 | Ag | 87.74 | 83.93 | 4.08 ± 0.55 | 1.86 | K 45%, O 32% |
| 87.02 | Bu | 88.60 | 85.61 | 3.20 ± 0.17 | 1.43 | K 76%, O 16% |
| 87.86 | Bg | 89.33 | 86.60 | 2.93 ± 0.21 | 1.30 | K 45%, O 40% |
| 92.61 | Ag | 94.93 | 90.96 | 4.24 ± 0.68 | 1.78 | O 39%, K 24%, Cr 18% |
| 92.72 | Bu | 93.02 | 93.45 | -0.46 ± 1.10 | -0.19 | O 53%, Cr 24% |
| 105.89 | Bg | 107.58 | 104.33 | 3.48 ± 0.12 | 1.28 | K 44%, O 41% |
| 108.74 | Bu | 111.56 | 106.88 | 5.01 ± 0.98 | 1.79 | O 45%, K 25%, Pd 22% |
| 110.15 | Ag | 113.35 | 107.29 | 6.49 ± 0.31 | 2.29 | K 65%, O 27% |
| 116.85 | Ag | 119.59 | 114.53 | 5.42 ± 0.41 | 1.80 | K 48%, O 31% |
| 118.14 | Au | 121.91 | 115.00 | 7.39 ± 0.60 | 2.44 | O 73%, K 24%; turns CrO₄ groups |
| 118.83 | Bu | 122.72 | 115.25 | 8.00 ± 0.27 | 2.62 | K 76% |
| 124.21 | Bg | 127.85 | 120.75 | 7.60 ± 0.14 | 2.38 | K 85% |
| 126.36 | Au | 128.53 | 124.36 | 4.47 ± 0.15 | 1.38 | K 55%, O 34% |
| 128.45 | Ag | 131.31 | 125.70 | 6.01 ± 0.08 | 1.82 | K 84% |
| 130.12 | Bg | 131.96 | 128.50 | 3.70 ± 0.21 | 1.11 | O 46%, K 44% |
| 130.61 | Bu | 134.11 | 127.33 | 7.27 ± 0.18 | 2.17 | K 84% |
| 131.10 | Au | 134.65 | 127.70 | 7.44 ± 0.10 | 2.21 | K 67%, O 28% |
| 134.30 | Au | 137.79 | 130.97 | 7.30 ± 0.10 | 2.12 | K 57%, O 33% |
| 136.61 | Bu | 138.64 | 134.68 | 4.24 ± 0.06 | 1.21 | K 69%, Pd 25% |
| 137.03 | Bg | 141.82 | 132.84 | 9.62 ± 0.56 | 2.73 | O 52%, K 46% |
| 139.15 | Ag | 142.33 | 136.18 | 6.58 ± 0.17 | 1.84 | K 73% |
| 144.89 | Ag | 146.99 | 142.91 | 4.37 ± 0.09 | 1.17 | K 49%, Pd 31% |
| 149.28 | Bu | 151.96 | 146.83 | 5.49 ± 0.19 | 1.43 | K 47%, O 28%, Pd 21% |
| 150.68 | Au | 153.85 | 147.79 | 6.49 ± 0.26 | 1.68 | O 81%, K 15%; turns CrO₄ groups |
| 154.45 | Ag | 156.20 | 152.79 | 3.65 ± 0.08 | 0.92 | K 56%, Pd 30% |
| 157.01 | Bu | 161.43 | 152.92 | 9.11 ± 0.29 | 2.26 | K 55%, O 25% |
| 158.16 | Au | 160.13 | 156.23 | 4.17 ± 0.02 | 1.03 | K 70%, O 23% |
| 162.37 | Bg | 165.70 | 159.38 | 6.77 ± 0.30 | 1.62 | O 79%, K 15%; turns CrO₄ groups |
| 162.99 | Bg | 166.11 | 159.95 | 6.60 ± 0.04 | 1.58 | K 66%, O 27% |
| 165.06 | Bu | 166.85 | 163.54 | 3.54 ± 0.26 | 0.84 | Pd 38%, K 29%, O 24% |
| 167.34 | Ag | 170.47 | 164.31 | 6.59 ± 0.06 | 1.53 | K 46%, Pd 29%, O 16% |
| 169.82 | Bu | 172.19 | 167.62 | 4.89 ± 0.15 | 1.12 | K 59%, Pd 27% |
| 175.15 | Ag | 178.47 | 172.18 | 6.74 ± 0.31 | 1.50 | O 35%, K 35%, Pd 26% |
| 177.48 | Au | 179.21 | 175.84 | 3.60 ± 0.07 | 0.79 | O 64%, Pd 21% |
| 182.48 | Ag | 186.10 | 178.96 | 7.64 ± 0.05 | 1.63 | K 57%, Pd 22%, O 17% |
| 186.51 | Bu | 189.47 | 183.74 | 6.14 ± 0.15 | 1.28 | K 48%, Pd 32%, O 16% |
| 189.71 | Bg | 192.57 | 187.03 | 5.93 ± 0.15 | 1.22 | O 64%, Pd 17% |
| 191.42 | Bu | 195.70 | 187.43 | 8.85 ± 0.24 | 1.80 | K 41%, O 32%, Pd 21% |
| 194.01 | Ag | 198.12 | 190.38 | 8.28 ± 0.45 | 1.66 | O 43%, K 31%, Pd 24% |
| 223.14 | Bu | 225.29 | 221.08 | 4.51 ± 0.07 | 0.79 | O 36%, Cr 29%, Pd 25% |
| 224.66 | Ag | 227.28 | 222.17 | 5.48 ± 0.09 | 0.95 | O 36%, Pd 28%, Cr 26% |
| 243.90 | Au | 246.77 | 241.19 | 5.98 ± 0.13 | 0.95 | O 83% |
| 244.11 | Bg | 247.01 | 241.37 | 6.05 ± 0.13 | 0.96 | O 84% |
| 251.23 | Au | 251.98 | 250.47 | 1.61 ± 0.03 | 0.25 | Pd 66%, O 30% |
| 252.85 | Bu | 259.29 | 246.46 | 13.73 ± 0.07 | 2.11 | K 43%, O 30%, Cr 21% |
| 253.43 | Ag | 260.04 | 246.89 | 14.08 ± 0.06 | 2.16 | K 44%, O 30%, Cr 20% |
| 253.57 | Bg | 254.65 | 252.50 | 2.30 ± 0.01 | 0.35 | Pd 64%, O 31% |
| 312.54 | Bu | 315.53 | 309.70 | 6.24 ± 0.11 | 0.78 | O 83% |
| 315.37 | Ag | 318.45 | 312.45 | 6.43 ± 0.13 | 0.79 | O 83% |
| 339.21 | Au | 340.10 | 338.37 | 1.86 ± 0.03 | 0.21 | O 98%; bends CrO₄ groups |
| 343.23 | Bg | 344.55 | 342.01 | 2.72 ± 0.07 | 0.31 | O 98%; bends CrO₄ groups |
| 346.99 | Au | 347.60 | 346.41 | 1.28 ± 0.02 | 0.14 | O 99%; bends CrO₄ groups |
| 348.40 | Bg | 349.54 | 347.35 | 2.34 ± 0.09 | 0.26 | O 99%; bends CrO₄ groups |
| 354.53 | Ag | 355.29 | 353.87 | 1.52 ± 0.10 | 0.17 | O 97%; bends CrO₄ groups |
| 356.35 | Bu | 356.96 | 355.84 | 1.20 ± 0.10 | 0.13 | O 95%; bends CrO₄ groups |
| 368.53 | Bu | 370.36 | 366.90 | 3.70 ± 0.19 | 0.39 | O 97%; bends CrO₄ groups |
| 369.16 | Ag | 370.93 | 367.59 | 3.58 ± 0.19 | 0.38 | O 97%; bends CrO₄ groups |
| 388.55 | Bu | 390.21 | 387.39 | 3.02 ± 0.51 | 0.30 | O 73%, Cr 26%; bends CrO₄ groups |
| 391.56 | Ag | 392.82 | 390.75 | 2.21 ± 0.47 | 0.22 | O 76%, Cr 23%; bends CrO₄ groups |
| 393.17 | Bu | 394.50 | 391.96 | 2.72 ± 0.11 | 0.27 | O 87%; bends CrO₄ groups |
| 396.57 | Ag | 398.18 | 395.15 | 3.25 ± 0.17 | 0.32 | O 85%; bends CrO₄ groups |
| 406.44 | Bu | 407.53 | 405.52 | 2.16 ± 0.17 | 0.21 | O 71%, Cr 28%; bends CrO₄ groups |
| 412.60 | Au | 412.07 | 413.13 | -1.13 ± 0.01 | -0.11 | O 67%, Cr 32%; bends CrO₄ groups |
| 413.02 | Ag | 414.15 | 412.06 | 2.24 ± 0.17 | 0.21 | O 73%, Cr 25%; bends CrO₄ groups |
| 414.72 | Bu | 416.51 | 413.18 | 3.56 ± 0.25 | 0.33 | O 78%, Cr 21%; bends CrO₄ groups |
| 417.22 | Ag | 418.89 | 415.79 | 3.31 ± 0.23 | 0.31 | O 78%, Cr 20%; bends CrO₄ groups |
| 418.49 | Bg | 418.34 | 418.67 | -0.34 ± 0.05 | -0.03 | O 69%, Cr 30%; bends CrO₄ groups |
| 422.33 | Au | 423.13 | 421.54 | 1.70 ± 0.01 | 0.16 | O 68%, Cr 31%; bends CrO₄ groups |
| 428.66 | Bg | 429.65 | 427.70 | 2.09 ± 0.02 | 0.19 | O 71%, Cr 28%; bends CrO₄ groups |
| 461.12 | Au | 462.69 | 459.51 | 3.41 ± 0.07 | 0.29 | O 88%; stretches Pd–O |
| 461.85 | Bg | 463.43 | 460.25 | 3.41 ± 0.06 | 0.29 | O 87%; stretches Pd–O |
| 554.02 | Ag | 555.90 | 552.09 | 4.08 ± 0.09 | 0.29 | O 83%, Pd 17%; stretches Pd–O |
| 554.69 | Bu | 556.58 | 552.76 | 4.09 ± 0.09 | 0.29 | O 83%, Pd 16%; stretches Pd–O |
| 557.40 | Bg | 559.26 | 555.48 | 4.05 ± 0.10 | 0.28 | O 88%; stretches Pd–O |
| 557.48 | Au | 559.35 | 555.56 | 4.06 ± 0.10 | 0.28 | O 88%; stretches Pd–O |
| 608.91 | Bu | 611.07 | 606.71 | 4.67 ± 0.09 | 0.30 | O 93%; stretches Pd–O |
| 611.16 | Ag | 613.35 | 608.93 | 4.74 ± 0.09 | 0.30 | O 93%; stretches Pd–O |
| 880.40 | Bu | 880.95 | 878.97 | 2.12 ± 0.98 | 0.09 | O 98%; stretches Cr–O symmetrically |
| 882.69 | Ag | 883.79 | 880.81 | 3.19 ± 0.87 | 0.14 | O 97%; stretches Cr–O symmetrically |
| 884.25 | Bu | 886.48 | 881.80 | 5.01 ± 0.28 | 0.22 | O 98%; stretches Cr–O symmetrically |
| 885.26 | Ag | 887.41 | 882.87 | 4.86 ± 0.31 | 0.21 | O 99%; stretches Cr–O symmetrically |
| 886.02 | Au | 888.30 | 883.58 | 5.06 ± 0.21 | 0.22 | O 70%, Cr 30%; stretches Cr–O out of phase |
| 891.74 | Bg | 894.31 | 889.02 | 5.66 ± 0.21 | 0.25 | O 70%, Cr 30%; stretches Cr–O out of phase |
| 914.29 | Au | 915.69 | 912.45 | 3.47 ± 0.51 | 0.15 | O 71%, Cr 29%; stretches Cr–O out of phase |
| 914.53 | Bg | 915.92 | 912.71 | 3.44 ± 0.51 | 0.15 | O 71%, Cr 29%; stretches Cr–O out of phase |
| 917.31 | Bu | 919.76 | 914.51 | 5.63 ± 0.43 | 0.24 | O 70%, Cr 30%; stretches Cr–O out of phase |
| 920.48 | Ag | 922.88 | 917.61 | 5.65 ± 0.57 | 0.24 | O 69%, Cr 31%; stretches Cr–O out of phase |
| 924.62 | Ag | 926.17 | 922.27 | 4.18 ± 0.91 | 0.18 | O 70%, Cr 30%; stretches Cr–O out of phase |
| 927.99 | Bu | 928.92 | 926.38 | 2.72 ± 0.74 | 0.11 | O 70%, Cr 30%; stretches Cr–O out of phase |
| 951.24 | Bu | 953.18 | 947.84 | 5.72 ± 1.62 | 0.23 | O 69%, Cr 31%; stretches Cr–O out of phase |
| 951.66 | Ag | 953.20 | 949.56 | 3.90 ± 0.64 | 0.16 | O 69%, Cr 31%; stretches Cr–O out of phase |
| 958.63 | Ag | 961.64 | 954.41 | 7.74 ± 1.36 | 0.31 | O 70%, Cr 30%; stretches Cr–O out of phase |
| 977.85 | Bu | 978.33 | 976.70 | 1.74 ± 0.74 | 0.07 | O 70%, Cr 30%; stretches Cr–O out of phase |

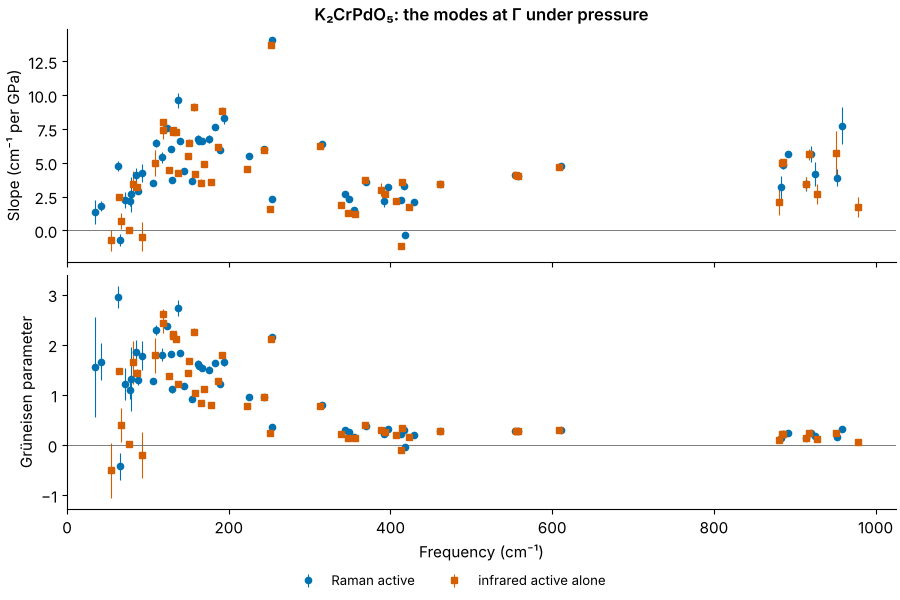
The slope with pressure (top) and the Grüneisen parameter (bottom) of each mode at Γ of polymorph S43 of K2CrPdO5. An error bar is half the difference between the slopes from squeezing and from stretching.

The error bars are numerical, and rounded up. They leave out the functional's own error, which is usually the larger, and all effects of temperature.


```
Our DFT code, r²SCAN+rVV10, the forces in the squeezed cell: 36 atoms (P2_1/m at rest), 6×4×2 k-points, 500 eV, 4 s (median of 67 runs) on one NVIDIA H100 GPU
Our DFT code, r²SCAN+rVV10, the forces in the stretched cell: 36 atoms (P2_1/m at rest), 6×4×2 k-points, 500 eV, 4 s (median of 67 runs) on one NVIDIA H100 GPU
```

## Optical properties of K2CrPdO5 in polymorph S43

It is one ordered structure, in space group P21/m.

#### Set-up

The cell has 36 atoms, and these vectors in Å, which fix the axes x, y and z and all fractional coordinates: a₁ = (0.0000, -5.4407, 0.0000); a₂ = (-7.1805, 0.0000, 0.0132); a₃ = (0.0840, 0.0000, -13.8572). The ground state is that of r²SCAN+rVV10 in VASP, at 600 eV on a 3×3×2 mesh, with 320 valence electrons.

```
       N       E                     dE             d eps       ncg     rms          rms(c)
DAV:   1    -0.400439259133E+03   -0.40044E+03   -0.13899E+01  5520   0.663E+01    0.255E+01
DAV:   2    -0.426416929084E+03   -0.25978E+02   -0.52351E+01  5624   0.175E+02    0.511E+01
DAV:   3    -0.399406997124E+03    0.27010E+02   -0.30663E+01  5360   0.133E+02    0.178E+01
DAV:   4    -0.395236672733E+03    0.41703E+01   -0.75840E+00  5880   0.363E+01    0.955E+00
DAV:   5    -0.394427070866E+03    0.80960E+00   -0.22188E+00  6040   0.118E+01    0.759E+00
DAV:   6    -0.393763746354E+03    0.66332E+00   -0.86764E-01  5992   0.101E+01    0.496E+00
DAV:   7    -0.393604880267E+03    0.15887E+00   -0.27261E-01  6024   0.388E+00    0.409E+00
DAV:   8    -0.393580549422E+03    0.24331E-01   -0.39435E-02  6016   0.187E+00    0.381E+00
DAV:   9    -0.393538414396E+03    0.42135E-01   -0.16870E-02  5840   0.124E+00    0.315E+00
DAV:  10    -0.393371249562E+03    0.16716E+00   -0.19129E-01  5560   0.784E+00    0.173E+00
DAV:  11    -0.393379629032E+03   -0.83795E-02   -0.12272E-01  5792   0.170E+00    0.807E-01
DAV:  12    -0.393379013694E+03    0.61534E-03   -0.72449E-03  6080   0.587E-01    0.526E-01
DAV:  13    -0.393378839187E+03    0.17451E-03   -0.12014E-03  5432   0.258E-01    0.431E-01
DAV:  14    -0.393378464007E+03    0.37518E-03   -0.62421E-04  5656   0.281E-01    0.229E-01
DAV:  15    -0.393378373413E+03    0.90594E-04   -0.42153E-04  4792   0.171E-01    0.152E-01
DAV:  16    -0.393378370825E+03    0.25884E-05   -0.69376E-05  3168   0.635E-02
   1 F= -.39337837E+03 E0= -.39337837E+03  d E =-.729966E-56
```

Its density was then held while many empty bands were found on other meshes. ε₂ is the sum of the squared dipoles of all the vertical transitions at each energy, integrated by tetrahedra, and ε₁ follows from it by the Kramers–Kronig relation. This treats electrons and holes as independent, so it has no excitons, no local fields and no transitions that need a phonon. These are the optical run's main settings.

```
ENCUT = 600
NBANDS = 321
ISMEAR = -5
SIGMA = 0.03
METAGGA = R2SCAN
LUSE_VDW = True
BPARAM = 11.95
CPARAM = 0.0093
ICHARG = 11
LOPTICS = True
OMEGAMAX = 120
NEDOS = 12001
CSHIFT = 1e-06
```

#### Convergence

On the 4×3×1 mesh VASP's real part begins with the static tensor:

```
  frequency dependent      REAL DIELECTRIC FUNCTION (independent particle, no local field effects) density-density
     E(ev)        X           Y           Z          XY          YZ          ZX
    0.000000    5.733128    8.809410    5.725259    0.000000    0.000000   -0.230536
```

On the 5×4×2 mesh VASP's real part begins with the static tensor:

```
  frequency dependent      REAL DIELECTRIC FUNCTION (independent particle, no local field effects) density-density
     E(ev)        X           Y           Z          XY          YZ          ZX
    0.000000    5.738388    8.757576    5.704069    0.000000    0.000000   -0.233364
```

| Mesh | Distinct points | Bands | Complete to (eV) | Least direct gap (eV) | ε₁(0) along x | Along y | Along z | Mean |
| --- | --- | --- | --- | --- | --- | --- | --- | --- |
| 4×3×1 | 6 | 328 | 22.71 | 1.075 | 5.733 | 8.809 | 5.725 | 6.756 |
| 5×4×2 | 18 | 336 | 23.51 | 1.062 | 5.738 | 8.758 | 5.704 | 6.733 |

A run is complete up to its top band's lowest level, measured from the valence top. VASP rounds the number of bands up to suit its processors, so two meshes can have unlike numbers. The finer mesh is the one used from here on. As a check, the static limit was also summed directly from the dipoles at the mesh's points, as ε = 1 + (8π e²/V) Σ w r²/ΔE, where r² is the squared dipole as a mean over x, y and z, with e² = 14.400 eV Å, V = 541.35 Å³ and w each point's weight with its spins. That gives 6.712, against 6.733 from VASP. Up to 20 eV, where both runs are complete, this sum is 6.400 on the coarser mesh and 6.378 on the finer. The table shows how this sum and the oscillator strengths build up with the transitions' energy.

| Up to (eV) | ε₁(0) so far | Electrons' worth of strength |
| --- | --- | --- |
| 2 | 2.653 | 1.38 |
| 3 | 3.532 | 3.62 |
| 4 | 4.185 | 6.90 |
| 5 | 4.667 | 10.70 |
| 6 | 5.024 | 14.93 |
| 7 | 5.350 | 20.29 |
| 8 | 5.600 | 25.76 |
| 9 | 5.769 | 30.53 |
| 10 | 5.877 | 34.31 |
| 12 | 6.041 | 42.05 |
| 14 | 6.165 | 50.16 |
| 16 | 6.246 | 57.35 |
| 18 | 6.311 | 64.68 |
| 20 | 6.378 | 74.25 |
| 22 | 6.502 | 95.69 |
| 24 | 6.619 | 119.86 |
| 26 | 6.662 | 130.47 |
| 28 | 6.682 | 136.13 |
| 30 | 6.691 | 139.02 |
| all | 6.712 | 156.17 |

A complete set of bands would give about the cell's 320 electrons, so 164 are missing, all in transitions above 23.51 eV. One electron's strength at the energy ΔE adds (4π e² ħ²/mV)/ΔE² = 2.55 eV²/ΔE² to the static permittivity. So the permittivity here is too low, by at most 164 × 2.55/23.51² = 0.75, and by less as far as those transitions lie higher.

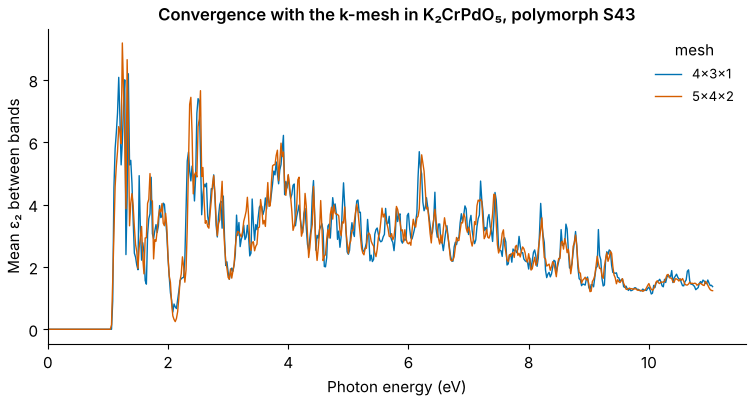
The mean ε₂ of transitions between bands on each k-mesh, as calculated, with no shift and no further smoothing.

#### The gap

The band edges were sought on the finer mesh and in a further run at the held density, at Γ and at the band edges' own points. These are VASP's levels in eV round the gap, where the edges and the least direct gap lie.

```
 k-point     2 :       0.0000    0.0000    0.5000
  band No.  band energies     occupation
    159       3.5593      2.00000
    160       3.6026      2.00000
    161       4.7280      0.00000
    162       4.7386      0.00000
 k-point     1 :       0.2000    0.5000    0.0000
  band No.  band energies     occupation
    159       3.5563      2.00000
    160       3.5669      2.00000
    161       4.6288      0.00000
    162       4.6950      0.00000
```

So r²SCAN+rVV10 has the valence top at (0, 0, 0.5) and the conduction bottom at (0.2, 0.5, 0), and its gap is 4.6288 − 3.6026 = 1.026 eV. The least direct gap is 1.062 eV, at (0.2, 0.5, 0).

A semilocal functional tends to make gaps too narrow, so the levels were calculated again in the hybrid HSE06. A gap needs fewer k-points than a spectrum does. It was run at 500 eV on a 3×3×2 mesh, with the band edges' own points added at no weight where the mesh lacks them. r²SCAN was run first with the same settings and no rVV10, to give the starting orbitals and a gap to compare with.

```
 k-point     5 :       0.0000    0.0000    0.5000
  band No.  band energies     occupation
    159       3.5845      2.00000
    160       3.6271      2.00000
    161       4.7469      0.00000
    162       4.7576      0.00000
 k-point     9 :       0.2500    0.3333    0.0000
  band No.  band energies     occupation
    159       3.5594      2.00000
    160       3.5801      2.00000
    161       4.6523      0.00000
    162       4.7133      0.00000
```

Its gap is 4.6523 − 3.6271 = 1.025 eV, and its least direct gap among these few points 1.072 eV. The hybrid then took these settings and cycles.

```
ENCUT = 500
NBANDS = 184
GGA = PE
LHFCALC = True
HFSCREEN = 0.20787
PRECFOCK = Fast
```

```
       N       E                     dE             d eps       ncg     rms          rms(c)
DAV:   1    -0.291150754646E+03   -0.29115E+03   -0.45690E+00  5704   0.268E+01    0.716E+00
DAV:   2    -0.290716508432E+03    0.43425E+00   -0.11888E+00  6232   0.194E+01    0.374E+00
DAV:   3    -0.290810538011E+03   -0.94030E-01   -0.28197E-01  6384   0.374E+00    0.318E+00
DAV:   4    -0.290772297567E+03    0.38240E-01   -0.12839E-01  5672   0.548E+00    0.207E+00
DAV:   5    -0.290774854599E+03   -0.25570E-02   -0.38203E-02  5544   0.195E+00    0.144E+00
DAV:   6    -0.290773182439E+03    0.16722E-02   -0.84694E-03  4440   0.145E+00    0.109E+00
DAV:   7    -0.290771343603E+03    0.18388E-02   -0.41160E-03  3232   0.100E+00    0.794E-01
DAV:   8    -0.290771031865E+03    0.31174E-03   -0.17768E-03  2384   0.465E-01
   1 F= -.29077103E+03 E0= -.29077103E+03  d E =-.288298E-56
```

These are its levels at every point that was run.

```
 k-point     1 :       0.0000    0.0000    0.0000
  band No.  band energies     occupation
    159       2.9155      2.00000
    160       2.9160      2.00000
    161       5.0681      0.00000
    162       5.0738      0.00000
 k-point     2 :       0.3333    0.0000    0.0000
  band No.  band energies     occupation
    159       2.8545      2.00000
    160       2.8882      2.00000
    161       4.9633      0.00000
    162       5.0429      0.00000
 k-point     3 :       0.0000    0.3333    0.0000
  band No.  band energies     occupation
    159       2.9021      2.00000
    160       2.9051      2.00000
    161       5.0463      0.00000
    162       5.0559      0.00000
 k-point     4 :       0.3333    0.3333    0.0000
  band No.  band energies     occupation
    159       2.8547      2.00000
    160       2.8971      2.00000
    161       4.9887      0.00000
    162       5.0495      0.00000
 k-point     5 :       0.0000    0.0000    0.5000
  band No.  band energies     occupation
    159       2.8957      2.00000
    160       2.9373      2.00000
    161       5.0682      0.00000
    162       5.0735      0.00000
 k-point     6 :       0.3333    0.0000    0.5000
  band No.  band energies     occupation
    159       2.8543      2.00000
    160       2.8848      2.00000
    161       4.9610      0.00000
    162       5.0327      0.00000
 k-point     7 :       0.0000    0.3333    0.5000
  band No.  band energies     occupation
    159       2.8914      2.00000
    160       2.9212      2.00000
    161       5.0521      0.00000
    162       5.0571      0.00000
 k-point     8 :       0.3333    0.3333    0.5000
  band No.  band energies     occupation
    159       2.8568      2.00000
    160       2.8908      2.00000
    161       4.9963      0.00000
    162       5.0440      0.00000
 k-point     9 :       0.2500    0.3333    0.0000
  band No.  band energies     occupation
    159       2.8890      2.00000
    160       2.8938      2.00000
    161       4.9680      0.00000
    162       5.0267      0.00000
```

The valence top lies at (0, 0, 0.5) and the conduction bottom at (0.333, 0, 0.5), so the gap is 4.9610 − 2.9373 = 2.024 eV. Among these points the least direct gap is 2.074 eV, at (0.25, 0.333, 0). At the same settings the hybrid thus changes the gap by +0.998 eV. Those settings, with no rVV10, a lower cutoff and fewer points, take the gap from r²SCAN+rVV10's 1.026 to 1.025 eV, which no error bar here covers. Against the gap of the spectrum's own bands, HSE06's lies 2.0237 − 1.0262 = 0.9975 eV higher. Moving all their empty levels up by that puts their least direct gap at 1.062 + 0.997 = 2.06 eV.

For an error bar both were run again on a 2×2×1 mesh. First r²SCAN, then HSE06:

```
 k-point     5 :       0.0000    0.0000    0.5000
  band No.  band energies     occupation
    159       3.5786      2.00000
    160       3.6209      2.00000
    161       4.7486      0.00000
    162       4.7601      0.00000
 k-point     6 :       0.2500    0.3333    0.0000
  band No.  band energies     occupation
    159       3.5528      2.00000
    160       3.5771      2.00000
    161       4.6549      0.00000
    162       4.7157      0.00000
```

```
 k-point     5 :       0.0000    0.0000    0.5000
  band No.  band energies     occupation
    159       2.8918      2.00000
    160       2.9327      2.00000
    161       5.0717      0.00000
    162       5.0770      0.00000
 k-point     6 :       0.2500    0.3333    0.0000
  band No.  band energies     occupation
    159       2.8877      2.00000
    160       2.8946      2.00000
    161       4.9670      0.00000
    162       5.0255      0.00000
```

Here the gaps are 4.6549 − 3.6209 = 1.034 eV and 4.9670 − 2.9327 = 2.034 eV, so the hybrid's change is +1.000 eV. HSE06's gaps on the two meshes differ by |2.0237 − 2.0343| = 0.0106 eV.

Heavy atoms' orbitals make up part of the band edges, so r²SCAN was also run with spinors and spin–orbit coupling, self-consistently on a 2×2×1 mesh with the band edges' own points added. Without the coupling it gave edges that are already printed above. These are the edges with it, where each level holds one electron.

```
 k-point     5 :       0.0000    0.0000    0.5000
  band No.  band energies     occupation
    317       3.6105      1.00000
    318       3.6105      1.00000
    319       3.6502      1.00000
    320       3.6502      1.00000
    321       4.7525      0.00000
    322       4.7525      0.00000
    323       4.7634      0.00000
    324       4.7634      0.00000
 k-point     6 :       0.2500    0.3333    0.0000
  band No.  band energies     occupation
    317       3.5852      1.00000
    318       3.5852      1.00000
    319       3.6104      1.00000
    320       3.6104      1.00000
    321       4.6581      0.00000
    322       4.6581      0.00000
    323       4.7196      0.00000
    324       4.7196      0.00000
```

The gap goes from 4.6549 − 3.6209 = 1.034 eV to 4.6581 − 3.6502 = 1.008 eV, a change of -0.026 eV. Added to HSE06's gap, that gives 2.00 eV. The spectrum below leaves the coupling out.

#### Which transitions are allowed

A transition's oscillator strength along an axis is f = ΔE |r|² / (ħ²/2m), with r the dipole between its two states, read from VASP's file WAVEDER. It is added up over degenerate levels, for one spin. ħ²/2m is 3.810 eV Å². Here and below, physical constants are CODATA's. V1 is the highest filled band and C1 the lowest empty one. Here a transition counts as allowed if f reaches 0.05 along some axis, as forbidden if it stays under 0.001, and as weak in between. These are the lowest at the points of the further run, among those from at most the 11 highest filled bands to at most the 7 lowest empty ones, with r²SCAN+rVV10's own energies.

At (0.2, 0.5, 0):

| ΔE (eV) | From | To | r² along x, y, z (Å²) | f along x | f along y | f along z | Kind |
| --- | --- | --- | --- | --- | --- | --- | --- |
| 1.062 | V1 (Pd d 55% and O p 39%) | C1 (Cr d 57%, O p 24% and Pd d 14%) | 0.0000, 0.3489, 0.0000 | 0.0000 | 0.0972 | 0.0000 | allowed |
| 1.073 | V2 (Pd d 56% and O p 38%) | C1 (Cr d 57%, O p 24% and Pd d 14%) | 0.0567, 0.0000, 0.0371 | 0.0160 | 0.0000 | 0.0104 | weak |
| 1.102 | V3 (Pd d 53% and O p 43%) | C1 (Cr d 57%, O p 24% and Pd d 14%) | 0.0000, 0.5872, 0.0000 | 0.0000 | 0.1699 | 0.0000 | allowed |
| 1.128 | V1 (Pd d 55% and O p 39%) | C2 (Cr d 56%, O p 25% and Pd d 15%) | 0.0516, 0.0000, 0.1158 | 0.0153 | 0.0000 | 0.0343 | weak |
| 1.133 | V4 (Pd d 54% and O p 40%) | C1 (Cr d 57%, O p 24% and Pd d 14%) | 0.0057, 0.0000, 0.0019 | 0.0017 | 0.0000 | 0.0006 | weak |
| 1.139 | V2 (Pd d 56% and O p 38%) | C2 (Cr d 56%, O p 25% and Pd d 15%) | 0.0000, 0.6423, 0.0000 | 0.0000 | 0.1920 | 0.0000 | allowed |
| 1.168 | V3 (Pd d 53% and O p 43%) | C2 (Cr d 56%, O p 25% and Pd d 15%) | 0.0010, 0.0000, 0.0658 | 0.0003 | 0.0000 | 0.0202 | weak |
| 1.199 | V4 (Pd d 54% and O p 40%) | C2 (Cr d 56%, O p 25% and Pd d 15%) | 0.0000, 0.0656, 0.0000 | 0.0000 | 0.0207 | 0.0000 | weak |
| 1.246 | V1 (Pd d 55% and O p 39%) | C3 (Cr d 64% and O p 27%) | 0.0000, 0.1479, 0.0000 | 0.0000 | 0.0484 | 0.0000 | weak |
| 1.256 | V2 (Pd d 56% and O p 38%) | C3 (Cr d 64% and O p 27%) | 0.0088, 0.0000, 0.0055 | 0.0029 | 0.0000 | 0.0018 | weak |
| 1.268 | V1 (Pd d 55% and O p 39%) | C4 (Cr d 65% and O p 28%) | 0.0001, 0.0000, 0.0038 | 0.0000 | 0.0000 | 0.0013 | weak |
| 1.279 | V2 (Pd d 56% and O p 38%) | C4 (Cr d 65% and O p 28%) | 0.0000, 0.0587, 0.0000 | 0.0000 | 0.0197 | 0.0000 | weak |

At (0, 0, 0.5):

| ΔE (eV) | From | To | r² along x, y, z (Å²) | f along x | f along y | f along z | Kind |
| --- | --- | --- | --- | --- | --- | --- | --- |
| 1.125 | V1 (Pd d 57% and O p 36%) | C1 (Cr d 56%, O p 28% and Pd d 14%) | 0.0000, 0.0000, 0.0000 | 0.0000 | 0.0000 | 0.0000 | forbidden |
| 1.136 | V1 (Pd d 57% and O p 36%) | C2 (Cr d 55%, O p 27% and Pd d 14%) | 0.0000, 0.0456, 0.0000 | 0.0000 | 0.0136 | 0.0000 | weak |
| 1.169 | V2 (Pd d 57% and O p 35%) | C1 (Cr d 56%, O p 28% and Pd d 14%) | 0.0000, 0.1678, 0.0000 | 0.0000 | 0.0515 | 0.0000 | allowed |
| 1.179 | V2 (Pd d 57% and O p 35%) | C2 (Cr d 55%, O p 27% and Pd d 14%) | 0.0000, 0.0000, 0.0000 | 0.0000 | 0.0000 | 0.0000 | forbidden |
| 1.214 | V3 (Pd d 52% and O p 44%) | C1 (Cr d 56%, O p 28% and Pd d 14%) | 0.0000, 0.0000, 0.0000 | 0.0000 | 0.0000 | 0.0000 | forbidden |
| 1.225 | V3 (Pd d 52% and O p 44%) | C2 (Cr d 55%, O p 27% and Pd d 14%) | 0.0500, 0.0000, 0.1186 | 0.0161 | 0.0000 | 0.0381 | weak |
| 1.228 | V4 (Pd d 51% and O p 44%) | C1 (Cr d 56%, O p 28% and Pd d 14%) | 0.0898, 0.0000, 0.0551 | 0.0289 | 0.0000 | 0.0178 | weak |
| 1.233 | V1 (Pd d 57% and O p 36%) | C3 (Cr d 65% and O p 27%) | 0.0000, 0.0000, 0.0000 | 0.0000 | 0.0000 | 0.0000 | forbidden |
| 1.236 | V1 (Pd d 57% and O p 36%) | C4 (Cr d 63% and O p 26%) | 0.1097, 0.0000, 0.2563 | 0.0356 | 0.0000 | 0.0832 | allowed |
| 1.239 | V4 (Pd d 51% and O p 44%) | C2 (Cr d 55%, O p 27% and Pd d 14%) | 0.0000, 0.0000, 0.0000 | 0.0000 | 0.0000 | 0.0000 | forbidden |
| 1.259 | V1 (Pd d 57% and O p 36%) | C5 (Cr d 63% and O p 29%) | 0.0000, 0.0000, 0.0000 | 0.0000 | 0.0000 | 0.0000 | forbidden |
| 1.277 | V2 (Pd d 57% and O p 35%) | C3 (Cr d 65% and O p 27%) | 0.0680, 0.0000, 0.1725 | 0.0228 | 0.0000 | 0.0578 | allowed |

At (0.25, 0.333, 0):

| ΔE (eV) | From | To | r² along x, y, z (Å²) | f along x | f along y | f along z | Kind |
| --- | --- | --- | --- | --- | --- | --- | --- |
| 1.075 | V1 (Pd d 54% and O p 40%) | C1 (Cr d 58%, O p 24% and Pd d 14%) | 0.0000, 0.0830, 0.0611 | 0.0000 | 0.0234 | 0.0173 | weak |
| 1.096 | V2 (Pd d 55% and O p 39%) | C1 (Cr d 58%, O p 24% and Pd d 14%) | 0.0272, 0.5505, 0.0240 | 0.0078 | 0.1583 | 0.0069 | allowed |
| 1.111 | V3 (Pd d 53% and O p 41%) | C1 (Cr d 58%, O p 24% and Pd d 14%) | 0.0001, 0.2766, 0.0011 | 0.0000 | 0.0806 | 0.0003 | allowed |
| 1.137 | V1 (Pd d 54% and O p 40%) | C2 (Cr d 56%, O p 25% and Pd d 15%) | 0.0242, 0.1560, 0.1084 | 0.0072 | 0.0465 | 0.0323 | weak |
| 1.147 | V4 (Pd d 53% and O p 41%) | C1 (Cr d 58%, O p 24% and Pd d 14%) | 0.0000, 0.0182, 0.0000 | 0.0000 | 0.0055 | 0.0000 | weak |
| 1.158 | V2 (Pd d 55% and O p 39%) | C2 (Cr d 56%, O p 25% and Pd d 15%) | 0.0045, 0.1972, 0.0022 | 0.0014 | 0.0599 | 0.0007 | allowed |
| 1.172 | V3 (Pd d 53% and O p 41%) | C2 (Cr d 56%, O p 25% and Pd d 15%) | 0.0019, 0.2943, 0.0382 | 0.0006 | 0.0906 | 0.0118 | allowed |
| 1.209 | V4 (Pd d 53% and O p 41%) | C2 (Cr d 56%, O p 25% and Pd d 15%) | 0.0001, 0.0666, 0.0011 | 0.0000 | 0.0211 | 0.0004 | weak |
| 1.245 | V1 (Pd d 54% and O p 40%) | C3 (Cr d 64% and O p 26%) | 0.0124, 0.1037, 0.0005 | 0.0040 | 0.0339 | 0.0002 | weak |
| 1.266 | V2 (Pd d 55% and O p 39%) | C3 (Cr d 64% and O p 26%) | 0.0296, 0.0054, 0.0007 | 0.0098 | 0.0018 | 0.0002 | weak |
| 1.268 | V1 (Pd d 54% and O p 40%) | C4 (Cr d 64% and O p 27%) | 0.0195, 0.0074, 0.0244 | 0.0065 | 0.0025 | 0.0081 | weak |
| 1.281 | V3 (Pd d 53% and O p 41%) | C3 (Cr d 64% and O p 26%) | 0.0054, 0.0813, 0.0012 | 0.0018 | 0.0273 | 0.0004 | weak |

At Γ:

| ΔE (eV) | From | To | r² along x, y, z (Å²) | f along x | f along y | f along z | Kind |
| --- | --- | --- | --- | --- | --- | --- | --- |
| 1.146 | V1 (Pd d 57% and O p 36%) | C1 (Cr d 56%, O p 27% and Pd d 13%) | 0.0000, 0.0000, 0.0000 | 0.0000 | 0.0000 | 0.0000 | forbidden |
| 1.152 | V2 (Pd d 57% and O p 34%) | C1 (Cr d 56%, O p 27% and Pd d 13%) | 0.0000, 0.1251, 0.0000 | 0.0000 | 0.0378 | 0.0000 | weak |
| 1.154 | V1 (Pd d 57% and O p 36%) | C2 (Cr d 55%, O p 28% and Pd d 15%) | 0.0000, 0.0628, 0.0000 | 0.0000 | 0.0190 | 0.0000 | weak |
| 1.160 | V2 (Pd d 57% and O p 34%) | C2 (Cr d 55%, O p 28% and Pd d 15%) | 0.0000, 0.0000, 0.0000 | 0.0000 | 0.0000 | 0.0000 | forbidden |
| 1.216 | V3 (Pd d 52% and O p 44%) | C1 (Cr d 56%, O p 27% and Pd d 13%) | 0.0000, 0.0000, 0.0000 | 0.0000 | 0.0000 | 0.0000 | forbidden |
| 1.224 | V3 (Pd d 52% and O p 44%) | C2 (Cr d 55%, O p 28% and Pd d 15%) | 0.0469, 0.0000, 0.1213 | 0.0151 | 0.0000 | 0.0390 | weak |
| 1.229 | V4 (Pd d 50% and O p 45%) | C1 (Cr d 56%, O p 27% and Pd d 13%) | 0.0946, 0.0000, 0.0529 | 0.0305 | 0.0000 | 0.0171 | weak |
| 1.237 | V4 (Pd d 50% and O p 45%) | C2 (Cr d 55%, O p 28% and Pd d 15%) | 0.0000, 0.0000, 0.0000 | 0.0000 | 0.0000 | 0.0000 | forbidden |
| 1.259 | V1 (Pd d 57% and O p 36%) | C3+4 (Cr d 64% and O p 27%) | 0.0657, 0.0000, 0.2767 | 0.0217 | 0.0000 | 0.0914 | allowed |
| 1.265 | V2 (Pd d 57% and O p 34%) | C3+4 (Cr d 64% and O p 27%) | 0.0925, 0.0000, 0.1355 | 0.0307 | 0.0000 | 0.0450 | weak |
| 1.274 | V1 (Pd d 57% and O p 36%) | C5 (Cr d 63% and O p 29%) | 0.0000, 0.1512, 0.0000 | 0.0000 | 0.0505 | 0.0000 | allowed |
| 1.280 | V2 (Pd d 57% and O p 34%) | C5 (Cr d 63% and O p 29%) | 0.0000, 0.0000, 0.0000 | 0.0000 | 0.0000 | 0.0000 | forbidden |

The lowest transition, at (0.2, 0.5, 0), goes from Pd d 55% and O p 39% to Cr d 57%, O p 24% and Pd d 14%. It is allowed, with f = 0.097 along y.

#### The spectrum

These are rows of VASP's imaginary part, every 0.1 eV and then every 0.5, on the 5×4×2 mesh, from just under the gap, before any shift.

```
  frequency dependent IMAGINARY DIELECTRIC FUNCTION (independent particle, no local field effects) density-density
     E(ev)      X         Y         Z        XY        YZ        ZX
    0.800000    0.000000    0.000000    0.000000    0.000000    0.000000    0.000000
    0.900000    0.000000    0.000000    0.000000    0.000000    0.000000    0.000000
    1.000000    0.000000    0.000000    0.000000    0.000000    0.000000    0.000000
    1.100000    0.531580    6.553224    1.699976    0.000000    0.000000   -0.622747
    1.200000    3.020424   16.090531    1.755469    0.000000    0.000000   -1.055808
    1.300000    1.846301    7.644297    0.761411    0.000000    0.000000   -0.480474
    1.400000    3.514168    8.050693    1.641790    0.000000    0.000000    0.093526
    1.500000    1.176443    1.607066    2.317851    0.000000    0.000000    1.222037
    1.600000    0.956713    2.983838    1.133797    0.000000    0.000000    0.238927
    1.700000    1.964611   12.157733    2.023824    0.000000    0.000000   -1.186835
    1.800000    2.546018    2.745008    2.031509    0.000000    0.000000   -1.050842
    1.900000    1.758239    8.956410    1.758842    0.000000    0.000000   -0.314784
    2.000000    1.738123    3.114691    2.367824    0.000000    0.000000    0.130231
    2.100000    0.131903    0.228735    0.469466    0.000000    0.000000   -0.148286
    2.200000    0.627848    2.969960    1.153457    0.000000    0.000000    0.116061
    2.300000    0.996830    3.231469    1.393283    0.000000    0.000000    0.325246
    2.400000    2.932439   12.347417    4.692240    0.000000    0.000000    0.352122
    2.500000    4.978877   10.027928    6.331646    0.000000    0.000000   -1.924570
    2.600000    4.273740    5.717371    2.776737    0.000000    0.000000   -0.307294
    2.700000    3.404233    3.749441    4.930850    0.000000    0.000000   -2.202047
    2.800000    3.168619    5.767694    1.723262    0.000000    0.000000   -0.068196
    2.900000    4.028257    5.410238    6.103735    0.000000    0.000000    1.308345
    3.000000    1.328875    0.940797    2.578769    0.000000    0.000000   -0.281302
    3.100000    1.159542    2.490148    2.333594    0.000000    0.000000   -0.340753
    3.200000    2.797895    3.803280    2.307326    0.000000    0.000000   -0.152731
    3.300000    2.616306    4.311239    4.141003    0.000000    0.000000    0.359989
    3.400000    1.970679    2.640291    3.794906    0.000000    0.000000    0.619868
    3.500000    1.420087    5.017409    3.798178    0.000000    0.000000    0.660737
    3.600000    1.691566    4.072882    4.994449    0.000000    0.000000    1.040243
    3.700000    2.286584    7.433525    1.730351    0.000000    0.000000    0.099647
    3.800000    4.963153    5.177158    5.252962    0.000000    0.000000   -0.099174
    3.900000    4.951746    4.960896    5.493680    0.000000    0.000000    0.866735
    4.000000    5.816351    5.350042    4.168913    0.000000    0.000000    0.225542
    4.100000    4.254541    2.767246    3.130787    0.000000    0.000000   -0.206547
    4.200000    3.550072    4.703830    2.589724    0.000000    0.000000   -0.510698
    4.300000    4.015425    4.557286    3.183606    0.000000    0.000000    0.882410
    4.400000    2.595833    4.816008    1.986559    0.000000    0.000000    0.338909
    4.500000    2.647897    2.477522    2.470790    0.000000    0.000000   -0.823766
    4.600000    3.164006    2.429550    1.320881    0.000000    0.000000    0.020682
    4.700000    5.119624    4.611827    2.493567    0.000000    0.000000    0.839496
    4.800000    4.295347    3.596230    3.045683    0.000000    0.000000    0.483432
    4.900000    3.793578    4.146948    2.934108    0.000000    0.000000   -0.063459
    5.000000    2.490269    1.812753    2.310803    0.000000    0.000000   -0.153212
    5.100000    2.991786    4.729937    2.598669    0.000000    0.000000    0.219572
    5.200000    3.504445    2.732029    2.989019    0.000000    0.000000   -0.292907
    5.300000    2.883315    1.730181    2.617283    0.000000    0.000000    0.316892
    5.400000    1.946083    2.663889    3.111545    0.000000    0.000000   -0.332831
    5.500000    3.634075    2.599159    2.612420    0.000000    0.000000    0.889807
    5.600000    4.941817    3.271296    2.579215    0.000000    0.000000    0.793261
    5.700000    4.192037    2.295022    2.691992    0.000000    0.000000    0.040745
    5.800000    6.277715    2.278924    3.634944    0.000000    0.000000   -0.474860
    5.900000    3.749925    4.434645    2.173511    0.000000    0.000000    0.736286
    6.000000    3.126808    2.272914    2.375268    0.000000    0.000000    1.108057
    6.100000    4.209805    3.597172    2.621796    0.000000    0.000000   -0.124172
    6.200000    5.634430    4.859779    3.620772    0.000000    0.000000    0.016364
    6.300000    5.896876    2.962860    2.581313    0.000000    0.000000    1.384648
    6.400000    5.220281    1.898871    2.669674    0.000000    0.000000    0.985792
    6.500000    3.623975    2.159414    3.047473    0.000000    0.000000    0.479868
    6.600000    2.728543    4.967167    3.272382    0.000000    0.000000   -0.259019
    6.700000    2.232694    2.192305    2.228433    0.000000    0.000000   -0.211294
    6.800000    2.783310    3.595837    2.621094    0.000000    0.000000    0.039877
    6.900000    3.496121    4.166534    2.709552    0.000000    0.000000   -0.305359
    7.000000    3.162330    2.872530    4.023452    0.000000    0.000000   -0.299189
    7.100000    3.750761    2.558418    4.340812    0.000000    0.000000   -0.353468
    7.200000    3.864364    2.699071    5.164893    0.000000    0.000000   -0.644338
    7.300000    4.038994    1.449823    4.466358    0.000000    0.000000   -0.274036
    7.400000    4.781408    1.579592    4.847330    0.000000    0.000000   -1.247064
    7.500000    3.058891    1.140026    3.003556    0.000000    0.000000    0.041983
    7.600000    3.191422    0.986243    4.108455    0.000000    0.000000    0.317607
    7.700000    2.686751    1.215583    2.943241    0.000000    0.000000    0.165535
    7.800000    4.254755    1.135959    3.058587    0.000000    0.000000    0.692109
    7.900000    4.113185    1.084167    2.854053    0.000000    0.000000    0.739713
    8.000000    2.621246    2.323981    2.869907    0.000000    0.000000    0.168146
    8.100000    1.951127    1.224853    3.899393    0.000000    0.000000   -0.138066
    8.200000    2.842968    2.716373    3.867077    0.000000    0.000000   -0.297380
    8.300000    2.296862    1.288513    2.383267    0.000000    0.000000    0.604810
    8.400000    2.466465    1.618783    2.222574    0.000000    0.000000    0.241499
    8.500000    1.918452    2.977207    2.120737    0.000000    0.000000   -0.122342
    8.600000    3.257297    2.889808    3.039678    0.000000    0.000000   -0.625942
    8.700000    1.950064    1.429508    1.835093    0.000000    0.000000   -0.000727
    8.800000    2.527454    3.055458    2.432678    0.000000    0.000000    0.275218
    8.900000    2.125307    1.260245    1.435304    0.000000    0.000000   -0.258371
    9.000000    1.677761    1.243147    1.562714    0.000000    0.000000   -0.067673
    9.100000    1.240241    3.031889    1.146309    0.000000    0.000000   -0.253822
    9.200000    1.815823    2.719142    1.336010    0.000000    0.000000   -0.036594
    9.300000    1.801167    4.262196    1.666109    0.000000    0.000000    0.054327
    9.400000    2.108199    2.047300    1.851617    0.000000    0.000000   -0.297846
    9.500000    1.560994    1.612744    1.358177    0.000000    0.000000    0.030734
    9.600000    1.326938    1.489394    1.368684    0.000000    0.000000    0.026384
    9.700000    1.100307    1.337692    1.400927    0.000000    0.000000   -0.007766
    9.800000    1.128678    1.185166    1.454461    0.000000    0.000000    0.068780
    9.900000    1.265309    1.045197    1.308264    0.000000    0.000000    0.010114
   10.000000    1.404741    1.409788    1.691868    0.000000    0.000000   -0.056724
   10.100000    1.397397    1.368462    1.482371    0.000000    0.000000   -0.034558
   10.200000    1.564708    1.492216    1.502183    0.000000    0.000000    0.100387
   10.300000    1.666149    2.035696    1.517229    0.000000    0.000000    0.182732
   10.400000    1.534352    1.585868    1.445068    0.000000    0.000000    0.064369
   10.500000    1.392024    1.646486    1.585198    0.000000    0.000000    0.026001
   10.600000    1.290444    1.615550    1.404689    0.000000    0.000000   -0.041496
   10.700000    1.281619    1.589789    1.488768    0.000000    0.000000    0.064720
   10.800000    1.156514    1.548729    1.476149    0.000000    0.000000   -0.061044
   10.900000    1.275479    1.464453    1.497687    0.000000    0.000000   -0.089751
   11.000000    1.260057    1.435940    1.288345    0.000000    0.000000   -0.003638
   11.500000    1.621519    1.206922    1.445917    0.000000    0.000000    0.034768
   12.000000    1.438436    1.283963    1.713248    0.000000    0.000000   -0.129930
   12.500000    1.043829    1.164302    1.218502    0.000000    0.000000   -0.012854
   13.000000    1.395167    1.040034    1.387303    0.000000    0.000000    0.144695
   13.500000    1.254088    1.063564    1.181096    0.000000    0.000000   -0.046826
   14.000000    1.233501    1.117077    1.086861    0.000000    0.000000   -0.023080
   14.500000    0.878503    0.910611    1.092716    0.000000    0.000000   -0.007127
   15.000000    1.053324    0.946911    0.933511    0.000000    0.000000   -0.005743
   15.500000    1.073209    1.012020    0.875055    0.000000    0.000000   -0.002384
   16.000000    0.948218    0.855506    0.983469    0.000000    0.000000    0.050098
   16.500000    0.876556    0.906268    0.875896    0.000000    0.000000    0.034412
   17.000000    0.826765    0.911494    0.874541    0.000000    0.000000    0.003143
   17.500000    0.844217    0.823906    0.766838    0.000000    0.000000   -0.025744
   18.000000    0.957397    0.959035    0.904782    0.000000    0.000000   -0.005925
   18.500000    0.951779    0.866618    0.868877    0.000000    0.000000    0.009364
   19.000000    1.032883    0.940814    1.007869    0.000000    0.000000    0.072418
   19.500000    0.971569    1.037558    1.021504    0.000000    0.000000    0.022818
   20.000000    1.447100    1.774951    1.384215    0.000000    0.000000   -0.082432
   20.500000    2.087951    2.445262    2.287945    0.000000    0.000000    0.118917
   21.000000    1.756961    1.771015    1.838131    0.000000    0.000000    0.041545
   21.500000    1.823545    1.994443    1.897053    0.000000    0.000000   -0.056065
   22.000000    2.122653    2.005197    1.503486    0.000000    0.000000    0.194215
   22.500000    2.173801    2.301964    1.952174    0.000000    0.000000    0.243197
   23.000000    2.233794    2.132795    2.415203    0.000000    0.000000    0.095662
   23.500000    2.183281    1.774805    2.234113    0.000000    0.000000   -0.233170
```

Every transition under 30 eV was moved up by the 0.997 eV that brings the gap to HSE06's, with its dipole kept, and ε₁ was found again. That takes the mean static permittivity from 6.73 to 5.36, with principal values from 4.61 to 6.61.

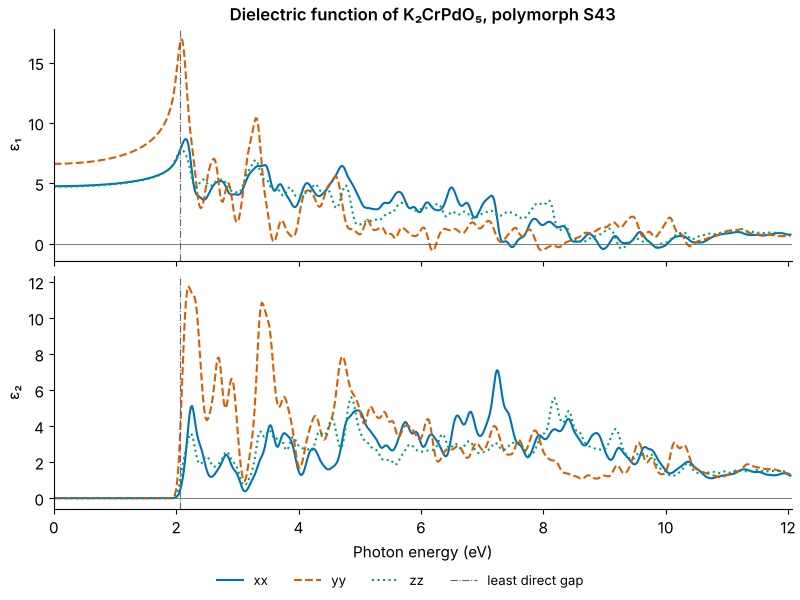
The real (top) and imaginary (bottom) diagonal parts of the dielectric tensor from independent transitions in r²SCAN+rVV10, moved up by 1.00 eV to HSE06's gap, smoothed by 0.05 eV.

The table gives the tensor that results, in the axes above, each value as a mean over 0.02 eV. The complex index is n + ik = √ε, the absorption coefficient is α = 4πk/λ, and the reflectance face on is |(√ε − 1)/(√ε + 1)|². In the table n, k and α are those of the mean of the tensor's diagonal, and R is the mean over its three principal polarisations.

| Energy (eV) | ε₁ xx | ε₁ yy | ε₁ zz | ε₁ xz | ε₂ xx | ε₂ yy | ε₂ zz | ε₂ xz | n | k | α (1/µm) | R (%) |
| --- | --- | --- | --- | --- | --- | --- | --- | --- | --- | --- | --- | --- |
| 0.0 | 4.75 | 6.61 | 4.71 | -0.12 | 0.00 | 0.00 | 0.00 | 0.00 | 2.315 | 0.000 | 0.00 | 15.6 |
| 0.5 | 4.80 | 6.73 | 4.76 | -0.12 | 0.00 | 0.00 | 0.00 | 0.00 | 2.330 | 0.000 | 0.00 | 15.8 |
| 1.0 | 4.97 | 7.15 | 4.92 | -0.15 | 0.00 | 0.00 | 0.00 | 0.00 | 2.383 | 0.000 | 0.00 | 16.5 |
| 1.1 | 5.02 | 7.28 | 4.98 | -0.16 | 0.00 | 0.00 | 0.00 | 0.00 | 2.400 | 0.000 | 0.00 | 16.8 |
| 1.2 | 5.08 | 7.45 | 5.04 | -0.18 | 0.00 | 0.00 | 0.00 | 0.00 | 2.420 | 0.000 | 0.00 | 17.0 |
| 1.3 | 5.15 | 7.65 | 5.11 | -0.19 | 0.00 | 0.00 | 0.00 | 0.00 | 2.444 | 0.000 | 0.00 | 17.3 |
| 1.4 | 5.24 | 7.89 | 5.20 | -0.21 | 0.00 | 0.00 | 0.00 | 0.00 | 2.472 | 0.000 | 0.00 | 17.7 |
| 1.5 | 5.35 | 8.19 | 5.31 | -0.24 | 0.00 | 0.00 | 0.00 | 0.00 | 2.507 | 0.000 | 0.00 | 18.2 |
| 1.6 | 5.48 | 8.58 | 5.44 | -0.27 | 0.00 | 0.00 | 0.00 | 0.00 | 2.549 | 0.000 | 0.00 | 18.7 |
| 1.7 | 5.65 | 9.09 | 5.61 | -0.32 | 0.00 | 0.00 | 0.00 | 0.00 | 2.604 | 0.000 | 0.00 | 19.4 |
| 1.8 | 5.88 | 9.81 | 5.85 | -0.39 | 0.00 | 0.00 | 0.00 | 0.00 | 2.679 | 0.000 | 0.00 | 20.4 |
| 1.9 | 6.21 | 10.94 | 6.20 | -0.51 | 0.00 | 0.00 | 0.00 | 0.00 | 2.790 | 0.000 | 0.00 | 21.7 |
| 2.0 | 6.81 | 13.23 | 6.90 | -0.77 | 0.00 | 0.00 | 0.00 | 0.00 | 2.997 | 0.000 | 0.00 | 24.1 |
| 2.1 | 8.38 | 19.94 | 7.99 | -1.51 | 0.62 | 7.51 | 1.81 | -0.71 | 3.511 | 0.472 | 10.04 | 29.6 |
| 2.2 | 9.85 | 8.73 | 7.37 | -1.33 | 3.25 | 13.66 | 1.96 | -1.25 | 3.110 | 1.011 | 22.55 | 30.7 |
| 2.3 | 3.29 | 10.44 | 4.70 | 2.42 | 2.61 | 9.40 | 1.38 | -0.57 | 2.621 | 0.851 | 19.85 | 23.7 |
| 2.4 | 3.90 | 3.17 | 5.18 | 1.35 | 3.42 | 7.86 | 1.62 | 0.12 | 2.238 | 0.961 | 23.37 | 22.4 |
| 2.5 | 3.51 | 6.38 | 4.83 | -0.19 | 1.15 | 2.46 | 2.48 | 1.19 | 2.260 | 0.449 | 11.39 | 16.7 |
| 2.6 | 4.83 | 7.49 | 4.95 | -1.16 | 1.01 | 3.53 | 1.22 | 0.22 | 2.432 | 0.395 | 10.41 | 18.1 |
| 2.7 | 4.96 | 5.05 | 4.87 | -0.50 | 1.88 | 10.86 | 1.93 | -1.14 | 2.442 | 1.001 | 27.39 | 23.6 |
| 2.8 | 4.96 | 4.75 | 5.33 | 0.33 | 2.92 | 3.09 | 2.58 | -1.50 | 2.322 | 0.617 | 17.52 | 19.2 |
| 2.9 | 3.80 | 4.30 | 4.13 | 0.95 | 1.70 | 8.45 | 1.71 | -0.32 | 2.208 | 0.895 | 26.30 | 20.2 |
| 3.0 | 3.96 | 0.65 | 3.63 | 0.19 | 1.66 | 2.97 | 2.15 | 0.12 | 1.775 | 0.636 | 19.35 | 15.5 |
| 3.1 | 4.60 | 4.47 | 4.97 | 0.24 | 0.16 | 0.27 | 0.49 | -0.18 | 2.164 | 0.071 | 2.23 | 13.6 |
| 3.2 | 6.00 | 8.48 | 6.35 | 0.13 | 0.65 | 2.95 | 1.15 | 0.09 | 2.652 | 0.298 | 9.68 | 20.9 |
| 3.3 | 6.47 | 11.77 | 7.80 | -0.04 | 1.05 | 3.59 | 1.59 | 0.32 | 2.967 | 0.350 | 11.69 | 24.6 |
| 3.4 | 5.85 | 3.29 | 4.35 | -0.16 | 2.56 | 11.59 | 4.00 | 0.12 | 2.453 | 1.233 | 42.50 | 27.0 |
| 3.5 | 7.23 | 3.60 | 5.95 | -0.49 | 4.67 | 9.64 | 5.28 | -1.48 | 2.664 | 1.226 | 43.49 | 29.3 |
| 3.6 | 3.30 | -0.59 | 4.18 | 0.47 | 3.67 | 5.72 | 2.76 | -0.44 | 1.865 | 1.086 | 39.62 | 23.8 |
| 3.7 | 5.97 | 2.26 | 4.52 | 0.70 | 3.26 | 3.79 | 4.29 | -1.84 | 2.229 | 0.848 | 31.78 | 21.5 |
| 3.8 | 3.92 | -0.11 | 3.91 | 1.90 | 3.19 | 5.48 | 1.73 | -0.14 | 1.857 | 0.934 | 35.96 | 21.8 |
| 3.9 | 3.02 | 0.01 | 4.33 | 0.21 | 3.72 | 5.02 | 5.01 | 0.97 | 1.956 | 1.172 | 46.34 | 24.4 |
| 4.0 | 3.31 | 1.77 | 4.16 | 0.20 | 1.29 | 0.99 | 2.69 | -0.32 | 1.814 | 0.457 | 18.52 | 10.5 |
| 4.1 | 5.26 | 4.89 | 4.22 | 0.67 | 1.24 | 2.68 | 2.58 | -0.33 | 2.242 | 0.483 | 20.08 | 16.9 |
| 4.2 | 4.62 | 4.41 | 3.99 | 1.22 | 2.80 | 4.02 | 2.27 | -0.06 | 2.195 | 0.690 | 29.38 | 18.0 |
| 4.3 | 3.79 | 3.31 | 5.67 | 0.97 | 2.64 | 4.74 | 4.15 | 0.40 | 2.235 | 0.860 | 37.48 | 20.4 |
| 4.4 | 4.31 | 3.52 | 4.29 | 0.72 | 1.99 | 2.64 | 3.73 | 0.58 | 2.115 | 0.659 | 29.40 | 16.5 |
| 4.5 | 4.88 | 5.28 | 4.80 | 1.14 | 1.38 | 4.65 | 3.76 | 0.74 | 2.339 | 0.697 | 31.79 | 19.5 |
| 4.6 | 5.55 | 6.18 | 2.14 | -0.75 | 1.71 | 4.37 | 4.33 | 0.79 | 2.281 | 0.760 | 35.44 | 21.6 |
| 4.7 | 6.84 | 4.25 | 3.85 | 0.04 | 2.53 | 7.71 | 1.92 | 0.22 | 2.387 | 0.849 | 40.43 | 22.3 |
| 4.8 | 5.25 | 1.01 | 5.40 | 0.19 | 4.88 | 6.60 | 5.31 | -0.03 | 2.313 | 1.210 | 58.88 | 27.4 |
| 4.9 | 4.81 | 0.97 | 1.84 | -0.43 | 5.45 | 5.61 | 5.62 | 0.55 | 2.080 | 1.336 | 66.34 | 27.4 |
| 5.0 | 4.11 | 0.52 | 1.66 | -0.76 | 5.52 | 5.24 | 4.01 | 0.12 | 1.930 | 1.275 | 64.62 | 25.6 |
| 5.1 | 2.91 | 2.48 | 2.13 | -0.17 | 4.00 | 2.98 | 3.04 | -0.23 | 1.827 | 0.914 | 47.25 | 17.1 |
| 5.2 | 2.63 | -0.33 | 1.41 | 0.44 | 3.67 | 4.38 | 2.58 | -0.41 | 1.580 | 1.122 | 59.11 | 21.3 |
| 5.3 | 2.26 | 0.74 | 1.19 | 0.42 | 3.88 | 4.46 | 3.18 | 0.59 | 1.656 | 1.159 | 62.28 | 21.4 |
| 5.4 | 3.99 | 2.49 | 2.25 | -0.01 | 2.75 | 5.71 | 2.07 | 0.44 | 1.933 | 0.908 | 49.71 | 18.0 |
| 5.5 | 3.51 | 1.96 | 3.04 | -0.50 | 2.77 | 2.68 | 2.57 | -0.91 | 1.835 | 0.729 | 40.65 | 14.4 |
| 5.6 | 4.31 | 0.16 | 3.31 | 1.17 | 3.22 | 2.42 | 1.42 | 0.03 | 1.746 | 0.673 | 38.21 | 16.3 |
| 5.7 | 4.78 | 1.50 | 3.43 | 0.48 | 4.48 | 4.30 | 2.36 | 0.71 | 2.020 | 0.918 | 53.06 | 19.7 |
| 5.8 | 2.33 | 1.13 | 3.38 | -0.11 | 4.13 | 3.77 | 3.16 | 0.50 | 1.818 | 1.014 | 59.62 | 19.8 |
| 5.9 | 3.70 | 0.69 | 2.79 | -0.23 | 3.77 | 3.83 | 2.72 | -0.08 | 1.814 | 0.948 | 56.69 | 19.2 |
| 6.0 | 2.36 | 1.27 | 2.93 | 0.20 | 2.60 | 2.38 | 2.42 | -0.08 | 1.655 | 0.746 | 45.34 | 13.6 |
| 6.1 | 3.92 | 1.33 | 2.82 | -0.32 | 3.06 | 4.88 | 2.59 | 0.16 | 1.886 | 0.930 | 57.52 | 19.0 |
| 6.2 | 2.70 | -1.35 | 2.87 | 0.77 | 3.45 | 2.67 | 2.82 | -0.23 | 1.533 | 0.971 | 61.03 | 23.7 |
| 6.3 | 2.74 | 1.17 | 3.63 | 0.35 | 3.03 | 1.93 | 2.98 | 0.28 | 1.756 | 0.754 | 48.16 | 14.4 |
| 6.4 | 3.18 | 1.46 | 1.89 | 0.60 | 1.99 | 2.90 | 3.28 | -0.33 | 1.682 | 0.809 | 52.49 | 15.5 |
| 6.5 | 5.23 | 1.03 | 2.99 | 0.80 | 3.69 | 2.59 | 2.61 | 0.89 | 1.918 | 0.772 | 50.87 | 16.7 |
| 6.6 | 3.58 | 1.09 | 2.14 | -0.07 | 4.89 | 3.44 | 2.70 | 0.78 | 1.815 | 1.013 | 67.76 | 19.1 |
| 6.7 | 3.03 | 0.69 | 2.99 | -0.76 | 3.86 | 2.30 | 2.78 | 0.10 | 1.726 | 0.862 | 58.57 | 16.8 |
| 6.8 | 3.29 | 1.79 | 2.48 | 0.25 | 6.04 | 2.20 | 3.55 | -0.41 | 1.895 | 1.036 | 71.40 | 19.0 |
| 6.9 | 1.84 | 1.45 | 2.18 | 0.98 | 3.46 | 3.77 | 2.19 | 0.70 | 1.652 | 0.951 | 66.48 | 16.9 |
| 7.0 | 3.20 | 1.18 | 2.52 | -0.45 | 3.41 | 2.36 | 2.46 | 1.06 | 1.715 | 0.801 | 56.82 | 15.2 |
| 7.1 | 3.26 | 2.01 | 2.54 | -0.05 | 4.15 | 3.26 | 2.56 | -0.10 | 1.847 | 0.900 | 64.75 | 17.1 |
| 7.2 | 5.55 | 0.91 | 2.99 | 0.39 | 6.32 | 4.84 | 3.59 | 0.04 | 2.120 | 1.159 | 84.58 | 24.4 |
| 7.3 | -0.48 | 0.11 | 2.41 | 0.33 | 5.91 | 3.10 | 2.59 | 1.45 | 1.517 | 1.274 | 94.24 | 23.4 |
| 7.4 | 0.95 | 1.03 | 2.74 | -0.87 | 5.19 | 2.05 | 2.65 | 1.02 | 1.616 | 1.019 | 76.42 | 18.5 |
| 7.5 | -0.81 | 1.19 | 2.45 | -0.98 | 3.52 | 2.11 | 3.03 | 0.48 | 1.411 | 1.023 | 77.78 | 20.5 |
| 7.6 | 0.54 | 1.09 | 2.21 | -1.01 | 2.76 | 4.73 | 3.15 | -0.24 | 1.589 | 1.115 | 85.90 | 21.6 |
| 7.7 | 0.44 | 0.63 | 2.03 | -0.14 | 2.23 | 2.21 | 2.24 | -0.21 | 1.320 | 0.844 | 65.83 | 14.6 |
| 7.8 | 2.01 | 1.15 | 2.69 | -0.25 | 2.66 | 3.67 | 2.46 | 0.01 | 1.653 | 0.886 | 70.08 | 16.1 |
| 7.9 | 2.18 | -0.27 | 3.58 | -0.49 | 3.58 | 4.03 | 2.73 | -0.31 | 1.693 | 1.018 | 81.49 | 21.1 |
| 8.0 | 1.52 | -0.52 | 3.01 | 0.10 | 3.17 | 2.67 | 3.94 | -0.26 | 1.558 | 1.045 | 84.77 | 21.7 |
| 8.1 | 2.11 | -0.29 | 4.15 | -0.13 | 3.76 | 2.38 | 4.18 | -0.27 | 1.727 | 0.996 | 81.75 | 21.7 |
| 8.2 | 1.58 | -0.08 | 1.09 | -0.49 | 4.07 | 2.49 | 5.93 | -0.78 | 1.599 | 1.302 | 108.19 | 24.9 |
| 8.3 | 1.54 | -0.18 | 1.11 | -0.45 | 3.93 | 1.36 | 4.23 | -0.26 | 1.433 | 1.108 | 93.19 | 22.1 |
| 8.4 | 1.44 | 0.24 | 2.23 | 0.20 | 4.81 | 1.52 | 5.00 | -1.08 | 1.629 | 1.160 | 98.75 | 21.2 |
| 8.5 | 0.28 | 0.44 | -0.08 | 0.77 | 3.20 | 1.14 | 3.04 | 0.08 | 1.159 | 1.062 | 91.47 | 19.9 |
| 8.6 | 0.06 | 0.41 | -0.42 | 0.25 | 3.16 | 0.96 | 3.89 | 0.32 | 1.158 | 1.152 | 100.41 | 21.2 |
| 8.7 | 0.65 | 1.14 | 0.23 | 0.04 | 2.79 | 1.29 | 2.96 | 0.20 | 1.248 | 0.941 | 82.93 | 15.7 |
| 8.8 | 0.58 | 0.79 | 0.38 | -0.06 | 3.98 | 1.12 | 2.86 | 0.51 | 1.284 | 1.033 | 92.12 | 17.2 |
| 8.9 | 0.16 | 1.14 | 0.72 | -0.37 | 4.04 | 1.02 | 2.84 | 0.63 | 1.303 | 1.011 | 91.17 | 16.5 |
| 9.0 | -0.43 | 1.27 | 0.98 | -0.32 | 2.62 | 1.71 | 2.85 | 0.09 | 1.240 | 0.965 | 88.05 | 17.8 |
| 9.1 | -0.05 | 1.60 | 1.33 | -0.16 | 1.90 | 1.21 | 3.72 | -0.10 | 1.310 | 0.869 | 80.15 | 15.6 |
| 9.2 | 1.03 | 1.52 | 0.54 | 0.22 | 2.99 | 2.55 | 4.20 | -0.47 | 1.490 | 1.091 | 101.69 | 19.2 |
| 9.3 | -0.01 | 1.34 | -0.32 | -0.11 | 2.38 | 1.26 | 2.45 | 0.64 | 1.094 | 0.928 | 87.47 | 17.4 |
| 9.4 | 0.04 | 2.18 | -0.05 | -0.22 | 2.41 | 1.85 | 2.22 | 0.23 | 1.225 | 0.881 | 83.95 | 17.4 |
| 9.5 | 0.50 | 2.26 | 0.78 | -0.36 | 1.83 | 2.80 | 2.17 | -0.10 | 1.368 | 0.830 | 79.87 | 14.6 |
| 9.6 | 1.43 | 0.37 | 0.08 | -0.26 | 2.82 | 3.11 | 2.72 | -0.33 | 1.338 | 1.078 | 104.87 | 20.0 |
| 9.7 | 0.04 | 1.09 | 0.38 | 0.46 | 2.04 | 1.46 | 1.95 | 0.13 | 1.092 | 0.830 | 81.64 | 15.1 |
| 9.8 | -0.17 | -0.27 | -0.54 | -0.58 | 2.66 | 2.63 | 2.52 | 0.21 | 1.072 | 1.215 | 120.68 | 25.8 |
| 9.9 | -0.20 | 1.03 | 0.02 | -0.29 | 2.01 | 1.29 | 1.44 | -0.23 | 0.973 | 0.813 | 81.56 | 16.0 |
| 10.0 | -0.25 | 1.50 | -0.17 | -0.04 | 1.55 | 1.22 | 1.52 | -0.07 | 0.958 | 0.747 | 75.67 | 16.5 |
| 10.1 | 0.47 | 2.57 | 0.44 | -0.03 | 1.27 | 2.89 | 1.13 | -0.23 | 1.278 | 0.689 | 70.56 | 11.8 |
| 10.2 | 0.54 | 0.37 | 0.82 | 0.15 | 1.77 | 2.61 | 1.39 | 0.01 | 1.137 | 0.846 | 87.48 | 13.7 |
| 10.3 | 0.65 | 0.38 | 1.00 | -0.17 | 1.82 | 3.76 | 1.69 | 0.06 | 1.263 | 0.958 | 100.03 | 15.8 |
| 10.4 | 0.07 | -0.49 | -0.02 | 0.31 | 2.08 | 2.02 | 1.85 | -0.29 | 0.960 | 1.034 | 108.97 | 21.8 |
| 10.5 | 0.12 | 0.17 | 0.57 | 0.02 | 1.59 | 1.60 | 1.38 | 0.03 | 0.958 | 0.794 | 84.49 | 14.3 |
| 10.6 | -0.02 | 0.25 | 0.63 | -0.03 | 1.31 | 1.44 | 1.37 | 0.04 | 0.920 | 0.748 | 80.33 | 13.9 |
| 10.7 | 0.33 | 0.45 | 0.89 | 0.05 | 1.11 | 1.35 | 1.43 | 0.00 | 0.991 | 0.654 | 70.89 | 10.3 |
| 10.8 | 0.65 | 0.61 | 0.71 | 0.01 | 1.14 | 1.21 | 1.45 | 0.07 | 1.020 | 0.619 | 67.80 | 8.6 |
| 10.9 | 0.74 | 0.78 | 0.97 | -0.11 | 1.25 | 1.07 | 1.34 | 0.00 | 1.074 | 0.567 | 62.69 | 7.2 |
| 11.0 | 0.84 | 1.01 | 0.76 | -0.04 | 1.38 | 1.38 | 1.61 | -0.02 | 1.132 | 0.642 | 71.58 | 8.7 |
| 11.1 | 0.91 | 1.25 | 1.16 | -0.05 | 1.37 | 1.40 | 1.47 | -0.02 | 1.204 | 0.587 | 66.00 | 7.5 |
| 11.2 | 1.02 | 1.08 | 0.91 | 0.10 | 1.56 | 1.47 | 1.51 | 0.10 | 1.187 | 0.638 | 72.39 | 8.5 |
| 11.3 | 0.77 | 1.30 | 0.92 | 0.05 | 1.67 | 2.04 | 1.52 | 0.19 | 1.226 | 0.710 | 81.35 | 10.3 |
| 11.4 | 0.70 | 0.74 | 0.95 | -0.09 | 1.52 | 1.62 | 1.43 | 0.07 | 1.121 | 0.678 | 78.32 | 9.6 |
| 11.5 | 0.81 | 0.75 | 0.89 | -0.15 | 1.41 | 1.66 | 1.59 | 0.01 | 1.134 | 0.685 | 79.85 | 9.8 |
| 11.6 | 0.58 | 0.68 | 0.86 | -0.01 | 1.29 | 1.62 | 1.41 | -0.04 | 1.074 | 0.670 | 78.78 | 9.6 |
| 11.7 | 0.74 | 0.75 | 0.89 | -0.12 | 1.30 | 1.60 | 1.51 | 0.07 | 1.110 | 0.661 | 78.44 | 9.2 |
| 11.8 | 0.85 | 0.64 | 0.88 | -0.13 | 1.18 | 1.57 | 1.50 | -0.06 | 1.098 | 0.644 | 77.03 | 8.9 |
| 11.9 | 0.90 | 0.62 | 0.84 | -0.10 | 1.30 | 1.46 | 1.49 | -0.09 | 1.096 | 0.645 | 77.75 | 8.9 |
| 12.0 | 0.68 | 0.60 | 0.70 | 0.13 | 1.27 | 1.42 | 1.29 | 0.01 | 1.036 | 0.641 | 77.94 | 9.1 |
| 12.5 | 0.98 | 0.87 | 1.07 | -0.21 | 1.56 | 1.18 | 1.44 | 0.02 | 1.157 | 0.604 | 76.53 | 7.9 |
| 13.0 | 0.83 | 1.04 | 1.07 | -0.09 | 1.45 | 1.35 | 1.71 | -0.13 | 1.178 | 0.638 | 84.10 | 8.6 |
| 13.5 | 0.82 | 0.93 | 0.67 | 0.15 | 1.04 | 1.18 | 1.22 | 0.00 | 1.051 | 0.545 | 74.58 | 6.8 |
| 14.0 | 1.03 | 0.87 | 0.87 | -0.06 | 1.38 | 1.06 | 1.39 | 0.12 | 1.118 | 0.571 | 80.99 | 7.1 |
| 14.5 | 0.83 | 0.77 | 0.77 | 0.03 | 1.24 | 1.06 | 1.16 | -0.06 | 1.045 | 0.553 | 81.23 | 6.9 |
| 15.0 | 0.73 | 0.77 | 0.70 | -0.01 | 1.22 | 1.12 | 1.08 | -0.02 | 1.023 | 0.558 | 84.76 | 7.1 |
| 15.5 | 0.93 | 0.91 | 0.86 | 0.00 | 0.90 | 0.91 | 1.08 | -0.01 | 1.053 | 0.457 | 71.80 | 4.8 |
| 16.0 | 1.07 | 0.95 | 0.89 | 0.02 | 1.07 | 0.95 | 0.93 | 0.00 | 1.084 | 0.453 | 73.41 | 4.7 |
| 16.5 | 1.06 | 0.92 | 0.99 | -0.02 | 1.06 | 0.99 | 0.87 | 0.00 | 1.091 | 0.446 | 74.50 | 4.5 |
| 17.0 | 0.88 | 1.08 | 1.07 | 0.06 | 0.94 | 0.81 | 0.98 | 0.04 | 1.089 | 0.418 | 72.08 | 4.1 |
| 17.5 | 1.01 | 1.17 | 0.96 | -0.02 | 0.89 | 0.91 | 0.89 | 0.03 | 1.100 | 0.407 | 72.11 | 3.9 |
| 18.0 | 1.09 | 1.21 | 1.11 | -0.02 | 0.83 | 0.90 | 0.88 | 0.00 | 1.132 | 0.384 | 70.04 | 3.5 |
| 18.5 | 1.17 | 1.19 | 1.21 | -0.04 | 0.84 | 0.83 | 0.78 | -0.03 | 1.146 | 0.356 | 66.77 | 3.1 |
| 19.0 | 1.25 | 1.28 | 1.22 | 0.03 | 0.95 | 0.96 | 0.90 | -0.01 | 1.185 | 0.394 | 75.81 | 3.8 |
| 19.5 | 1.35 | 1.37 | 1.40 | 0.03 | 0.95 | 0.86 | 0.87 | 0.01 | 1.226 | 0.364 | 71.94 | 3.6 |
| 20.0 | 1.42 | 1.60 | 1.51 | -0.03 | 1.03 | 0.94 | 1.02 | 0.07 | 1.289 | 0.387 | 78.35 | 4.4 |
| 20.5 | 1.58 | 1.84 | 1.69 | -0.07 | 0.98 | 1.04 | 1.03 | 0.02 | 1.356 | 0.374 | 77.73 | 4.7 |
| 21.0 | 1.76 | 2.36 | 1.91 | -0.10 | 1.45 | 1.77 | 1.39 | -0.08 | 1.506 | 0.511 | 108.82 | 7.9 |
| 21.5 | 1.33 | 1.42 | 1.74 | 0.13 | 2.10 | 2.45 | 2.33 | 0.12 | 1.456 | 0.788 | 171.68 | 12.5 |
| 22.0 | 1.54 | 0.90 | 1.07 | -0.16 | 1.85 | 1.84 | 1.92 | 0.05 | 1.299 | 0.720 | 160.49 | 10.7 |
| 22.5 | 0.95 | 0.67 | 0.75 | -0.11 | 1.84 | 2.00 | 1.89 | -0.05 | 1.195 | 0.799 | 182.22 | 12.5 |
| 23.0 | 0.78 | 0.49 | 0.94 | 0.25 | 2.12 | 2.01 | 1.51 | 0.19 | 1.175 | 0.801 | 186.66 | 12.6 |
| 23.5 | 0.52 | 0.40 | 0.74 | 0.03 | 2.22 | 2.36 | 1.99 | 0.26 | 1.186 | 0.923 | 219.94 | 15.7 |
| 24.0 | 0.02 | -0.03 | 0.16 | -0.22 | 2.23 | 2.13 | 2.38 | 0.11 | 1.072 | 1.049 | 255.11 | 20.6 |
| 24.5 | -0.48 | -0.55 | -0.12 | -0.16 | 2.20 | 1.77 | 2.26 | -0.23 | 0.929 | 1.118 | 277.60 | 25.8 |

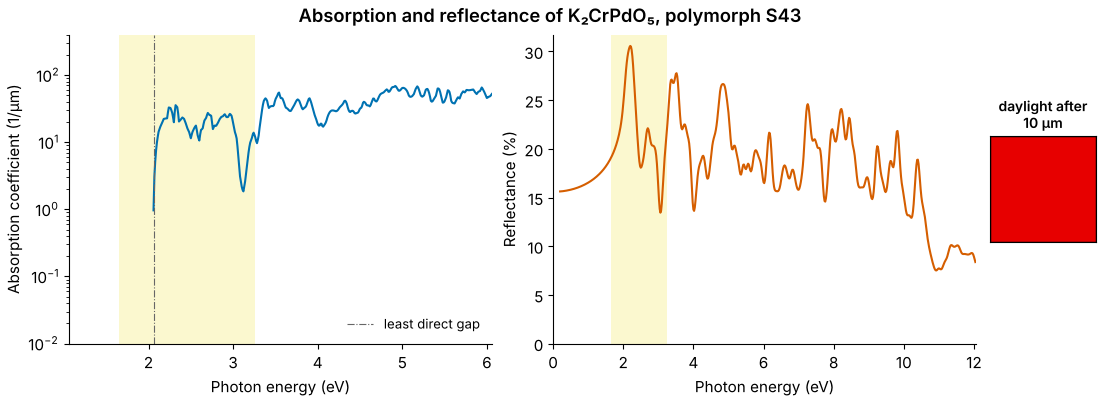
The absorption coefficient of the mean permittivity (left), and the reflectance face on as a mean over polarisations, smoothed by 0.05 eV (middle), moved up by 1.00 eV to HSE06's gap. Yellow marks the visible range. The square is the colour of daylight after 10 µm of the crystal, with no loss to reflection.

Daylight that has passed 10 µm of the crystal has the CIELAB coordinates L* 44, a* 86, b* 76, which is red. With no shift it has L* 0, a* 0, b* 0, which is black. Daylight and the eye are the CIE's standards, D65 and the observer of 1931.

These are the most prominent peaks of the mean ε₂ between bands below 12 eV, after smoothing by 0.1 eV. The shares are those of the transitions within 0.25 eV of each, by the shells on which they start and end.

| Energy (eV) | ε₂ | Largest shares |
| --- | --- | --- |
| 2.26 | 5.65 | Pd d → Cr d 33%, O p → Cr d 25% and Pd d → O p 14% |
| 3.48 | 5.30 | Pd d → Cr d 42%, Pd d → O p 20% and O p → Cr d 11% |
| 4.84 | 5.10 | O p → Cr d 40%, O p → O p 18% and Pd d → Cr d 15% |
| 7.24 | 4.10 | O p → Cr d 32%, O p → O p 21% and O p → Pd d 12% |
| 8.18 | 3.51 | O p → Cr d 30% and O p → O p 18% |
| 10.30 | 2.05 | O p → Cr d 16%, O p → O p 14% and O p → K s 9% |

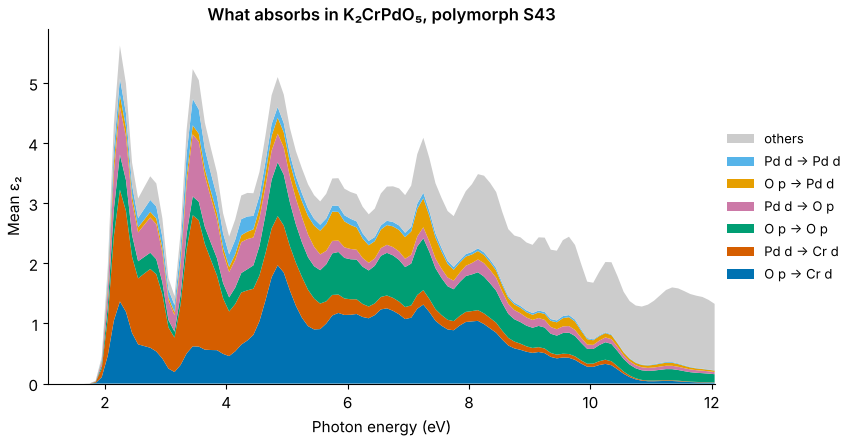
The mean ε₂, moved up by 1.00 eV to HSE06's gap, smoothed by 0.1 eV and split by the shells on which its transitions start and end. The shares are those at the coarser mesh's points, by the states' weights in the atoms' spheres.

#### Energy loss and films

A fast electron loses energy in proportion to −Im(1/ε), which peaks at a plasmon, where ε₁ passes through zero. A peak at which ε₁ stays far from zero comes from transitions between bands, and the main plasmon can lie above the range shown. Local fields, which are left out, move such peaks, and transitions above 30 eV count here only by their static part.

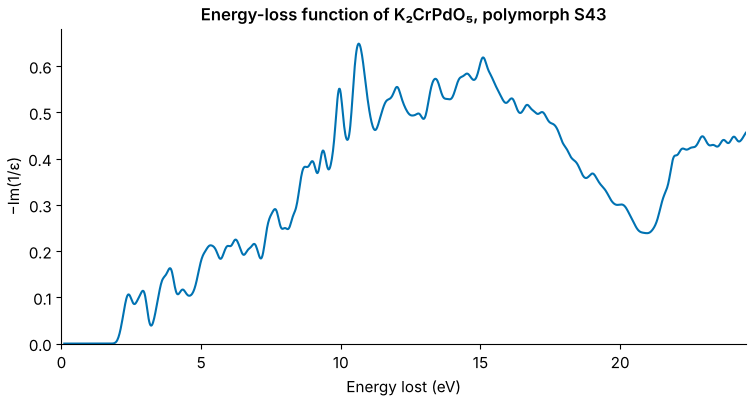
The loss function of the mean permittivity, as fast electrons would see it at small angles, moved up by 1.00 eV to HSE06's gap, smoothed by 0.1 eV.

| Peak (eV) | −Im(1/ε) | ε₁ there | ε₂ there |
| --- | --- | --- | --- |
| 2.92 | 0.11 | 3.83 | 3.39 |
| 9.96 | 0.55 | 0.37 | 1.59 |
| 10.64 | 0.65 | 0.46 | 1.28 |
| 12.02 | 0.55 | 0.70 | 1.27 |
| 15.10 | 0.62 | 0.73 | 1.07 |

A free-standing film of thickness d passes the share |(1 − r²) e^(iδ) / (1 − r² e^(2iδ))|² of the light, with r = (√ε − 1)/(√ε + 1) and δ = 2π √ε d/λ. The table gives it in %, for the mean permittivity.

| Wavelength (nm) | 50 nm | 200 nm | 1000 nm |
| --- | --- | --- | --- |
| 193 | 7.5 | 0.0 | 0.0 |
| 248 | 3.3 | 0.0 | 0.0 |
| 355 | 8.7 | 0.0 | 0.0 |
| 405 | 52.3 | 25.1 | 0.2 |
| 486 | 25.9 | 2.3 | 0.0 |
| 589 | 21.1 | 4.9 | 0.0 |
| 656 | 42.1 | 50.4 | 40.9 |
| 1064 | 70.1 | 92.4 | 50.3 |
| 1550 | 83.5 | 54.7 | 98.5 |
| 2500 | 93.0 | 56.6 | 86.6 |

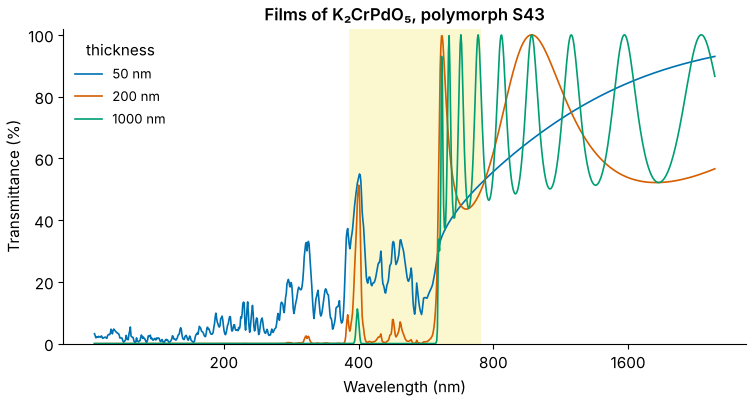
The transmittance of free-standing films of fine grains, with their interference fringes, moved up by 1.00 eV to HSE06's gap. Yellow marks the visible range.

#### Refractive index

Under the gap the principal indices are the roots of the tensor's eigenvalues, and the birefringence is the greatest less the least. The lattice's part, which lowers the index in the infrared, is left out.

| Wavelength (nm) | Least | Middle | Greatest | Mean | Birefringence |
| --- | --- | --- | --- | --- | --- |
| 656 | 2.382 | 2.580 | 3.286 | 2.749 | 0.905 |
| 1064 | 2.206 | 2.283 | 2.718 | 2.402 | 0.513 |
| 1550 | 2.173 | 2.237 | 2.633 | 2.347 | 0.460 |
| 2500 | 2.157 | 2.215 | 2.593 | 2.322 | 0.436 |
| 5000 | 2.150 | 2.206 | 2.576 | 2.311 | 0.426 |

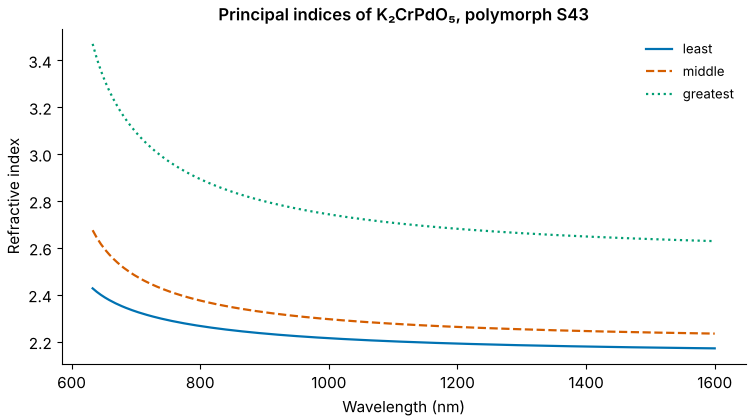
The three principal refractive indices where the crystal doesn't absorb by direct transitions, moved up by 1.00 eV to HSE06's gap. The lattice's part is left out.

Up to 1.54 eV the mean permittivity fits Sellmeier's form n² = 3.5741 + 1.7853 λ²/(λ² − 0.23279), with λ in µm, and misses by 1.0e-03 as a root mean square. From it come the group index, n − λ dn/dλ, and the dispersion of the group velocity, λ³/(2πc²) d²n/dλ². The lattice's part, which turns the dispersion negative in the infrared, is left out.

| Wavelength (nm) | Index | Group index | Dispersion (fs²/mm) |
| --- | --- | --- | --- |
| 1064 | 2.413 | 2.654 | 1788 |
| 1550 | 2.356 | 2.446 | 838 |
| 2500 | 2.330 | 2.361 | 428 |

#### Excitons

The gap is indirect, so this is the exciton between the two band edges, and not the one that light makes directly. The band structure's run gave the edges' curvatures along x, y and z, as inverse masses in units of the free electron's: 0.052, 0.042, 0.136 for holes and 0.016, 0.672, 0.194 for electrons. Their means are 0.077 and 0.294, so the reduced mass is μ = 1/(0.077 + 0.294) = 2.698. With the electronic permittivity ε = 5.36, the hydrogen model binds an exciton by 13.606 eV × μ/ε² = 1279 meV, at a radius of 0.529 Å × ε/μ = 1.1 Å. That radius is under 8 Å, the least at which the model is trusted here, so the number only says that the exciton is tightly bound.

#### As a solar absorber

A film of thickness d with a mirror behind it absorbs the share 1 − exp(−2αd) of each energy in the standard spectrum AM1.5G (ASTM G173, 1000 W/m²), which gives its short-circuit current J. Its dark current is taken as the emission of a perfect absorber with its gap of 2.0237 eV, without spin–orbit coupling, at 300 K: J₀ = 2πq (kT)³ (x² + 2x + 2) exp(−x)/(h³c²) = 1.73e-28 mA/cm², with q the electron's charge and x the gap over kT. So a weak edge lowers the current, and isn't allowed to raise the open-circuit voltage, V = kT ln(J/J₀ + 1)/q. The efficiency is the greatest power on the diode's curve, J × V × the fill factor, over the sunlight's. All the sunlight above the gap would give 14.1 mA/cm² and 22.3%, which is Shockley and Queisser's limit. Defects, reflection and transport are left out.

| Thickness (nm) | J (mA/cm²) | Share of the light above the gap (%) | V (V) | Fill factor | Efficiency (%) |
| --- | --- | --- | --- | --- | --- |
| 50 | 10.76 | 76 | 1.714 | 0.923 | 17.0 |
| 100 | 12.40 | 88 | 1.718 | 0.923 | 19.6 |
| 200 | 12.98 | 92 | 1.719 | 0.923 | 20.6 |
| 500 | 13.22 | 94 | 1.719 | 0.923 | 21.0 |
| 1000 | 13.27 | 94 | 1.719 | 0.923 | 21.1 |
| 2000 | 13.28 | 94 | 1.719 | 0.923 | 21.1 |
| 5000 | 13.28 | 94 | 1.719 | 0.923 | 21.1 |

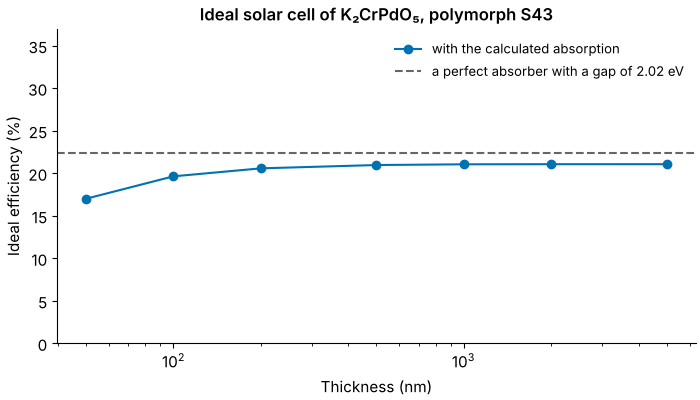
An ideal solar cell's efficiency against the film's thickness, with two passes of the light and a perfect absorber's dark current.

#### Error bars

Each value was found again from the coarser mesh's spectrum, and with the gap raised by its own error bar. Its error bar is the root of the sum of the two changes' squares. That covers the sampling of the Brillouin zone alone. The last column has each value with r²SCAN+rVV10's own gap, and so shows how much it hangs on the functional. Neither covers excitons, local fields or the lattice's motion.

|  | Finer mesh | Coarser mesh | Gap raised by its error bar | ± | With no shift |
| --- | --- | --- | --- | --- | --- |
| Mean electronic permittivity after the shift | 5.358 | 5.379 | 5.348 | 0.023 | 6.733 |
| Least principal permittivity | 4.614 | 4.630 | 4.607 | 0.018 | 5.487 |
| Greatest principal permittivity | 6.609 | 6.643 | 6.594 | 0.037 | 8.758 |
| Mean index at 1064 nm | 2.4021 | 2.4073 | 2.3989 | 0.0061 | – |
| Birefringence at 1064 nm without local fields | 0.5128 | 0.5175 | 0.5102 | 0.0054 | – |
| Energy at which absorption first reaches 1 per µm (eV) | 2.060 | 2.064 | 2.070 | 0.011 | 1.068 |
| Absorption 0.5 eV above the least direct gap (1/µm) | 17.79 | 13.83 | 16.51 | 4.16 | 10.54 |
| Absorption 1 eV above the least direct gap (1/µm) | 6.56 | 6.90 | 6.93 | 0.50 | 4.15 |
| Ideal solar efficiency of a 500 nm film (%) | 20.97 | 20.94 | 20.79 | 0.18 | 30.13 |
| Ideal solar efficiency of a 2 µm film (%) | 21.07 | 21.06 | 20.87 | 0.20 | 30.51 |
| Solar limit of a perfect absorber with the same gap (%) | 22.33 | 22.33 | 22.09 | 0.23 | 31.71 |
| Reflectance at 589 nm (%) | 29.70 | 31.09 | 29.36 | 1.43 | 15.13 |

The error bar of HSE06's gaps is the 0.0106 eV between its two meshes, and covers the mesh alone.

#### Limits

The shift rests on HSE06. Another hybrid can give another gap, which the error bars don't cover.

The exciton's radius is too small for the hydrogen model, so its binding is only a rough size.

Local fields differ between the axes, so they can change the birefringence by far more than its error bar here. A self-consistent response to a field includes them, and this spectrum doesn't.

HSE06's gap may not have fully settled, since a run with more cycles gives a slightly different one. The error bars don't cover that.



Further known sources of error: the limited number of empty bands; the electrons' incomplete convergence.

## The gap against temperature of K2CrPdO5 in polymorph S43

Structure: S43 (P21/m), 36 atoms

Atoms move even at 0 K, and that moves the band edges. The shift is found here by freezing the motion. In a supercell every phonon is given its root mean square amplitude at a temperature, with a random sign, and DFT gives the levels of that one arrangement. Each pattern of signs is calculated forward and reversed, which cancels every term that is odd in the displacements, and several patterns show how much is left of the cross terms between modes. The same signs serve at every temperature. Freezing the atoms is sound between levels that lie far more than a phonon's energy apart, and is rough for closer ones.

The levels are from VASP with r²SCAN+rVV10 at a cutoff of 500 eV. The density is summed at the one wave vector (¼, ¼, ¼) of the supercell, which can split degenerate levels a little, and the wave vectors of the band edges are added with no weight. The weighted point alone sets the Fermi level, so the occupations that VASP prints at the others mean nothing, and the edges are found by counting bands. Only differences from the same supercell at rest are used. A single edge's shift is measured from the cell's mean electrostatic potential, and only the gap's is free of that reference.

### The supercells and their phonons

A displaced supercell samples only the phonons whose waves fit it, so it should be wide in every direction. Among the multiples of the cell of its size, the roundest was taken, and a smaller one to show how much the size matters.

| Supercell | Atoms | Rows, in the cell's vectors | Lengths (Å) | Volume (Å³) |
| --- | --- | --- | --- | --- |
| Main | 144 | −2 −1 0; −2 1 0; 0 0 −1 | 13.04, 13.04, 13.86 | 2165 |
| Small | 72 | −1 −1 0; −1 1 0; 0 0 −1 | 9.01, 9.01, 13.86 | 1083 |

The phonons come from PET-MAD, a potential learned from r²SCAN, which is the one meant here unless another is named, by displacements of 0.02 Å at DFT's lattice. Its atoms were first relaxed, and moved by at most 0.044 Å. The modes are then laid on DFT's own positions. The main supercell has 429 modes besides the translations, all real. Their frequencies in THz are:

```
0.74 1.18 1.18 1.23 1.51 1.53 1.53 1.54 1.54 1.64 1.64 1.72 1.75 1.77 1.84 1.84
1.85 1.87 1.88 1.88 1.91 1.92 1.93 1.93 1.93 1.99 2.02 2.05 2.08 2.08 2.10 2.10
2.19 2.23 2.23 2.24 2.24 2.25 2.27 2.28 2.35 2.36 2.46 2.46 2.46 2.50 2.53 2.53
2.60 2.60 2.61 2.65 2.65 2.65 2.66 2.69 2.70 2.83 2.83 2.86 2.86 2.87 2.87 2.91
2.91 2.96 2.96 3.08 3.08 3.08 3.08 3.17 3.18 3.20 3.22 3.22 3.23 3.26 3.26 3.31
3.31 3.32 3.35 3.37 3.41 3.41 3.43 3.44 3.45 3.45 3.45 3.48 3.50 3.50 3.50 3.52
3.57 3.58 3.58 3.60 3.62 3.63 3.63 3.71 3.71 3.72 3.73 3.73 3.74 3.75 3.75 3.82
3.83 3.84 3.85 3.86 3.86 3.87 3.89 3.92 3.92 3.98 3.99 4.00 4.01 4.09 4.09 4.10
4.10 4.12 4.15 4.16 4.16 4.22 4.22 4.23 4.24 4.24 4.25 4.25 4.30 4.34 4.38 4.39
4.39 4.42 4.42 4.46 4.46 4.47 4.52 4.52 4.53 4.54 4.54 4.55 4.57 4.60 4.70 4.70
4.76 4.76 4.76 4.76 4.79 4.79 4.83 4.86 4.86 4.92 4.92 4.92 4.96 4.98 4.98 5.04
5.06 5.06 5.16 5.19 5.29 5.29 5.29 5.30 5.40 5.40 5.42 5.43 5.48 5.50 5.57 5.58
5.58 5.66 5.73 5.73 5.75 5.76 5.77 5.85 5.87 5.87 5.87 5.91 5.91 5.94 5.96 6.11
6.12 6.24 6.24 6.26 6.26 6.30 6.35 6.40 6.40 6.42 6.42 6.47 6.47 6.50 6.58 6.58
6.68 6.68 6.73 7.12 7.15 7.24 7.24 7.26 7.26 7.41 7.42 7.44 7.44 7.48 7.48 7.55
7.58 7.59 7.66 7.91 7.92 7.96 7.97 8.93 8.93 8.94 8.94 9.33 9.44 10.00 10.03 10.11
10.12 10.13 10.16 10.16 10.18 10.20 10.20 10.24 10.24 10.24 10.29 10.31 10.31 10.35 10.35 10.38
10.38 10.43 10.45 10.45 10.46 10.46 10.46 10.48 10.50 10.51 10.51 10.64 10.65 11.23 11.27 11.34
11.34 11.37 11.38 11.40 11.40 11.47 11.48 11.48 11.53 11.53 11.56 11.69 11.76 11.95 11.95 11.98
11.98 12.12 12.12 12.13 12.14 12.15 12.19 12.20 12.20 12.26 12.26 12.27 12.27 12.34 12.43 12.43
12.43 12.52 12.54 12.54 12.61 12.66 12.68 12.79 12.79 12.93 12.93 13.01 13.03 13.90 13.92 14.38
14.38 14.38 14.38 15.35 15.38 15.39 15.41 16.15 16.15 16.20 16.20 16.24 16.28 16.64 16.78 16.85
16.85 16.86 16.86 17.52 17.55 17.74 17.74 18.30 18.30 18.32 18.32 18.57 18.62 25.59 25.63 25.73
25.82 25.84 25.84 25.89 25.89 25.98 25.98 26.09 26.09 26.14 26.20 26.25 26.30 26.41 26.44 26.64
26.64 26.91 26.91 26.97 27.08 27.10 27.12 27.18 27.18 27.19 27.20 27.20 27.25 27.27 27.28 27.34
27.36 27.36 27.46 27.50 27.50 27.62 27.68 27.72 27.72 27.84 27.84 27.93 27.96 28.28 28.30 28.30
28.32 28.36 28.37 28.37 28.39 28.41 28.41 28.66 28.68 28.68 28.80 28.85 28.85
```

A mode of angular frequency ω has the mean square amplitude σ² = (ħ/2ω) coth(ħω/2kT), in coordinates weighted by the square root of the mass. Summed over the modes, that gives each element's root mean square displacement along one axis, in pm:

| T (K) | O | K | Cr | Pd |
| --- | --- | --- | --- | --- |
| 0 | 6.9 | 6.1 | 4.0 | 3.5 |
| 75 | 8.2 | 7.2 | 4.8 | 4.4 |
| 150 | 10.2 | 9.2 | 6.0 | 5.8 |
| 300 | 13.8 | 12.6 | 8.2 | 8.0 |
| 600 | 19.2 | 17.7 | 11.4 | 11.2 |

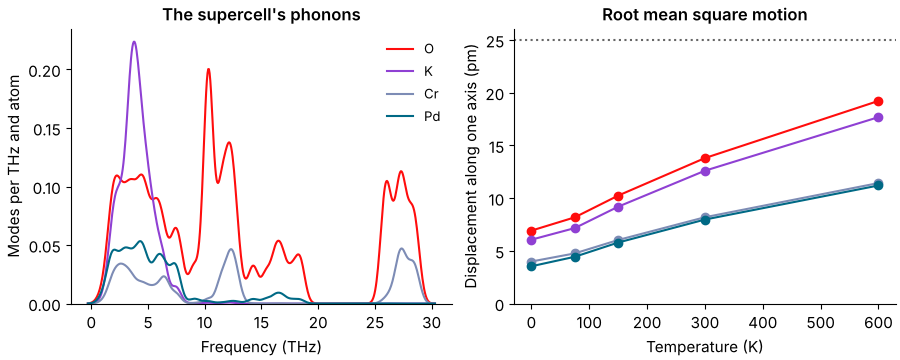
The phonons from which the supercell of 144 atoms is displaced, divided among the elements by their shares of each mode's kinetic energy (left), and each element's harmonic motion (right). Temperatures at which any element passes the dotted line aren't used.

Harmonic motion is taken as a guide only up to 25 pm, and the supercells are displaced as at 0, 300 and 600 K.

### The main supercell, of 144 atoms

At rest its 1280 electrons fill 640 bands. VASP's settings, its cycles and its levels round the gap were:

```
ENCUT = 500
EDIFF = 4.32e-05
NBANDS = 770
ISMEAR = 0
SIGMA = 0.02
METAGGA = R2SCAN
LUSE_VDW = True
BPARAM = 11.95
CPARAM = 0.0093
ISYM = -1
```

```
       N       E                     dE             d eps       ncg     rms          rms(c)
DAV:   1    -0.157648916244E+04   -0.15765E+04   -0.28097E+01  8190   0.297E+01    0.157E+01
DAV:   2    -0.158736384647E+04   -0.10875E+02   -0.17834E+01  8460   0.468E+01    0.474E+01
DAV:   3    -0.157324191923E+04    0.14122E+02   -0.21104E+01  8430   0.430E+01    0.718E+00
DAV:   4    -0.157356351627E+04   -0.32160E+00   -0.26221E+00  8775   0.696E+00    0.562E+00
DAV:   5    -0.157338175879E+04    0.18176E+00   -0.46135E-01  9120   0.464E+00    0.465E+00
DAV:   6    -0.157309002103E+04    0.29174E+00   -0.37147E-01  8655   0.450E+00    0.197E+00
DAV:   7    -0.157308069222E+04    0.93288E-02   -0.26532E-01  8985   0.254E+00    0.158E+00
DAV:   8    -0.157308163827E+04   -0.94605E-03   -0.58793E-02  8745   0.160E+00    0.146E+00
DAV:   9    -0.157307510333E+04    0.65349E-02   -0.15374E-02  8370   0.105E+00    0.983E-01
DAV:  10    -0.157307199241E+04    0.31109E-02   -0.30352E-02  8400   0.829E-01    0.328E-01
DAV:  11    -0.157307142710E+04    0.56531E-03   -0.55796E-03  8505   0.652E-01    0.278E-01
DAV:  12    -0.157307071067E+04    0.71643E-03   -0.18880E-03  7815   0.315E-01    0.950E-02
DAV:  13    -0.157307074394E+04   -0.33272E-04   -0.49074E-04  7155   0.114E-01    0.614E-02
DAV:  14    -0.157307073189E+04    0.12057E-04   -0.80647E-05  3960   0.101E-01
   1 F= -.15730707E+04 E0= -.15730707E+04  d E =-.175829E-21
```

```
 k-point     2 :       0.0000    0.0000   -0.5000
  band No.  band energies     occupation
    635       3.5425      2.00000
    636       3.5426      2.00000
    637       3.5468      2.00000
    638       3.5470      2.00000
    639       3.5618      2.00000
    640       3.6053      2.00000
    641       4.6550      0.00000
    642       4.6551      0.00000
    643       4.6784      0.00000
    644       4.6786      0.00000
    645       4.7122      0.00000
    646       4.7123      0.00000
 k-point     3 :       0.1667   -0.1667    0.0000
  band No.  band energies     occupation
    635       3.5376      2.00000
    636       3.5377      2.00000
    637       3.5585      2.00000
    638       3.5587      2.00000
    639       3.5771      2.00000
    640       3.5828      2.00000
    641       4.6322      0.00000
    642       4.6323      0.00000
    643       4.6939      0.00000
    644       4.6941      0.00000
    645       4.7184      0.00000
    646       4.7221      0.00000
```
The first 16 valence levels, from the gap outwards: 3.6053 3.5618 3.5470 3.5468 3.5426 3.5425 3.5240 3.5239 3.5173 3.5102 3.5096 3.5035 3.4992 3.4991 3.4347 3.4341
The first 25 conduction levels, from the gap outwards: 4.6322 4.6323 4.6939 4.6941 4.7184 4.7221 4.7221 4.7510 4.7845 4.7846 4.8018 4.8023 4.8210 4.8245 4.8249 4.8501 4.8536 4.8894 4.9032 4.9034 4.9076 4.9081 4.9236 4.9237 4.9421

In the supercell's zone the valence edge lies at (0, 0, −0.5), and the conduction edge at (0.167, −0.167, 0). The gap at rest is 4.6322 − 3.6053 = 1.0269 eV, the energy is −1573.0707 eV, and the root mean square force 0.007 eV/Å.

Vibrations mix levels that are closer than a phonon's energy, which here reaches 119 meV. So each edge is followed as the mean of a group of levels, cut off at the widest spacing that starts within 100 meV of the edge and ends beyond 35 meV. That is one level for the valence edge, at 3.6053 eV, and the mean of 2 levels within 0.000 eV for the conduction edge, at 4.6322 eV. Their separation at rest is 1.0269 eV, and its change is taken as the gap's shift.

#### Main supercell at 0 K

Pattern 1, forward: 14 cycles, energy −1568.5928 eV, root mean square force 0.903 eV/Å.

```
 k-point     2 :       0.0000    0.0000   -0.5000
  band No.  band energies     occupation
    635       3.5788      2.00000
    636       3.5966      2.00000
    637       3.6033      2.00000
    638       3.6499      2.00000
    639       3.7085      2.00000
    640       3.7359      2.00000
    641       4.5268      0.00000
    642       4.5529      0.00000
    643       4.6210      0.00000
    644       4.6487      0.00000
    645       4.6704      0.00000
    646       4.6827      0.00000
 k-point     3 :       0.1667   -0.1667    0.0000
  band No.  band energies     occupation
    635       3.5850      2.00000
    636       3.5894      2.00000
    637       3.6057      2.00000
    638       3.6487      2.00000
    639       3.7055      2.00000
    640       3.7369      2.00000
    641       4.5235      0.00000
    642       4.5494      0.00000
    643       4.6159      0.00000
    644       4.6479      0.00000
    645       4.6686      0.00000
    646       4.6851      0.00000
```
The first 16 valence levels, from the gap outwards: 3.7359 3.7085 3.6499 3.6033 3.5966 3.5788 3.5690 3.5483 3.5251 3.5006 3.4629 3.4474 3.4385 3.4136 3.3975 3.3431
The first 25 conduction levels, from the gap outwards: 4.5235 4.5494 4.6159 4.6479 4.6686 4.6851 4.7139 4.7253 4.7421 4.7619 4.7870 4.8039 4.8256 4.8429 4.8621 4.8707 4.8817 4.8913 4.9034 4.9196 4.9376 4.9536 4.9755 4.9907 5.0120

Pattern 1, reversed: 14 cycles, energy −1568.4497 eV, root mean square force 0.865 eV/Å.

```
 k-point     2 :       0.0000    0.0000   -0.5000
  band No.  band energies     occupation
    635       3.5384      2.00000
    636       3.5496      2.00000
    637       3.5866      2.00000
    638       3.5935      2.00000
    639       3.6243      2.00000
    640       3.7114      2.00000
    641       4.4650      0.00000
    642       4.4954      0.00000
    643       4.5416      0.00000
    644       4.6040      0.00000
    645       4.6101      0.00000
    646       4.6290      0.00000
 k-point     3 :       0.1667   -0.1667    0.0000
  band No.  band energies     occupation
    635       3.5417      2.00000
    636       3.5463      2.00000
    637       3.5828      2.00000
    638       3.5977      2.00000
    639       3.6245      2.00000
    640       3.7109      2.00000
    641       4.4615      0.00000
    642       4.4919      0.00000
    643       4.5422      0.00000
    644       4.5950      0.00000
    645       4.6210      0.00000
    646       4.6312      0.00000
```
The first 16 valence levels, from the gap outwards: 3.7114 3.6243 3.5935 3.5866 3.5496 3.5384 3.5134 3.4983 3.4762 3.4717 3.4519 3.4469 3.4275 3.3630 3.3478 3.2929
The first 25 conduction levels, from the gap outwards: 4.4615 4.4919 4.5422 4.5950 4.6210 4.6312 4.6431 4.6646 4.6746 4.6854 4.7077 4.7244 4.7357 4.7515 4.7619 4.7734 4.7824 4.7911 4.8165 4.8400 4.8511 4.8821 4.8937 4.9132 4.9185

Pattern 2, forward: 14 cycles, energy −1568.4415 eV, root mean square force 0.928 eV/Å.

```
 k-point     2 :       0.0000    0.0000   -0.5000
  band No.  band energies     occupation
    635       3.5385      2.00000
    636       3.5513      2.00000
    637       3.5570      2.00000
    638       3.5907      2.00000
    639       3.6265      2.00000
    640       3.6476      2.00000
    641       4.4920      0.00000
    642       4.5362      0.00000
    643       4.5384      0.00000
    644       4.5592      0.00000
    645       4.5867      0.00000
    646       4.6133      0.00000
 k-point     3 :       0.1667   -0.1667    0.0000
  band No.  band energies     occupation
    635       3.5457      2.00000
    636       3.5477      2.00000
    637       3.5553      2.00000
    638       3.5922      2.00000
    639       3.6333      2.00000
    640       3.6392      2.00000
    641       4.4891      0.00000
    642       4.5181      0.00000
    643       4.5421      0.00000
    644       4.5703      0.00000
    645       4.5838      0.00000
    646       4.6082      0.00000
```
The first 16 valence levels, from the gap outwards: 3.6476 3.6265 3.5907 3.5570 3.5513 3.5385 3.5285 3.5240 3.5062 3.4978 3.4603 3.4437 3.4354 3.4035 3.4003 3.3794
The first 25 conduction levels, from the gap outwards: 4.4891 4.5181 4.5421 4.5703 4.5838 4.6082 4.6355 4.6581 4.6876 4.7213 4.7435 4.7523 4.7615 4.7812 4.7885 4.8131 4.8238 4.8424 4.8556 4.8758 4.8990 4.9052 4.9320 4.9420 4.9630

Pattern 2, reversed: 15 cycles, energy −1568.6520 eV, root mean square force 0.894 eV/Å.

```
 k-point     2 :       0.0000    0.0000   -0.5000
  band No.  band energies     occupation
    635       3.5637      2.00000
    636       3.5789      2.00000
    637       3.6096      2.00000
    638       3.6266      2.00000
    639       3.6320      2.00000
    640       3.6713      2.00000
    641       4.4807      0.00000
    642       4.5072      0.00000
    643       4.5514      0.00000
    644       4.5585      0.00000
    645       4.6044      0.00000
    646       4.6371      0.00000
 k-point     3 :       0.1667   -0.1667    0.0000
  band No.  band energies     occupation
    635       3.5621      2.00000
    636       3.5752      2.00000
    637       3.6121      2.00000
    638       3.6280      2.00000
    639       3.6366      2.00000
    640       3.6649      2.00000
    641       4.4737      0.00000
    642       4.5115      0.00000
    643       4.5440      0.00000
    644       4.5586      0.00000
    645       4.6075      0.00000
    646       4.6373      0.00000
```
The first 16 valence levels, from the gap outwards: 3.6713 3.6320 3.6266 3.6096 3.5789 3.5637 3.5363 3.5262 3.5153 3.5115 3.5032 3.4845 3.4771 3.4696 3.4250 3.3952
The first 25 conduction levels, from the gap outwards: 4.4737 4.5115 4.5440 4.5586 4.6075 4.6373 4.6582 4.6763 4.7138 4.7284 4.7413 4.7518 4.7645 4.7806 4.8135 4.8278 4.8435 4.8632 4.8938 4.9199 4.9343 4.9362 4.9461 4.9618 4.9782

Pattern 3, forward: 17 cycles, energy −1568.5916 eV, root mean square force 0.876 eV/Å.

```
 k-point     2 :       0.0000    0.0000   -0.5000
  band No.  band energies     occupation
    635       3.5666      2.00000
    636       3.5706      2.00000
    637       3.6027      2.00000
    638       3.6639      2.00000
    639       3.6870      2.00000
    640       3.7110      2.00000
    641       4.5236      0.00000
    642       4.5856      0.00000
    643       4.6052      0.00000
    644       4.6174      0.00000
    645       4.6411      0.00000
    646       4.6720      0.00000
 k-point     3 :       0.1667   -0.1667    0.0000
  band No.  band energies     occupation
    635       3.5654      2.00000
    636       3.5770      2.00000
    637       3.6037      2.00000
    638       3.6677      2.00000
    639       3.6860      2.00000
    640       3.7098      2.00000
    641       4.5205      0.00000
    642       4.5771      0.00000
    643       4.6030      0.00000
    644       4.6158      0.00000
    645       4.6501      0.00000
    646       4.6762      0.00000
```
The first 16 valence levels, from the gap outwards: 3.7110 3.6870 3.6639 3.6027 3.5706 3.5666 3.5560 3.5459 3.5324 3.5144 3.5010 3.4855 3.4700 3.4307 3.4193 3.3458
The first 25 conduction levels, from the gap outwards: 4.5205 4.5771 4.6030 4.6158 4.6501 4.6762 4.6910 4.7101 4.7268 4.7362 4.7429 4.7615 4.7724 4.7853 4.8046 4.8247 4.8277 4.8368 4.8539 4.8734 4.8750 4.9016 4.9139 4.9323 4.9429

Pattern 3, reversed: 17 cycles, energy −1568.5543 eV, root mean square force 0.948 eV/Å.

```
 k-point     2 :       0.0000    0.0000   -0.5000
  band No.  band energies     occupation
    635       3.5388      2.00000
    636       3.5455      2.00000
    637       3.5670      2.00000
    638       3.5820      2.00000
    639       3.6155      2.00000
    640       3.6913      2.00000
    641       4.4851      0.00000
    642       4.5150      0.00000
    643       4.5507      0.00000
    644       4.5757      0.00000
    645       4.6146      0.00000
    646       4.6262      0.00000
 k-point     3 :       0.1667   -0.1667    0.0000
  band No.  band energies     occupation
    635       3.5388      2.00000
    636       3.5440      2.00000
    637       3.5714      2.00000
    638       3.5822      2.00000
    639       3.6133      2.00000
    640       3.6914      2.00000
    641       4.4796      0.00000
    642       4.5126      0.00000
    643       4.5498      0.00000
    644       4.5784      0.00000
    645       4.6086      0.00000
    646       4.6282      0.00000
```
The first 16 valence levels, from the gap outwards: 3.6913 3.6155 3.5820 3.5670 3.5455 3.5388 3.5195 3.4912 3.4723 3.4520 3.4357 3.4259 3.4092 3.3913 3.3647 3.3205
The first 25 conduction levels, from the gap outwards: 4.4796 4.5126 4.5498 4.5784 4.6086 4.6282 4.6480 4.6643 4.6787 4.6916 4.6994 4.7302 4.7574 4.8017 4.8195 4.8289 4.8367 4.8715 4.8784 4.8966 4.9222 4.9524 4.9772 4.9794 5.0051

| Pattern | Separation, forward (eV) | Reversed (eV) | Their mean (eV) | Less that at rest (meV) | Valence edge's shift (meV) | Conduction edge's shift (meV) |
| --- | --- | --- | --- | --- | --- | --- |
| 1 | 0.8006 | 0.7653 | 0.7829 | −244.0 | +118.3 | −125.7 |
| 2 | 0.8560 | 0.8213 | 0.8386 | −188.3 | +54.1 | −134.2 |
| 3 | 0.8378 | 0.8048 | 0.8213 | −205.6 | +95.8 | −109.8 |

The mean shift of the gap is −212.7 meV, with a standard error of 16.5 meV over the 3 patterns.

#### Main supercell at 300 K

Pattern 1, forward: 18 cycles, energy −1565.1860 eV, root mean square force 0.918 eV/Å.

```
 k-point     2 :       0.0000    0.0000   -0.5000
  band No.  band energies     occupation
    635       3.5735      2.00000
    636       3.5883      2.00000
    637       3.6041      2.00000
    638       3.6814      2.00000
    639       3.7245      2.00000
    640       3.7714      2.00000
    641       4.2683      0.00000
    642       4.2969      0.00000
    643       4.4292      0.00000
    644       4.4624      0.00000
    645       4.5518      0.00000
    646       4.5635      0.00000
 k-point     3 :       0.1667   -0.1667    0.0000
  band No.  band energies     occupation
    635       3.5741      2.00000
    636       3.5872      2.00000
    637       3.6077      2.00000
    638       3.6770      2.00000
    639       3.7227      2.00000
    640       3.7726      2.00000
    641       4.2662      0.00000
    642       4.2967      0.00000
    643       4.4215      0.00000
    644       4.4689      0.00000
    645       4.5463      0.00000
    646       4.5583      0.00000
```
The first 16 valence levels, from the gap outwards: 3.7714 3.7245 3.6814 3.6041 3.5883 3.5735 3.5387 3.5266 3.4725 3.4679 3.4110 3.3801 3.3634 3.3328 3.2930 3.2724
The first 25 conduction levels, from the gap outwards: 4.2662 4.2967 4.4215 4.4689 4.5463 4.5583 4.5803 4.6205 4.6288 4.6471 4.6747 4.6837 4.7179 4.7363 4.7522 4.7747 4.7909 4.8119 4.8300 4.8498 4.8813 4.8898 4.9215 4.9379 4.9788

Pattern 1, reversed: 17 cycles, energy −1564.4235 eV, root mean square force 0.950 eV/Å.

```
 k-point     2 :       0.0000    0.0000   -0.5000
  band No.  band energies     occupation
    635       3.4946      2.00000
    636       3.5466      2.00000
    637       3.5474      2.00000
    638       3.5977      2.00000
    639       3.5988      2.00000
    640       3.7515      2.00000
    641       4.3622      0.00000
    642       4.3718      0.00000
    643       4.4096      0.00000
    644       4.4547      0.00000
    645       4.4604      0.00000
    646       4.4863      0.00000
 k-point     3 :       0.1667   -0.1667    0.0000
  band No.  band energies     occupation
    635       3.4903      2.00000
    636       3.5449      2.00000
    637       3.5580      2.00000
    638       3.5920      2.00000
    639       3.6005      2.00000
    640       3.7511      2.00000
    641       4.3412      0.00000
    642       4.3937      0.00000
    643       4.4087      0.00000
    644       4.4518      0.00000
    645       4.4640      0.00000
    646       4.4850      0.00000
```
The first 16 valence levels, from the gap outwards: 3.7515 3.5988 3.5977 3.5474 3.5466 3.4946 3.4837 3.4618 3.4407 3.4173 3.4091 3.3995 3.3740 3.3157 3.3033 3.2552
The first 25 conduction levels, from the gap outwards: 4.3412 4.3937 4.4087 4.4518 4.4640 4.4850 4.5202 4.5373 4.5472 4.5827 4.6112 4.6195 4.6284 4.6440 4.6504 4.6652 4.6832 4.6918 4.7073 4.7337 4.7686 4.7996 4.8325 4.8466 4.8646

Pattern 2, forward: 15 cycles, energy −1564.5491 eV, root mean square force 1.020 eV/Å.

```
 k-point     2 :       0.0000    0.0000   -0.5000
  band No.  band energies     occupation
    635       3.5204      2.00000
    636       3.5308      2.00000
    637       3.5543      2.00000
    638       3.5645      2.00000
    639       3.6010      2.00000
    640       3.6530      2.00000
    641       4.3111      0.00000
    642       4.3289      0.00000
    643       4.3729      0.00000
    644       4.3862      0.00000
    645       4.4211      0.00000
    646       4.4740      0.00000
 k-point     3 :       0.1667   -0.1667    0.0000
  band No.  band energies     occupation
    635       3.5185      2.00000
    636       3.5301      2.00000
    637       3.5591      2.00000
    638       3.5627      2.00000
    639       3.5958      2.00000
    640       3.6540      2.00000
    641       4.3125      0.00000
    642       4.3301      0.00000
    643       4.3687      0.00000
    644       4.3812      0.00000
    645       4.4167      0.00000
    646       4.4774      0.00000
```
The first 16 valence levels, from the gap outwards: 3.6530 3.6010 3.5645 3.5543 3.5308 3.5204 3.4888 3.4768 3.4637 3.4595 3.4242 3.3845 3.3752 3.3497 3.3277 3.3008
The first 25 conduction levels, from the gap outwards: 4.3125 4.3301 4.3687 4.3812 4.4167 4.4774 4.5076 4.5294 4.5518 4.5639 4.6208 4.6497 4.6792 4.6999 4.7116 4.7363 4.7541 4.7714 4.7808 4.7890 4.8255 4.8311 4.8386 4.8592 4.8790

Pattern 2, reversed: 21 cycles, energy −1564.9674 eV, root mean square force 0.950 eV/Å.

```
 k-point     2 :       0.0000    0.0000   -0.5000
  band No.  band energies     occupation
    635       3.5610      2.00000
    636       3.5756      2.00000
    637       3.5993      2.00000
    638       3.6492      2.00000
    639       3.6671      2.00000
    640       3.7112      2.00000
    641       4.1721      0.00000
    642       4.3410      0.00000
    643       4.3636      0.00000
    644       4.4105      0.00000
    645       4.4556      0.00000
    646       4.4773      0.00000
 k-point     3 :       0.1667   -0.1667    0.0000
  band No.  band energies     occupation
    635       3.5582      2.00000
    636       3.5724      2.00000
    637       3.6013      2.00000
    638       3.6490      2.00000
    639       3.6681      2.00000
    640       3.7091      2.00000
    641       4.1705      0.00000
    642       4.3409      0.00000
    643       4.3650      0.00000
    644       4.4037      0.00000
    645       4.4548      0.00000
    646       4.4801      0.00000
```
The first 16 valence levels, from the gap outwards: 3.7112 3.6671 3.6492 3.5993 3.5756 3.5610 3.5276 3.4838 3.4761 3.4695 3.4551 3.4507 3.4385 3.4217 3.4021 3.3732
The first 25 conduction levels, from the gap outwards: 4.1705 4.3409 4.3650 4.4037 4.4548 4.4801 4.5261 4.5645 4.5889 4.6115 4.6222 4.6418 4.6744 4.7015 4.7203 4.7424 4.7682 4.7866 4.8069 4.8258 4.8293 4.8483 4.9036 4.9132 4.9368

Pattern 3, forward: 18 cycles, energy −1564.9149 eV, root mean square force 0.946 eV/Å.

```
 k-point     2 :       0.0000    0.0000   -0.5000
  band No.  band energies     occupation
    635       3.5447      2.00000
    636       3.5733      2.00000
    637       3.6144      2.00000
    638       3.6570      2.00000
    639       3.6742      2.00000
    640       3.7034      2.00000
    641       4.3574      0.00000
    642       4.4638      0.00000
    643       4.4867      0.00000
    644       4.5145      0.00000
    645       4.5336      0.00000
    646       4.5663      0.00000
 k-point     3 :       0.1667   -0.1667    0.0000
  band No.  band energies     occupation
    635       3.5504      2.00000
    636       3.5742      2.00000
    637       3.6165      2.00000
    638       3.6578      2.00000
    639       3.6734      2.00000
    640       3.7022      2.00000
    641       4.3559      0.00000
    642       4.4607      0.00000
    643       4.4908      0.00000
    644       4.5140      0.00000
    645       4.5326      0.00000
    646       4.5617      0.00000
```
The first 16 valence levels, from the gap outwards: 3.7034 3.6742 3.6570 3.6144 3.5733 3.5447 3.5386 3.5233 3.5132 3.5085 3.4660 3.4500 3.4376 3.4194 3.3583 3.3069
The first 25 conduction levels, from the gap outwards: 4.3559 4.4607 4.4908 4.5140 4.5326 4.5617 4.5754 4.5848 4.6080 4.6200 4.6514 4.6700 4.6809 4.7006 4.7157 4.7338 4.7430 4.7591 4.7961 4.8098 4.8289 4.8395 4.8576 4.8705 4.8883

Pattern 3, reversed: 18 cycles, energy −1565.0800 eV, root mean square force 0.981 eV/Å.

```
 k-point     2 :       0.0000    0.0000   -0.5000
  band No.  band energies     occupation
    635       3.4920      2.00000
    636       3.5067      2.00000
    637       3.5232      2.00000
    638       3.5839      2.00000
    639       3.6054      2.00000
    640       3.6638      2.00000
    641       4.3294      0.00000
    642       4.3440      0.00000
    643       4.3971      0.00000
    644       4.4121      0.00000
    645       4.4331      0.00000
    646       4.4543      0.00000
 k-point     3 :       0.1667   -0.1667    0.0000
  band No.  band energies     occupation
    635       3.4934      2.00000
    636       3.5034      2.00000
    637       3.5233      2.00000
    638       3.5849      2.00000
    639       3.6035      2.00000
    640       3.6639      2.00000
    641       4.3235      0.00000
    642       4.3470      0.00000
    643       4.3982      0.00000
    644       4.4119      0.00000
    645       4.4303      0.00000
    646       4.4565      0.00000
```
The first 16 valence levels, from the gap outwards: 3.6638 3.6054 3.5839 3.5232 3.5067 3.4920 3.4644 3.4540 3.4271 3.4045 3.3955 3.3856 3.3722 3.3443 3.3233 3.2947
The first 25 conduction levels, from the gap outwards: 4.3235 4.3470 4.3982 4.4119 4.4303 4.4565 4.5051 4.5293 4.5463 4.5612 4.5808 4.6075 4.6638 4.7199 4.7401 4.7588 4.7752 4.7782 4.8277 4.8420 4.8686 4.8884 4.9080 4.9309 4.9484

| Pattern | Separation, forward (eV) | Reversed (eV) | Their mean (eV) | Less that at rest (meV) | Valence edge's shift (meV) | Conduction edge's shift (meV) |
| --- | --- | --- | --- | --- | --- | --- |
| 1 | 0.5101 | 0.6159 | 0.5630 | −463.9 | +156.1 | −307.8 |
| 2 | 0.6683 | 0.5445 | 0.6064 | −420.5 | +76.8 | −343.8 |
| 3 | 0.7049 | 0.6715 | 0.6882 | −338.8 | +78.3 | −260.5 |

The mean shift of the gap is −407.8 meV, with a standard error of 36.7 meV over the 3 patterns.

#### Main supercell at 600 K

Pattern 1, forward: 18 cycles, energy −1558.1295 eV, root mean square force 1.138 eV/Å.

```
 k-point     2 :       0.0000    0.0000   -0.5000
  band No.  band energies     occupation
    635       3.5641      2.00000
    636       3.5914      2.00000
    637       3.6001      2.00000
    638       3.7052      2.00000
    639       3.7501      2.00000
    640       3.8070      2.00000
    641       3.9879      0.00000
    642       4.0650      0.00000
    643       4.2275      0.00000
    644       4.2694      0.00000
    645       4.3714      0.00000
    646       4.4197      0.00000
 k-point     3 :       0.1667   -0.1667    0.0000
  band No.  band energies     occupation
    635       3.5635      2.00000
    636       3.5923      2.00000
    637       3.6050      2.00000
    638       3.6984      2.00000
    639       3.7502      2.00000
    640       3.8077      2.00000
    641       3.9871      0.00000
    642       4.0649      0.00000
    643       4.2212      0.00000
    644       4.2730      0.00000
    645       4.3695      0.00000
    646       4.4194      0.00000
```
The first 16 valence levels, from the gap outwards: 3.8070 3.7501 3.7052 3.6001 3.5914 3.5641 3.5053 3.4814 3.4340 3.4132 3.3506 3.3219 3.2908 3.2557 3.2424 3.1901
The first 25 conduction levels, from the gap outwards: 3.9871 4.0649 4.2212 4.2730 4.3695 4.4194 4.4339 4.4613 4.4688 4.5139 4.5418 4.5747 4.6010 4.6277 4.6521 4.6660 4.6902 4.7228 4.7423 4.7589 4.7848 4.8389 4.8507 4.8683 4.9176

Pattern 1, reversed: 17 cycles, energy −1556.5377 eV, root mean square force 1.198 eV/Å.

```
 k-point     2 :       0.0000    0.0000   -0.5000
  band No.  band energies     occupation
    635       3.4749      2.00000
    636       3.4969      2.00000
    637       3.5488      2.00000
    638       3.5592      2.00000
    639       3.5952      2.00000
    640       3.7752      2.00000
    641       4.0912      0.00000
    642       4.2361      0.00000
    643       4.2556      0.00000
    644       4.3018      0.00000
    645       4.3154      0.00000
    646       4.3579      0.00000
 k-point     3 :       0.1667   -0.1667    0.0000
  band No.  band energies     occupation
    635       3.4731      2.00000
    636       3.4911      2.00000
    637       3.5589      2.00000
    638       3.5648      2.00000
    639       3.5883      2.00000
    640       3.7746      2.00000
    641       4.0865      0.00000
    642       4.2419      0.00000
    643       4.2655      0.00000
    644       4.2972      0.00000
    645       4.3136      0.00000
    646       4.3529      0.00000
```
The first 16 valence levels, from the gap outwards: 3.7752 3.5952 3.5592 3.5488 3.4969 3.4749 3.4191 3.4031 3.3979 3.3775 3.3630 3.3516 3.2897 3.2640 3.2576 3.2233
The first 25 conduction levels, from the gap outwards: 4.0865 4.2419 4.2655 4.2972 4.3136 4.3529 4.3593 4.4084 4.4264 4.4472 4.4702 4.4881 4.4960 4.5214 4.5382 4.5653 4.5762 4.6022 4.6185 4.6511 4.6742 4.7238 4.7535 4.7724 4.7867

Pattern 2, forward: 15 cycles, energy −1556.9101 eV, root mean square force 1.274 eV/Å.

```
 k-point     2 :       0.0000    0.0000   -0.5000
  band No.  band energies     occupation
    635       3.4688      2.00000
    636       3.5104      2.00000
    637       3.5190      2.00000
    638       3.5454      2.00000
    639       3.5766      2.00000
    640       3.6808      2.00000
    641       4.0313      0.00000
    642       4.0605      0.00000
    643       4.1640      0.00000
    644       4.2452      0.00000
    645       4.2602      0.00000
    646       4.3576      0.00000
 k-point     3 :       0.1667   -0.1667    0.0000
  band No.  band energies     occupation
    635       3.4624      2.00000
    636       3.5146      2.00000
    637       3.5199      2.00000
    638       3.5406      2.00000
    639       3.5766      2.00000
    640       3.6811      2.00000
    641       4.0312      0.00000
    642       4.0617      0.00000
    643       4.1627      0.00000
    644       4.2405      0.00000
    645       4.2577      0.00000
    646       4.3593      0.00000
```
The first 16 valence levels, from the gap outwards: 3.6808 3.5766 3.5454 3.5190 3.5104 3.4688 3.4394 3.4261 3.3980 3.3931 3.3824 3.3410 3.2872 3.2773 3.2699 3.2280
The first 25 conduction levels, from the gap outwards: 4.0312 4.0617 4.1627 4.2405 4.2577 4.3593 4.3827 4.4055 4.4282 4.4532 4.5142 4.5437 4.5775 4.6202 4.6401 4.6483 4.6720 4.6792 4.6917 4.6992 4.7155 4.7359 4.7497 4.7740 4.8068

Pattern 2, reversed: 18 cycles, energy −1557.5506 eV, root mean square force 1.167 eV/Å.

```
 k-point     2 :       0.0000    0.0000   -0.5000
  band No.  band energies     occupation
    635       3.5386      2.00000
    636       3.5612      2.00000
    637       3.5879      2.00000
    638       3.6328      2.00000
    639       3.6868      2.00000
    640       3.7279      2.00000
    641       3.9348      0.00000
    642       4.0510      0.00000
    643       4.1889      0.00000
    644       4.2670      0.00000
    645       4.3252      0.00000
    646       4.3303      0.00000
 k-point     3 :       0.1667   -0.1667    0.0000
  band No.  band energies     occupation
    635       3.5353      2.00000
    636       3.5585      2.00000
    637       3.5875      2.00000
    638       3.6316      2.00000
    639       3.6878      2.00000
    640       3.7263      2.00000
    641       3.9351      0.00000
    642       4.0507      0.00000
    643       4.1886      0.00000
    644       4.2617      0.00000
    645       4.3263      0.00000
    646       4.3326      0.00000
```
The first 16 valence levels, from the gap outwards: 3.7279 3.6868 3.6328 3.5879 3.5612 3.5386 3.5359 3.4571 3.4388 3.4296 3.4161 3.4147 3.3890 3.3710 3.3593 3.3410
The first 25 conduction levels, from the gap outwards: 3.9351 4.0507 4.1886 4.2617 4.3263 4.3326 4.3687 4.4361 4.4479 4.4669 4.4907 4.5096 4.5582 4.5824 4.6176 4.6543 4.6649 4.6805 4.6979 4.7079 4.7294 4.7727 4.8169 4.8430 4.8744

Pattern 3, forward: 19 cycles, energy −1557.4789 eV, root mean square force 1.202 eV/Å.

```
 k-point     2 :       0.0000    0.0000   -0.5000
  band No.  band energies     occupation
    635       3.5281      2.00000
    636       3.5630      2.00000
    637       3.6149      2.00000
    638       3.6371      2.00000
    639       3.6772      2.00000
    640       3.7230      2.00000
    641       4.1759      0.00000
    642       4.2654      0.00000
    643       4.3009      0.00000
    644       4.3557      0.00000
    645       4.4064      0.00000
    646       4.4345      0.00000
 k-point     3 :       0.1667   -0.1667    0.0000
  band No.  band energies     occupation
    635       3.5308      2.00000
    636       3.5665      2.00000
    637       3.6169      2.00000
    638       3.6343      2.00000
    639       3.6749      2.00000
    640       3.7236      2.00000
    641       4.1745      0.00000
    642       4.2672      0.00000
    643       4.3074      0.00000
    644       4.3503      0.00000
    645       4.4055      0.00000
    646       4.4332      0.00000
```
The first 16 valence levels, from the gap outwards: 3.7230 3.6772 3.6371 3.6149 3.5630 3.5281 3.5144 3.4942 3.4774 3.4658 3.4127 3.4027 3.3992 3.3717 3.3030 3.2570
The first 25 conduction levels, from the gap outwards: 4.1745 4.2672 4.3074 4.3503 4.4055 4.4332 4.4457 4.4655 4.4716 4.5079 4.5318 4.5598 4.5944 4.6155 4.6287 4.6367 4.6521 4.6802 4.7029 4.7269 4.7500 4.7728 4.7806 4.8099 4.8180

Pattern 3, reversed: 15 cycles, energy −1558.3497 eV, root mean square force 1.172 eV/Å.

```
 k-point     2 :       0.0000    0.0000   -0.5000
  band No.  band energies     occupation
    635       3.4423      2.00000
    636       3.4767      2.00000
    637       3.4843      2.00000
    638       3.5763      2.00000
    639       3.5854      2.00000
    640       3.6253      2.00000
    641       4.1565      0.00000
    642       4.1715      0.00000
    643       4.2300      0.00000
    644       4.2361      0.00000
    645       4.2482      0.00000
    646       4.2727      0.00000
 k-point     3 :       0.1667   -0.1667    0.0000
  band No.  band energies     occupation
    635       3.4463      2.00000
    636       3.4725      2.00000
    637       3.4875      2.00000
    638       3.5758      2.00000
    639       3.5842      2.00000
    640       3.6254      2.00000
    641       4.1505      0.00000
    642       4.1769      0.00000
    643       4.2296      0.00000
    644       4.2390      0.00000
    645       4.2445      0.00000
    646       4.2726      0.00000
```
The first 16 valence levels, from the gap outwards: 3.6253 3.5854 3.5763 3.4843 3.4767 3.4423 3.4298 3.3997 3.3735 3.3408 3.3375 3.3345 3.3110 3.3016 3.2452 3.2171
The first 25 conduction levels, from the gap outwards: 4.1505 4.1769 4.2296 4.2390 4.2445 4.2726 4.3508 4.3774 4.4204 4.4395 4.4678 4.5017 4.5350 4.6062 4.6263 4.6530 4.6943 4.7042 4.7210 4.7758 4.7836 4.8184 4.8404 4.8695 4.8797

| Pattern | Separation, forward (eV) | Reversed (eV) | Their mean (eV) | Less that at rest (meV) | Valence edge's shift (meV) | Conduction edge's shift (meV) |
| --- | --- | --- | --- | --- | --- | --- |
| 1 | 0.2190 | 0.3890 | 0.3040 | −722.9 | +185.8 | −537.1 |
| 2 | 0.3657 | 0.2650 | 0.3153 | −711.6 | +99.0 | −612.6 |
| 3 | 0.4979 | 0.5384 | 0.5181 | −508.8 | +68.8 | −440.0 |

The mean shift of the gap is −647.8 meV, with a standard error of 69.6 meV over the 3 patterns.

### The small supercell, of 72 atoms

At rest its 640 electrons fill 320 bands. VASP's settings, its cycles and its levels round the gap were:

```
ENCUT = 500
EDIFF = 2.16e-05
NBANDS = 385
ISMEAR = 0
SIGMA = 0.02
METAGGA = R2SCAN
LUSE_VDW = True
BPARAM = 11.95
CPARAM = 0.0093
ISYM = -1
```

```
       N       E                     dE             d eps       ncg     rms          rms(c)
DAV:   1    -0.800368787378E+03   -0.80037E+03   -0.25590E+01  4130   0.740E+01    0.256E+01
DAV:   2    -0.814847633516E+03   -0.14479E+02   -0.44165E+01  4110   0.110E+02    0.592E+01
DAV:   3    -0.789181896500E+03    0.25666E+02   -0.32447E+01  3920   0.105E+02    0.122E+01
DAV:   4    -0.788553189091E+03    0.62871E+00   -0.76794E+00  4400   0.156E+01    0.897E+00
DAV:   5    -0.787783466289E+03    0.76972E+00   -0.10787E+00  4420   0.727E+00    0.741E+00
DAV:   6    -0.786853913308E+03    0.92955E+00   -0.65566E-01  4310   0.863E+00    0.396E+00
DAV:   7    -0.786610273598E+03    0.24364E+00   -0.57078E-01  4360   0.575E+00    0.282E+00
DAV:   8    -0.786583456438E+03    0.26817E-01   -0.13886E-01  4440   0.304E+00    0.258E+00
DAV:   9    -0.786561857831E+03    0.21599E-01   -0.51115E-02  3940   0.219E+00    0.189E+00
DAV:  10    -0.786475326099E+03    0.86532E-01   -0.97890E-02  4120   0.372E+00    0.844E-01
DAV:  11    -0.786480606955E+03   -0.52809E-02   -0.10894E-01  4340   0.169E+00    0.580E-01
DAV:  12    -0.786479640429E+03    0.96653E-03   -0.13539E-02  4390   0.119E+00    0.260E-01
DAV:  13    -0.786480614800E+03   -0.97437E-03   -0.29758E-03  4330   0.392E-01    0.222E-01
DAV:  14    -0.786480213564E+03    0.40124E-03   -0.13575E-03  4110   0.368E-01    0.124E-01
DAV:  15    -0.786480008410E+03    0.20515E-03   -0.78044E-04  3860   0.321E-01    0.928E-02
DAV:  16    -0.786479985485E+03    0.22925E-04   -0.34928E-04  3380   0.145E-01    0.385E-02
DAV:  17    -0.786479983349E+03    0.21355E-05   -0.50827E-05  1810   0.745E-02
   1 F= -.78647998E+03 E0= -.78647998E+03  d E =-.192564E-41
```

```
 k-point     2 :       0.0000    0.0000   -0.5000
  band No.  band energies     occupation
    315       3.5107      2.00000
    316       3.5240      2.00000
    317       3.5278      2.00000
    318       3.5279      2.00000
    319       3.5713      2.00000
    320       3.6152      2.00000
    321       4.7247      0.00000
    322       4.7340      0.00000
    323       4.7393      0.00000
    324       4.7403      0.00000
    325       4.7953      0.00000
    326       4.7958      0.00000
 k-point     3 :       0.4167    0.0833    0.0000
  band No.  band energies     occupation
    315       3.5245      2.00000
    316       3.5311      2.00000
    317       3.5487      2.00000
    318       3.5519      2.00000
    319       3.5666      2.00000
    320       3.5699      2.00000
    321       4.6279      0.00000
    322       4.6304      0.00000
    323       4.6817      0.00000
    324       4.6897      0.00000
    325       4.7839      0.00000
    326       4.7966      0.00000
```
The first 8 valence levels, from the gap outwards: 3.6152 3.5713 3.5279 3.5278 3.5240 3.5107 3.4515 3.4513

In the supercell's zone the valence edge lies at (0, 0, −0.5), and the conduction edge at (0.417, 0.083, 0). The gap at rest is 4.6279 − 3.6152 = 1.0127 eV, the energy is −786.4800 eV, and the root mean square force 0.030 eV/Å.

Vibrations mix levels that are closer than a phonon's energy, which here reaches 119 meV. So each edge is followed as the mean of a group of levels, cut off at the widest spacing that starts within 100 meV of the edge and ends beyond 35 meV. That is one level for the valence edge, at 3.6152 eV, and the mean of 4 levels within 0.062 eV for the conduction edge, at 4.6574 eV. Their separation at rest is 1.0422 eV, and its change is taken as the gap's shift.

#### Small supercell at 300 K

Pattern 1, forward: 19 cycles, energy −782.6373 eV, root mean square force 0.940 eV/Å.

```
 k-point     2 :       0.0000    0.0000   -0.5000
  band No.  band energies     occupation
    315       3.3677      2.00000
    316       3.5369      2.00000
    317       3.5601      2.00000
    318       3.5861      2.00000
    319       3.5919      2.00000
    320       3.7647      2.00000
    321       4.4307      0.00000
    322       4.5198      0.00000
    323       4.5810      0.00000
    324       4.5985      0.00000
    325       4.6270      0.00000
    326       4.6551      0.00000
 k-point     3 :       0.4167    0.0833    0.0000
  band No.  band energies     occupation
    315       3.3888      2.00000
    316       3.4985      2.00000
    317       3.5170      2.00000
    318       3.6230      2.00000
    319       3.6381      2.00000
    320       3.7819      2.00000
    321       4.3476      0.00000
    322       4.3923      0.00000
    323       4.5230      0.00000
    324       4.6001      0.00000
    325       4.6379      0.00000
    326       4.6606      0.00000
```
The first 8 valence levels, from the gap outwards: 3.7647 3.5919 3.5861 3.5601 3.5369 3.3677 3.3101 3.2583

Pattern 1, reversed: 17 cycles, energy −782.3730 eV, root mean square force 0.913 eV/Å.

```
 k-point     2 :       0.0000    0.0000   -0.5000
  band No.  band energies     occupation
    315       3.4285      2.00000
    316       3.4813      2.00000
    317       3.5223      2.00000
    318       3.5872      2.00000
    319       3.6086      2.00000
    320       3.7545      2.00000
    321       4.2784      0.00000
    322       4.4365      0.00000
    323       4.4574      0.00000
    324       4.5685      0.00000
    325       4.6310      0.00000
    326       4.6602      0.00000
 k-point     3 :       0.4167    0.0833    0.0000
  band No.  band energies     occupation
    315       3.4322      2.00000
    316       3.4643      2.00000
    317       3.5113      2.00000
    318       3.5879      2.00000
    319       3.6753      2.00000
    320       3.7321      2.00000
    321       4.2707      0.00000
    322       4.3957      0.00000
    323       4.4434      0.00000
    324       4.5646      0.00000
    325       4.6242      0.00000
    326       4.6317      0.00000
```
The first 8 valence levels, from the gap outwards: 3.7545 3.6086 3.5872 3.5223 3.4813 3.4285 3.3854 3.3181

Pattern 2, forward: 17 cycles, energy −782.2379 eV, root mean square force 0.955 eV/Å.

```
 k-point     2 :       0.0000    0.0000   -0.5000
  band No.  band energies     occupation
    315       3.4245      2.00000
    316       3.4696      2.00000
    317       3.6019      2.00000
    318       3.6542      2.00000
    319       3.6958      2.00000
    320       3.8580      2.00000
    321       4.3085      0.00000
    322       4.3863      0.00000
    323       4.5766      0.00000
    324       4.6072      0.00000
    325       4.6718      0.00000
    326       4.6952      0.00000
 k-point     3 :       0.4167    0.0833    0.0000
  band No.  band energies     occupation
    315       3.4499      2.00000
    316       3.4814      2.00000
    317       3.5823      2.00000
    318       3.6572      2.00000
    319       3.6987      2.00000
    320       3.8717      2.00000
    321       4.2699      0.00000
    322       4.3991      0.00000
    323       4.5329      0.00000
    324       4.5921      0.00000
    325       4.6144      0.00000
    326       4.6466      0.00000
```
The first 8 valence levels, from the gap outwards: 3.8580 3.6958 3.6542 3.6019 3.4696 3.4245 3.3633 3.2464

Pattern 2, reversed: 17 cycles, energy −782.7052 eV, root mean square force 0.946 eV/Å.

```
 k-point     2 :       0.0000    0.0000   -0.5000
  band No.  band energies     occupation
    315       3.3430      2.00000
    316       3.4566      2.00000
    317       3.5193      2.00000
    318       3.5679      2.00000
    319       3.7569      2.00000
    320       3.7767      2.00000
    321       4.3654      0.00000
    322       4.4167      0.00000
    323       4.5103      0.00000
    324       4.5478      0.00000
    325       4.6168      0.00000
    326       4.6777      0.00000
 k-point     3 :       0.4167    0.0833    0.0000
  band No.  band energies     occupation
    315       3.3595      2.00000
    316       3.4300      2.00000
    317       3.5524      2.00000
    318       3.5936      2.00000
    319       3.7424      2.00000
    320       3.7839      2.00000
    321       4.3267      0.00000
    322       4.3997      0.00000
    323       4.5077      0.00000
    324       4.5225      0.00000
    325       4.5797      0.00000
    326       4.6603      0.00000
```
The first 8 valence levels, from the gap outwards: 3.7767 3.7569 3.5679 3.5193 3.4566 3.3430 3.3132 3.3063

| Pattern | Separation, forward (eV) | Reversed (eV) | Their mean (eV) | Less that at rest (meV) | Valence edge's shift (meV) | Conduction edge's shift (meV) |
| --- | --- | --- | --- | --- | --- | --- |
| 1 | 0.7010 | 0.6641 | 0.6826 | −359.7 | +144.4 | −215.3 |
| 2 | 0.5905 | 0.6624 | 0.6265 | −415.7 | +202.2 | −213.6 |

The mean shift of the gap is −387.7 meV, with a standard error of 28.0 meV over the 2 patterns.

### Wider groups of levels

Displacements also make the edge's levels repel those a little further out. That narrows the gap in the real crystal too, but a supercell holds only a few of those levels, and one that happens to lie close can push far too hard. In a flat band the outermost level is also just that of the site which the displacements favour most. The mean of a wider group, cut off at the widest spacing between 0.15 and 0.35 eV from the edge, has none of these effects among its own levels, real or not, though it keeps those with deeper ones, and may take in other bands that move differently. Its difference from the edge's own shift is counted as an error. In the main supercell the wide groups have 16 and 25 of the valence and conduction levels, whose means lie 1.2897 eV apart at rest. In the small supercell the wide groups have 8 and 4 of the valence and conduction levels, whose means lie 1.1350 eV apart at rest.

| Supercell | T (K) | Pattern | Separation, forward (eV) | Reversed (eV) | Their mean less that at rest (meV) |
| --- | --- | --- | --- | --- | --- |
| Main | 0 | 1 | 1.2712 | 1.2328 | −37.7 |
| Main | 0 | 2 | 1.2421 | 1.2298 | −53.8 |
| Main | 0 | 3 | 1.2286 | 1.2710 | −40.0 |
| Main | 300 | 1 | 1.1905 | 1.1568 | −116.0 |
| Main | 300 | 2 | 1.1674 | 1.1327 | −139.6 |
| Main | 300 | 3 | 1.1559 | 1.2014 | −111.1 |
| Main | 600 | 1 | 1.0931 | 1.0727 | −206.9 |
| Main | 600 | 2 | 1.0926 | 1.0276 | −229.6 |
| Main | 600 | 3 | 1.0735 | 1.1301 | −188.0 |
| Small | 300 | 1 | 0.9688 | 0.9079 | −196.6 |
| Small | 300 | 2 | 0.9093 | 0.9342 | −213.2 |

### The amplitudes against DFT's forces

The displaced supercells also test the amplitudes. DFT's forces F do the work W = −F·u against the displacements u, which for harmonic motion is twice the energy E above rest. So 2E − W/2 is the quadratic part of DFT's energy, which should equal the potential's harmonic energy, and W/2 − E is the quartic part.

| T (K) | Pattern | Potential's harmonic energy (eV) | E, mean of the pair (eV) | W, mean of the pair (eV) | Quadratic part (eV) | Quartic part (eV) |
| --- | --- | --- | --- | --- | --- | --- |
| 0 | 1 | 4.413 | 4.549 | 9.137 | 4.531 | 0.019 |
| 0 | 2 | 4.413 | 4.524 | 9.114 | 4.491 | 0.033 |
| 0 | 3 | 4.413 | 4.498 | 9.052 | 4.470 | 0.028 |
| 300 | 1 | 7.206 | 8.266 | 18.007 | 7.529 | 0.737 |
| 300 | 2 | 7.206 | 8.313 | 18.271 | 7.490 | 0.823 |
| 300 | 3 | 7.206 | 8.073 | 17.444 | 7.425 | 0.649 |
| 600 | 1 | 12.034 | 15.737 | 37.548 | 12.700 | 3.037 |
| 600 | 2 | 12.034 | 15.840 | 37.574 | 12.894 | 2.947 |
| 600 | 3 | 12.034 | 15.156 | 35.552 | 12.537 | 2.620 |

The mean work over twice the potential's mean harmonic energy is r = 1.031 at 0 K, r = 1.242 at 300 K and r = 1.533 at 600 K. A ratio above 1, from either part, means that DFT's own amplitudes would be smaller. Their squares, and with them the shift, go as 1/√r at 0 K and nearer to 1/r when warm.

### Polar waves longer than the supercell

A periodic supercell holds no wave longer than itself, and so misses the long-range field of those longitudinal optical phonons, which binds a free electron and a free hole. That part is added by Fröhlich's model, to lowest order, over a sphere of wave vectors with the volume of the supercell's zone. Its radius is q = (6π²/2165)^(1/3) = 0.3013 Å⁻¹. A phonon of energy ħω and strength s moves an edge of mass m into the gap by s (e²k/π) [(n + 1) arctan(q/k) + (n/2) ln|(q − k)/(q + k)|], where k = √(2mω/ħ), n is its Bose occupation and e² = 14.400 eV Å. The second term, for absorption, works against the first, so this part need not grow on warming. Its singularity at q = k is rounded off over a tenth of k.

The phonons and strengths are the poles of the inverse of the direction-averaged permittivity, from this structure's Born charges, modes at Γ and electronic permittivity, ε∞ = 5.379. Those three are taken from the calculation of the permittivity and Born charges, by perturbation theory and finite displacements. The strengths add up to 0.0746, which is 1/ε∞ less the inverse of the static permittivity. The bands' curvatures are second differences of VASP's r²SCAN levels in the relaxed structure, at each edge and 0.05 Å⁻¹ to either side of it:

| Inverse mass (1/mₑ) | Along x | Along y | Along z |
| --- | --- | --- | --- |
| Holes | 0.052 | 0.042 | 0.136 |
| Electrons | 0.016 | 0.672 | 0.194 |

The masses are the inverses of these, and are capped at 50 electron masses. An inverse mass under 0.1 means that the level moves by under 1 meV over that step, or the wrong way, so it shows little more than that the band is flat there. The formula is averaged over 400 directions d, along each of which the inverse mass is the sum of d²/m over x, y and z.

| Phonon (meV) | Strength s | Hole at 0 K (meV) | Electron at 0 K (meV) | Hole at 300 K (meV) | Electron at 300 K (meV) | Hole at 600 K (meV) | Electron at 600 K (meV) |
| --- | --- | --- | --- | --- | --- | --- | --- |
| 6.86 | 0.0019 | 1.5 | 1.0 | 3.6 | 3.1 | 6.0 | 5.6 |
| 8.25 | 0.0011 | 0.9 | 0.6 | 1.8 | 1.7 | 2.7 | 2.9 |
| 9.52 | 0.0002 | 0.2 | 0.1 | 0.3 | 0.3 | 0.4 | 0.5 |
| 11.04 | 0.0035 | 3.2 | 2.2 | 3.8 | 4.4 | 4.7 | 7.1 |
| 11.66 | 0.0039 | 3.6 | 2.5 | 3.9 | 4.7 | 4.4 | 7.5 |
| 14.84 | 0.0011 | 1.1 | 0.8 | 0.8 | 1.2 | 0.4 | 1.7 |
| 15.88 | 0.0014 | 1.4 | 1.0 | 0.9 | 1.4 | 0.2 | 2.1 |
| 16.46 | 0.0023 | 2.3 | 1.6 | 1.4 | 2.4 | 0.2 | 3.3 |
| 16.66 | 0.0001 | 0.1 | 0.1 | 0.1 | 0.1 | 0.0 | 0.2 |
| 17.48 | 0.0096 | 9.7 | 7.0 | 5.7 | 9.7 | 0.0 | 13.5 |
| 18.83 | 0.0024 | 2.5 | 1.8 | 1.4 | 2.4 | −0.1 | 3.2 |
| 19.56 | 0.0006 | 0.6 | 0.5 | 0.4 | 0.6 | 0.0 | 0.8 |
| 19.70 | 0.0027 | 2.8 | 2.0 | 1.6 | 2.6 | −0.2 | 3.5 |
| 20.49 | 0.0003 | 0.4 | 0.3 | 0.2 | 0.3 | 0.0 | 0.4 |
| 21.43 | 0.0064 | 6.7 | 4.9 | 3.9 | 6.0 | −0.3 | 7.7 |
| 22.01 | 0.0002 | 0.2 | 0.2 | 0.1 | 0.2 | 0.0 | 0.3 |
| 23.21 | 0.0010 | 1.0 | 0.8 | 0.6 | 0.9 | 0.0 | 1.1 |
| 24.10 | 0.0069 | 7.4 | 5.5 | 4.7 | 6.4 | 0.3 | 7.8 |
| 27.70 | 0.0004 | 0.4 | 0.3 | 0.3 | 0.4 | 0.1 | 0.4 |
| 30.39 | 0.0016 | 1.8 | 1.4 | 1.3 | 1.4 | 0.5 | 1.6 |
| 31.53 | 0.0024 | 2.7 | 2.1 | 2.0 | 2.2 | 0.8 | 2.4 |
| 38.93 | 0.0016 | 1.9 | 1.5 | 1.6 | 1.5 | 1.0 | 1.5 |
| 42.09 | 0.0003 | 0.3 | 0.3 | 0.3 | 0.3 | 0.2 | 0.3 |
| 43.04 | 0.0002 | 0.2 | 0.2 | 0.2 | 0.2 | 0.1 | 0.2 |
| 44.20 | 0.0002 | 0.2 | 0.2 | 0.2 | 0.2 | 0.1 | 0.1 |
| 48.77 | 0.0002 | 0.2 | 0.2 | 0.2 | 0.2 | 0.1 | 0.2 |
| 50.42 | 0.0002 | 0.2 | 0.2 | 0.2 | 0.2 | 0.1 | 0.1 |
| 51.22 | 0.0004 | 0.4 | 0.4 | 0.4 | 0.4 | 0.3 | 0.3 |
| 51.43 | 0.0001 | 0.2 | 0.1 | 0.1 | 0.1 | 0.1 | 0.1 |
| 52.40 | 0.0002 | 0.3 | 0.2 | 0.3 | 0.2 | 0.2 | 0.2 |
| 70.30 | 0.0059 | 7.3 | 6.1 | 7.1 | 5.9 | 6.6 | 5.4 |
| 75.60 | 0.0006 | 0.7 | 0.6 | 0.7 | 0.6 | 0.7 | 0.5 |
| 110.56 | 0.0013 | 1.7 | 1.5 | 1.7 | 1.5 | 1.6 | 1.4 |
| 114.07 | 0.0005 | 0.6 | 0.5 | 0.6 | 0.5 | 0.6 | 0.5 |
| 116.43 | 0.0026 | 3.4 | 3.0 | 3.4 | 3.0 | 3.4 | 2.8 |
| 119.66 | 0.0076 | 9.8 | 8.6 | 9.7 | 8.5 | 9.6 | 8.2 |
| 121.55 | 0.0027 | 3.5 | 3.1 | 3.5 | 3.1 | 3.4 | 2.9 |
| Sum | 0.0746 | 81.3 | 63.1 | 68.9 | 78.8 | 48.1 | 98.6 |

Both edges move into the gap, so its shift is minus their sum. A band isn't parabolic over the whole sphere, so the sum is repeated with every mass halved and doubled, and the larger change is its error bar.

| T (K) | Shift of the gap (meV) | With the masses halved | Doubled | Error bar |
| --- | --- | --- | --- | --- |
| 0 | −144.4 | −123.5 | −162.9 | 20.9 |
| 300 | −147.7 | −156.2 | −137.5 | 10.1 |
| 600 | −146.7 | −197.7 | −99.2 | 51.0 |

Fröhlich's coupling constant, the sum of s e²k/2ħω averaged over directions, is 6.49 for holes and 3.84 for electrons with these masses. The carriers' calculation uses its own bands' thermally averaged masses and one effective phonon, so its constants differ.

### Thermal expansion

The supercells keep the static lattice. In the calculation of compression and biaxial strain, VASP's relaxations under pressure changed this polymorph's gap by dE/d ln V = 0.47 eV. The calculation of thermal expansion and heat capacity works to first order in the phonons' Grüneisen tensors, in the structure search's learned potential, which isn't PET-MAD. It gave the volume's expansion coefficient, in 10⁻⁶/K, as 40.7 at 100 K, 53.9 at 200 K, 58.0 at 300 K, 60.0 at 400 K and 61.7 at 600 K. That is joined by straight lines from zero at 0 K and integrated. This leaves out the expansion by zero-point motion, and takes the cell to swell in the shape in which it shrinks under pressure.

| T (K) | ΔV/V | Shift of the gap (meV) |
| --- | --- | --- |
| 300 | 0.01236 | 0.47 eV × 0.01236 = +5.8 |
| 600 | 0.03043 | 0.47 eV × 0.03043 = +14.3 |

### Error bars and the sum

The sampling error is the standard error over the patterns. The error from the choice of levels is the difference from the wide groups' mean shifts, of −43.8 meV at 0 K, −122.3 meV at 300 K and −208.2 meV at 600 K. The error from the size is the difference between the two supercells' wide groups at 300 K, |−122.3 − (−204.9)| = 82.7 meV, or that difference's standard error of 12.1 meV if it is more. It includes the smaller supercell's sampling noise and its coarser sum over the electrons' wave vectors, and tests no direction in which the two are equally long. At another temperature it is multiplied by the ratio of the wide groups' shifts, capped at 2. The error from the amplitudes is the shift times |1/√r − 1| at 0 K, and times |1/r − 1| above.

| T (K) | Sampling (meV) | Choice of levels (meV) | Supercell's size, by the wider groups (meV) | Amplitudes (meV) | In quadrature (meV) | DFT's restoring work over the harmonic one |
| --- | --- | --- | --- | --- | --- | --- |
| 0 | 16.5 | 168.8 | 29.6 | 3.2 | 172.2 | 1.03 |
| 300 | 36.7 | 285.5 | 82.7 | 79.6 | 309.9 | 1.24 |
| 600 | 69.6 | 439.6 | 140.8 | 225.2 | 518.3 | 1.53 |

The parts add up as follows, and their bars in quadrature.

| T (K) | In the supercell (meV) | By longer polar waves (meV) | By expansion (meV) | In all (meV) |
| --- | --- | --- | --- | --- |
| 0 | −213 ± 172 | −144 ± 21 | 0 | −357 ± 173 |
| 300 | −408 ± 310 | −148 ± 10 | +6 | −550 ± 310 |
| 600, with strained bonds | −648 ± 518 | −147 ± 51 | +14 | −781 ± 521 |

Between 0 and 300 K the slope is (−550 − (−357))/300 = −0.643 meV/K. The patterns' own slopes in the supercell are −0.733, −0.774 and −0.444 meV/K, with a standard error of 0.104. The errors from the levels, the size and the amplitudes change between those temperatures by 0.389, 0.177 and 0.254 meV/K, and all four in quadrature give ±0.508 meV/K.

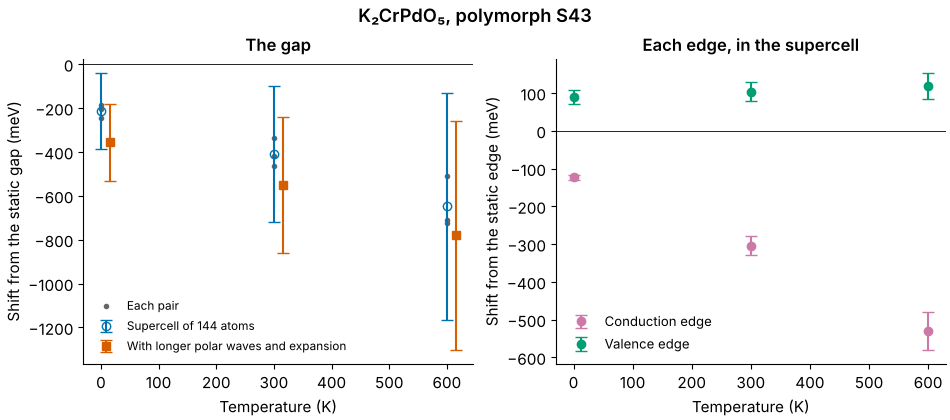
The gap's shift from its value with the atoms at rest, with its error bars (left), and each edge's shift in the main supercell, with its standard error (right). Points of one temperature are set a little apart. The harmonic points at 600 K have strained bonds.

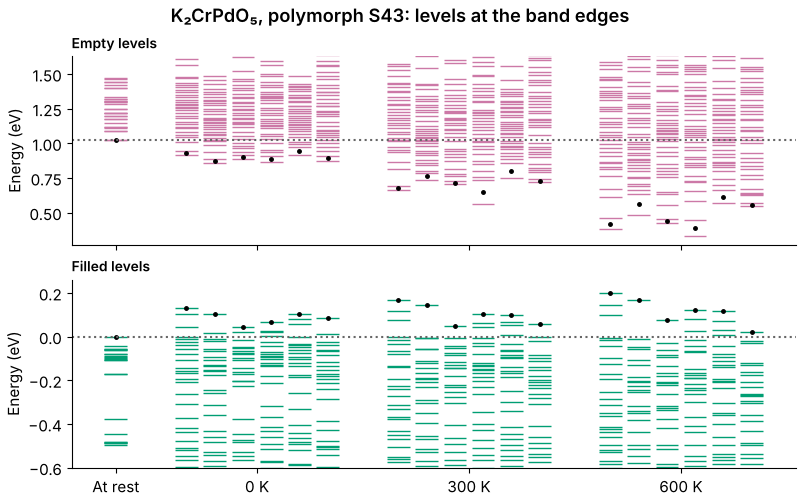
The levels at each band edge's wave vector in the main supercell, at rest and in each displaced arrangement that is used, measured from the highest filled level at rest. Black dots are the means that stand for the edges, and the dotted lines are those at rest.

### Limits

The whole shift at 600 K is over three quarters of the gap at rest. The treatment assumes a shift that is small beside the gap, so such a value is only formal. It shows a strong coupling, and isn't a prediction that the gap closes.

No bar covers the functional's error in the coupling, or the error of the expansion's part. Self-trapping and spin–orbit coupling are left out. Each edge is followed at one wave vector, and another may pass it.

The valence edge lies among many close levels, so its outermost ones pick out whichever sites the displacements favour. Reversal doesn't cancel that, and it grows with the supercell. Its wider group moves by −4, −33 and −68 meV, which that edge's standard errors don't cover, and the error from the choice of levels is one-sided, towards a smaller shift.

The conduction edge lies among many close levels, so its outermost ones pick out whichever sites the displacements favour. Reversal doesn't cancel that, and it grows with the supercell. Its wider group moves by −48, −155 and −276 meV, which that edge's standard errors don't cover, and the error from the choice of levels is one-sided, towards a smaller shift.

At 600 K DFT's restoring work is over 1.25 times the harmonic one. The amplitudes' error is then one-sided, towards a smaller shift. Rows where it is over 1.5 times are marked as strained. At 600 K the most shortened contact, O–K, closes from 3.43 to 2.30 Å.

Fröhlich's coupling constant is 6.5 for holes and 3.8 for electrons, from the masses at the very edges and summed over all polar phonons (thermally averaged masses and one effective phonon, as used for mobility, give other values). The longer polar waves are taken only to lowest order, which no bar covers.

The longer polar waves' part is for a free electron and a free hole, and would be smaller for a bound pair. Its bar is from halving and doubling the masses.

The expansion by zero-point motion is left out.

### Wall time and hardware

Phonons by finite displacements in PET-MAD, supercells of 144 and 72 atoms: 122 s of wall time on 16 virtual x86-64 CPUs (AMD EPYC), loading included

## Molecular dynamics of K2CrPdO5, polymorph S43

Classical molecular dynamics in a learned interatomic potential, by velocity Verlet with stochastic rescaling of the velocities and of the cell, which sample the constant-temperature, constant-pressure ensemble. It asks whether the structure survives heat, where it melts, and how its atoms move. The nuclei are classical, which overstates the heat capacity and the expansion of light or stiffly bound atoms near room temperature, and understates their motion. The potential has no explicit electrons. The runs last tens of picoseconds in small boxes, so surviving them shows that nothing happens quickly, and says nothing of slow decomposition.

### The box

Relaxed again in the learned potential, the cell has 36 atoms, with a = 5.453, b = 7.228 and c = 13.951 Å, α = 90.3°, β = 90.0° and γ = 90.0°. Its volume is 15.277 Å³ per atom, 1.6% more than in r²SCAN+rVV10. This is the smallest cell with its shortest edges, and all directions below refer to it.

| Atom | Element | x | y | z |
| --- | --- | --- | --- | --- |
| 1 | O | 0.7500 | 0.4900 | 0.9046 |
| 2 | O | 0.2500 | 0.5100 | 0.0954 |
| 3 | O | 0.7500 | 0.4425 | 0.3362 |
| 4 | O | 0.2500 | 0.5575 | 0.6638 |
| 5 | O | 0.7500 | 0.3563 | 0.5216 |
| 6 | O | 0.2500 | 0.6437 | 0.4784 |
| 7 | O | 0.7500 | 0.8032 | 0.0139 |
| 8 | O | 0.2500 | 0.1968 | 0.9861 |
| 9 | O | 0.4992 | 0.8475 | 0.2502 |
| 10 | O | 0.0008 | 0.8475 | 0.2502 |
| 11 | O | 0.5008 | 0.1525 | 0.7498 |
| 12 | O | 0.9992 | 0.1525 | 0.7498 |
| 13 | O | 0.0000 | 0.8591 | 0.6004 |
| 14 | O | 0.5026 | 0.7911 | 0.8474 |
| 15 | O | 0.0026 | 0.2089 | 0.1526 |
| 16 | O | 0.5000 | 0.1409 | 0.3996 |
| 17 | O | 0.4974 | 0.2089 | 0.1526 |
| 18 | O | 1.0000 | 0.1409 | 0.3996 |
| 19 | O | 0.5000 | 0.8591 | 0.6004 |
| 20 | O | 0.9974 | 0.7911 | 0.8474 |
| 21 | K | 0.7500 | 0.5646 | 0.1575 |
| 22 | K | 0.2500 | 0.5248 | 0.3038 |
| 23 | K | 0.7500 | 0.4752 | 0.6962 |
| 24 | K | 0.2500 | 0.4354 | 0.8425 |
| 25 | K | 0.7500 | 0.7881 | 0.4251 |
| 26 | K | 0.2500 | 0.2119 | 0.5749 |
| 27 | K | 0.7500 | 0.1432 | 0.9227 |
| 28 | K | 0.2500 | 0.8568 | 0.0773 |
| 29 | Cr | 0.2500 | 0.2827 | 0.0956 |
| 30 | Cr | 0.7500 | 0.2704 | 0.4131 |
| 31 | Cr | 0.2500 | 0.7296 | 0.5869 |
| 32 | Cr | 0.7500 | 0.7173 | 0.9044 |
| 33 | Pd | 0.2500 | 0.9771 | 0.7940 |
| 34 | Pd | 0.7500 | 0.0229 | 0.2060 |
| 35 | Pd | 0.2500 | 0.9939 | 0.3186 |
| 36 | Pd | 0.7500 | 0.0061 | 0.6814 |

It was repeated 3×2×1 times, which gives 216 atoms and a box 14.0 Å wide at its narrowest. The time step was 2 fs, set by the lightest atom.

### Heating until it flows

Three independent runs began at 100 K and were heated at 20 K/ps at zero pressure, with the cell free to change size and shape. The first run's table has every element. Each row is a mean over 2 ps. An element's order is the projection of its 20 strongest Bragg amplitudes on those of the crystal at rest, Re Σ F(hkl) F₀(hkl)* / Σ |F₀(hkl)|². Vibration lowers it gently, and melting takes it to 0. Its move is the mean squared shift, in Å², of its atoms' mean positions since two rows before. The order counts as lost from where its mean over the atoms stays under 0.25, which sliding layers or turning groups can bring about too. The box flows from where every element's move stays over 1.5 Å².

| T (K) | Enthalpy (meV/atom) | V (Å³/atom) | O order | K order | Cr order | Pd order | Mean order | O move | K move | Cr move | Pd move |
| --- | --- | --- | --- | --- | --- | --- | --- | --- | --- | --- | --- |
| 120 | 0.0 | 15.336 | 0.97 | 0.99 | 0.99 | 0.99 | 0.98 | 0.00 | 0.00 | 0.00 | 0.00 |
| 160 | 11.4 | 15.467 | 0.96 | 0.98 | 0.99 | 0.99 | 0.97 | 0.00 | 0.00 | 0.00 | 0.00 |
| 200 | 21.4 | 15.529 | 0.95 | 0.96 | 0.99 | 0.99 | 0.96 | 0.00 | 0.00 | 0.00 | 0.00 |
| 240 | 31.9 | 15.573 | 0.94 | 0.96 | 0.98 | 0.99 | 0.96 | 0.00 | 0.00 | 0.00 | 0.00 |
| 280 | 44.2 | 15.549 | 0.93 | 0.96 | 0.98 | 0.99 | 0.95 | 0.00 | 0.00 | 0.00 | 0.00 |
| 320 | 52.2 | 15.576 | 0.92 | 0.95 | 0.98 | 0.99 | 0.94 | 0.00 | 0.00 | 0.00 | 0.00 |
| 360 | 63.7 | 15.615 | 0.91 | 0.94 | 0.98 | 0.98 | 0.94 | 0.00 | 0.00 | 0.00 | 0.00 |
| 400 | 71.1 | 15.713 | 0.91 | 0.94 | 0.98 | 0.98 | 0.93 | 0.00 | 0.00 | 0.00 | 0.00 |
| 440 | 87.8 | 15.789 | 0.89 | 0.93 | 0.97 | 0.97 | 0.92 | 0.00 | 0.00 | 0.00 | 0.00 |
| 480 | 94.3 | 16.004 | 0.88 | 0.92 | 0.97 | 0.98 | 0.91 | 0.01 | 0.00 | 0.00 | 0.00 |
| 520 | 109.9 | 15.945 | 0.85 | 0.91 | 0.97 | 0.97 | 0.89 | 0.00 | 0.00 | 0.00 | 0.00 |
| 560 | 117.6 | 15.999 | 0.86 | 0.91 | 0.97 | 0.97 | 0.89 | 0.01 | 0.00 | 0.00 | 0.00 |
| 600 | 134.5 | 15.855 | 0.85 | 0.90 | 0.96 | 0.97 | 0.89 | 0.01 | 0.00 | 0.00 | 0.00 |
| 640 | 137.6 | 15.871 | 0.84 | 0.90 | 0.96 | 0.97 | 0.88 | 0.01 | 0.00 | 0.00 | 0.00 |
| 680 | 146.7 | 16.130 | 0.84 | 0.89 | 0.96 | 0.97 | 0.88 | 0.01 | 0.00 | 0.00 | 0.00 |
| 720 | 167.7 | 16.210 | 0.82 | 0.88 | 0.95 | 0.96 | 0.86 | 0.01 | 0.01 | 0.00 | 0.00 |
| 760 | 170.1 | 16.325 | 0.81 | 0.88 | 0.96 | 0.97 | 0.86 | 0.01 | 0.01 | 0.00 | 0.00 |
| 800 | 191.6 | 16.428 | 0.80 | 0.86 | 0.95 | 0.96 | 0.85 | 0.02 | 0.01 | 0.00 | 0.00 |
| 840 | 195.1 | 16.254 | 0.80 | 0.86 | 0.95 | 0.96 | 0.85 | 0.02 | 0.01 | 0.00 | 0.00 |
| 880 | 204.5 | 16.440 | 0.73 | 0.84 | 0.94 | 0.95 | 0.80 | 0.02 | 0.01 | 0.01 | 0.01 |
| 920 | 221.1 | 16.555 | 0.64 | 0.77 | 0.94 | 0.93 | 0.73 | 0.18 | 0.06 | 0.01 | 0.04 |
| 960 | 216.4 | 16.382 | 0.75 | 0.84 | 0.94 | 0.95 | 0.81 | 0.03 | 0.01 | 0.00 | 0.00 |
| 1000 | 242.6 | 16.656 | 0.71 | 0.81 | 0.94 | 0.95 | 0.78 | 0.06 | 0.02 | 0.01 | 0.01 |
| 1040 | 266.3 | 16.886 | 0.55 | 0.69 | 0.92 | 0.91 | 0.66 | 0.31 | 0.11 | 0.02 | 0.07 |
| 1080 | 270.9 | 17.156 | 0.62 | 0.75 | 0.93 | 0.94 | 0.72 | 0.08 | 0.03 | 0.01 | 0.02 |
| 1120 | 281.3 | 17.065 | 0.66 | 0.75 | 0.93 | 0.94 | 0.74 | 0.12 | 0.06 | 0.01 | 0.04 |
| 1160 | 282.3 | 16.955 | 0.62 | 0.74 | 0.93 | 0.94 | 0.72 | 0.03 | 0.02 | 0.01 | 0.01 |
| 1200 | 313.0 | 16.962 | 0.58 | 0.72 | 0.92 | 0.91 | 0.68 | 0.08 | 0.03 | 0.01 | 0.02 |
| 1240 | 308.1 | 16.646 | 0.55 | 0.69 | 0.92 | 0.91 | 0.66 | 0.25 | 0.02 | 0.01 | 0.01 |
| 1280 | 328.4 | 16.988 | 0.56 | 0.68 | 0.90 | 0.90 | 0.66 | 0.37 | 0.02 | 0.01 | 0.02 |
| 1320 | 331.5 | 17.050 | 0.55 | 0.69 | 0.90 | 0.90 | 0.66 | 0.24 | 0.02 | 0.01 | 0.01 |
| 1360 | 341.8 | 17.195 | 0.58 | 0.68 | 0.90 | 0.91 | 0.67 | 0.35 | 0.03 | 0.01 | 0.02 |
| 1400 | 373.3 | 17.320 | 0.56 | 0.68 | 0.90 | 0.89 | 0.66 | 0.70 | 0.03 | 0.02 | 0.03 |
| 1440 | 367.3 | 17.304 | 0.57 | 0.70 | 0.90 | 0.89 | 0.67 | 0.79 | 0.04 | 0.01 | 0.04 |
| 1480 | 392.2 | 17.514 | 0.53 | 0.66 | 0.88 | 0.89 | 0.64 | 0.76 | 0.04 | 0.02 | 0.04 |
| 1520 | 391.2 | 17.485 | 0.48 | 0.65 | 0.87 | 0.88 | 0.60 | 0.83 | 0.05 | 0.02 | 0.05 |
| 1560 | 415.1 | 17.228 | 0.52 | 0.67 | 0.87 | 0.88 | 0.63 | 0.86 | 0.04 | 0.01 | 0.02 |
| 1600 | 426.2 | 17.904 | 0.49 | 0.65 | 0.87 | 0.86 | 0.61 | 1.00 | 0.05 | 0.03 | 0.02 |
| 1640 | 453.9 | 18.105 | 0.45 | 0.63 | 0.84 | 0.82 | 0.57 | 0.79 | 0.10 | 0.03 | 0.09 |
| 1680 | 488.9 | 18.235 | 0.42 | 0.58 | 0.80 | 0.75 | 0.53 | 1.24 | 0.11 | 0.05 | 0.17 |
| 1720 | 528.1 | 19.344 | 0.19 | 0.30 | 0.54 | 0.44 | 0.28 | 2.92 | 1.39 | 0.49 | 0.90 |
| 1760 | 546.4 | 20.967 | 0.04 | 0.10 | 0.35 | 0.23 | 0.11 | 3.86 | 6.45 | 1.45 | 2.05 |
| 1800 | 591.2 | 22.142 | 0.01 | 0.03 | 0.06 | 0.15 | 0.04 | 9.57 | 16.46 | 6.56 | 7.35 |
| 1840 | 599.6 | 22.987 | 0.01 | 0.04 | 0.05 | 0.06 | 0.02 | 10.56 | 21.94 | 7.57 | 8.75 |
| 1880 | 632.8 | 24.297 | 0.00 | 0.01 | 0.04 | 0.01 | 0.01 | 9.58 | 21.99 | 6.44 | 8.54 |
| 1920 | 659.7 | 25.320 | 0.01 | -0.02 | 0.02 | 0.01 | 0.01 | 8.08 | 27.56 | 5.57 | 5.75 |
| 1960 | 655.6 | 24.574 | 0.00 | 0.00 | -0.02 | 0.04 | 0.00 | 15.24 | 36.74 | 10.89 | 10.83 |

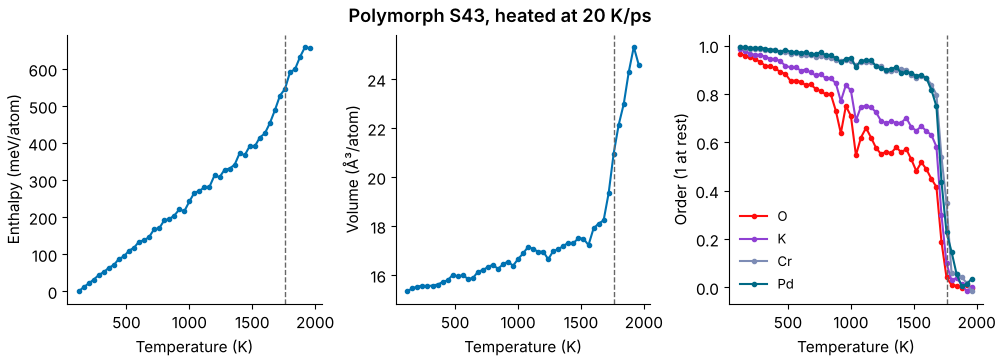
The enthalpy (from the first point), volume and each element's order as polymorph S43 is heated at 20 K/ps in the learned potential. The dashed line, at 1760 K, is where the order's mean over the atoms falls under 0.25 for good.

Heated at 20 K/ps, the crystal lost its order at about 1760 K, and all its atoms flowed from about 1800 K. A perfect crystal with no surface superheats at this rate, so it would melt below where it flowed.

Another run, with the order's mean over the atoms, and the least move among the elements:

| T (K) | Enthalpy (meV/atom) | V (Å³/atom) | Mean order | Move |
| --- | --- | --- | --- | --- |
| 120 | 0.0 | 15.351 | 0.98 | 0.00 |
| 160 | 9.2 | 15.327 | 0.97 | 0.00 |
| 200 | 19.6 | 15.394 | 0.97 | 0.00 |
| 240 | 30.3 | 15.559 | 0.95 | 0.00 |
| 280 | 40.4 | 15.536 | 0.95 | 0.00 |
| 320 | 52.8 | 15.535 | 0.94 | 0.00 |
| 360 | 61.3 | 15.660 | 0.94 | 0.00 |
| 400 | 74.8 | 15.731 | 0.94 | 0.00 |
| 440 | 87.1 | 15.838 | 0.92 | 0.00 |
| 480 | 97.6 | 15.907 | 0.91 | 0.00 |
| 520 | 103.4 | 15.794 | 0.90 | 0.00 |
| 560 | 116.9 | 15.922 | 0.90 | 0.00 |
| 600 | 122.6 | 15.799 | 0.90 | 0.00 |
| 640 | 135.6 | 15.964 | 0.88 | 0.00 |
| 680 | 151.3 | 15.950 | 0.87 | 0.00 |
| 720 | 153.6 | 15.957 | 0.87 | 0.00 |
| 760 | 167.4 | 16.079 | 0.86 | 0.00 |
| 800 | 179.6 | 16.249 | 0.85 | 0.00 |
| 840 | 193.2 | 16.274 | 0.83 | 0.00 |
| 880 | 196.8 | 16.285 | 0.83 | 0.00 |
| 920 | 226.5 | 16.438 | 0.82 | 0.00 |
| 960 | 230.5 | 16.500 | 0.82 | 0.00 |
| 1000 | 243.5 | 16.570 | 0.79 | 0.00 |
| 1040 | 259.8 | 16.880 | 0.68 | 0.02 |
| 1080 | 273.2 | 17.112 | 0.68 | 0.01 |
| 1120 | 274.9 | 16.949 | 0.76 | 0.01 |
| 1160 | 278.8 | 16.646 | 0.77 | 0.01 |
| 1200 | 289.5 | 16.806 | 0.75 | 0.01 |
| 1240 | 310.5 | 16.843 | 0.75 | 0.01 |
| 1280 | 334.8 | 16.861 | 0.74 | 0.01 |
| 1320 | 339.9 | 17.241 | 0.63 | 0.02 |
| 1360 | 333.1 | 16.881 | 0.67 | 0.01 |
| 1400 | 366.0 | 17.102 | 0.66 | 0.02 |
| 1440 | 365.9 | 17.430 | 0.65 | 0.01 |
| 1480 | 388.2 | 17.435 | 0.65 | 0.02 |
| 1520 | 400.7 | 17.530 | 0.62 | 0.02 |
| 1560 | 409.0 | 17.582 | 0.60 | 0.03 |
| 1600 | 438.9 | 17.470 | 0.60 | 0.03 |
| 1640 | 444.5 | 17.921 | 0.57 | 0.04 |
| 1680 | 515.1 | 18.970 | 0.38 | 0.13 |
| 1720 | 554.8 | 20.894 | 0.12 | 1.53 |
| 1760 | 575.4 | 22.067 | 0.05 | 3.59 |
| 1800 | 610.7 | 22.679 | 0.03 | 5.87 |
| 1840 | 619.3 | 22.426 | 0.03 | 6.32 |
| 1880 | 609.5 | 23.069 | 0.01 | 9.14 |
| 1920 | 623.5 | 23.436 | 0.01 | 7.48 |

Another run, with the order's mean over the atoms, and the least move among the elements:

| T (K) | Enthalpy (meV/atom) | V (Å³/atom) | Mean order | Move |
| --- | --- | --- | --- | --- |
| 120 | 0.0 | 15.386 | 0.98 | 0.00 |
| 160 | 10.0 | 15.430 | 0.97 | 0.00 |
| 200 | 21.3 | 15.497 | 0.96 | 0.00 |
| 240 | 34.8 | 15.539 | 0.95 | 0.00 |
| 280 | 41.5 | 15.537 | 0.95 | 0.00 |
| 320 | 52.4 | 15.694 | 0.93 | 0.00 |
| 360 | 63.9 | 15.531 | 0.93 | 0.00 |
| 400 | 75.9 | 15.705 | 0.92 | 0.00 |
| 440 | 87.6 | 15.771 | 0.92 | 0.00 |
| 480 | 93.7 | 15.711 | 0.92 | 0.00 |
| 520 | 107.5 | 15.896 | 0.90 | 0.00 |
| 560 | 116.9 | 15.915 | 0.89 | 0.00 |
| 600 | 132.5 | 16.024 | 0.89 | 0.00 |
| 640 | 141.5 | 16.101 | 0.87 | 0.00 |
| 680 | 151.3 | 16.116 | 0.87 | 0.00 |
| 720 | 158.2 | 16.007 | 0.87 | 0.00 |
| 760 | 168.0 | 16.231 | 0.85 | 0.00 |
| 800 | 177.1 | 16.354 | 0.85 | 0.00 |
| 840 | 191.0 | 16.169 | 0.86 | 0.00 |
| 880 | 206.6 | 16.300 | 0.82 | 0.00 |
| 920 | 211.3 | 16.323 | 0.83 | 0.00 |
| 960 | 221.9 | 16.515 | 0.82 | 0.00 |
| 1000 | 242.7 | 16.627 | 0.80 | 0.01 |
| 1040 | 258.3 | 16.517 | 0.79 | 0.00 |
| 1080 | 251.1 | 16.541 | 0.80 | 0.01 |
| 1120 | 273.6 | 16.580 | 0.80 | 0.01 |
| 1160 | 285.6 | 16.690 | 0.75 | 0.01 |
| 1200 | 297.2 | 16.674 | 0.73 | 0.01 |
| 1240 | 314.9 | 16.890 | 0.70 | 0.01 |
| 1280 | 318.8 | 16.878 | 0.74 | 0.01 |
| 1320 | 328.4 | 17.059 | 0.66 | 0.01 |
| 1360 | 347.7 | 16.936 | 0.71 | 0.01 |
| 1400 | 356.1 | 16.971 | 0.63 | 0.02 |
| 1440 | 390.1 | 17.473 | 0.65 | 0.02 |
| 1480 | 405.4 | 17.978 | 0.62 | 0.03 |
| 1520 | 385.9 | 17.713 | 0.65 | 0.02 |
| 1560 | 395.7 | 17.382 | 0.66 | 0.03 |
| 1600 | 412.2 | 17.367 | 0.67 | 0.01 |
| 1640 | 433.4 | 17.576 | 0.61 | 0.03 |
| 1680 | 455.9 | 17.846 | 0.57 | 0.04 |
| 1720 | 500.5 | 19.181 | 0.48 | 0.10 |
| 1760 | 524.9 | 19.405 | 0.40 | 0.21 |
| 1800 | 592.7 | 20.136 | 0.18 | 1.10 |
| 1840 | 621.2 | 20.861 | 0.04 | 4.48 |
| 1880 | 617.6 | 21.531 | 0.03 | 6.02 |
| 1920 | 644.9 | 22.125 | 0.01 | 5.30 |
| 1960 | 662.0 | 22.733 | 0.00 | 5.95 |
| 2000 | 658.0 | 23.002 | 0.00 | 8.63 |

Read in the same way, the runs give:

| Run | Order lost (K) | Flows (K) |
| --- | --- | --- |
| 1 | 1760 | 1800 |
| 2 | 1720 | 1720 |
| 3 | 1800 | 1840 |

Over 3 independent heating runs the order was lost at 1760 ± 23 K. That error is the runs' scatter, and leaves out the potential's own. It is the standard error of the mean, or half the step between rows if that is larger.

### The crystal beside its own melt

A second copy of the box was melted, and cooled to 1240 K. That melt and the crystal were each followed there for 8 ps at zero pressure. The enthalpy is from the crystal at rest. Errors are from five blocks, and are doubled, since blocks so short are correlated.

|  | Enthalpy (meV/atom) | V (Å³/atom) |
| --- | --- | --- |
| Crystal | 349.9 ± 3.1 | 17.090 ± 0.037 |
| Melt | 422.6 ± 8.3 | 21.136 ± 0.413 |

So the heat of melting at that temperature is 422.6 − 349.9 = 73 ± 9 meV per atom, and the volume changes by 21.136/17.090 − 1 = 24%. A melt that is thick at that temperature may not have had time to settle, which those errors leave out.

A surface takes away the barrier to melting, so such a melt was stacked on a slab of the crystal 29.1 Å thick, cut across the c axis where that leaves the least dipole. That gave 648 atoms, 48.0 Å long, with two interfaces of 247 Å². Copies settled for 4 ps at each temperature and then ran for 40 ps at zero pressure. Melting takes up heat and freezing gives it out, so the enthalpy shows which side grows. The table has it in meV per atom, from the mean of each run's first three values.

| Time (ps) | 1010 K | 1130 K | 1260 K | 1390 K | 1510 K | 1640 K |
| --- | --- | --- | --- | --- | --- | --- |
| 1 | 5.8 | 7.5 | 0.7 | 3.2 | -5.1 | -14.4 |
| 3 | -5.1 | 0.4 | -1.4 | -2.8 | 3.7 | 5.5 |
| 5 | -0.7 | -7.9 | 0.7 | -0.5 | 1.4 | 8.9 |
| 7 | -6.6 | -3.7 | 3.2 | -10.2 | 3.5 | 23.7 |
| 9 | 7.0 | -2.7 | -9.4 | -15.8 | 20.8 | 12.1 |
| 11 | 3.3 | -4.0 | 8.2 | -14.6 | 15.2 | 16.3 |
| 13 | 7.7 | -7.2 | -8.4 | -13.7 | 14.4 | 23.5 |
| 15 | 9.3 | -15.5 | -5.4 | -8.2 | 19.4 | 38.5 |
| 17 | -5.4 | -16.1 | 1.4 | -9.9 | 31.3 | 24.5 |
| 19 | -13.6 | -18.2 | 1.3 | -0.4 | 33.8 | 16.9 |
| 21 | -12.4 | -15.1 | -0.3 | 2.3 | 38.8 | 8.7 |
| 23 | 3.2 | -8.0 | 5.3 | -2.7 | 53.0 | 14.4 |
| 25 | -3.6 | -26.6 | -10.9 | -2.1 | 52.9 | 11.4 |
| 27 | -10.4 | -15.8 | -6.0 | 4.3 | 33.7 | 8.3 |
| 29 | -9.1 | -16.7 | -18.0 | 5.2 | 52.4 | 6.2 |
| 31 | -7.9 | -16.5 | -6.9 | 1.1 | 51.7 | 3.4 |
| 33 | -7.0 | -22.4 | -9.1 | -0.1 | 49.3 | -1.5 |
| 35 | -6.0 | -15.8 | -0.5 | -4.1 | 39.9 | -0.1 |
| 37 | -8.7 | -17.1 | -10.0 | 2.5 | 38.5 | -11.9 |
| 39 | -5.6 | -13.4 | -5.1 | 4.8 | 43.2 | 9.1 |

The mean of the last three values, over the heat of melting of 73 meV per atom, is the run's rise, which is about the share of the box that melted between those times. It misses what melted sooner, so it can be small in a hot run whose slab has gone. Its error is from the scatter between successive values, taken 1.6 times since they are correlated. The table also gives the share of each element's atoms in the slab that ended within 1.5 Å of where they began, and the share of the melt's atoms within 0.7 Å of the crystal's lattice, carried on beyond its faces, at the start and at the end. A run melts if its rise is over 6% and over twice its error. If instead no element kept 30% of its places, its slab counts as gone, by melting while it settled, provided that a colder run melted. Otherwise it has only left its places, as sliding would do too. It grows if half the melt ends on the lattice, or if the enthalpy fell by 6% and the share on the lattice rose by 10 points, since a cold melt also gives out heat by relaxing.

| T (K) | Rise (%) | O kept (%) | K kept (%) | Cr kept (%) | Pd kept (%) | Melt on the lattice (%) | Verdict |
| --- | --- | --- | --- | --- | --- | --- | --- |
| 1010 | -9 ± 9 | 72 | 82 | 92 | 79 | 3 to 8 | steady |
| 1130 | -21 ± 8 | 72 | 82 | 100 | 94 | 5 to 5 | steady |
| 1260 | -7 ± 12 | 51 | 60 | 94 | 83 | 3 to 3 | steady |
| 1390 | 1 ± 6 | 34 | 35 | 58 | 67 | 5 to 2 | steady |
| 1510 | 56 ± 11 | 1 | 0 | 4 | 2 | 3 to 3 | melts |
| 1640 | -1 ± 13 | 0 | 0 | 2 | 0 | 3 to 3 | slab gone |

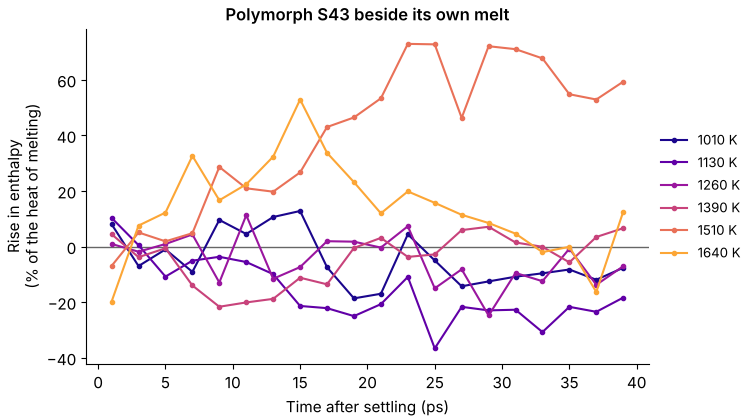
The enthalpy of a box of polymorph S43 and its melt against time, at 6 temperatures, from each run's start and as a share of the heat of melting. A rising line is melting, and a falling one is growth or a relaxing melt. A level line is a slab that neither melts nor grows, or one that has already gone. At 1640 K the slab had gone, but any rise from the run's start to its end is too small or too uncertain to show by itself that it melted.

Beside its own melt it melted from 1510 K, and at 1390 K did not clearly melt in 40 ps. It was never seen to grow, so the melting point may be well below 1510 K, and below runs in which the slab stood. A complex crystal grows far more slowly than it melts, and a slab this thin can melt a little below the bulk. This is melting to a liquid of the same composition, and a real sample may first split into other compounds, which takes longer than any of these runs.

### Runs at fixed temperatures

Independent runs began from the crystal at rest. Each settled for 10 ps and was measured for 20 ps at zero pressure, and then ran for 20 ps in its mean cell with a weak thermostat, so that the vibrations are undisturbed. The temperatures were chosen from the runs above. The enthalpy is measured from the crystal at rest, and errors are from five blocks.

| T set (K) | T found (K) | Enthalpy (meV/atom) | V (Å³/atom) | a (Å) | b (Å) | c (Å) | α (°) | β (°) | γ (°) |
| --- | --- | --- | --- | --- | --- | --- | --- | --- | --- |
| 300 | 297 | 77.8 ± 0.6 | 15.586 ± 0.020 | 5.474 ± 0.004 | 7.273 ± 0.006 | 14.097 ± 0.031 | 90.68 ± 0.12 | 90.19 ± 0.24 | 89.99 ± 0.14 |
| 575 | 581 | 153.8 ± 1.1 | 15.969 ± 0.020 | 5.496 ± 0.003 | 7.351 ± 0.015 | 14.232 ± 0.039 | 90.04 ± 0.17 | 90.29 ± 0.10 | 89.86 ± 0.38 |
| 850 | 856 | 231.0 ± 3.0 | 16.427 ± 0.059 | 5.525 ± 0.010 | 7.408 ± 0.009 | 14.453 ± 0.048 | 89.65 ± 0.13 | 89.85 ± 0.28 | 89.94 ± 0.45 |
| 1125 | 1099 | 300.7 ± 2.7 | 16.714 ± 0.032 | 5.521 ± 0.012 | 7.469 ± 0.005 | 14.600 ± 0.022 | 90.00 ± 0.28 | 89.71 ± 0.29 | 90.46 ± 0.28 |
| 1400 | 1404 | 408.0 ± 6.8 | 17.689 ± 0.135 | 5.569 ± 0.011 | 7.622 ± 0.029 | 15.020 ± 0.103 | 91.48 ± 0.41 | 89.95 ± 0.30 | 91.01 ± 0.50 |

A run that is still changing shows a drift. These are successive tenths of each measured stretch, as the enthalpy in meV per atom and V in Å³ per atom.

| Tenth | 300 K | 575 K | 850 K | 1125 K | 1400 K |
| --- | --- | --- | --- | --- | --- |
| 1 | 77.4, 15.553 | 152.3, 16.081 | 214.2, 16.111 | 305.5, 16.613 | 432.4, 17.802 |
| 2 | 78.7, 15.539 | 152.3, 15.957 | 234.4, 16.336 | 301.6, 16.657 | 402.6, 17.475 |
| 3 | 80.7, 15.595 | 152.9, 16.007 | 238.5, 16.722 | 289.6, 16.647 | 405.3, 17.507 |
| 4 | 75.4, 15.686 | 155.5, 16.005 | 243.1, 16.455 | 296.6, 16.653 | 423.4, 17.856 |
| 5 | 81.0, 15.679 | 152.6, 15.866 | 234.8, 16.470 | 292.6, 16.841 | 435.1, 18.442 |
| 6 | 77.7, 15.547 | 158.3, 15.994 | 229.3, 16.448 | 298.7, 16.673 | 403.3, 17.928 |
| 7 | 79.3, 15.559 | 156.9, 16.070 | 220.0, 16.425 | 301.0, 16.738 | 389.1, 17.216 |
| 8 | 76.8, 15.510 | 156.5, 15.872 | 229.8, 16.394 | 307.8, 16.712 | 375.8, 17.519 |
| 9 | 77.4, 15.666 | 147.9, 15.962 | 228.8, 16.375 | 301.1, 16.673 | 405.6, 17.674 |
| 10 | 74.0, 15.525 | 153.2, 15.871 | 237.0, 16.529 | 312.9, 16.937 | 407.2, 17.473 |

Straight lines were put through the runs at 300, 575, 850 and 1125 K. They take the two coldest runs, and further ones for as long as the framework stands, no element diffuses and the relaxed frame stays within 3 meV per atom of the coldest's (below). A line's slope is Σ (T − T̄) y / Σ (T − T̄)², where T is the temperature found and Σ (T − T̄)² = 359835 K². With y = ln V, the volume's expansion is 31.985/359835 = 89 ± 4 × 10⁻⁶/K. The same for a, b and c gives 12 ± 3, 33 ± 1 and 45 ± 3 × 10⁻⁶/K. With y the enthalpy in meV, the heat capacity is 100068/359835 = 0.2781 meV/K per atom, or 3.23 ± 0.04 k. The errors are from the blocks' errors, or from the points' scatter about the line where that is larger. These are means over that range with classical nuclei, and a classical harmonic crystal has exactly 3 k.

### Whether it survives

The last frame of each run was relaxed at 0 K, cell and all. A crystal that only vibrated returns to its starting energy, one that gathered defects ends above it, and an end below it is a lower structure or distortion that this box can hold. The framework counts as standing if the order's mean over the atoms is over 0.2 and some element's is over 0.3.

| T (K) | O order | K order | Cr order | Pd order | Mean order | Relaxed energy (meV/atom) | Relaxed V (Å³/atom) | Atoms off their sites |
| --- | --- | --- | --- | --- | --- | --- | --- | --- |
| 300 | 0.92 | 0.95 | 0.98 | 0.98 | 0.94 | 0.0 | 15.274 | 0 |
| 575 | 0.86 | 0.91 | 0.97 | 0.98 | 0.90 | 0.0 | 15.271 | 0 |
| 850 | 0.55 | 0.72 | 0.94 | 0.93 | 0.68 | 0.0 | 15.278 | 96 O |
| 1125 | 0.59 | 0.72 | 0.93 | 0.93 | 0.70 | 0.0 | 15.274 | 96 O |
| 1400 | 0.51 | 0.62 | 0.86 | 0.83 | 0.61 | 5.8 | 15.373 | 96 O, 1 K, 1 Pd |

The framework stood for 50 ps at 300, 575, 850, 1125 and 1400 K. Relaxed at 0 K, the last frame from 300 and 575 K returned to the starting structure. That from 1400 K ended 5.8 meV per atom above the starting structure, with 98 atoms more than 0.7 Å from any starting site of their element. That from 850 K ended level with the starting structure, with 96 atoms more than 0.7 Å from any starting site of their element, and 1125 K gave such a state too. O changed place at 1125 and 1400 K without travelling far, whether by hops, by groups that turn or by a part that slid.

### Thermal motion

The atoms' paths were followed over the last 40 ps of each run.

The mean squared displacement of O, in Å²:

| Time (ps) | 300 K | 575 K | 850 K | 1125 K | 1400 K |
| --- | --- | --- | --- | --- | --- |
| 0.05 | 0.048 | 0.097 | 0.148 | 0.188 | 0.249 |
| 0.10 | 0.096 | 0.191 | 0.299 | 0.384 | 0.528 |
| 0.15 | 0.131 | 0.264 | 0.424 | 0.557 | 0.800 |
| 0.25 | 0.144 | 0.293 | 0.495 | 0.680 | 1.069 |
| 0.45 | 0.115 | 0.237 | 0.432 | 0.623 | 1.134 |
| 0.75 | 0.100 | 0.210 | 0.398 | 0.604 | 1.133 |
| 1.35 | 0.114 | 0.233 | 0.441 | 0.663 | 1.306 |
| 2.30 | 0.112 | 0.232 | 0.436 | 0.678 | 1.499 |
| 4.00 | 0.116 | 0.238 | 0.479 | 0.731 | 1.778 |
| 6.00 | 0.110 | 0.232 | 0.495 | 0.717 | 2.119 |
| 8.00 | 0.110 | 0.233 | 0.493 | 0.774 | 2.427 |
| 10.00 | 0.112 | 0.242 | 0.493 | 0.843 | 2.639 |
| 12.00 | 0.108 | 0.236 | 0.522 | 0.850 | 2.819 |
| 14.00 | 0.114 | 0.237 | 0.500 | 0.916 | 2.899 |
| 16.00 | 0.116 | 0.233 | 0.529 | 0.926 | 3.067 |

The mean squared displacement of K, in Å²:

| Time (ps) | 300 K | 575 K | 850 K | 1125 K | 1400 K |
| --- | --- | --- | --- | --- | --- |
| 0.05 | 0.041 | 0.080 | 0.124 | 0.154 | 0.206 |
| 0.10 | 0.111 | 0.220 | 0.345 | 0.431 | 0.600 |
| 0.15 | 0.140 | 0.286 | 0.462 | 0.587 | 0.876 |
| 0.25 | 0.112 | 0.239 | 0.402 | 0.535 | 0.936 |
| 0.45 | 0.104 | 0.213 | 0.372 | 0.484 | 0.865 |
| 0.75 | 0.095 | 0.201 | 0.349 | 0.472 | 0.840 |
| 1.35 | 0.101 | 0.211 | 0.370 | 0.496 | 0.872 |
| 2.30 | 0.101 | 0.210 | 0.364 | 0.495 | 0.895 |
| 4.00 | 0.104 | 0.220 | 0.378 | 0.499 | 0.877 |
| 6.00 | 0.099 | 0.212 | 0.383 | 0.479 | 0.916 |
| 8.00 | 0.097 | 0.214 | 0.380 | 0.478 | 0.849 |
| 10.00 | 0.100 | 0.230 | 0.376 | 0.500 | 0.952 |
| 12.00 | 0.096 | 0.222 | 0.368 | 0.485 | 0.909 |
| 14.00 | 0.101 | 0.216 | 0.380 | 0.500 | 0.897 |
| 16.00 | 0.100 | 0.205 | 0.397 | 0.509 | 0.929 |

The mean squared displacement of Cr, in Å²:

| Time (ps) | 300 K | 575 K | 850 K | 1125 K | 1400 K |
| --- | --- | --- | --- | --- | --- |
| 0.05 | 0.016 | 0.032 | 0.049 | 0.062 | 0.083 |
| 0.10 | 0.037 | 0.075 | 0.118 | 0.151 | 0.213 |
| 0.15 | 0.050 | 0.103 | 0.169 | 0.218 | 0.329 |
| 0.25 | 0.057 | 0.118 | 0.199 | 0.261 | 0.437 |
| 0.45 | 0.048 | 0.097 | 0.171 | 0.219 | 0.415 |
| 0.75 | 0.034 | 0.074 | 0.132 | 0.186 | 0.362 |
| 1.35 | 0.046 | 0.093 | 0.164 | 0.210 | 0.385 |
| 2.30 | 0.044 | 0.089 | 0.152 | 0.203 | 0.390 |
| 4.00 | 0.046 | 0.097 | 0.160 | 0.211 | 0.398 |
| 6.00 | 0.043 | 0.088 | 0.165 | 0.202 | 0.402 |
| 8.00 | 0.041 | 0.093 | 0.153 | 0.218 | 0.410 |
| 10.00 | 0.043 | 0.097 | 0.154 | 0.224 | 0.395 |
| 12.00 | 0.041 | 0.094 | 0.155 | 0.215 | 0.378 |
| 14.00 | 0.043 | 0.092 | 0.165 | 0.230 | 0.400 |
| 16.00 | 0.043 | 0.091 | 0.153 | 0.217 | 0.389 |

The mean squared displacement of Pd, in Å²:

| Time (ps) | 300 K | 575 K | 850 K | 1125 K | 1400 K |
| --- | --- | --- | --- | --- | --- |
| 0.05 | 0.013 | 0.027 | 0.041 | 0.052 | 0.071 |
| 0.10 | 0.032 | 0.066 | 0.105 | 0.135 | 0.197 |
| 0.15 | 0.042 | 0.087 | 0.140 | 0.183 | 0.286 |
| 0.25 | 0.054 | 0.109 | 0.175 | 0.225 | 0.377 |
| 0.45 | 0.049 | 0.101 | 0.170 | 0.224 | 0.446 |
| 0.75 | 0.033 | 0.068 | 0.125 | 0.181 | 0.383 |
| 1.35 | 0.046 | 0.090 | 0.155 | 0.209 | 0.443 |
| 2.30 | 0.042 | 0.087 | 0.148 | 0.205 | 0.470 |
| 4.00 | 0.044 | 0.093 | 0.154 | 0.218 | 0.508 |
| 6.00 | 0.041 | 0.082 | 0.158 | 0.211 | 0.515 |
| 8.00 | 0.038 | 0.085 | 0.163 | 0.211 | 0.535 |
| 10.00 | 0.041 | 0.090 | 0.171 | 0.210 | 0.515 |
| 12.00 | 0.041 | 0.083 | 0.161 | 0.207 | 0.507 |
| 14.00 | 0.040 | 0.081 | 0.177 | 0.209 | 0.515 |
| 16.00 | 0.043 | 0.085 | 0.163 | 0.209 | 0.516 |

U is the variance of an atom's position along one direction, for the atoms that kept to one site, with their mean position over each picosecond within 1 Å of it, and B = 8π²U is the thermal factor that diffraction would measure. Their errors are from the scatter among copies of one site, and from how far the run was off its temperature, and are doubled, since the copies don't move independently. The counts and the furthest move compare an atom's mean position in the last picosecond with that in the first, so they leave out vibration and fast turning. D is a sixth of the slope of the mean squared displacement, between a tenth and four tenths of the run. It is resolved if it's over three times its error, from resampling the atoms, and ten atoms went beyond 2 Å, or if it's over twice its error and five went beyond 6 Å. The element then diffuses if two went beyond 6 Å, and otherwise D is an upper limit. Short of that, it changes place if any atom went beyond 2 Å, and strays if over a quarter of its atoms didn't keep to one site. Otherwise it vibrates, off its site if half its atoms ended over 0.5 Å from any.

| T (K) | Element | Atoms | Kept one site | Median from a site (Å) | U (Å²) | B (Å²) | Over 2 Å | Over 6 Å | Furthest (Å) | D (cm²/s) | Verdict |
| --- | --- | --- | --- | --- | --- | --- | --- | --- | --- | --- | --- |
| 300 | O | 120 | 120 | 0.05 | 0.0185 ± 0.0004 | 1.46 ± 0.03 | 0 | 0 | 0.1 | not resolved | vibrates |
| 300 | K | 48 | 48 | 0.04 | 0.0167 ± 0.0004 | 1.32 ± 0.03 | 0 | 0 | 0.1 | not resolved | vibrates |
| 300 | Cr | 24 | 24 | 0.03 | 0.0072 ± 0.0002 | 0.57 ± 0.02 | 0 | 0 | 0.1 | not resolved | vibrates |
| 300 | Pd | 24 | 24 | 0.04 | 0.0068 ± 0.0002 | 0.54 ± 0.02 | 0 | 0 | 0.1 | not resolved | vibrates |
| 575 | O | 120 | 120 | 0.09 | 0.0385 ± 0.0008 | 3.04 ± 0.07 | 0 | 0 | 0.3 | not resolved | vibrates |
| 575 | K | 48 | 48 | 0.08 | 0.0351 ± 0.0010 | 2.77 ± 0.08 | 0 | 0 | 0.2 | not resolved | vibrates |
| 575 | Cr | 24 | 24 | 0.05 | 0.0151 ± 0.0004 | 1.19 ± 0.03 | 0 | 0 | 0.2 | not resolved | vibrates |
| 575 | Pd | 24 | 24 | 0.07 | 0.0142 ± 0.0004 | 1.12 ± 0.03 | 0 | 0 | 0.1 | not resolved | vibrates |
| 850 | O | 120 | 70 | 0.76 | 0.0660 ± 0.0013 | 5.21 ± 0.10 | 0 | 0 | 1.1 | not resolved | strays |
| 850 | K | 48 | 48 | 0.44 | 0.0648 ± 0.0013 | 5.11 ± 0.10 | 0 | 0 | 0.6 | not resolved | vibrates |
| 850 | Cr | 24 | 24 | 0.13 | 0.0264 ± 0.0007 | 2.09 ± 0.05 | 0 | 0 | 0.2 | not resolved | vibrates |
| 850 | Pd | 24 | 24 | 0.34 | 0.0272 ± 0.0007 | 2.15 ± 0.05 | 0 | 0 | 0.4 | not resolved | vibrates |
| 1125 | O | 120 | 71 | 0.75 | 0.0878 ± 0.0043 | 6.93 ± 0.34 | 12 | 0 | 2.6 | at most 3.15e-7 ± 1.01e-7 | changes place |
| 1125 | K | 48 | 48 | 0.46 | 0.0826 ± 0.0041 | 6.52 ± 0.32 | 0 | 0 | 0.5 | not resolved | vibrates |
| 1125 | Cr | 24 | 24 | 0.15 | 0.0349 ± 0.0018 | 2.75 ± 0.14 | 0 | 0 | 0.3 | not resolved | vibrates |
| 1125 | Pd | 24 | 22 | 0.33 | 0.0338 ± 0.0018 | 2.67 ± 0.14 | 0 | 0 | 0.4 | not resolved | vibrates |
| 1400 | O | 120 | 34 | 0.51 | 0.1024 ± 0.0028 | 8.09 ± 0.22 | 70 | 0 | 3.0 | at most 1.73e-6 ± 1.52e-7 | changes place |
| 1400 | K | 48 | 42 | 0.34 | 0.1412 ± 0.0038 | 11.15 ± 0.30 | 0 | 0 | 0.8 | not resolved | vibrates |
| 1400 | Cr | 24 | 24 | 0.16 | 0.0651 ± 0.0022 | 5.14 ± 0.17 | 0 | 0 | 0.5 | not resolved | vibrates |
| 1400 | Pd | 24 | 14 | 0.23 | 0.0630 ± 0.0061 | 4.98 ± 0.48 | 0 | 0 | 1.6 | not resolved | strays |

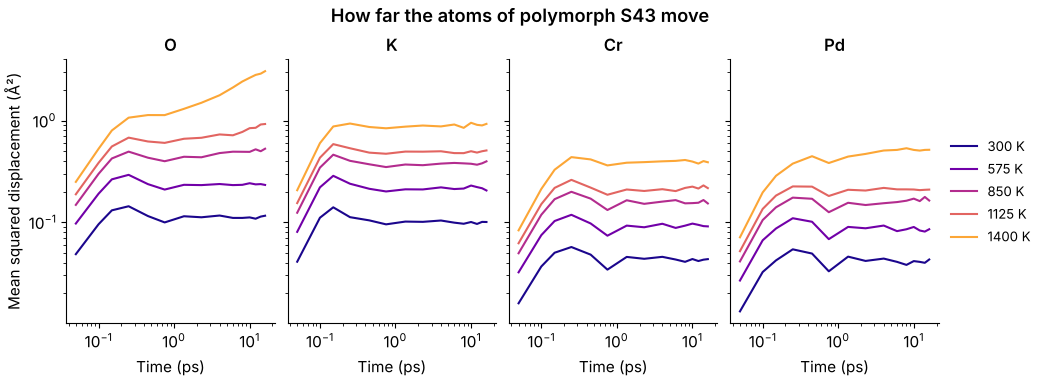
Each element's mean squared displacement against time in polymorph S43, with no defects put in. A level line is bounded motion, such as vibration or a group's turning, and one that keeps rising is hopping, diffusion or the sliding of layers or chains.

### Radial distributions

g(r) is the density of one element's atoms at a distance r from another's, over their mean density. It was gathered in the mean cell in steps of 0.05 Å, and is printed in steps of 0.1 Å from the first that isn't empty.

At 300 K:

| r (Å) | O–O | O–K | O–Cr | O–Pd | K–K | K–Cr | K–Pd | Cr–Cr | Cr–Pd | Pd–Pd |
| --- | --- | --- | --- | --- | --- | --- | --- | --- | --- | --- |
| 1.55 | 0 | 0 | 1.09 | 0 | 0 | 0 | 0 | 0 | 0 | 0 |
| 1.65 | 0 | 0 | 29.49 | 0 | 0 | 0 | 0 | 0 | 0 | 0 |
| 1.75 | 0 | 0 | 2.07 | 0 | 0 | 0 | 0 | 0 | 0 | 0 |
| 1.85 | 0 | 0 | 0 | 0.45 | 0 | 0 | 0 | 0 | 0 | 0 |
| 1.95 | 0 | 0 | 0 | 9.40 | 0 | 0 | 0 | 0 | 0 | 0 |
| 2.05 | 0 | 0 | 0 | 8.18 | 0 | 0 | 0 | 0 | 0 | 0 |
| 2.15 | 0 | 0 | 0 | 3.40 | 0 | 0 | 0 | 0 | 0 | 0 |
| 2.25 | 0 | 0 | 0 | 0.33 | 0 | 0 | 0 | 0 | 0 | 0 |
| 2.35 | 0 | 0.03 | 0 | 0.03 | 0 | 0 | 0 | 0 | 0 | 0 |
| 2.45 | 0.01 | 0.48 | 0 | 0 | 0 | 0 | 0 | 0 | 0 | 0 |
| 2.55 | 0.56 | 1.64 | 0 | 0 | 0 | 0 | 0 | 0 | 0 | 0 |
| 2.65 | 3.88 | 2.89 | 0 | 0.01 | 0 | 0 | 0 | 0 | 0 | 0 |
| 2.75 | 4.28 | 4.16 | 0 | 0.06 | 0 | 0 | 0 | 0 | 0 | 0 |
| 2.85 | 1.43 | 4.28 | 0 | 0.23 | 0 | 0 | 0 | 0 | 0 | 0 |
| 2.95 | 0.89 | 3.40 | 0 | 0.75 | 0.01 | 0.14 | 0 | 0 | 0 | 0.25 |
| 3.05 | 0.55 | 2.41 | 0 | 1.30 | 0.03 | 0.88 | 0.04 | 0 | 0 | 3.69 |
| 3.15 | 0.34 | 1.59 | 0 | 1.57 | 0.17 | 1.29 | 0.36 | 0 | 0.09 | 11.32 |
| 3.25 | 0.40 | 1.16 | 0 | 1.29 | 0.54 | 1.11 | 1.50 | 0 | 0.45 | 6.14 |
| 3.35 | 0.67 | 0.82 | 0 | 0.75 | 1.22 | 2.18 | 3.24 | 0 | 1.77 | 0.82 |
| 3.45 | 1.07 | 0.64 | 0 | 0.55 | 1.91 | 4.04 | 4.94 | 0 | 1.87 | 0.02 |
| 3.55 | 1.25 | 0.54 | 0.03 | 0.43 | 2.41 | 5.74 | 4.63 | 0 | 4.68 | 0 |
| 3.65 | 1.27 | 0.41 | 0.13 | 0.28 | 2.53 | 5.17 | 2.93 | 0 | 9.65 | 0 |
| 3.75 | 1.13 | 0.26 | 0.41 | 0.17 | 2.23 | 3.74 | 1.94 | 0 | 5.27 | 0 |
| 3.85 | 1.03 | 0.18 | 0.83 | 0.08 | 1.75 | 2.46 | 1.60 | 0 | 1.35 | 0 |
| 3.95 | 1.23 | 0.13 | 1.61 | 0.13 | 1.48 | 1.31 | 1.67 | 0 | 0.32 | 0 |
| 4.05 | 1.40 | 0.16 | 2.12 | 0.27 | 1.58 | 1.16 | 1.28 | 0 | 0.18 | 0 |
| 4.15 | 0.93 | 0.23 | 2.17 | 0.84 | 1.16 | 1.88 | 0.87 | 0 | 0.45 | 0 |
| 4.25 | 0.63 | 0.33 | 1.88 | 1.84 | 1.10 | 1.35 | 0.33 | 0 | 0.81 | 0 |
| 4.35 | 0.60 | 0.39 | 1.32 | 2.64 | 0.89 | 0.54 | 0.24 | 0 | 0.88 | 0 |
| 4.45 | 0.67 | 0.51 | 1.02 | 1.91 | 1.00 | 0.14 | 0.42 | 0 | 0.56 | 0 |
| 4.55 | 0.78 | 0.71 | 1.04 | 1.08 | 0.84 | 0.02 | 0.99 | 0.01 | 0.31 | 0 |
| 4.65 | 0.88 | 1.21 | 1.07 | 1.38 | 0.63 | 0 | 1.67 | 0.07 | 0.57 | 0 |
| 4.75 | 0.93 | 1.82 | 1.10 | 1.60 | 0.37 | 0 | 1.78 | 0.69 | 0.72 | 0 |
| 4.85 | 0.82 | 2.09 | 1.32 | 1.47 | 0.15 | 0 | 1.29 | 1.96 | 0.59 | 0 |
| 4.95 | 0.74 | 2.00 | 1.41 | 1.58 | 0.10 | 0 | 0.76 | 3.32 | 0.28 | 0 |
| 5.05 | 0.77 | 1.70 | 1.48 | 1.27 | 0.16 | 0 | 0.31 | 2.88 | 0.10 | 0 |
| 5.15 | 0.88 | 1.35 | 1.31 | 0.85 | 0.37 | 0 | 0.17 | 3.31 | 0.02 | 0 |
| 5.25 | 1.14 | 1.15 | 1.07 | 0.57 | 0.87 | 0 | 0.20 | 3.51 | 0 | 0.04 |
| 5.35 | 1.46 | 0.92 | 0.97 | 0.59 | 1.43 | 0 | 0.43 | 4.16 | 0 | 1.11 |
| 5.45 | 1.71 | 0.80 | 1.09 | 0.56 | 1.67 | 0 | 0.57 | 5.01 | 0 | 3.58 |
| 5.55 | 1.53 | 0.69 | 1.60 | 0.51 | 1.56 | 0 | 0.42 | 4.25 | 0 | 2.50 |
| 5.65 | 1.19 | 0.57 | 1.74 | 0.49 | 1.29 | 0.03 | 0.21 | 1.84 | 0.01 | 0.67 |
| 5.75 | 1.02 | 0.60 | 1.26 | 0.58 | 1.08 | 0.16 | 0.15 | 0.78 | 0.04 | 0.96 |
| 5.85 | 0.94 | 0.70 | 0.87 | 0.63 | 0.96 | 0.40 | 0.26 | 0.16 | 0.23 | 1.00 |
| 5.95 | 0.94 | 0.90 | 0.67 | 0.66 | 1.05 | 0.67 | 0.44 | 0.03 | 0.98 | 0.69 |

At 575 K:

| r (Å) | O–O | O–K | O–Cr | O–Pd | K–K | K–Cr | K–Pd | Cr–Cr | Cr–Pd | Pd–Pd |
| --- | --- | --- | --- | --- | --- | --- | --- | --- | --- | --- |
| 1.55 | 0 | 0 | 2.59 | 0 | 0 | 0 | 0 | 0 | 0 | 0 |
| 1.65 | 0 | 0 | 25.85 | 0 | 0 | 0 | 0 | 0 | 0 | 0 |
| 1.75 | 0 | 0 | 4.88 | 0 | 0 | 0 | 0 | 0 | 0 | 0 |
| 1.85 | 0 | 0 | 0.02 | 1.26 | 0 | 0 | 0 | 0 | 0 | 0 |
| 1.95 | 0 | 0 | 0 | 8.20 | 0 | 0 | 0 | 0 | 0 | 0 |
| 2.05 | 0 | 0 | 0 | 7.61 | 0 | 0 | 0 | 0 | 0 | 0 |
| 2.15 | 0 | 0 | 0 | 3.62 | 0 | 0 | 0 | 0 | 0 | 0 |
| 2.25 | 0 | 0.02 | 0 | 1.13 | 0 | 0 | 0 | 0 | 0 | 0 |
| 2.35 | 0.01 | 0.17 | 0 | 0.22 | 0 | 0 | 0 | 0 | 0 | 0 |
| 2.45 | 0.09 | 0.77 | 0 | 0.07 | 0 | 0 | 0 | 0 | 0 | 0 |
| 2.55 | 1.12 | 1.86 | 0 | 0.01 | 0 | 0 | 0 | 0 | 0 | 0 |
| 2.65 | 3.39 | 3.02 | 0 | 0.11 | 0 | 0 | 0 | 0 | 0 | 0 |
| 2.75 | 3.68 | 3.54 | 0 | 0.21 | 0 | 0 | 0 | 0 | 0 | 0.02 |
| 2.85 | 1.87 | 3.43 | 0 | 0.47 | 0.01 | 0.01 | 0.01 | 0 | 0 | 0.07 |
| 2.95 | 0.99 | 2.91 | 0 | 0.72 | 0.03 | 0.15 | 0.04 | 0 | 0 | 0.87 |
| 3.05 | 0.65 | 2.38 | 0 | 1.01 | 0.14 | 0.48 | 0.22 | 0 | 0.05 | 4.50 |
| 3.15 | 0.47 | 1.81 | 0 | 1.12 | 0.33 | 1.01 | 0.75 | 0 | 0.15 | 8.50 |
| 3.25 | 0.49 | 1.37 | 0 | 1.12 | 0.70 | 1.69 | 1.69 | 0 | 0.54 | 5.92 |
| 3.35 | 0.63 | 0.99 | 0.01 | 0.87 | 1.30 | 2.67 | 2.84 | 0 | 1.25 | 2.55 |
| 3.45 | 0.85 | 0.76 | 0.02 | 0.61 | 1.74 | 3.58 | 3.61 | 0 | 2.46 | 0.26 |
| 3.55 | 1.00 | 0.56 | 0.09 | 0.45 | 1.97 | 4.42 | 3.67 | 0 | 5.09 | 0 |
| 3.65 | 1.10 | 0.43 | 0.18 | 0.33 | 2.28 | 4.45 | 3.19 | 0 | 7.59 | 0 |
| 3.75 | 1.10 | 0.39 | 0.44 | 0.27 | 2.11 | 3.67 | 2.44 | 0 | 5.72 | 0 |
| 3.85 | 1.09 | 0.32 | 0.82 | 0.20 | 1.95 | 2.78 | 1.88 | 0 | 2.23 | 0 |
| 3.95 | 1.21 | 0.26 | 1.30 | 0.27 | 1.70 | 2.24 | 1.62 | 0 | 0.72 | 0 |
| 4.05 | 1.27 | 0.28 | 1.66 | 0.45 | 1.40 | 1.92 | 1.49 | 0 | 0.33 | 0 |
| 4.15 | 1.05 | 0.30 | 1.94 | 0.89 | 1.24 | 1.65 | 0.97 | 0 | 0.36 | 0 |
| 4.25 | 0.84 | 0.35 | 1.84 | 1.49 | 1.10 | 1.25 | 0.74 | 0 | 0.58 | 0 |
| 4.35 | 0.74 | 0.45 | 1.56 | 1.93 | 0.96 | 0.77 | 0.56 | 0 | 0.66 | 0 |
| 4.45 | 0.73 | 0.59 | 1.28 | 1.93 | 0.87 | 0.32 | 0.69 | 0.01 | 0.57 | 0 |
| 4.55 | 0.77 | 0.82 | 1.13 | 1.69 | 0.78 | 0.17 | 1.00 | 0.04 | 0.60 | 0 |
| 4.65 | 0.85 | 1.13 | 1.10 | 1.52 | 0.62 | 0.05 | 1.18 | 0.24 | 0.44 | 0 |
| 4.75 | 0.86 | 1.50 | 1.08 | 1.50 | 0.55 | 0.01 | 1.23 | 0.62 | 0.46 | 0 |
| 4.85 | 0.84 | 1.77 | 1.21 | 1.44 | 0.32 | 0.01 | 1.11 | 1.29 | 0.54 | 0 |
| 4.95 | 0.86 | 1.73 | 1.36 | 1.38 | 0.29 | 0 | 0.88 | 2.58 | 0.41 | 0 |
| 5.05 | 0.83 | 1.65 | 1.33 | 1.27 | 0.31 | 0 | 0.69 | 3.26 | 0.33 | 0 |
| 5.15 | 0.94 | 1.49 | 1.30 | 0.96 | 0.49 | 0 | 0.45 | 3.54 | 0.18 | 0.01 |
| 5.25 | 1.11 | 1.24 | 1.29 | 0.69 | 0.74 | 0 | 0.45 | 3.77 | 0.07 | 0.23 |
| 5.35 | 1.29 | 1.05 | 1.19 | 0.59 | 1.09 | 0 | 0.42 | 4.34 | 0.02 | 0.98 |
| 5.45 | 1.43 | 0.87 | 1.27 | 0.54 | 1.28 | 0.01 | 0.45 | 3.73 | 0 | 2.70 |
| 5.55 | 1.35 | 0.80 | 1.47 | 0.51 | 1.31 | 0.02 | 0.37 | 3.53 | 0 | 2.63 |
| 5.65 | 1.21 | 0.70 | 1.52 | 0.52 | 1.29 | 0.07 | 0.30 | 2.52 | 0.01 | 1.26 |
| 5.75 | 1.10 | 0.69 | 1.25 | 0.54 | 1.19 | 0.23 | 0.25 | 1.45 | 0.07 | 0.60 |
| 5.85 | 1.03 | 0.74 | 0.99 | 0.59 | 1.07 | 0.38 | 0.29 | 0.80 | 0.31 | 0.70 |
| 5.95 | 1.06 | 0.82 | 0.78 | 0.69 | 1.12 | 0.64 | 0.48 | 0.31 | 0.70 | 0.78 |

At 850 K:

| r (Å) | O–O | O–K | O–Cr | O–Pd | K–K | K–Cr | K–Pd | Cr–Cr | Cr–Pd | Pd–Pd |
| --- | --- | --- | --- | --- | --- | --- | --- | --- | --- | --- |
| 1.55 | 0 | 0 | 3.42 | 0 | 0 | 0 | 0 | 0 | 0 | 0 |
| 1.65 | 0 | 0 | 24.07 | 0 | 0 | 0 | 0 | 0 | 0 | 0 |
| 1.75 | 0 | 0 | 6.44 | 0.04 | 0 | 0 | 0 | 0 | 0 | 0 |
| 1.85 | 0 | 0 | 0.21 | 1.82 | 0 | 0 | 0 | 0 | 0 | 0 |
| 1.95 | 0 | 0 | 0 | 7.26 | 0 | 0 | 0 | 0 | 0 | 0 |
| 2.05 | 0 | 0 | 0 | 7.07 | 0 | 0 | 0 | 0 | 0 | 0 |
| 2.15 | 0 | 0 | 0 | 3.77 | 0 | 0 | 0 | 0 | 0 | 0 |
| 2.25 | 0 | 0.07 | 0 | 1.61 | 0 | 0 | 0 | 0 | 0 | 0 |
| 2.35 | 0.02 | 0.35 | 0 | 0.59 | 0 | 0 | 0 | 0 | 0 | 0 |
| 2.45 | 0.25 | 1.08 | 0 | 0.21 | 0 | 0 | 0 | 0 | 0 | 0 |
| 2.55 | 1.42 | 2.12 | 0 | 0.11 | 0 | 0 | 0 | 0 | 0 | 0 |
| 2.65 | 3.00 | 2.68 | 0 | 0.20 | 0 | 0 | 0 | 0 | 0 | 0 |
| 2.75 | 3.31 | 3.02 | 0 | 0.28 | 0.02 | 0 | 0 | 0 | 0 | 0.05 |
| 2.85 | 2.07 | 2.96 | 0 | 0.41 | 0.04 | 0.02 | 0.03 | 0 | 0.01 | 0.24 |
| 2.95 | 1.16 | 2.70 | 0 | 0.66 | 0.15 | 0.16 | 0.15 | 0 | 0.01 | 1.19 |
| 3.05 | 0.73 | 2.17 | 0 | 0.81 | 0.23 | 0.40 | 0.38 | 0 | 0.07 | 3.85 |
| 3.15 | 0.60 | 1.76 | 0 | 0.91 | 0.43 | 0.86 | 0.87 | 0 | 0.18 | 6.21 |
| 3.25 | 0.53 | 1.46 | 0.01 | 0.92 | 0.82 | 1.84 | 1.60 | 0 | 0.65 | 6.38 |
| 3.35 | 0.57 | 1.09 | 0.02 | 0.85 | 1.24 | 2.97 | 2.31 | 0 | 1.14 | 3.32 |
| 3.45 | 0.72 | 0.92 | 0.06 | 0.67 | 1.52 | 3.32 | 2.97 | 0 | 2.39 | 1.29 |
| 3.55 | 0.82 | 0.73 | 0.13 | 0.52 | 1.82 | 3.71 | 3.03 | 0 | 4.83 | 0.36 |
| 3.65 | 0.92 | 0.57 | 0.24 | 0.41 | 1.84 | 3.63 | 3.11 | 0 | 6.69 | 0.06 |
| 3.75 | 1.02 | 0.49 | 0.46 | 0.38 | 1.93 | 3.63 | 2.63 | 0 | 5.56 | 0 |
| 3.85 | 1.05 | 0.42 | 0.73 | 0.30 | 1.89 | 2.95 | 2.32 | 0 | 3.09 | 0 |
| 3.95 | 1.19 | 0.40 | 1.18 | 0.39 | 1.68 | 2.71 | 1.86 | 0 | 1.14 | 0 |
| 4.05 | 1.27 | 0.38 | 1.41 | 0.56 | 1.43 | 2.23 | 1.53 | 0 | 0.53 | 0 |
| 4.15 | 1.10 | 0.42 | 1.62 | 0.87 | 1.31 | 1.79 | 1.16 | 0 | 0.28 | 0 |
| 4.25 | 0.96 | 0.44 | 1.69 | 1.31 | 1.22 | 1.50 | 0.87 | 0 | 0.32 | 0 |
| 4.35 | 0.87 | 0.54 | 1.54 | 1.67 | 1.11 | 0.88 | 0.79 | 0 | 0.43 | 0 |
| 4.45 | 0.79 | 0.62 | 1.40 | 1.90 | 0.93 | 0.48 | 0.81 | 0.01 | 0.67 | 0 |
| 4.55 | 0.81 | 0.85 | 1.22 | 1.80 | 0.80 | 0.29 | 0.89 | 0.08 | 0.74 | 0 |
| 4.65 | 0.79 | 1.08 | 1.16 | 1.58 | 0.76 | 0.14 | 1.04 | 0.30 | 0.72 | 0 |
| 4.75 | 0.84 | 1.29 | 1.14 | 1.48 | 0.59 | 0.05 | 1.07 | 0.65 | 0.64 | 0 |
| 4.85 | 0.83 | 1.47 | 1.23 | 1.35 | 0.48 | 0.04 | 1.01 | 1.13 | 0.56 | 0 |
| 4.95 | 0.88 | 1.60 | 1.26 | 1.35 | 0.41 | 0.02 | 0.90 | 2.01 | 0.41 | 0 |
| 5.05 | 0.95 | 1.55 | 1.34 | 1.21 | 0.40 | 0 | 0.80 | 2.63 | 0.31 | 0 |
| 5.15 | 1.00 | 1.44 | 1.36 | 1.03 | 0.53 | 0 | 0.70 | 3.26 | 0.18 | 0.01 |
| 5.25 | 1.10 | 1.31 | 1.33 | 0.86 | 0.70 | 0 | 0.62 | 3.48 | 0.11 | 0.23 |
| 5.35 | 1.21 | 1.14 | 1.30 | 0.69 | 0.86 | 0.01 | 0.52 | 3.99 | 0.06 | 0.85 |
| 5.45 | 1.23 | 1.00 | 1.33 | 0.57 | 0.87 | 0.01 | 0.46 | 4.09 | 0.04 | 2.18 |
| 5.55 | 1.27 | 0.85 | 1.37 | 0.50 | 1.11 | 0.06 | 0.38 | 3.85 | 0.02 | 2.36 |
| 5.65 | 1.18 | 0.79 | 1.40 | 0.48 | 1.18 | 0.12 | 0.32 | 2.69 | 0.05 | 1.57 |
| 5.75 | 1.14 | 0.77 | 1.23 | 0.50 | 1.28 | 0.25 | 0.26 | 2.01 | 0.10 | 0.74 |
| 5.85 | 1.12 | 0.75 | 1.04 | 0.55 | 1.18 | 0.41 | 0.32 | 1.18 | 0.28 | 0.54 |
| 5.95 | 1.07 | 0.79 | 0.90 | 0.63 | 1.15 | 0.55 | 0.45 | 0.72 | 0.59 | 0.57 |

At 1125 K:

| r (Å) | O–O | O–K | O–Cr | O–Pd | K–K | K–Cr | K–Pd | Cr–Cr | Cr–Pd | Pd–Pd |
| --- | --- | --- | --- | --- | --- | --- | --- | --- | --- | --- |
| 1.55 | 0 | 0 | 4.73 | 0 | 0 | 0 | 0 | 0 | 0 | 0 |
| 1.65 | 0 | 0 | 22.13 | 0 | 0 | 0 | 0 | 0 | 0 | 0 |
| 1.75 | 0 | 0 | 7.47 | 0.11 | 0 | 0 | 0 | 0 | 0 | 0 |
| 1.85 | 0 | 0 | 0.39 | 2.29 | 0 | 0 | 0 | 0 | 0 | 0 |
| 1.95 | 0 | 0 | 0.01 | 6.71 | 0 | 0 | 0 | 0 | 0 | 0 |
| 2.05 | 0 | 0 | 0 | 6.48 | 0 | 0 | 0 | 0 | 0 | 0 |
| 2.15 | 0 | 0.01 | 0 | 3.76 | 0 | 0 | 0 | 0 | 0 | 0 |
| 2.25 | 0.01 | 0.11 | 0 | 1.92 | 0 | 0 | 0 | 0 | 0 | 0 |
| 2.35 | 0.07 | 0.54 | 0 | 0.78 | 0 | 0 | 0 | 0 | 0 | 0 |
| 2.45 | 0.43 | 1.25 | 0 | 0.37 | 0 | 0 | 0 | 0 | 0 | 0 |
| 2.55 | 1.52 | 2.11 | 0 | 0.21 | 0 | 0 | 0 | 0 | 0 | 0 |
| 2.65 | 2.87 | 2.63 | 0 | 0.30 | 0.01 | 0 | 0 | 0 | 0 | 0.03 |
| 2.75 | 3.08 | 2.80 | 0 | 0.35 | 0 | 0.01 | 0.01 | 0 | 0 | 0.16 |
| 2.85 | 2.06 | 2.72 | 0 | 0.49 | 0.04 | 0.03 | 0.09 | 0 | 0 | 0.71 |
| 2.95 | 1.22 | 2.51 | 0 | 0.63 | 0.11 | 0.22 | 0.21 | 0 | 0.01 | 2.05 |
| 3.05 | 0.78 | 2.07 | 0 | 0.71 | 0.30 | 0.44 | 0.56 | 0 | 0.03 | 4.00 |
| 3.15 | 0.65 | 1.69 | 0.01 | 0.78 | 0.53 | 0.91 | 0.99 | 0 | 0.31 | 5.16 |
| 3.25 | 0.60 | 1.41 | 0.02 | 0.76 | 0.89 | 1.82 | 1.66 | 0 | 0.47 | 5.28 |
| 3.35 | 0.61 | 1.11 | 0.03 | 0.69 | 1.14 | 2.63 | 2.15 | 0 | 1.24 | 3.95 |
| 3.45 | 0.67 | 0.98 | 0.08 | 0.69 | 1.40 | 3.18 | 2.62 | 0 | 2.62 | 1.54 |
| 3.55 | 0.79 | 0.76 | 0.15 | 0.53 | 1.85 | 3.62 | 2.75 | 0 | 4.83 | 0.46 |
| 3.65 | 0.84 | 0.67 | 0.28 | 0.48 | 1.85 | 3.44 | 2.74 | 0 | 5.86 | 0.14 |
| 3.75 | 0.92 | 0.56 | 0.50 | 0.41 | 1.82 | 3.39 | 2.50 | 0 | 5.46 | 0 |
| 3.85 | 1.00 | 0.49 | 0.70 | 0.40 | 1.70 | 3.08 | 2.23 | 0 | 3.19 | 0 |
| 3.95 | 1.10 | 0.50 | 0.96 | 0.50 | 1.53 | 2.73 | 1.89 | 0 | 1.68 | 0 |
| 4.05 | 1.16 | 0.46 | 1.32 | 0.71 | 1.55 | 2.44 | 1.63 | 0 | 0.67 | 0 |
| 4.15 | 1.11 | 0.50 | 1.52 | 0.94 | 1.29 | 1.93 | 1.27 | 0 | 0.34 | 0 |
| 4.25 | 1.01 | 0.51 | 1.52 | 1.25 | 1.23 | 1.47 | 1.14 | 0 | 0.27 | 0 |
| 4.35 | 0.92 | 0.64 | 1.53 | 1.57 | 1.16 | 0.93 | 0.95 | 0.01 | 0.34 | 0 |
| 4.45 | 0.85 | 0.68 | 1.38 | 1.76 | 1.10 | 0.69 | 0.85 | 0.03 | 0.51 | 0 |
| 4.55 | 0.82 | 0.85 | 1.27 | 1.74 | 0.83 | 0.39 | 0.93 | 0.13 | 0.61 | 0 |
| 4.65 | 0.82 | 1.02 | 1.23 | 1.59 | 0.72 | 0.23 | 1.01 | 0.26 | 0.69 | 0 |
| 4.75 | 0.85 | 1.26 | 1.18 | 1.53 | 0.63 | 0.10 | 1.00 | 0.51 | 0.64 | 0 |
| 4.85 | 0.90 | 1.38 | 1.28 | 1.36 | 0.56 | 0.07 | 0.99 | 0.97 | 0.62 | 0 |
| 4.95 | 0.93 | 1.49 | 1.30 | 1.26 | 0.55 | 0.04 | 0.91 | 1.90 | 0.58 | 0 |
| 5.05 | 0.96 | 1.44 | 1.35 | 1.20 | 0.48 | 0.01 | 0.77 | 2.45 | 0.40 | 0.02 |
| 5.15 | 1.03 | 1.36 | 1.34 | 1.03 | 0.52 | 0.01 | 0.80 | 3.20 | 0.23 | 0.17 |
| 5.25 | 1.09 | 1.28 | 1.27 | 0.92 | 0.70 | 0.01 | 0.70 | 3.79 | 0.18 | 0.41 |
| 5.35 | 1.16 | 1.13 | 1.30 | 0.71 | 0.80 | 0.02 | 0.56 | 3.95 | 0.10 | 1.00 |
| 5.45 | 1.21 | 1.01 | 1.36 | 0.59 | 0.91 | 0.03 | 0.47 | 3.74 | 0.08 | 1.85 |
| 5.55 | 1.20 | 0.93 | 1.41 | 0.52 | 1.01 | 0.08 | 0.46 | 3.62 | 0.06 | 1.93 |
| 5.65 | 1.17 | 0.84 | 1.41 | 0.47 | 1.14 | 0.15 | 0.36 | 2.98 | 0.05 | 1.52 |
| 5.75 | 1.12 | 0.82 | 1.26 | 0.51 | 1.14 | 0.25 | 0.35 | 2.08 | 0.14 | 0.88 |
| 5.85 | 1.11 | 0.82 | 1.09 | 0.55 | 1.16 | 0.40 | 0.38 | 1.23 | 0.31 | 0.50 |
| 5.95 | 1.10 | 0.79 | 0.88 | 0.58 | 1.11 | 0.57 | 0.46 | 0.86 | 0.51 | 0.43 |

At 1400 K:

| r (Å) | O–O | O–K | O–Cr | O–Pd | K–K | K–Cr | K–Pd | Cr–Cr | Cr–Pd | Pd–Pd |
| --- | --- | --- | --- | --- | --- | --- | --- | --- | --- | --- |
| 1.45 | 0 | 0 | 0.06 | 0 | 0 | 0 | 0 | 0 | 0 | 0 |
| 1.55 | 0 | 0 | 5.67 | 0 | 0 | 0 | 0 | 0 | 0 | 0 |
| 1.65 | 0 | 0 | 20.27 | 0 | 0 | 0 | 0 | 0 | 0 | 0 |
| 1.75 | 0 | 0 | 9.28 | 0.29 | 0 | 0 | 0 | 0 | 0 | 0 |
| 1.85 | 0 | 0 | 1.06 | 2.76 | 0 | 0 | 0 | 0 | 0 | 0 |
| 1.95 | 0 | 0 | 0.11 | 6.28 | 0 | 0 | 0 | 0 | 0 | 0 |
| 2.05 | 0 | 0 | 0.01 | 5.63 | 0 | 0 | 0 | 0 | 0 | 0 |
| 2.15 | 0.01 | 0.03 | 0 | 3.77 | 0 | 0 | 0 | 0 | 0 | 0 |
| 2.25 | 0.02 | 0.21 | 0 | 1.99 | 0 | 0 | 0 | 0 | 0 | 0 |
| 2.35 | 0.15 | 0.71 | 0 | 1.25 | 0 | 0 | 0 | 0 | 0.02 | 0.04 |
| 2.45 | 0.61 | 1.29 | 0 | 0.69 | 0 | 0 | 0.01 | 0 | 0.04 | 0 |
| 2.55 | 1.57 | 2.01 | 0 | 0.42 | 0.01 | 0 | 0.01 | 0 | 0.16 | 0.26 |
| 2.65 | 2.70 | 2.31 | 0 | 0.41 | 0.03 | 0.01 | 0.02 | 0 | 0.15 | 0.45 |
| 2.75 | 2.84 | 2.44 | 0 | 0.43 | 0.02 | 0.02 | 0.06 | 0 | 0.14 | 0.75 |
| 2.85 | 2.13 | 2.38 | 0 | 0.54 | 0.08 | 0.04 | 0.13 | 0 | 0.08 | 1.48 |
| 2.95 | 1.37 | 2.26 | 0.01 | 0.57 | 0.24 | 0.29 | 0.32 | 0 | 0.13 | 2.74 |
| 3.05 | 0.86 | 1.87 | 0.01 | 0.62 | 0.30 | 0.64 | 0.70 | 0 | 0.23 | 3.84 |
| 3.15 | 0.72 | 1.75 | 0.02 | 0.69 | 0.47 | 1.17 | 1.15 | 0 | 0.42 | 4.97 |
| 3.25 | 0.62 | 1.44 | 0.03 | 0.69 | 0.77 | 1.92 | 1.38 | 0 | 0.79 | 4.30 |
| 3.35 | 0.65 | 1.29 | 0.08 | 0.58 | 0.95 | 2.45 | 1.72 | 0 | 1.43 | 3.56 |
| 3.45 | 0.63 | 1.05 | 0.15 | 0.59 | 1.29 | 2.75 | 2.08 | 0 | 2.23 | 1.80 |
| 3.55 | 0.71 | 0.90 | 0.18 | 0.55 | 1.47 | 3.18 | 2.27 | 0 | 3.60 | 0.77 |
| 3.65 | 0.69 | 0.84 | 0.30 | 0.54 | 1.61 | 3.06 | 2.34 | 0 | 4.60 | 0.29 |
| 3.75 | 0.82 | 0.74 | 0.43 | 0.48 | 1.59 | 2.90 | 2.15 | 0 | 4.64 | 0.06 |
| 3.85 | 0.90 | 0.64 | 0.69 | 0.56 | 1.58 | 2.68 | 2.08 | 0 | 3.58 | 0.01 |
| 3.95 | 1.05 | 0.60 | 0.89 | 0.61 | 1.59 | 2.71 | 1.93 | 0 | 2.00 | 0.01 |
| 4.05 | 1.09 | 0.61 | 1.15 | 0.75 | 1.65 | 2.34 | 1.67 | 0.01 | 1.23 | 0.03 |
| 4.15 | 1.09 | 0.62 | 1.29 | 0.94 | 1.35 | 1.96 | 1.58 | 0 | 0.82 | 0 |
| 4.25 | 1.04 | 0.62 | 1.31 | 1.12 | 1.42 | 1.75 | 1.30 | 0.04 | 0.55 | 0 |
| 4.35 | 0.95 | 0.67 | 1.37 | 1.43 | 1.14 | 1.29 | 1.29 | 0.04 | 0.42 | 0 |
| 4.45 | 0.93 | 0.77 | 1.33 | 1.60 | 1.13 | 1.03 | 1.23 | 0.11 | 0.38 | 0 |
| 4.55 | 0.86 | 0.85 | 1.32 | 1.67 | 0.95 | 0.69 | 1.21 | 0.11 | 0.37 | 0 |
| 4.65 | 0.91 | 1.01 | 1.24 | 1.61 | 0.82 | 0.52 | 1.14 | 0.39 | 0.49 | 0 |
| 4.75 | 0.87 | 1.09 | 1.22 | 1.47 | 0.74 | 0.39 | 1.02 | 0.55 | 0.59 | 0 |
| 4.85 | 0.89 | 1.21 | 1.21 | 1.35 | 0.73 | 0.27 | 0.91 | 1.18 | 0.57 | 0.03 |
| 4.95 | 0.94 | 1.28 | 1.25 | 1.22 | 0.73 | 0.17 | 0.91 | 1.49 | 0.60 | 0.03 |
| 5.05 | 0.98 | 1.27 | 1.26 | 1.12 | 0.70 | 0.13 | 0.85 | 1.96 | 0.53 | 0.07 |
| 5.15 | 1.04 | 1.28 | 1.30 | 1.04 | 0.67 | 0.09 | 0.80 | 2.61 | 0.41 | 0.21 |
| 5.25 | 1.08 | 1.21 | 1.22 | 0.91 | 0.79 | 0.06 | 0.72 | 2.91 | 0.43 | 0.54 |
| 5.35 | 1.12 | 1.15 | 1.32 | 0.81 | 0.85 | 0.07 | 0.63 | 3.40 | 0.31 | 0.83 |
| 5.45 | 1.13 | 1.06 | 1.36 | 0.74 | 0.81 | 0.11 | 0.65 | 3.31 | 0.32 | 1.22 |
| 5.55 | 1.13 | 0.99 | 1.43 | 0.64 | 0.92 | 0.12 | 0.58 | 3.09 | 0.22 | 1.44 |
| 5.65 | 1.14 | 0.95 | 1.37 | 0.59 | 0.92 | 0.18 | 0.48 | 2.97 | 0.21 | 1.38 |
| 5.75 | 1.14 | 0.89 | 1.32 | 0.56 | 0.99 | 0.29 | 0.56 | 2.51 | 0.35 | 1.16 |
| 5.85 | 1.09 | 0.88 | 1.18 | 0.58 | 1.01 | 0.42 | 0.60 | 1.99 | 0.41 | 0.77 |
| 5.95 | 1.12 | 0.89 | 1.10 | 0.55 | 0.99 | 0.53 | 0.60 | 1.47 | 0.65 | 0.53 |

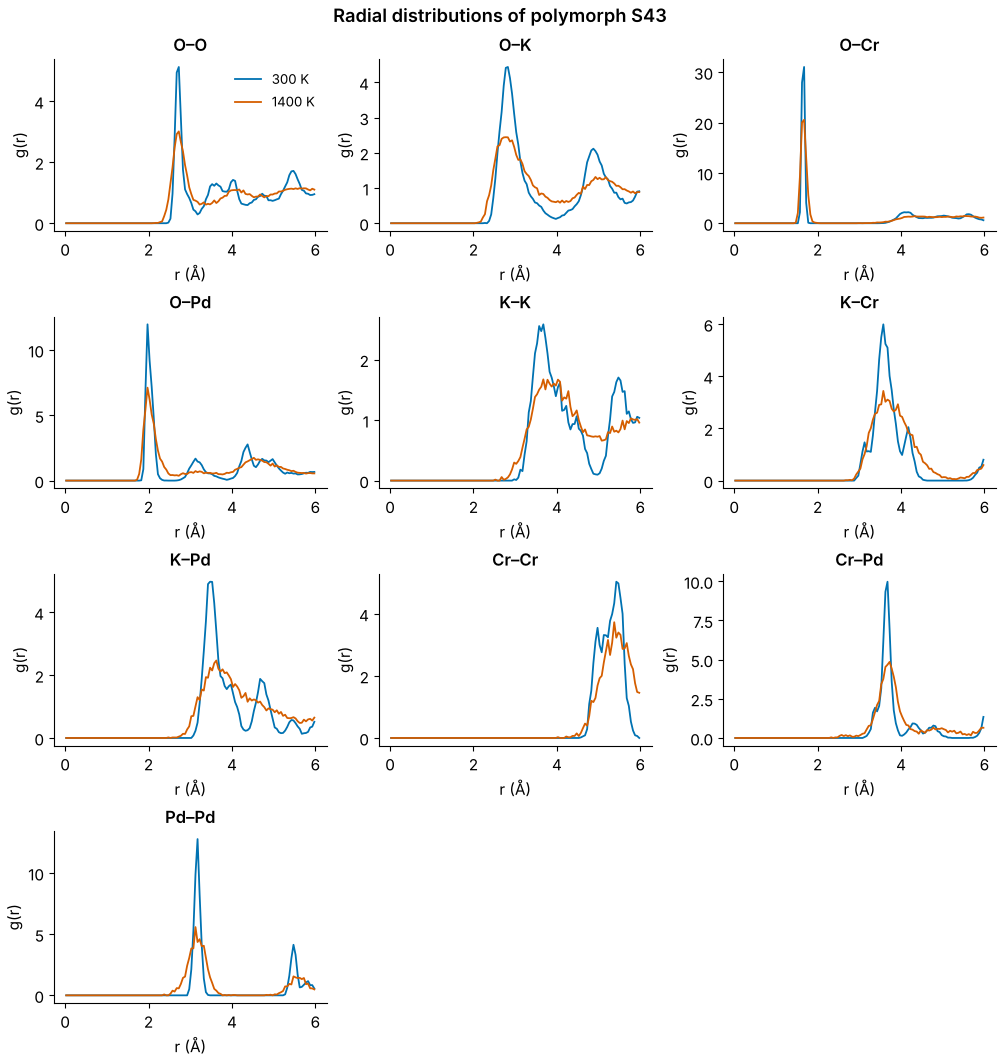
The radial distribution of each pair of elements in polymorph S43, at 300 and 1400 K.

The number of neighbours is the integral of 4πr²ρ g(r) out to the minimum after the first peak, on the finer steps. A peak under 0.8 doesn't count, and a pair is left out unless g(r), smoothed, then falls to under 1 and under 0.6 of the peak within the range gathered.

| T (K) | Pair | Peak (Å) | Height | Minimum (Å) | Of the second round the first | Of the first round the second |
| --- | --- | --- | --- | --- | --- | --- |
| 300 | O–O | 2.73 | 5.1 | 3.20 | 4.09 | 4.09 |
| 575 | O–O | 2.73 | 4.1 | 3.20 | 4.11 | 4.11 |
| 850 | O–O | 2.73 | 3.5 | 3.30 | 4.34 | 4.34 |
| 1125 | O–O | 2.73 | 3.2 | 3.30 | 4.33 | 4.33 |
| 1400 | O–O | 2.73 | 3.0 | 3.45 | 4.63 | 4.63 |
| 300 | O–K | 2.83 | 4.4 | 4.00 | 3.90 | 9.75 |
| 575 | O–K | 2.78 | 3.8 | 4.05 | 3.90 | 9.75 |
| 850 | O–K | 2.73 | 3.1 | 4.05 | 3.86 | 9.66 |
| 1125 | O–K | 2.83 | 2.8 | 4.05 | 3.82 | 9.54 |
| 1400 | O–K | 2.78 | 2.4 | 4.00 | 3.60 | 9.01 |
| 300 | O–Cr | 1.68 | 31.0 | 1.95 | 0.80 | 4.00 |
| 575 | O–Cr | 1.68 | 26.0 | 2.00 | 0.80 | 4.00 |
| 850 | O–Cr | 1.68 | 24.6 | 2.05 | 0.80 | 4.00 |
| 1125 | O–Cr | 1.68 | 22.4 | 2.15 | 0.80 | 4.00 |
| 1400 | O–Cr | 1.68 | 20.5 | 2.20 | 0.80 | 4.00 |
| 300 | O–Pd | 1.98 | 12.0 | 2.55 | 0.80 | 4.00 |
| 575 | O–Pd | 1.98 | 9.7 | 2.55 | 0.80 | 4.00 |
| 850 | O–Pd | 1.98 | 8.2 | 2.60 | 0.80 | 4.01 |
| 1125 | O–Pd | 1.98 | 7.5 | 2.60 | 0.80 | 4.01 |
| 1400 | O–Pd | 1.98 | 7.1 | 2.65 | 0.79 | 3.97 |
| 300 | K–K | 3.68 | 2.6 | 4.95 | 6.01 | 6.01 |
| 575 | K–K | 3.68 | 2.3 | 4.95 | 5.96 | 5.96 |
| 850 | K–K | 3.83 | 2.0 | 5.00 | 6.00 | 6.00 |
| 1125 | K–K | 3.73 | 1.9 | 5.10 | 6.19 | 6.19 |
| 1400 | K–K | 3.68 | 1.7 | 5.10 | 6.03 | 6.03 |
| 300 | K–Cr | 3.58 | 6.0 | 4.75 | 4.00 | 8.00 |
| 575 | K–Cr | 3.68 | 4.6 | 5.20 | 4.00 | 8.00 |
| 850 | K–Cr | 3.73 | 3.8 | 5.10 | 4.00 | 8.00 |
| 1125 | K–Cr | 3.73 | 3.7 | 5.20 | 4.00 | 8.00 |
| 1400 | K–Cr | 3.58 | 3.4 | 5.30 | 3.99 | 7.98 |
| 300 | K–Pd | 3.48 | 5.0 | 4.35 | 2.99 | 5.97 |
| 575 | K–Pd | 3.48 | 3.9 | 4.40 | 3.01 | 6.02 |
| 850 | K–Pd | 3.62 | 3.3 | 5.80 | 5.01 | 10.02 |
| 1125 | K–Pd | 3.62 | 2.8 | 5.75 | 4.96 | 9.92 |
| 1400 | K–Pd | 3.62 | 2.5 | 5.70 | 4.80 | 9.61 |
| 300 | Cr–Pd | 3.68 | 10.0 | 5.35 | 4.00 | 4.00 |
| 575 | Cr–Pd | 3.62 | 7.7 | 5.55 | 4.00 | 4.00 |
| 850 | Cr–Pd | 3.68 | 6.9 | 5.55 | 4.00 | 4.00 |
| 1125 | Cr–Pd | 3.73 | 5.9 | 5.60 | 4.01 | 4.01 |
| 1400 | Cr–Pd | 3.73 | 4.9 | 5.60 | 3.94 | 3.94 |
| 300 | Pd–Pd | 3.18 | 12.8 | 3.60 | 2.00 | 2.00 |
| 575 | Pd–Pd | 3.18 | 9.4 | 3.65 | 2.00 | 2.00 |
| 850 | Pd–Pd | 3.23 | 6.9 | 3.85 | 2.00 | 2.00 |
| 1125 | Pd–Pd | 3.23 | 6.0 | 3.85 | 2.00 | 2.00 |
| 1400 | Pd–Pd | 3.12 | 5.6 | 4.25 | 2.00 | 2.00 |

### Vibrational spectra

Each element's spectrum is the power of the Fourier transform of its velocities, in overlapping windows of 4 ps, with the frequencies corrected for the time step. For comparison the 648 harmonic modes of the same box were found at 0 K by finite displacements, up to 29.2 THz, and none is imaginary beyond 0.3i THz. The difference between the two is from expansion and anharmonic motion.

The spectrum of O in 1/THz, smoothed by a Gaussian of σ = 0.30 THz, up to 33.2 THz and without the empty rows:

| THz | Harmonic | 300 K | 575 K | 850 K | 1125 K | 1400 K |
| --- | --- | --- | --- | --- | --- | --- |
| 0.25 | 0.002 | 0.001 | 0.001 | 0.002 | 0.003 | 0.007 |
| 0.75 | 0.006 | 0.006 | 0.008 | 0.013 | 0.015 | 0.025 |
| 1.25 | 0.031 | 0.027 | 0.029 | 0.037 | 0.040 | 0.054 |
| 1.75 | 0.055 | 0.050 | 0.051 | 0.063 | 0.065 | 0.074 |
| 2.25 | 0.068 | 0.070 | 0.073 | 0.083 | 0.078 | 0.080 |
| 2.75 | 0.072 | 0.075 | 0.073 | 0.078 | 0.074 | 0.072 |
| 3.25 | 0.068 | 0.069 | 0.066 | 0.065 | 0.065 | 0.064 |
| 3.75 | 0.066 | 0.068 | 0.063 | 0.063 | 0.065 | 0.060 |
| 4.25 | 0.067 | 0.065 | 0.064 | 0.064 | 0.066 | 0.057 |
| 4.75 | 0.059 | 0.060 | 0.064 | 0.064 | 0.061 | 0.052 |
| 5.25 | 0.059 | 0.058 | 0.057 | 0.055 | 0.049 | 0.044 |
| 5.75 | 0.052 | 0.046 | 0.043 | 0.041 | 0.039 | 0.038 |
| 6.25 | 0.033 | 0.034 | 0.034 | 0.034 | 0.035 | 0.034 |
| 6.75 | 0.023 | 0.033 | 0.033 | 0.033 | 0.032 | 0.030 |
| 7.25 | 0.042 | 0.036 | 0.031 | 0.029 | 0.028 | 0.027 |
| 7.75 | 0.031 | 0.025 | 0.024 | 0.025 | 0.026 | 0.026 |
| 8.25 | 0.010 | 0.022 | 0.024 | 0.025 | 0.026 | 0.024 |
| 8.75 | 0.027 | 0.025 | 0.024 | 0.024 | 0.025 | 0.026 |
| 9.25 | 0.014 | 0.020 | 0.023 | 0.025 | 0.028 | 0.035 |
| 9.75 | 0.037 | 0.039 | 0.040 | 0.047 | 0.053 | 0.063 |
| 10.25 | 0.132 | 0.117 | 0.103 | 0.101 | 0.096 | 0.095 |
| 10.75 | 0.095 | 0.112 | 0.111 | 0.106 | 0.104 | 0.098 |
| 11.25 | 0.068 | 0.080 | 0.091 | 0.099 | 0.099 | 0.096 |
| 11.75 | 0.080 | 0.081 | 0.091 | 0.097 | 0.090 | 0.084 |
| 12.25 | 0.094 | 0.072 | 0.073 | 0.072 | 0.068 | 0.059 |
| 12.75 | 0.053 | 0.040 | 0.038 | 0.041 | 0.041 | 0.037 |
| 13.25 | 0.006 | 0.015 | 0.019 | 0.026 | 0.025 | 0.027 |
| 13.75 | 0.010 | 0.015 | 0.020 | 0.022 | 0.021 | 0.025 |
| 14.25 | 0.014 | 0.019 | 0.021 | 0.019 | 0.021 | 0.027 |
| 14.75 | 0.026 | 0.016 | 0.016 | 0.019 | 0.024 | 0.028 |
| 15.25 | 0.009 | 0.013 | 0.021 | 0.024 | 0.028 | 0.026 |
| 15.75 | 0.013 | 0.024 | 0.029 | 0.026 | 0.029 | 0.023 |
| 16.25 | 0.026 | 0.025 | 0.031 | 0.028 | 0.028 | 0.019 |
| 16.75 | 0.025 | 0.024 | 0.031 | 0.028 | 0.025 | 0.014 |
| 17.25 | 0.025 | 0.030 | 0.029 | 0.020 | 0.017 | 0.010 |
| 17.75 | 0.036 | 0.031 | 0.018 | 0.010 | 0.009 | 0.007 |
| 18.25 | 0.037 | 0.018 | 0.007 | 0.005 | 0.005 | 0.005 |
| 18.75 | 0.013 | 0.005 | 0.003 | 0.003 | 0.004 | 0.004 |
| 19.25 | 0.001 | 0.001 | 0.002 | 0.003 | 0.003 | 0.004 |
| 19.75 | 0.000 | 0.001 | 0.002 | 0.002 | 0.003 | 0.004 |
| 20.25 | 0.000 | 0.001 | 0.001 | 0.002 | 0.003 | 0.004 |
| 20.75 | 0.000 | 0.001 | 0.001 | 0.002 | 0.003 | 0.005 |
| 21.25 | 0.000 | 0.001 | 0.002 | 0.002 | 0.003 | 0.005 |
| 21.75 | 0.000 | 0.001 | 0.002 | 0.003 | 0.003 | 0.007 |
| 22.25 | 0.000 | 0.001 | 0.002 | 0.003 | 0.004 | 0.009 |
| 22.75 | 0.000 | 0.001 | 0.003 | 0.004 | 0.005 | 0.012 |
| 23.25 | 0.000 | 0.001 | 0.003 | 0.005 | 0.007 | 0.018 |
| 23.75 | 0.000 | 0.002 | 0.004 | 0.009 | 0.012 | 0.028 |
| 24.25 | 0.000 | 0.002 | 0.008 | 0.020 | 0.025 | 0.042 |
| 24.75 | 0.000 | 0.008 | 0.026 | 0.040 | 0.043 | 0.049 |
| 25.25 | 0.013 | 0.041 | 0.059 | 0.051 | 0.050 | 0.047 |
| 25.75 | 0.075 | 0.068 | 0.054 | 0.045 | 0.046 | 0.045 |
| 26.25 | 0.052 | 0.049 | 0.054 | 0.047 | 0.050 | 0.044 |
| 26.75 | 0.041 | 0.072 | 0.067 | 0.052 | 0.049 | 0.035 |
| 27.25 | 0.079 | 0.072 | 0.060 | 0.043 | 0.034 | 0.022 |
| 27.75 | 0.064 | 0.060 | 0.036 | 0.022 | 0.017 | 0.012 |
| 28.25 | 0.060 | 0.031 | 0.014 | 0.010 | 0.009 | 0.007 |
| 28.75 | 0.021 | 0.011 | 0.006 | 0.005 | 0.005 | 0.004 |
| 29.25 | 0.006 | 0.003 | 0.003 | 0.003 | 0.003 | 0.003 |
| 29.75 | 0.001 | 0.001 | 0.002 | 0.002 | 0.002 | 0.002 |
| 30.25 | 0.000 | 0.001 | 0.002 | 0.002 | 0.002 | 0.002 |
| 30.75 | 0.000 | 0.001 | 0.001 | 0.001 | 0.001 | 0.001 |
| 31.25 | 0.000 | 0.001 | 0.001 | 0.001 | 0.001 | 0.001 |
| 31.75 | 0.000 | 0.001 | 0.001 | 0.001 | 0.001 | 0.001 |
| 32.25 | 0.000 | 0.000 | 0.001 | 0.001 | 0.001 | 0.001 |
| 32.75 | 0.000 | 0.000 | 0.001 | 0.000 | 0.001 | 0.001 |

The spectrum of K in 1/THz, smoothed by a Gaussian of σ = 0.30 THz, up to 33.2 THz and without the empty rows:

| THz | Harmonic | 300 K | 575 K | 850 K | 1125 K | 1400 K |
| --- | --- | --- | --- | --- | --- | --- |
| 0.25 | 0.005 | 0.001 | 0.001 | 0.003 | 0.003 | 0.008 |
| 0.75 | 0.007 | 0.009 | 0.012 | 0.017 | 0.018 | 0.035 |
| 1.25 | 0.036 | 0.040 | 0.046 | 0.056 | 0.058 | 0.096 |
| 1.75 | 0.075 | 0.091 | 0.101 | 0.111 | 0.117 | 0.171 |
| 2.25 | 0.140 | 0.158 | 0.181 | 0.189 | 0.192 | 0.239 |
| 2.75 | 0.216 | 0.223 | 0.246 | 0.263 | 0.274 | 0.287 |
| 3.25 | 0.307 | 0.300 | 0.293 | 0.309 | 0.306 | 0.286 |
| 3.75 | 0.367 | 0.345 | 0.305 | 0.289 | 0.280 | 0.243 |
| 4.25 | 0.275 | 0.259 | 0.248 | 0.234 | 0.242 | 0.193 |
| 4.75 | 0.192 | 0.200 | 0.200 | 0.186 | 0.177 | 0.141 |
| 5.25 | 0.139 | 0.153 | 0.148 | 0.126 | 0.110 | 0.090 |
| 5.75 | 0.100 | 0.092 | 0.084 | 0.072 | 0.068 | 0.058 |
| 6.25 | 0.066 | 0.051 | 0.048 | 0.043 | 0.043 | 0.039 |
| 6.75 | 0.030 | 0.032 | 0.027 | 0.027 | 0.028 | 0.026 |
| 7.25 | 0.027 | 0.017 | 0.016 | 0.018 | 0.019 | 0.019 |
| 7.75 | 0.007 | 0.008 | 0.010 | 0.013 | 0.014 | 0.014 |
| 8.25 | 0.000 | 0.005 | 0.007 | 0.009 | 0.010 | 0.011 |
| 8.75 | 0.001 | 0.003 | 0.005 | 0.007 | 0.008 | 0.008 |
| 9.25 | 0.000 | 0.002 | 0.004 | 0.005 | 0.006 | 0.006 |
| 9.75 | 0.000 | 0.002 | 0.003 | 0.004 | 0.004 | 0.005 |
| 10.25 | 0.001 | 0.001 | 0.002 | 0.003 | 0.004 | 0.004 |
| 10.75 | 0.001 | 0.001 | 0.002 | 0.003 | 0.003 | 0.003 |
| 11.25 | 0.001 | 0.001 | 0.002 | 0.002 | 0.003 | 0.003 |
| 11.75 | 0.001 | 0.001 | 0.002 | 0.002 | 0.002 | 0.002 |
| 12.25 | 0.002 | 0.001 | 0.001 | 0.001 | 0.002 | 0.002 |
| 12.75 | 0.001 | 0.001 | 0.001 | 0.001 | 0.001 | 0.001 |
| 13.25 | 0.000 | 0.000 | 0.001 | 0.001 | 0.001 | 0.001 |
| 13.75 | 0.000 | 0.000 | 0.000 | 0.001 | 0.001 | 0.001 |
| 14.25 | 0.000 | 0.000 | 0.000 | 0.001 | 0.001 | 0.001 |
| 14.75 | 0.000 | 0.000 | 0.000 | 0.000 | 0.001 | 0.001 |
| 15.25 | 0.000 | 0.000 | 0.000 | 0.000 | 0.001 | 0.001 |
| 15.75 | 0.000 | 0.000 | 0.000 | 0.000 | 0.000 | 0.001 |

The spectrum of Cr in 1/THz, smoothed by a Gaussian of σ = 0.30 THz, up to 33.2 THz and without the empty rows:

| THz | Harmonic | 300 K | 575 K | 850 K | 1125 K | 1400 K |
| --- | --- | --- | --- | --- | --- | --- |
| 0.25 | 0.007 | 0.001 | 0.001 | 0.002 | 0.002 | 0.005 |
| 0.75 | 0.008 | 0.009 | 0.011 | 0.016 | 0.016 | 0.031 |
| 1.25 | 0.039 | 0.039 | 0.041 | 0.053 | 0.056 | 0.081 |
| 1.75 | 0.061 | 0.062 | 0.064 | 0.082 | 0.085 | 0.112 |
| 2.25 | 0.090 | 0.093 | 0.101 | 0.114 | 0.107 | 0.124 |
| 2.75 | 0.118 | 0.114 | 0.111 | 0.114 | 0.106 | 0.104 |
| 3.25 | 0.087 | 0.091 | 0.084 | 0.087 | 0.091 | 0.086 |
| 3.75 | 0.072 | 0.076 | 0.071 | 0.079 | 0.087 | 0.079 |
| 4.25 | 0.060 | 0.065 | 0.075 | 0.081 | 0.088 | 0.073 |
| 4.75 | 0.064 | 0.066 | 0.075 | 0.076 | 0.075 | 0.060 |
| 5.25 | 0.058 | 0.059 | 0.065 | 0.065 | 0.060 | 0.043 |
| 5.75 | 0.045 | 0.055 | 0.060 | 0.051 | 0.046 | 0.032 |
| 6.25 | 0.061 | 0.057 | 0.051 | 0.036 | 0.032 | 0.024 |
| 6.75 | 0.054 | 0.043 | 0.031 | 0.024 | 0.022 | 0.017 |
| 7.25 | 0.036 | 0.024 | 0.017 | 0.016 | 0.015 | 0.013 |
| 7.75 | 0.012 | 0.010 | 0.009 | 0.011 | 0.011 | 0.011 |
| 8.25 | 0.001 | 0.005 | 0.007 | 0.009 | 0.009 | 0.010 |
| 8.75 | 0.001 | 0.004 | 0.006 | 0.008 | 0.008 | 0.010 |
| 9.25 | 0.002 | 0.004 | 0.005 | 0.007 | 0.008 | 0.011 |
| 9.75 | 0.004 | 0.005 | 0.006 | 0.009 | 0.011 | 0.015 |
| 10.25 | 0.010 | 0.010 | 0.012 | 0.016 | 0.019 | 0.025 |
| 10.75 | 0.014 | 0.023 | 0.032 | 0.040 | 0.047 | 0.051 |
| 11.25 | 0.070 | 0.076 | 0.086 | 0.096 | 0.094 | 0.085 |
| 11.75 | 0.119 | 0.115 | 0.125 | 0.129 | 0.113 | 0.096 |
| 12.25 | 0.172 | 0.126 | 0.119 | 0.109 | 0.095 | 0.071 |
| 12.75 | 0.109 | 0.073 | 0.061 | 0.054 | 0.049 | 0.035 |
| 13.25 | 0.011 | 0.017 | 0.017 | 0.019 | 0.019 | 0.017 |
| 13.75 | 0.001 | 0.005 | 0.007 | 0.010 | 0.010 | 0.010 |
| 14.25 | 0.000 | 0.002 | 0.004 | 0.006 | 0.007 | 0.007 |
| 14.75 | 0.000 | 0.002 | 0.003 | 0.004 | 0.005 | 0.006 |
| 15.25 | 0.000 | 0.001 | 0.002 | 0.003 | 0.004 | 0.005 |
| 15.75 | 0.000 | 0.001 | 0.002 | 0.003 | 0.004 | 0.004 |
| 16.25 | 0.000 | 0.001 | 0.002 | 0.003 | 0.003 | 0.003 |
| 16.75 | 0.000 | 0.001 | 0.002 | 0.002 | 0.003 | 0.003 |
| 17.25 | 0.000 | 0.001 | 0.002 | 0.002 | 0.002 | 0.003 |
| 17.75 | 0.000 | 0.001 | 0.001 | 0.002 | 0.002 | 0.002 |
| 18.25 | 0.000 | 0.001 | 0.001 | 0.002 | 0.002 | 0.002 |
| 18.75 | 0.000 | 0.001 | 0.001 | 0.001 | 0.002 | 0.002 |
| 19.25 | 0.000 | 0.001 | 0.001 | 0.001 | 0.002 | 0.003 |
| 19.75 | 0.000 | 0.001 | 0.001 | 0.002 | 0.002 | 0.003 |
| 20.25 | 0.000 | 0.001 | 0.001 | 0.002 | 0.002 | 0.004 |
| 20.75 | 0.000 | 0.001 | 0.001 | 0.002 | 0.002 | 0.004 |
| 21.25 | 0.000 | 0.001 | 0.002 | 0.002 | 0.003 | 0.005 |
| 21.75 | 0.000 | 0.001 | 0.002 | 0.003 | 0.003 | 0.007 |
| 22.25 | 0.000 | 0.001 | 0.002 | 0.003 | 0.004 | 0.009 |
| 22.75 | 0.000 | 0.001 | 0.002 | 0.004 | 0.005 | 0.012 |
| 23.25 | 0.000 | 0.001 | 0.003 | 0.005 | 0.007 | 0.018 |
| 23.75 | 0.000 | 0.001 | 0.003 | 0.007 | 0.010 | 0.028 |
| 24.25 | 0.000 | 0.002 | 0.005 | 0.012 | 0.018 | 0.043 |
| 24.75 | 0.000 | 0.002 | 0.009 | 0.022 | 0.032 | 0.060 |
| 25.25 | 0.001 | 0.007 | 0.024 | 0.040 | 0.055 | 0.075 |
| 25.75 | 0.007 | 0.025 | 0.049 | 0.063 | 0.077 | 0.084 |
| 26.25 | 0.025 | 0.070 | 0.101 | 0.091 | 0.101 | 0.090 |
| 26.75 | 0.082 | 0.153 | 0.145 | 0.112 | 0.108 | 0.076 |
| 27.25 | 0.167 | 0.155 | 0.135 | 0.096 | 0.074 | 0.046 |
| 27.75 | 0.137 | 0.132 | 0.081 | 0.047 | 0.036 | 0.022 |
| 28.25 | 0.131 | 0.068 | 0.030 | 0.019 | 0.016 | 0.010 |
| 28.75 | 0.045 | 0.023 | 0.012 | 0.008 | 0.008 | 0.006 |
| 29.25 | 0.012 | 0.006 | 0.005 | 0.004 | 0.004 | 0.004 |
| 29.75 | 0.001 | 0.002 | 0.003 | 0.003 | 0.003 | 0.002 |
| 30.25 | 0.000 | 0.002 | 0.002 | 0.002 | 0.002 | 0.002 |
| 30.75 | 0.000 | 0.001 | 0.002 | 0.001 | 0.001 | 0.001 |
| 31.25 | 0.000 | 0.001 | 0.001 | 0.001 | 0.001 | 0.001 |
| 31.75 | 0.000 | 0.001 | 0.001 | 0.001 | 0.001 | 0.001 |
| 32.25 | 0.000 | 0.000 | 0.001 | 0.001 | 0.001 | 0.001 |

The spectrum of Pd in 1/THz, smoothed by a Gaussian of σ = 0.30 THz, up to 33.2 THz and without the empty rows:

| THz | Harmonic | 300 K | 575 K | 850 K | 1125 K | 1400 K |
| --- | --- | --- | --- | --- | --- | --- |
| 0.25 | 0.014 | 0.002 | 0.003 | 0.005 | 0.006 | 0.014 |
| 0.75 | 0.024 | 0.026 | 0.031 | 0.037 | 0.036 | 0.069 |
| 1.25 | 0.101 | 0.093 | 0.104 | 0.108 | 0.106 | 0.142 |
| 1.75 | 0.136 | 0.130 | 0.128 | 0.139 | 0.136 | 0.156 |
| 2.25 | 0.109 | 0.127 | 0.133 | 0.146 | 0.140 | 0.168 |
| 2.75 | 0.110 | 0.132 | 0.133 | 0.142 | 0.149 | 0.179 |
| 3.25 | 0.120 | 0.135 | 0.132 | 0.150 | 0.170 | 0.193 |
| 3.75 | 0.127 | 0.147 | 0.146 | 0.178 | 0.190 | 0.197 |
| 4.25 | 0.144 | 0.152 | 0.174 | 0.195 | 0.204 | 0.179 |
| 4.75 | 0.171 | 0.169 | 0.182 | 0.179 | 0.174 | 0.139 |
| 5.25 | 0.153 | 0.153 | 0.154 | 0.140 | 0.131 | 0.112 |
| 5.75 | 0.138 | 0.130 | 0.129 | 0.120 | 0.116 | 0.094 |
| 6.25 | 0.119 | 0.121 | 0.121 | 0.110 | 0.107 | 0.073 |
| 6.75 | 0.117 | 0.124 | 0.109 | 0.080 | 0.073 | 0.041 |
| 7.25 | 0.119 | 0.097 | 0.069 | 0.045 | 0.036 | 0.026 |
| 7.75 | 0.061 | 0.040 | 0.027 | 0.022 | 0.020 | 0.018 |
| 8.25 | 0.008 | 0.015 | 0.015 | 0.016 | 0.015 | 0.013 |
| 8.75 | 0.013 | 0.013 | 0.013 | 0.012 | 0.011 | 0.010 |
| 9.25 | 0.009 | 0.010 | 0.009 | 0.008 | 0.008 | 0.008 |
| 9.75 | 0.008 | 0.006 | 0.006 | 0.006 | 0.006 | 0.007 |
| 10.25 | 0.007 | 0.006 | 0.006 | 0.006 | 0.006 | 0.007 |
| 10.75 | 0.004 | 0.005 | 0.005 | 0.005 | 0.005 | 0.006 |
| 11.25 | 0.004 | 0.004 | 0.004 | 0.005 | 0.005 | 0.006 |
| 11.75 | 0.005 | 0.005 | 0.005 | 0.006 | 0.006 | 0.007 |
| 12.25 | 0.007 | 0.006 | 0.006 | 0.006 | 0.007 | 0.009 |
| 12.75 | 0.006 | 0.005 | 0.006 | 0.007 | 0.008 | 0.009 |
| 13.25 | 0.001 | 0.005 | 0.007 | 0.009 | 0.008 | 0.010 |
| 13.75 | 0.005 | 0.007 | 0.010 | 0.010 | 0.009 | 0.012 |
| 14.25 | 0.008 | 0.011 | 0.012 | 0.010 | 0.011 | 0.014 |
| 14.75 | 0.017 | 0.010 | 0.011 | 0.012 | 0.015 | 0.016 |
| 15.25 | 0.006 | 0.010 | 0.016 | 0.016 | 0.017 | 0.015 |
| 15.75 | 0.012 | 0.021 | 0.022 | 0.017 | 0.017 | 0.012 |
| 16.25 | 0.023 | 0.020 | 0.022 | 0.016 | 0.014 | 0.009 |
| 16.75 | 0.021 | 0.017 | 0.018 | 0.014 | 0.011 | 0.007 |
| 17.25 | 0.017 | 0.017 | 0.014 | 0.009 | 0.007 | 0.005 |
| 17.75 | 0.019 | 0.015 | 0.008 | 0.004 | 0.004 | 0.003 |
| 18.25 | 0.016 | 0.007 | 0.003 | 0.002 | 0.002 | 0.002 |
| 18.75 | 0.005 | 0.002 | 0.002 | 0.002 | 0.002 | 0.002 |
| 19.25 | 0.000 | 0.001 | 0.001 | 0.001 | 0.001 | 0.001 |
| 19.75 | 0.000 | 0.000 | 0.001 | 0.001 | 0.001 | 0.001 |
| 20.25 | 0.000 | 0.000 | 0.001 | 0.001 | 0.001 | 0.001 |
| 20.75 | 0.000 | 0.000 | 0.000 | 0.001 | 0.001 | 0.001 |
| 21.25 | 0.000 | 0.000 | 0.000 | 0.000 | 0.000 | 0.001 |

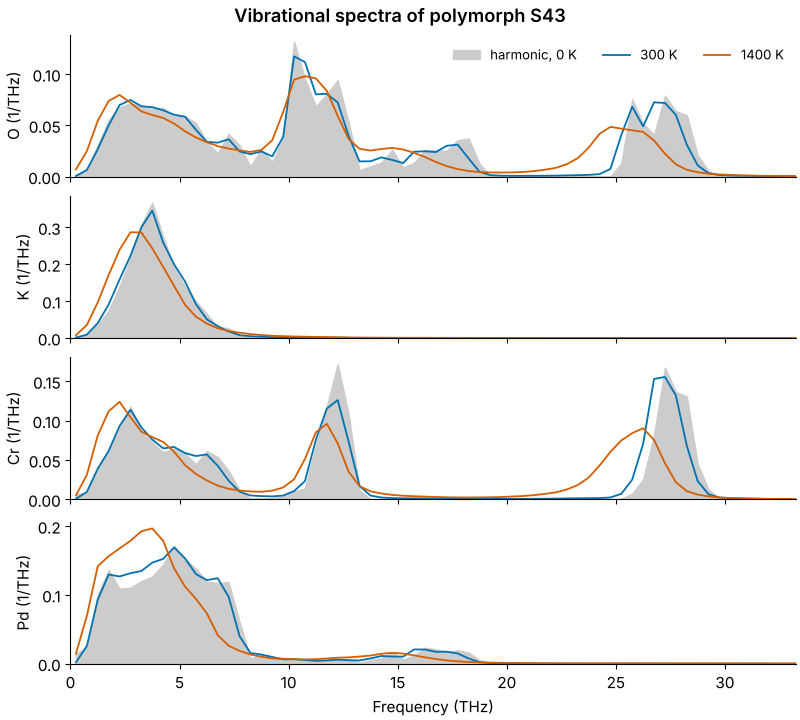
Each element's vibrational spectrum in polymorph S43, from its velocities at 300 and 1400 K, over the harmonic spectrum of the same box at 0 K (grey). Each curve has an area of 1.

Each element's mean frequency is the first moment of its spectrum before smoothing, from 0.2 THz to a quarter above the highest harmonic mode. Broad tails count in it, so it can rise while the peaks fall. The table has it in THz, with the error from the scatter between parts of the run, and its change from the harmonic one.

| Element | Harmonic | 300 K | 575 K | 850 K | 1125 K | 1400 K |
| --- | --- | --- | --- | --- | --- | --- |
| O | 12.45 | 12.50 ± 0.18 (+0.4%) | 12.29 ± 0.11 (−1.2%) | 11.70 ± 0.14 (−6.0%) | 11.71 ± 0.06 (−5.9%) | 11.64 ± 0.04 (−6.5%) |
| K | 3.90 | 3.89 ± 0.03 (−0.3%) | 3.85 ± 0.01 (−1.2%) | 3.80 ± 0.03 (−2.5%) | 3.80 ± 0.01 (−2.7%) | 3.58 ± 0.03 (−8.2%) |
| Cr | 13.22 | 13.52 ± 0.32 (+2.2%) | 13.06 ± 0.30 (−1.2%) | 12.18 ± 0.14 (−7.9%) | 12.31 ± 0.13 (−6.9%) | 12.23 ± 0.09 (−7.5%) |
| Pd | 5.46 | 5.38 ± 0.10 (−1.4%) | 5.28 ± 0.05 (−3.2%) | 4.96 ± 0.05 (−9.0%) | 4.93 ± 0.04 (−9.7%) | 4.54 ± 0.04 (−16.9%) |

In the heating the potential warned, for 1% of the configurations, that its answers are less reliable.

In the runs beside the melt the potential warned, for 16% of the configurations, that its answers are less reliable.

## NMR shieldings of K2CrPdO5, polymorph S43

A magnetic field drives currents in the electrons, whose own field at a nucleus is −σB. The shielding tensor σ has principal values σ₁₁ ≤ σ₂₂ ≤ σ₃₃. Their mean is the isotropic shielding, which places a line under fast spinning. The span σ₃₃ − σ₁₁ and the skew, 3(mean − σ₂₂)/span, give the shape of a powder's line at rest. A spectrum shows shifts and not shieldings, δ = σ(reference) − σ, so each reference here is calculated too.

VASP finds the currents by linear response with gauge-including projectors (GIPAW), at a cutoff of 600 eV and with scalar relativity. It has that response neither for hybrids nor with the kinetic-energy density, so the functional is r²SCAN-L, the form of r²SCAN that takes the density's Laplacian in its place, on the structures as r²SCAN+rVV10 relaxed them. Its gaps are too narrow, which tends to stretch the differences between sites. The k-meshes are moved off Γ, which makes them converge faster, and each crystal is run on two. Their difference is the error bar, which leaves out the functional's error, vibrations and spin–orbit coupling.

VASP lists each atom's tensor without and with the field of the sample's own magnetisation. The first is used here, and that field is added for a sphere from the valence electrons' susceptibility, since spherical cores add nothing to another nucleus's isotropic shielding. VASP has two approximations to that susceptibility, and this is the one called vGv, whereas its own second column takes pGv. The tensors are then averaged over the crystal's symmetry, of which VASP may use only a part.

Polymorph S43 has the space group P21/m and 36 atoms in its cell. Taken as metals: PdO.

For reference, K2CrO4 and PdO are relaxed in the same way and put through the same calculation. They made up the lowest mixture of competing phases at 0 K in the learned potential of the structure search. DFT may favour another mixture, so a sample that split could hold other phases, with other spectra.

### K2CrPdO5, polymorph S43

Within 0.02 Å its space group is P21/m, and its cell of 36 atoms has these vectors in Å, which fix x, y and z: a₁ = (0.0000, -5.4407, 0.0000); a₂ = (-7.1805, 0.0000, 0.0000); a₃ = (0.1095, 0.0000, -13.8570). Each atom's number in VASP's tables for this cell (a supercell has its own), its site and its fractional coordinates are:

```
  1 O1    0.25000 0.99146 0.90919
  2 O1    0.75000 0.00854 0.09081
  3 O2    0.25000 0.94028 0.33540
  4 O2    0.75000 0.05972 0.66460
  5 O3    0.25000 0.85920 0.52210
  6 O3    0.75000 0.14080 0.47790
  7 O4    0.25000 0.30869 0.01666
  8 O4    0.75000 0.69131 0.98334
  9 O5    0.99904 0.34781 0.24961
 10 O5    0.50096 0.34781 0.24961
 11 O5    0.00096 0.65219 0.75039
 12 O5    0.49904 0.65219 0.75039
 13 O6    0.49946 0.36022 0.59899
 14 O7    0.00211 0.29178 0.84956
 15 O7    0.50211 0.70822 0.15044
 16 O6    0.99946 0.63978 0.40101
 17 O7    0.99789 0.70822 0.15044
 18 O6    0.50054 0.63978 0.40101
 19 O6    0.00054 0.36022 0.59899
 20 O7    0.49789 0.29178 0.84956
 21 K1    0.25000 0.05981 0.15501
 22 K2    0.75000 0.01670 0.30311
 23 K2    0.25000 0.98330 0.69689
 24 K1    0.75000 0.94019 0.84499
 25 K3    0.25000 0.28275 0.42558
 26 K3    0.75000 0.71725 0.57442
 27 K4    0.25000 0.64446 0.92535
 28 K4    0.75000 0.35554 0.07465
 29 Cr1   0.75000 0.78053 0.09276
 30 Cr2   0.25000 0.76987 0.41359
 31 Cr2   0.75000 0.23013 0.58641
 32 Cr1   0.25000 0.21947 0.90724
 33 Pd1   0.75000 0.47640 0.79516
 34 Pd1   0.25000 0.52360 0.20484
 35 Pd2   0.75000 0.49310 0.31995
 36 Pd2   0.25000 0.50690 0.68005
```

| Site | Atoms in the cell | Neighbours (within 1.2 times either atom's nearest, as they are or scaled by covalent radii, with no atom but hydrogen between; a cation among anions lists only those) |
| --- | --- | --- |
| O1 | 2 | 1 Cr at 1.64 Å; 1 K at 2.50 Å; 3 K at 2.88–2.94 Å |
| O2 | 2 | 1 Cr at 1.64 Å; 4 K at 2.65–2.81 Å |
| O3 | 2 | 1 Cr at 1.63 Å; 1 K at 2.57 Å; 2 K at 3.00 Å |
| O4 | 2 | 1 Cr at 1.64 Å; 4 K at 2.63–2.86 Å |
| O5 | 4 | 2 Pd at 1.96 Å; 4 K at 2.78–2.84 Å |
| O6 | 4 | 1 Cr at 1.66 Å; 1 Pd at 2.05 Å; 2 K at 2.81–2.93 Å |
| O7 | 4 | 1 Cr at 1.65 Å; 1 Pd at 2.05 Å; 1 K at 2.87 Å |
| K1 | 2 | 8 O at 2.63–2.88 Å |
| K2 | 2 | 6 O at 2.57–2.94 Å |
| K3 | 2 | 9 O at 2.75–3.00 Å |
| K4 | 2 | 6 O at 2.50–2.86 Å |
| Cr1 | 2 | 4 O at 1.64–1.65 Å |
| Cr2 | 2 | 4 O at 1.63–1.66 Å |
| Pd1 | 2 | 4 O at 1.96–2.05 Å |
| Pd2 | 2 | 4 O at 1.96–2.05 Å |

The main mesh makes the crystal repeat after at least 21.5 Å, with 24 k-points. On it r²SCAN-L's least direct gap is 0.98 eV. VASP's susceptibility, in 10⁻⁶ cm³ per mole of cells, and its tensors, in ppm, are:

```
Approximate magnetic susceptibility, vGv (10^-6 cm^3/mole)
     1       -225.090885          0.000000          4.823677
     2          0.000000       -236.505140          0.000000
     3          6.190606          0.000000       -219.025077

CSA tensor (J. Mason, Solid State Nucl. Magn. Reson. 2, 285 (1993))
  for chemical shielding  (including the isotropic core contribution)
  BDIR labels direction of applied magnetic field (i.e. B0)
  For BDIR==1, B0 along x-axis, etc.
  Induced field listed along cartesian directions for each BDIR
 ------------------------------------------------------------------------------------------
                 EXCLUDING G=0 CONTRIBUTION              INCLUDING G=0 CONTRIBUTION
 ------------------------------------------------------------------------------------------
  ion  BDIR            X           Y           Z                X           Y           Z
          (   iso_shield        span        skew ) (   iso_shield        span        skew )
 ------------------------------------------------------------------------------------------
    1     1    -223.0222     -0.0000     32.0104        -216.8033     -0.0000     31.9337
          2       0.0000   -563.9673      0.0000           0.0000   -557.3271      0.0000
          3      27.6946      0.0000   -619.6672          27.6023      0.0000   -613.5954
          (    -468.8855    401.1134      0.7111 ) (    -462.5753    401.2336      0.7085 )
    2     1    -223.0222     -0.0000     32.0104        -216.8033     -0.0000     31.9337
          2       0.0000   -563.9673      0.0000           0.0000   -557.3271      0.0000
          3      27.6946      0.0000   -619.6672          27.6023      0.0000   -613.5954
          (    -468.8855    401.1134      0.7111 ) (    -462.5753    401.2336      0.7085 )
    3     1    -412.1869     -0.0000   -230.3616        -405.9680     -0.0000   -230.4383
          2       0.0000   -596.0709     -0.0000           0.0000   -589.4308     -0.0000
          3    -232.2231      0.0000   -448.1942        -232.3153      0.0000   -442.1224
          (    -485.4840    463.9839      0.7150 ) (    -479.1738    464.1638      0.7126 )
    4     1    -412.1869     -0.0000   -230.3616        -405.9680     -0.0000   -230.4383
          2       0.0000   -596.0709     -0.0000           0.0000   -589.4308     -0.0000
          3    -232.2231      0.0000   -448.1942        -232.3153      0.0000   -442.1224
          (    -485.4840    463.9839      0.7150 ) (    -479.1738    464.1638      0.7126 )
    5     1    -673.7643      0.0000    127.8691        -667.5455      0.0000    127.7923
          2       0.0000   -690.9638     -0.0000           0.0000   -684.3237     -0.0000
          3     119.1510      0.0000   -344.6370         119.0588      0.0000   -338.5652
          (    -569.7884    411.5139      0.8834 ) (    -563.4781    411.2949      0.8815 )
    6     1    -673.7643      0.0000    127.8691        -667.5455      0.0000    127.7923
          2       0.0000   -690.9638     -0.0000           0.0000   -684.3237     -0.0000
          3     119.1510      0.0000   -344.6370         119.0588      0.0000   -338.5652
          (    -569.7884    411.5139      0.8834 ) (    -563.4781    411.2949      0.8815 )
    7     1    -562.6872     -0.0000    155.9288        -556.4684     -0.0000    155.8520
          2       0.0000   -625.9330      0.0000           0.0000   -619.2929      0.0000
          3     145.1812      0.0000   -249.2812         145.0889      0.0000   -243.2094
          (    -479.3005    437.2565      0.9879 ) (    -472.9902    436.6502      0.9897 )
    8     1    -562.6872      0.0000    155.9288        -556.4684      0.0000    155.8520
          2       0.0000   -625.9330      0.0000           0.0000   -619.2929      0.0000
          3     145.1812      0.0000   -249.2812         145.0889      0.0000   -243.2094
          (    -479.3005    437.2565      0.9879 ) (    -472.9902    436.6502      0.9897 )
    9     1     366.8991     40.9938    -13.6881         373.1180     40.9938    -13.7648
          2       6.6902     71.7377     33.3591           6.6902     78.3778     33.3591
          3     -22.0212    -50.6927    250.3427         -22.1134    -50.6927    256.4145
          (     229.6598    302.1006     -0.1802 ) (     235.9701    301.7069     -0.1779 )
   10     1     366.8991    -40.9938    -13.6881         373.1180    -40.9938    -13.7648
          2      -6.6902     71.7377    -33.3591          -6.6902     78.3778    -33.3591
          3     -22.0212     50.6927    250.3427         -22.1134     50.6927    256.4145
          (     229.6598    302.1006     -0.1802 ) (     235.9701    301.7069     -0.1779 )
   11     1     366.8991     40.9938    -13.6881         373.1180     40.9938    -13.7648
          2       6.6902     71.7377     33.3591           6.6902     78.3778     33.3591
          3     -22.0212    -50.6927    250.3427         -22.1134    -50.6927    256.4145
          (     229.6598    302.1006     -0.1802 ) (     235.9701    301.7069     -0.1779 )
   12     1     366.8991    -40.9938    -13.6881         373.1180    -40.9938    -13.7648
          2      -6.6902     71.7377    -33.3591          -6.6902     78.3778    -33.3591
          3     -22.0212     50.6927    250.3427         -22.1134     50.6927    256.4145
          (     229.6598    302.1006     -0.1802 ) (     235.9701    301.7069     -0.1779 )
   13     1    -297.1875    -95.6697    -40.5630        -290.9686    -95.6697    -40.6397
          2    -115.4577   -225.7827     12.1263        -115.4577   -219.1426     12.1263
          3     -94.7606     75.9360   -499.3503         -94.8528     75.9360   -493.2785
          (    -340.7735    386.0578      0.2075 ) (    -334.4633    386.5078      0.2066 )
   14     1    -483.8252     15.4386     -2.1630        -477.6063     15.4386     -2.2398
          2     -22.6080   -217.8761     98.6354         -22.6080   -211.2359     98.6354
          3     -35.8915    118.8090   -296.3098         -35.9837    118.8090   -290.2380
          (    -332.6703    345.0426      0.3338 ) (    -326.3601    345.3004      0.3339 )
   15     1    -483.8252    -15.4386     -2.1630        -477.6063    -15.4386     -2.2398
          2      22.6080   -217.8761    -98.6354          22.6080   -211.2359    -98.6354
          3     -35.8915   -118.8090   -296.3098         -35.9837   -118.8090   -290.2380
          (    -332.6703    345.0426      0.3338 ) (    -326.3601    345.3004      0.3339 )
   16     1    -297.1875     95.6697    -40.5630        -290.9686     95.6697    -40.6397
          2     115.4577   -225.7827    -12.1263         115.4577   -219.1426    -12.1263
          3     -94.7606    -75.9360   -499.3503         -94.8528    -75.9360   -493.2785
          (    -340.7735    386.0578      0.2075 ) (    -334.4633    386.5078      0.2066 )
   17     1    -483.8252     15.4386     -2.1630        -477.6063     15.4386     -2.2398
          2     -22.6080   -217.8761     98.6354         -22.6080   -211.2359     98.6354
          3     -35.8915    118.8090   -296.3098         -35.9837    118.8090   -290.2380
          (    -332.6703    345.0426      0.3338 ) (    -326.3601    345.3004      0.3339 )
   18     1    -297.1875    -95.6697    -40.5630        -290.9686    -95.6697    -40.6397
          2    -115.4577   -225.7827     12.1263        -115.4577   -219.1426     12.1263
          3     -94.7606     75.9360   -499.3503         -94.8528     75.9360   -493.2785
          (    -340.7735    386.0578      0.2075 ) (    -334.4633    386.5078      0.2066 )
   19     1    -297.1875     95.6697    -40.5630        -290.9686     95.6697    -40.6397
          2     115.4577   -225.7827    -12.1263         115.4577   -219.1426    -12.1263
          3     -94.7606    -75.9360   -499.3503         -94.8528    -75.9360   -493.2785
          (    -340.7735    386.0578      0.2075 ) (    -334.4633    386.5078      0.2066 )
   20     1    -483.8252    -15.4386     -2.1630        -477.6063    -15.4386     -2.2398
          2      22.6080   -217.8761    -98.6354          22.6080   -211.2359    -98.6354
          3     -35.8915   -118.8090   -296.3098         -35.9837   -118.8090   -290.2380
          (    -332.6703    345.0426      0.3338 ) (    -326.3601    345.3004      0.3339 )
   21     1    1202.5618      0.0000      4.2726        1208.7806      0.0000      4.1959
          2      -0.0000   1220.5418      0.0000          -0.0000   1227.1819      0.0000
          3      14.0046      0.0000   1258.2361          13.9124      0.0000   1264.3079
          (    1227.1132     58.5976      0.3364 ) (    1233.4235     58.4053      0.3206 )
   22     1    1209.1611      0.0000     18.2746        1215.3799      0.0000     18.1978
          2       0.0000   1205.4124     -0.0000           0.0000   1212.0525     -0.0000
          3       6.1182      0.0000   1241.7843           6.0260      0.0000   1247.8561
          (    1218.7859     40.7343      0.9849 ) (    1225.0962     40.5154      0.9658 )
   23     1    1209.1611      0.0000     18.2746        1215.3799      0.0000     18.1978
          2       0.0000   1205.4124     -0.0000           0.0000   1212.0525     -0.0000
          3       6.1182      0.0000   1241.7843           6.0260      0.0000   1247.8561
          (    1218.7859     40.7343      0.9849 ) (    1225.0962     40.5154      0.9658 )
   24     1    1202.5618      0.0000      4.2726        1208.7806      0.0000      4.1959
          2      -0.0000   1220.5418      0.0000          -0.0000   1227.1819      0.0000
          3      14.0046      0.0000   1258.2361          13.9124      0.0000   1264.3079
          (    1227.1132     58.5976      0.3364 ) (    1233.4235     58.4053      0.3206 )
   25     1    1245.8897     -0.0000    -27.6371        1252.1085     -0.0000    -27.7138
          2       0.0000   1240.0966     -0.0000           0.0000   1246.7367     -0.0000
          3     -24.5868      0.0000   1253.4494         -24.6790      0.0000   1259.5212
          (    1246.4786     52.7682      0.3628 ) (    1252.7888     52.9146      0.3431 )
   26     1    1245.8897     -0.0000    -27.6371        1252.1085     -0.0000    -27.7138
          2       0.0000   1240.0966     -0.0000           0.0000   1246.7367     -0.0000
          3     -24.5868      0.0000   1253.4494         -24.6790      0.0000   1259.5212
          (    1246.4786     52.7682      0.3628 ) (    1252.7888     52.9146      0.3431 )
   27     1    1220.4510      0.0000    -13.0324        1226.6699      0.0000    -13.1091
          2       0.0000   1166.9329      0.0000           0.0000   1173.5731      0.0000
          3      -8.2011      0.0000   1174.2115          -8.2933      0.0000   1180.2833
          (    1187.1985     55.8392      0.8224 ) (    1193.5087     55.4465      0.8427 )
   28     1    1220.4510      0.0000    -13.0324        1226.6699      0.0000    -13.1091
          2       0.0000   1166.9329      0.0000           0.0000   1173.5731      0.0000
          3      -8.2011      0.0000   1174.2115          -8.2933      0.0000   1180.2833
          (    1187.1985     55.8392      0.8224 ) (    1193.5087     55.4465      0.8427 )
   29     1   -2679.7018      0.0000   -149.6149       -2673.4830      0.0000   -149.6916
          2       0.0000  -2450.2689      0.0000           0.0000  -2443.6287      0.0000
          3      45.7942      0.0000  -2572.9042          45.7020      0.0000  -2566.8324
          (   -2567.6250    250.5064     -0.1891 ) (   -2561.3147    251.0075     -0.1869 )
   30     1   -2570.7184      0.0000    -81.7543       -2564.4996      0.0000    -81.8310
          2       0.0000  -2403.2639     -0.0000           0.0000  -2396.6238     -0.0000
          3      72.7928     -0.0000  -2788.0853          72.7006     -0.0000  -2782.0135
          (   -2587.3559    384.9137     -0.1304 ) (   -2581.0456    385.4855     -0.1295 )
   31     1   -2570.7184      0.0000    -81.7543       -2564.4996      0.0000    -81.8310
          2       0.0000  -2403.2639     -0.0000           0.0000  -2396.6238     -0.0000
          3      72.7928     -0.0000  -2788.0853          72.7006     -0.0000  -2782.0135
          (   -2587.3559    384.9137     -0.1304 ) (   -2581.0456    385.4855     -0.1295 )
   32     1   -2679.7018      0.0000   -149.6149       -2673.4830      0.0000   -149.6916
          2       0.0000  -2450.2689      0.0000           0.0000  -2443.6287      0.0000
          3      45.7942      0.0000  -2572.9042          45.7020      0.0000  -2566.8324
          (   -2567.6250    250.5064     -0.1891 ) (   -2561.3147    251.0075     -0.1869 )
   33     1   -2390.8023      0.0000  -2743.7003       -2384.5835      0.0000  -2743.7770
          2       0.0000   -908.7056     -0.0000           0.0000   -902.0654     -0.0000
          3   -2873.1288     -0.0000  -5506.1567       -2873.2210     -0.0000  -5500.0849
          (   -2935.2215   6422.9434     -0.9465 ) (   -2928.9113   6423.1624     -0.9467 )
   34     1   -2390.8023      0.0000  -2743.7003       -2384.5835      0.0000  -2743.7770
          2       0.0000   -908.7056     -0.0000           0.0000   -902.0654     -0.0000
          3   -2873.1288     -0.0000  -5506.1567       -2873.2210     -0.0000  -5500.0849
          (   -2935.2215   6422.9434     -0.9465 ) (   -2928.9113   6423.1624     -0.9467 )
   35     1   -4097.0160      0.0000   3454.6706       -4090.7972      0.0000   3454.5938
          2       0.0000   -794.7977     -0.0000           0.0000   -788.1575     -0.0000
          3    3321.6264      0.0000  -3591.3938        3321.5342      0.0000  -3585.3220
          (   -2827.7358   6795.1346     -0.8975 ) (   -2821.4256   6794.9552     -0.8977 )
   36     1   -4097.0160      0.0000   3454.6706       -4090.7972      0.0000   3454.5938
          2       0.0000   -794.7977     -0.0000           0.0000   -788.1575     -0.0000
          3    3321.6264      0.0000  -3591.3938        3321.5342      0.0000  -3585.3220
          (   -2827.7358   6795.1346     -0.8975 ) (   -2821.4256   6794.9552     -0.8977 )
```

The susceptibility's mean is -226.9. For a cell of 541.3 Å³ that is -0.696×10⁻⁶ by volume, so the sample's own field adds −(8π/3) × (-0.696) = 5.83 ppm. Atom 1's tensor without that term has the diagonal -223.02, -563.97, -619.67, whose mean is -468.89. With the term, and averaged over like atoms, O1 has -463.06 ppm. Like atoms differ by at most 0.00 ppm before they are averaged.

| Site | σ₁₁ | σ₂₂ | σ₃₃ | Isotropic |
| --- | --- | --- | --- | --- |
| O1 | -616.3 | -557.9 | -215.0 | -463.1 |
| O2 | -656.6 | -590.0 | -192.3 | -479.7 |
| O3 | -709.1 | -684.9 | -297.9 | -564.0 |
| O4 | -619.9 | -617.4 | -183.1 | -473.5 |
| O5 | 75.6 | 253.4 | 377.5 | 235.5 |
| O6 | -514.9 | -361.5 | -128.4 | -334.9 |
| O7 | -480.2 | -365.3 | -135.0 | -326.8 |
| K1 | 1206.9 | 1226.6 | 1265.3 | 1232.9 |
| K2 | 1211.0 | 1211.5 | 1251.4 | 1224.6 |
| K3 | 1228.9 | 1246.2 | 1281.9 | 1252.3 |
| K4 | 1173.0 | 1177.5 | 1228.6 | 1193.0 |
| Cr1 | -2695.1 | -2546.1 | -2444.2 | -2561.8 |
| Cr2 | -2782.6 | -2564.8 | -2397.2 | -2581.5 |
| Pd1 | -7154.4 | -902.6 | -731.1 | -2929.4 |
| Pd2 | -7235.9 | -788.7 | -441.1 | -2821.9 |

The coarser mesh makes the crystal repeat after at least 13.9 Å, with 6 k-points. On it r²SCAN-L's least direct gap is 0.97 eV. VASP's susceptibility, in 10⁻⁶ cm³ per mole of cells, and its tensors, in ppm, are:

```
Approximate magnetic susceptibility, vGv (10^-6 cm^3/mole)
     1       -235.740874          0.000000          9.621271
     2          0.000000       -235.895960          0.000000
     3         10.130819          0.000000       -214.216582

CSA tensor (J. Mason, Solid State Nucl. Magn. Reson. 2, 285 (1993))
  for chemical shielding  (including the isotropic core contribution)
  BDIR labels direction of applied magnetic field (i.e. B0)
  For BDIR==1, B0 along x-axis, etc.
  Induced field listed along cartesian directions for each BDIR
 ------------------------------------------------------------------------------------------
                 EXCLUDING G=0 CONTRIBUTION              INCLUDING G=0 CONTRIBUTION
 ------------------------------------------------------------------------------------------
  ion  BDIR            X           Y           Z                X           Y           Z
          (   iso_shield        span        skew ) (   iso_shield        span        skew )
 ------------------------------------------------------------------------------------------
    1     1    -209.5610      0.0000     16.5932        -203.2031      0.0000     16.5395
          2      -0.0000   -562.4537      0.0000          -0.0000   -555.8270      0.0000
          3      44.8109      0.0000   -643.7986          44.7580      0.0000   -637.7903
          (    -471.9378    438.5575      0.6192 ) (    -465.6068    438.8889      0.6167 )
    2     1    -209.5610      0.0000     16.5932        -203.2031      0.0000     16.5395
          2      -0.0000   -562.4537      0.0000          -0.0000   -555.8270      0.0000
          3      44.8109      0.0000   -643.7986          44.7580      0.0000   -637.7903
          (    -471.9378    438.5575      0.6192 ) (    -465.6068    438.8889      0.6167 )
    3     1    -410.7254      0.0000   -232.7270        -404.3674      0.0000   -232.7807
          2       0.0000   -599.1278      0.0000           0.0000   -592.5011      0.0000
          3    -226.3129      0.0000   -456.2836        -226.3657      0.0000   -450.2753
          (    -488.7123    461.2951      0.7181 ) (    -482.3813    461.4358      0.7159 )
    4     1    -410.7254      0.0000   -232.7270        -404.3674      0.0000   -232.7807
          2       0.0000   -599.1278      0.0000           0.0000   -592.5011      0.0000
          3    -226.3129      0.0000   -456.2836        -226.3657      0.0000   -450.2753
          (    -488.7123    461.2951      0.7181 ) (    -482.3813    461.4358      0.7159 )
    5     1    -714.6486     -0.0000    106.1710        -708.2906     -0.0000    106.1173
          2      -0.0000   -691.6315     -0.0000          -0.0000   -685.0048     -0.0000
          3     135.7357      0.0000   -338.9643         135.6829      0.0000   -332.9561
          (    -581.7481    446.8305      0.7378 ) (    -575.4172    446.4788      0.7363 )
    6     1    -714.6486     -0.0000    106.1710        -708.2906     -0.0000    106.1173
          2      -0.0000   -691.6315     -0.0000          -0.0000   -685.0048     -0.0000
          3     135.7357      0.0000   -338.9643         135.6829      0.0000   -332.9561
          (    -581.7481    446.8305      0.7378 ) (    -575.4172    446.4788      0.7363 )
    7     1    -561.0661      0.0000    167.8015        -554.7082      0.0000    167.7479
          2      -0.0000   -623.9843     -0.0000          -0.0000   -617.3576     -0.0000
          3     149.1366      0.0000   -247.8698         149.0837      0.0000   -241.8615
          (    -477.6401    445.5802      0.9853 ) (    -471.3091    445.2587      0.9840 )
    8     1    -561.0661      0.0000    167.8015        -554.7082      0.0000    167.7479
          2      -0.0000   -623.9843     -0.0000          -0.0000   -617.3576     -0.0000
          3     149.1366      0.0000   -247.8698         149.0837      0.0000   -241.8615
          (    -477.6401    445.5802      0.9853 ) (    -471.3091    445.2587      0.9840 )
    9     1     372.6484     20.3357     -5.4510         379.0063     20.3357     -5.5047
          2       2.0834     78.7739     27.8964           2.0834     85.4006     27.8964
          3     -66.3284    -29.7241    232.5803         -66.3812    -29.7241    238.5885
          (     228.0008    303.3709      0.0402 ) (     234.3318    303.1080      0.0434 )
   10     1     372.6484    -20.3357     -5.4510         379.0063    -20.3357     -5.5047
          2      -2.0834     78.7739    -27.8964          -2.0834     85.4006    -27.8964
          3     -66.3284     29.7241    232.5803         -66.3812     29.7241    238.5885
          (     228.0008    303.3709      0.0402 ) (     234.3318    303.1080      0.0434 )
   11     1     372.6484     20.3357     -5.4510         379.0063     20.3357     -5.5047
          2       2.0834     78.7739     27.8964           2.0834     85.4006     27.8964
          3     -66.3284    -29.7241    232.5803         -66.3812    -29.7241    238.5885
          (     228.0008    303.3709      0.0402 ) (     234.3318    303.1080      0.0434 )
   12     1     372.6484    -20.3357     -5.4510         379.0063    -20.3357     -5.5047
          2      -2.0834     78.7739    -27.8964          -2.0834     85.4006    -27.8964
          3     -66.3284     29.7241    232.5803         -66.3812     29.7241    238.5885
          (     228.0008    303.3709      0.0402 ) (     234.3318    303.1080      0.0434 )
   13     1    -305.3493    -70.3115    -59.2519        -298.9914    -70.3115    -59.3056
          2    -113.2112   -227.3866     12.3468        -113.2112   -220.7599     12.3468
          3     -88.9480     72.2354   -498.4095         -89.0008     72.2354   -492.4013
          (    -343.7152    374.3026      0.1100 ) (    -337.3842    374.8151      0.1088 )
   14     1    -485.7001      3.2819    -13.0355        -479.3421      3.2819    -13.0892
          2     -22.5967   -216.5605     97.7041         -22.5967   -209.9338     97.7041
          3     -36.9294    108.1693   -306.5657         -36.9823    108.1693   -300.5574
          (    -336.2754    341.3950      0.3122 ) (    -329.9445    341.5026      0.3131 )
   15     1    -485.7001     -3.2819    -13.0355        -479.3421     -3.2819    -13.0892
          2      22.5967   -216.5605    -97.7041          22.5967   -209.9338    -97.7041
          3     -36.9294   -108.1693   -306.5657         -36.9823   -108.1693   -300.5574
          (    -336.2754    341.3950      0.3122 ) (    -329.9445    341.5026      0.3131 )
   16     1    -305.3493     70.3115    -59.2519        -298.9914     70.3115    -59.3056
          2     113.2112   -227.3866    -12.3468         113.2112   -220.7599    -12.3468
          3     -88.9480    -72.2354   -498.4095         -89.0008    -72.2354   -492.4013
          (    -343.7152    374.3026      0.1100 ) (    -337.3842    374.8151      0.1088 )
   17     1    -485.7001      3.2819    -13.0355        -479.3421      3.2819    -13.0892
          2     -22.5967   -216.5605     97.7041         -22.5967   -209.9338     97.7041
          3     -36.9294    108.1693   -306.5657         -36.9823    108.1693   -300.5574
          (    -336.2754    341.3950      0.3122 ) (    -329.9445    341.5026      0.3131 )
   18     1    -305.3493    -70.3115    -59.2519        -298.9914    -70.3115    -59.3056
          2    -113.2112   -227.3866     12.3468        -113.2112   -220.7599     12.3468
          3     -88.9480     72.2354   -498.4095         -89.0008     72.2354   -492.4013
          (    -343.7152    374.3026      0.1100 ) (    -337.3842    374.8151      0.1088 )
   19     1    -305.3493     70.3115    -59.2519        -298.9914     70.3115    -59.3056
          2     113.2112   -227.3866    -12.3468         113.2112   -220.7599    -12.3468
          3     -88.9480    -72.2354   -498.4095         -89.0008    -72.2354   -492.4013
          (    -343.7152    374.3026      0.1100 ) (    -337.3842    374.8151      0.1088 )
   20     1    -485.7001     -3.2819    -13.0355        -479.3421     -3.2819    -13.0892
          2      22.5967   -216.5605    -97.7041          22.5967   -209.9338    -97.7041
          3     -36.9294   -108.1693   -306.5657         -36.9823   -108.1693   -300.5574
          (    -336.2754    341.3950      0.3122 ) (    -329.9445    341.5026      0.3131 )
   21     1    1201.4815      0.0000      5.0519        1207.8395      0.0000      4.9982
          2      -0.0000   1220.4480      0.0000          -0.0000   1227.0747      0.0000
          3      15.9284      0.0000   1255.9969          15.8756      0.0000   1262.0051
          (    1225.9755     58.4132      0.2839 ) (    1232.3064     58.0486      0.2704 )
   22     1    1209.7931      0.0000     18.6641        1216.1510      0.0000     18.6105
          2       0.0000   1205.7230      0.0000           0.0000   1212.3497      0.0000
          3       7.6828     -0.0000   1245.7189           7.6299     -0.0000   1251.7271
          (    1220.4117     44.5514      0.9891 ) (    1226.7426     44.2065      0.9767 )
   23     1    1209.7931      0.0000     18.6641        1216.1510      0.0000     18.6105
          2       0.0000   1205.7230      0.0000           0.0000   1212.3497      0.0000
          3       7.6828     -0.0000   1245.7189           7.6299     -0.0000   1251.7271
          (    1220.4117     44.5514      0.9891 ) (    1226.7426     44.2065      0.9767 )
   24     1    1201.4815      0.0000      5.0519        1207.8395      0.0000      4.9982
          2      -0.0000   1220.4480      0.0000          -0.0000   1227.0747      0.0000
          3      15.9284      0.0000   1255.9969          15.8756      0.0000   1262.0051
          (    1225.9755     58.4132      0.2839 ) (    1232.3064     58.0486      0.2704 )
   25     1    1245.9377      0.0000    -27.1995        1252.2957      0.0000    -27.2532
          2       0.0000   1239.3442      0.0000           0.0000   1245.9709      0.0000
          3     -23.1197      0.0000   1253.6968         -23.1725      0.0000   1259.7051
          (    1246.3263     50.9139      0.4114 ) (    1252.6572     50.9672      0.3936 )
   26     1    1245.9377      0.0000    -27.1995        1252.2957      0.0000    -27.2532
          2       0.0000   1239.3442      0.0000           0.0000   1245.9709      0.0000
          3     -23.1197      0.0000   1253.6968         -23.1725      0.0000   1259.7051
          (    1246.3263     50.9139      0.4114 ) (    1252.6572     50.9672      0.3936 )
   27     1    1216.5486      0.0000    -14.3071        1222.9066      0.0000    -14.3608
          2       0.0000   1167.1890      0.0000           0.0000   1173.8157      0.0000
          3      -4.7003      0.0000   1176.1949          -4.7531      0.0000   1182.2032
          (    1186.6442     51.4858      0.7328 ) (    1192.9752     51.2231      0.7558 )
   28     1    1216.5486      0.0000    -14.3071        1222.9066      0.0000    -14.3608
          2       0.0000   1167.1890      0.0000           0.0000   1173.8157      0.0000
          3      -4.7003      0.0000   1176.1949          -4.7531      0.0000   1182.2032
          (    1186.6442     51.4858      0.7328 ) (    1192.9752     51.2231      0.7558 )
   29     1   -2681.3338     -0.0000   -143.7877       -2674.9758     -0.0000   -143.8414
          2       0.0000  -2433.6850     -0.0000           0.0000  -2427.0583     -0.0000
          3      28.4125      0.0000  -2571.0236          28.3597      0.0000  -2565.0153
          (   -2562.0141    272.3057     -0.1724 ) (   -2555.6831    272.6671     -0.1696 )
   30     1   -2533.4515      0.0000   -119.3070       -2527.0936      0.0000   -119.3606
          2       0.0000  -2403.1356      0.0000           0.0000  -2396.5089      0.0000
          3      65.8575      0.0000  -2787.4142          65.8046      0.0000  -2781.4059
          (   -2574.6671    387.0604     -0.3410 ) (   -2568.3361    387.6860     -0.3407 )
   31     1   -2533.4515      0.0000   -119.3070       -2527.0936      0.0000   -119.3606
          2       0.0000  -2403.1356      0.0000           0.0000  -2396.5089      0.0000
          3      65.8575      0.0000  -2787.4142          65.8046      0.0000  -2781.4059
          (   -2574.6671    387.0604     -0.3410 ) (   -2568.3361    387.6860     -0.3407 )
   32     1   -2681.3338     -0.0000   -143.7877       -2674.9758     -0.0000   -143.8414
          2       0.0000  -2433.6850     -0.0000           0.0000  -2427.0583     -0.0000
          3      28.4125      0.0000  -2571.0236          28.3597      0.0000  -2565.0153
          (   -2562.0141    272.3057     -0.1724 ) (   -2555.6831    272.6671     -0.1696 )
   33     1   -2399.1502      0.0000  -2653.3681       -2392.7922      0.0000  -2653.4218
          2       0.0000   -930.8629      0.0000           0.0000   -924.2362      0.0000
          3   -2961.1565     -0.0000  -5514.9471       -2961.2093     -0.0000  -5508.9389
          (   -2948.3201   6421.1429     -0.9426 ) (   -2941.9891   6421.4058     -0.9427 )
   34     1   -2399.1502      0.0000  -2653.3681       -2392.7922      0.0000  -2653.4218
          2       0.0000   -930.8629      0.0000           0.0000   -924.2362      0.0000
          3   -2961.1565     -0.0000  -5514.9471       -2961.2093     -0.0000  -5508.9389
          (   -2948.3201   6421.1429     -0.9426 ) (   -2941.9891   6421.4058     -0.9427 )
   35     1   -4156.8205      0.0000   3459.3693       -4150.4625      0.0000   3459.3157
          2       0.0000   -798.2202      0.0000           0.0000   -791.5935      0.0000
          3    3221.7674      0.0000  -3648.1151        3221.7145      0.0000  -3642.1069
          (   -2867.7186   6700.4753     -0.9266 ) (   -2861.3876   6700.3425     -0.9267 )
   36     1   -4156.8205      0.0000   3459.3693       -4150.4625      0.0000   3459.3157
          2       0.0000   -798.2202      0.0000           0.0000   -791.5935      0.0000
          3    3221.7674      0.0000  -3648.1151        3221.7145      0.0000  -3642.1069
          (   -2867.7186   6700.4753     -0.9266 ) (   -2861.3876   6700.3425     -0.9267 )
```

The susceptibility's mean is -228.6. For a cell of 541.3 Å³ that is -0.701×10⁻⁶ by volume, so the sample's own field adds −(8π/3) × (-0.701) = 5.87 ppm. Atom 1's tensor without that term has the diagonal -209.56, -562.45, -643.80, whose mean is -471.94. With the term, and averaged over like atoms, O1 has -466.06 ppm. Like atoms differ by at most 0.00 ppm before they are averaged.

| Site | σ₁₁ | σ₂₂ | σ₃₃ | Isotropic |
| --- | --- | --- | --- | --- |
| O1 | -640.4 | -556.4 | -201.4 | -466.1 |
| O2 | -658.7 | -593.1 | -196.8 | -482.8 |
| O3 | -744.1 | -685.6 | -298.0 | -575.9 |
| O4 | -621.1 | -617.9 | -176.3 | -471.8 |
| O5 | 84.4 | 229.4 | 387.9 | 233.9 |
| O6 | -518.6 | -351.3 | -143.6 | -337.8 |
| O7 | -483.2 | -366.1 | -141.9 | -330.4 |
| K1 | 1205.7 | 1226.5 | 1263.4 | 1231.9 |
| K2 | 1211.6 | 1211.8 | 1255.4 | 1226.3 |
| K3 | 1229.9 | 1245.4 | 1281.3 | 1252.2 |
| K4 | 1173.3 | 1179.5 | 1224.8 | 1192.5 |
| Cr1 | -2700.2 | -2540.6 | -2427.6 | -2556.1 |
| Cr2 | -2784.7 | -2524.6 | -2397.1 | -2568.8 |
| Pd1 | -7162.2 | -924.8 | -740.3 | -2942.4 |
| Pd2 | -7246.6 | -792.2 | -546.7 | -2861.8 |

| Site | Atoms | Isotropic shielding (ppm) | Span (ppm) | Skew |
| --- | --- | --- | --- | --- |
| O1 | 2 | -463.1 ± 3.0 | 401.2 ± 37.8 | +0.71 |
| O2 | 2 | -479.7 ± 3.2 | 464.3 ± 2.4 | +0.71 |
| O3 | 2 | -564.0 ± 11.9 | 411.2 ± 34.9 | +0.88 |
| O4 | 2 | -473.5 ± 1.7 | 436.7 ± 8.1 | +0.99 |
| O5 | 4 | 235.5 ± 1.6 | 301.8 ± 1.6 | -0.18 |
| O6 | 4 | -334.9 ± 2.9 | 386.5 ± 11.5 | +0.21 |
| O7 | 4 | -326.8 ± 3.6 | 345.2 ± 3.9 | +0.33 |
| K1 | 2 | 1232.9 ± 1.1 | 58.4 ± 0.6 | +0.33 |
| K2 | 2 | 1224.6 ± 1.7 | 40.4 ± 3.4 | +0.97 |
| K3 | 2 | 1252.3 ± 0.1 | 53.0 ± 1.7 | +0.35 |
| K4 | 2 | 1193.0 ± 0.5 | 55.6 ± 4.0 | +0.84 |
| Cr1 | 2 | -2561.8 ± 5.7 | 250.9 ± 21.7 | -0.19 |
| Cr2 | 2 | -2581.5 ± 12.7 | 385.4 ± 2.3 | -0.13 |
| Pd1 | 2 | -2929.4 ± 13.1 | 6423.3 ± 1.4 | -0.95 |
| Pd2 | 2 | -2821.9 ± 39.9 | 6794.8 ± 94.9 | -0.90 |

### K2CrO4, a competing phase

Within 0.02 Å its space group is P21/c, and its cell of 28 atoms has these vectors in Å, which fix x, y and z: a₁ = (5.8177, 0.0000, 0.0000); a₂ = (0.0000, 7.5676, 0.0000); a₃ = (0.2767, 0.0000, 10.2172). Each atom's number in VASP's tables for this cell (a supercell has its own), its site and its fractional coordinates are:

```
  1 O1    0.73571 0.98720 0.58090
  2 O2    0.52226 0.68600 0.64901
  3 O3    0.27409 0.80222 0.92780
  4 O4    0.51913 0.20678 0.84192
  5 O1    0.23571 0.51280 0.08090
  6 O2    0.02226 0.81400 0.14901
  7 O4    0.98087 0.70679 0.65808
  8 O3    0.22591 0.30222 0.57220
  9 O3    0.77409 0.69778 0.42780
 10 O4    0.01913 0.29322 0.34192
 11 O2    0.97774 0.18600 0.85098
 12 O1    0.76429 0.48720 0.91910
 13 O4    0.48087 0.79322 0.15808
 14 O3    0.72591 0.19778 0.07219
 15 O2    0.47774 0.31400 0.35098
 16 O1    0.26429 0.01280 0.41910
 17 K1    0.74010 0.33820 0.58467
 18 K2    0.23770 0.48778 0.80286
 19 K1    0.24010 0.16180 0.08467
 20 K2    0.26230 0.98778 0.69714
 21 K2    0.73770 0.01222 0.30286
 22 K1    0.75990 0.83820 0.91533
 23 K2    0.76230 0.51222 0.19714
 24 K1    0.25990 0.66180 0.41533
 25 Cr1   0.75388 0.77143 0.57916
 26 Cr1   0.25388 0.72857 0.07916
 27 Cr1   0.74612 0.27143 0.92084
 28 Cr1   0.24612 0.22857 0.42084
```

| Site | Atoms in the cell | Neighbours (within 1.2 times either atom's nearest, as they are or scaled by covalent radii, with no atom but hydrogen between; a cation among anions lists only those) |
| --- | --- | --- |
| O1 | 4 | 1 Cr at 1.64 Å; 3 K at 2.66–2.97 Å |
| O2 | 4 | 1 Cr at 1.64 Å; 4 K at 2.71–2.99 Å |
| O3 | 4 | 1 Cr at 1.65 Å; 5 K at 2.71–3.16 Å |
| O4 | 4 | 1 Cr at 1.64 Å; 4 K at 2.70–3.06 Å |
| K1 | 4 | 8 O at 2.66–3.16 Å |
| K2 | 4 | 8 O at 2.70–2.97 Å |
| Cr1 | 4 | 4 O at 1.64–1.65 Å |

The main mesh makes the crystal repeat after at least 22.7 Å, with 36 k-points. On it r²SCAN-L's least direct gap is 3.18 eV. VASP's susceptibility, in 10⁻⁶ cm³ per mole of cells, and its tensors, in ppm, are:

```
Approximate magnetic susceptibility, vGv (10^-6 cm^3/mole)
     1       -176.861476          0.000000          0.593079
     2          0.000000       -178.701265          0.000000
     3          0.799660          0.000000       -181.147396

CSA tensor (J. Mason, Solid State Nucl. Magn. Reson. 2, 285 (1993))
  for chemical shielding  (including the isotropic core contribution)
  BDIR labels direction of applied magnetic field (i.e. B0)
  For BDIR==1, B0 along x-axis, etc.
  Induced field listed along cartesian directions for each BDIR
 ------------------------------------------------------------------------------------------
                 EXCLUDING G=0 CONTRIBUTION              INCLUDING G=0 CONTRIBUTION
 ------------------------------------------------------------------------------------------
  ion  BDIR            X           Y           Z                X           Y           Z
          (   iso_shield        span        skew ) (   iso_shield        span        skew )
 ------------------------------------------------------------------------------------------
    1     1    -643.7719    -23.9276     -5.6663        -638.2067    -23.9276     -5.6846
          2     -28.3252   -193.4778      2.0350         -28.3252   -187.9087      2.0350
          3      -8.3556      7.8350   -628.3108          -8.3773      7.8350   -622.6315
          (    -488.5202    455.7226      0.9052 ) (    -482.9156    455.7266      0.9047 )
    2     1    -324.7732    130.7534   -126.1324        -319.2080    130.7534   -126.1508
          2     139.0470   -535.7019    -74.8357         139.0470   -530.1328    -74.8357
          3    -139.6959    -68.6449   -490.8340        -139.7175    -68.6449   -485.1548
          (    -450.4364    417.7209      0.8182 ) (    -444.8318    417.7507      0.8179 )
    3     1    -561.9010      4.9751    -15.0431        -556.3358      4.9751    -15.0615
          2       1.9159   -526.2281   -139.0532           1.9159   -520.6590   -139.0532
          3     -19.5579   -121.7434   -223.9973         -19.5795   -121.7434   -218.3180
          (    -437.3755    400.5993      0.9338 ) (    -431.7709    400.6874      0.9339 )
    4     1    -316.7777     99.2078    134.8997        -311.2125     99.2078    134.8813
          2     110.7674   -575.3274     75.3154         110.7674   -569.7583     75.3154
          3     155.0706     65.4341   -462.3176         155.0489     65.4341   -456.6383
          (    -451.4743    430.3397      0.6970 ) (    -445.8697    430.3456      0.6966 )
    5     1    -643.7719     23.9276     -5.6663        -638.2067     23.9276     -5.6846
          2      28.3252   -193.4778     -2.0350          28.3252   -187.9087     -2.0350
          3      -8.3556     -7.8350   -628.3108          -8.3773     -7.8350   -622.6315
          (    -488.5202    455.7226      0.9052 ) (    -482.9156    455.7266      0.9047 )
    6     1    -324.7732   -130.7534   -126.1324        -319.2080   -130.7534   -126.1508
          2    -139.0470   -535.7019     74.8357        -139.0470   -530.1328     74.8357
          3    -139.6959     68.6449   -490.8340        -139.7175     68.6449   -485.1548
          (    -450.4364    417.7209      0.8182 ) (    -444.8318    417.7507      0.8179 )
    7     1    -316.7777    -99.2078    134.8997        -311.2125    -99.2078    134.8813
          2    -110.7674   -575.3274    -75.3154        -110.7674   -569.7583    -75.3154
          3     155.0706    -65.4341   -462.3176         155.0489    -65.4341   -456.6383
          (    -451.4743    430.3397      0.6970 ) (    -445.8697    430.3456      0.6966 )
    8     1    -561.9010     -4.9751    -15.0431        -556.3358     -4.9751    -15.0615
          2      -1.9159   -526.2281    139.0532          -1.9159   -520.6590    139.0532
          3     -19.5579    121.7434   -223.9973         -19.5795    121.7434   -218.3180
          (    -437.3755    400.5993      0.9338 ) (    -431.7709    400.6874      0.9339 )
    9     1    -561.9010     -4.9751    -15.0431        -556.3358     -4.9751    -15.0615
          2      -1.9159   -526.2281    139.0532          -1.9159   -520.6590    139.0532
          3     -19.5579    121.7434   -223.9973         -19.5795    121.7434   -218.3180
          (    -437.3755    400.5993      0.9338 ) (    -431.7709    400.6874      0.9339 )
   10     1    -316.7777    -99.2078    134.8997        -311.2125    -99.2078    134.8813
          2    -110.7674   -575.3274    -75.3154        -110.7674   -569.7583    -75.3154
          3     155.0706    -65.4341   -462.3176         155.0489    -65.4341   -456.6383
          (    -451.4743    430.3397      0.6970 ) (    -445.8697    430.3456      0.6966 )
   11     1    -324.7732   -130.7534   -126.1324        -319.2080   -130.7534   -126.1508
          2    -139.0470   -535.7019     74.8357        -139.0470   -530.1328     74.8357
          3    -139.6959     68.6449   -490.8340        -139.7175     68.6449   -485.1548
          (    -450.4364    417.7209      0.8182 ) (    -444.8318    417.7507      0.8179 )
   12     1    -643.7719     23.9276     -5.6663        -638.2067     23.9276     -5.6846
          2      28.3252   -193.4778     -2.0350          28.3252   -187.9087     -2.0350
          3      -8.3556     -7.8350   -628.3108          -8.3773     -7.8350   -622.6315
          (    -488.5202    455.7226      0.9052 ) (    -482.9156    455.7266      0.9047 )
   13     1    -316.7777     99.2078    134.8997        -311.2125     99.2078    134.8813
          2     110.7674   -575.3274     75.3154         110.7674   -569.7583     75.3154
          3     155.0706     65.4341   -462.3176         155.0489     65.4341   -456.6383
          (    -451.4743    430.3397      0.6970 ) (    -445.8697    430.3456      0.6966 )
   14     1    -561.9010      4.9751    -15.0431        -556.3358      4.9751    -15.0615
          2       1.9159   -526.2281   -139.0532           1.9159   -520.6590   -139.0532
          3     -19.5579   -121.7434   -223.9973         -19.5795   -121.7434   -218.3180
          (    -437.3755    400.5993      0.9338 ) (    -431.7709    400.6874      0.9339 )
   15     1    -324.7732    130.7534   -126.1324        -319.2080    130.7534   -126.1508
          2     139.0470   -535.7019    -74.8357         139.0470   -530.1328    -74.8357
          3    -139.6959    -68.6449   -490.8340        -139.7175    -68.6449   -485.1548
          (    -450.4364    417.7209      0.8182 ) (    -444.8318    417.7507      0.8179 )
   16     1    -643.7719    -23.9276     -5.6663        -638.2067    -23.9276     -5.6846
          2     -28.3252   -193.4778      2.0350         -28.3252   -187.9087      2.0350
          3      -8.3556      7.8350   -628.3108          -8.3773      7.8350   -622.6315
          (    -488.5202    455.7226      0.9052 ) (    -482.9156    455.7266      0.9047 )
   17     1    1208.1544      1.7783      0.9798        1213.7197      1.7783      0.9615
          2      -0.8545   1282.2698      6.5161          -0.8545   1287.8388      6.5161
          3       0.3758     -7.4807   1205.8913           0.3541     -7.4807   1211.5706
          (    1232.1052     76.5763      0.9310 ) (    1237.7097     76.4640      0.9340 )
   18     1    1257.3997     -8.4145      3.3673        1262.9650     -8.4145      3.3489
          2      -5.8829   1215.1531     -1.5359          -5.8829   1220.7222     -1.5359
          3       7.5355     -5.0226   1262.1319           7.5139     -5.0226   1267.8112
          (    1244.8949     52.7353     -0.5310 ) (    1250.4994     52.7871     -0.5316 )
   19     1    1208.1544     -1.7783      0.9798        1213.7197     -1.7783      0.9615
          2       0.8545   1282.2698     -6.5161           0.8545   1287.8388     -6.5161
          3       0.3758      7.4807   1205.8913           0.3541      7.4807   1211.5706
          (    1232.1052     76.5763      0.9310 ) (    1237.7097     76.4640      0.9340 )
   20     1    1257.3997      8.4145      3.3673        1262.9650      8.4145      3.3489
          2       5.8829   1215.1531      1.5359           5.8829   1220.7222      1.5359
          3       7.5355      5.0226   1262.1319           7.5139      5.0226   1267.8112
          (    1244.8949     52.7353     -0.5310 ) (    1250.4994     52.7871     -0.5316 )
   21     1    1257.3997      8.4145      3.3673        1262.9650      8.4145      3.3489
          2       5.8829   1215.1531      1.5359           5.8829   1220.7222      1.5359
          3       7.5355      5.0226   1262.1319           7.5139      5.0226   1267.8112
          (    1244.8949     52.7353     -0.5310 ) (    1250.4994     52.7871     -0.5316 )
   22     1    1208.1544     -1.7783      0.9798        1213.7197     -1.7783      0.9615
          2       0.8545   1282.2698     -6.5161           0.8545   1287.8388     -6.5161
          3       0.3758      7.4807   1205.8913           0.3541      7.4807   1211.5706
          (    1232.1052     76.5763      0.9310 ) (    1237.7097     76.4640      0.9340 )
   23     1    1257.3997     -8.4145      3.3673        1262.9650     -8.4145      3.3489
          2      -5.8829   1215.1531     -1.5359          -5.8829   1220.7222     -1.5359
          3       7.5355     -5.0226   1262.1319           7.5139     -5.0226   1267.8112
          (    1244.8949     52.7353     -0.5310 ) (    1250.4994     52.7871     -0.5316 )
   24     1    1208.1544      1.7783      0.9798        1213.7197      1.7783      0.9615
          2      -0.8545   1282.2698      6.5161          -0.8545   1287.8388      6.5161
          3       0.3758     -7.4807   1205.8913           0.3541     -7.4807   1211.5706
          (    1232.1052     76.5763      0.9310 ) (    1237.7097     76.4640      0.9340 )
   25     1   -2464.4995      3.4738      2.7818       -2458.9342      3.4738      2.7634
          2       2.2489  -2475.6712      3.8724           2.2489  -2470.1021      3.8724
          3       4.9469     -1.9841  -2464.6392           4.9252     -1.9841  -2458.9600
          (   -2468.2700     16.1367     -0.0086 ) (   -2462.6654     16.1653     -0.0165 )
   26     1   -2464.4995     -3.4738      2.7818       -2458.9342     -3.4738      2.7634
          2      -2.2489  -2475.6712     -3.8724          -2.2489  -2470.1021     -3.8724
          3       4.9469      1.9841  -2464.6392           4.9252      1.9841  -2458.9600
          (   -2468.2700     16.1367     -0.0086 ) (   -2462.6654     16.1653     -0.0165 )
   27     1   -2464.4995     -3.4738      2.7818       -2458.9342     -3.4738      2.7634
          2      -2.2489  -2475.6712     -3.8724          -2.2489  -2470.1021     -3.8724
          3       4.9469      1.9841  -2464.6392           4.9252      1.9841  -2458.9600
          (   -2468.2700     16.1367     -0.0086 ) (   -2462.6654     16.1653     -0.0165 )
   28     1   -2464.4995      3.4738      2.7818       -2458.9342      3.4738      2.7634
          2       2.2489  -2475.6712      3.8724           2.2489  -2470.1021      3.8724
          3       4.9469     -1.9841  -2464.6392           4.9252     -1.9841  -2458.9600
          (   -2468.2700     16.1367     -0.0086 ) (   -2462.6654     16.1653     -0.0165 )
```

The susceptibility's mean is -178.9. For a cell of 449.8 Å³ that is -0.660×10⁻⁶ by volume, so the sample's own field adds −(8π/3) × (-0.660) = 5.53 ppm. Atom 1's tensor without that term has the diagonal -643.77, -193.48, -628.31, whose mean is -488.52. With the term, and averaged over like atoms, O1 has -482.99 ppm. Like atoms differ by at most 0.00 ppm before they are averaged.

| Site | σ₁₁ | σ₂₂ | σ₃₃ | Isotropic |
| --- | --- | --- | --- | --- |
| O1 | -642.2 | -620.4 | -186.4 | -483.0 |
| O2 | -596.8 | -558.8 | -179.1 | -444.9 |
| O3 | -569.8 | -556.6 | -169.1 | -431.8 |
| O4 | -611.1 | -545.9 | -180.8 | -445.9 |
| K1 | 1211.3 | 1213.8 | 1287.8 | 1237.6 |
| K2 | 1219.4 | 1259.8 | 1272.1 | 1250.4 |
| Cr1 | -2470.8 | -2462.7 | -2454.7 | -2462.7 |

The coarser mesh makes the crystal repeat after at least 15.1 Å, with 12 k-points. On it r²SCAN-L's least direct gap is 3.24 eV. VASP's susceptibility, in 10⁻⁶ cm³ per mole of cells, and its tensors, in ppm, are:

```
Approximate magnetic susceptibility, vGv (10^-6 cm^3/mole)
     1       -169.488486          0.000000         -0.469568
     2          0.000000       -176.898977          0.000000
     3         -1.060330          0.000000       -174.418877

CSA tensor (J. Mason, Solid State Nucl. Magn. Reson. 2, 285 (1993))
  for chemical shielding  (including the isotropic core contribution)
  BDIR labels direction of applied magnetic field (i.e. B0)
  For BDIR==1, B0 along x-axis, etc.
  Induced field listed along cartesian directions for each BDIR
 ------------------------------------------------------------------------------------------
                 EXCLUDING G=0 CONTRIBUTION              INCLUDING G=0 CONTRIBUTION
 ------------------------------------------------------------------------------------------
  ion  BDIR            X           Y           Z                X           Y           Z
          (   iso_shield        span        skew ) (   iso_shield        span        skew )
 ------------------------------------------------------------------------------------------
    1     1    -643.5370    -23.8134     -5.6090        -638.2257    -23.8134     -5.6052
          2     -28.3082   -193.4223      2.0549         -28.3082   -187.9480      2.0549
          3      -8.2842      7.8475   -627.9527          -8.2568      7.8475   -622.5110
          (    -488.3040    455.4773      0.9051 ) (    -482.8949    455.6160      0.9048 )
    2     1    -324.7234    130.7203   -125.9683        -319.4121    130.7203   -125.9644
          2     139.0002   -535.5116    -74.8058         139.0002   -530.0373    -74.8058
          3    -139.6473    -68.6161   -490.5976        -139.6199    -68.6161   -485.1560
          (    -450.2775    417.5231      0.8177 ) (    -444.8685    417.4262      0.8178 )
    3     1    -561.5132      4.9453    -15.0391        -556.2019      4.9453    -15.0352
          2       1.9120   -525.9471   -138.9874           1.9120   -520.4729   -138.9874
          3     -19.5631   -121.5980   -224.1132         -19.5357   -121.5980   -218.6716
          (    -437.1912    400.1651      0.9332 ) (    -431.7821    400.1441      0.9340 )
    4     1    -316.7761     99.1009    134.6661        -311.4648     99.1009    134.6700
          2     110.6568   -575.0534     75.2407         110.6568   -569.5791     75.2407
          3     155.0731     65.5124   -462.1136         155.1006     65.5124   -456.6720
          (    -451.3144    429.9801      0.6969 ) (    -445.9053    429.8867      0.6972 )
    5     1    -643.5370     23.8134     -5.6090        -638.2257     23.8134     -5.6052
          2      28.3082   -193.4223     -2.0549          28.3082   -187.9480     -2.0549
          3      -8.2842     -7.8475   -627.9527          -8.2568     -7.8475   -622.5110
          (    -488.3040    455.4773      0.9051 ) (    -482.8949    455.6160      0.9048 )
    6     1    -324.7234   -130.7203   -125.9683        -319.4121   -130.7203   -125.9644
          2    -139.0002   -535.5116     74.8058        -139.0002   -530.0373     74.8058
          3    -139.6473     68.6161   -490.5976        -139.6199     68.6161   -485.1560
          (    -450.2775    417.5231      0.8177 ) (    -444.8685    417.4262      0.8178 )
    7     1    -316.7761    -99.1009    134.6661        -311.4648    -99.1009    134.6700
          2    -110.6568   -575.0534    -75.2407        -110.6568   -569.5791    -75.2407
          3     155.0731    -65.5124   -462.1136         155.1006    -65.5124   -456.6720
          (    -451.3144    429.9801      0.6969 ) (    -445.9053    429.8867      0.6972 )
    8     1    -561.5132     -4.9453    -15.0391        -556.2019     -4.9453    -15.0352
          2      -1.9120   -525.9471    138.9874          -1.9120   -520.4729    138.9874
          3     -19.5631    121.5980   -224.1132         -19.5357    121.5980   -218.6716
          (    -437.1912    400.1651      0.9332 ) (    -431.7821    400.1441      0.9340 )
    9     1    -561.5132     -4.9453    -15.0391        -556.2019     -4.9453    -15.0352
          2      -1.9120   -525.9471    138.9874          -1.9120   -520.4729    138.9874
          3     -19.5631    121.5980   -224.1132         -19.5357    121.5980   -218.6716
          (    -437.1912    400.1651      0.9332 ) (    -431.7821    400.1441      0.9340 )
   10     1    -316.7761    -99.1009    134.6661        -311.4648    -99.1009    134.6700
          2    -110.6568   -575.0534    -75.2407        -110.6568   -569.5791    -75.2407
          3     155.0731    -65.5124   -462.1136         155.1006    -65.5124   -456.6720
          (    -451.3144    429.9801      0.6969 ) (    -445.9053    429.8867      0.6972 )
   11     1    -324.7234   -130.7203   -125.9683        -319.4121   -130.7203   -125.9644
          2    -139.0002   -535.5116     74.8058        -139.0002   -530.0373     74.8058
          3    -139.6473     68.6161   -490.5976        -139.6199     68.6161   -485.1560
          (    -450.2775    417.5231      0.8177 ) (    -444.8685    417.4262      0.8178 )
   12     1    -643.5370     23.8134     -5.6090        -638.2257     23.8134     -5.6052
          2      28.3082   -193.4223     -2.0549          28.3082   -187.9480     -2.0549
          3      -8.2842     -7.8475   -627.9527          -8.2568     -7.8475   -622.5110
          (    -488.3040    455.4773      0.9051 ) (    -482.8949    455.6160      0.9048 )
   13     1    -316.7761     99.1009    134.6661        -311.4648     99.1009    134.6700
          2     110.6568   -575.0534     75.2407         110.6568   -569.5791     75.2407
          3     155.0731     65.5124   -462.1136         155.1006     65.5124   -456.6720
          (    -451.3144    429.9801      0.6969 ) (    -445.9053    429.8867      0.6972 )
   14     1    -561.5132      4.9453    -15.0391        -556.2019      4.9453    -15.0352
          2       1.9120   -525.9471   -138.9874           1.9120   -520.4729   -138.9874
          3     -19.5631   -121.5980   -224.1132         -19.5357   -121.5980   -218.6716
          (    -437.1912    400.1651      0.9332 ) (    -431.7821    400.1441      0.9340 )
   15     1    -324.7234    130.7203   -125.9683        -319.4121    130.7203   -125.9644
          2     139.0002   -535.5116    -74.8058         139.0002   -530.0373    -74.8058
          3    -139.6473    -68.6161   -490.5976        -139.6199    -68.6161   -485.1560
          (    -450.2775    417.5231      0.8177 ) (    -444.8685    417.4262      0.8178 )
   16     1    -643.5370    -23.8134     -5.6090        -638.2257    -23.8134     -5.6052
          2     -28.3082   -193.4223      2.0549         -28.3082   -187.9480      2.0549
          3      -8.2842      7.8475   -627.9527          -8.2568      7.8475   -622.5110
          (    -488.3040    455.4773      0.9051 ) (    -482.8949    455.6160      0.9048 )
   17     1    1208.1318      1.7711      0.9516        1213.4431      1.7711      0.9555
          2      -0.8518   1282.3292      6.5081          -0.8518   1287.8035      6.5081
          3       0.3847     -7.5243   1205.9533           0.4122     -7.5243   1211.3949
          (    1232.1381     76.5756      0.9332 ) (    1237.5471     76.6271      0.9356 )
   18     1    1257.2248     -8.4993      3.4373        1262.5361     -8.4993      3.4412
          2      -5.8809   1215.1869     -1.5282          -5.8809   1220.6612     -1.5282
          3       7.6003     -5.0191   1262.0588           7.6277     -5.0191   1267.5004
          (    1244.8235     52.6806     -0.5246 ) (    1250.2326     52.6237     -0.5214 )
   19     1    1208.1318     -1.7711      0.9516        1213.4431     -1.7711      0.9555
          2       0.8518   1282.3292     -6.5081           0.8518   1287.8035     -6.5081
          3       0.3847      7.5243   1205.9533           0.4122      7.5243   1211.3949
          (    1232.1381     76.5756      0.9332 ) (    1237.5471     76.6271      0.9356 )
   20     1    1257.2248      8.4993      3.4373        1262.5361      8.4993      3.4412
          2       5.8809   1215.1869      1.5282           5.8809   1220.6612      1.5282
          3       7.6003      5.0191   1262.0588           7.6277      5.0191   1267.5004
          (    1244.8235     52.6806     -0.5246 ) (    1250.2326     52.6237     -0.5214 )
   21     1    1257.2248      8.4993      3.4373        1262.5361      8.4993      3.4412
          2       5.8809   1215.1869      1.5282           5.8809   1220.6612      1.5282
          3       7.6003      5.0191   1262.0588           7.6277      5.0191   1267.5004
          (    1244.8235     52.6806     -0.5246 ) (    1250.2326     52.6237     -0.5214 )
   22     1    1208.1318     -1.7711      0.9516        1213.4431     -1.7711      0.9555
          2       0.8518   1282.3292     -6.5081           0.8518   1287.8035     -6.5081
          3       0.3847      7.5243   1205.9533           0.4122      7.5243   1211.3949
          (    1232.1381     76.5756      0.9332 ) (    1237.5471     76.6271      0.9356 )
   23     1    1257.2248     -8.4993      3.4373        1262.5361     -8.4993      3.4412
          2      -5.8809   1215.1869     -1.5282          -5.8809   1220.6612     -1.5282
          3       7.6003     -5.0191   1262.0588           7.6277     -5.0191   1267.5004
          (    1244.8235     52.6806     -0.5246 ) (    1250.2326     52.6237     -0.5214 )
   24     1    1208.1318      1.7711      0.9516        1213.4431      1.7711      0.9555
          2      -0.8518   1282.3292      6.5081          -0.8518   1287.8035      6.5081
          3       0.3847     -7.5243   1205.9533           0.4122     -7.5243   1211.3949
          (    1232.1381     76.5756      0.9332 ) (    1237.5471     76.6271      0.9356 )
   25     1   -2463.7175      3.5188      2.6496       -2458.4062      3.5188      2.6535
          2       2.2430  -2474.7703      3.8947           2.2430  -2469.2960      3.8947
          3       4.8722     -2.0295  -2463.8900           4.8997     -2.0295  -2458.4484
          (   -2467.4593     15.9249     -0.0205 ) (   -2462.0502     15.8499     -0.0136 )
   26     1   -2463.7175     -3.5188      2.6496       -2458.4062     -3.5188      2.6535
          2      -2.2430  -2474.7703     -3.8947          -2.2430  -2469.2960     -3.8947
          3       4.8722      2.0295  -2463.8900           4.8997      2.0295  -2458.4484
          (   -2467.4593     15.9249     -0.0205 ) (   -2462.0502     15.8499     -0.0136 )
   27     1   -2463.7175     -3.5188      2.6496       -2458.4062     -3.5188      2.6535
          2      -2.2430  -2474.7703     -3.8947          -2.2430  -2469.2960     -3.8947
          3       4.8722      2.0295  -2463.8900           4.8997      2.0295  -2458.4484
          (   -2467.4593     15.9249     -0.0205 ) (   -2462.0502     15.8499     -0.0136 )
   28     1   -2463.7175      3.5188      2.6496       -2458.4062      3.5188      2.6535
          2       2.2430  -2474.7703      3.8947           2.2430  -2469.2960      3.8947
          3       4.8722     -2.0295  -2463.8900           4.8997     -2.0295  -2458.4484
          (   -2467.4593     15.9249     -0.0205 ) (   -2462.0502     15.8499     -0.0136 )
```

The susceptibility's mean is -173.6. For a cell of 449.8 Å³ that is -0.641×10⁻⁶ by volume, so the sample's own field adds −(8π/3) × (-0.641) = 5.37 ppm. Atom 1's tensor without that term has the diagonal -643.54, -193.42, -627.95, whose mean is -488.30. With the term, and averaged over like atoms, O1 has -482.94 ppm. Like atoms differ by at most 0.00 ppm before they are averaged.

| Site | σ₁₁ | σ₂₂ | σ₃₃ | Isotropic |
| --- | --- | --- | --- | --- |
| O1 | -642.1 | -620.4 | -186.4 | -482.9 |
| O2 | -596.7 | -558.7 | -179.3 | -444.9 |
| O3 | -569.6 | -556.4 | -169.5 | -431.8 |
| O4 | -610.9 | -545.9 | -181.1 | -445.9 |
| K1 | 1211.1 | 1213.6 | 1287.8 | 1237.5 |
| K2 | 1219.3 | 1259.3 | 1271.9 | 1250.2 |
| Cr1 | -2470.0 | -2462.0 | -2454.2 | -2462.1 |

| Site | Atoms | Isotropic shielding (ppm) | Span (ppm) | Skew |
| --- | --- | --- | --- | --- |
| O1 | 4 | -483.0 ± 0.1 | 455.8 ± 0.1 | +0.90 |
| O2 | 4 | -444.9 ± <0.1 | 417.7 ± 0.3 | +0.82 |
| O3 | 4 | -431.8 ± <0.1 | 400.7 ± 0.6 | +0.93 |
| O4 | 4 | -445.9 ± <0.1 | 430.3 ± 0.5 | +0.70 |
| K1 | 4 | 1237.6 ± 0.1 | 76.5 ± 0.2 | +0.93 |
| K2 | 4 | 1250.4 ± 0.2 | 52.7 ± 0.2 | -0.53 |
| Cr1 | 4 | -2462.7 ± 0.6 | 16.1 ± 0.3 | -0.01 |

### PdO, a competing phase

It has no shieldings, since it has next to no gap in r²SCAN.

### Shifts

O's mean shielding in K2CrO4 is -451.4 ppm, so O1 has a shift of -451.4 − (-463.1) = +11.6 ppm. The others follow in the same way.

| Element | Reference | Its mean shielding (ppm) |
| --- | --- | --- |
| O | K2CrO4 | -451.4 |
| K | K2CrO4 | 1244.0 |
| Cr | K2CrO4 | -2462.7 |

| Phase | Site | Reference | Shift (ppm) |
| --- | --- | --- | --- |
| S43 | O1 | K2CrO4 | +11.6 ± 3.0 |
| S43 | O2 | K2CrO4 | +28.2 ± 3.2 |
| S43 | O3 | K2CrO4 | +112.5 ± 11.9 |
| S43 | O4 | K2CrO4 | +22.1 ± 1.7 |
| S43 | O5 | K2CrO4 | -686.9 ± 1.6 |
| S43 | O6 | K2CrO4 | -116.5 ± 2.9 |
| S43 | O7 | K2CrO4 | -124.6 ± 3.6 |
| K2CrO4 | O1 | K2CrO4 | +31.6 ± <0.1 |
| K2CrO4 | O2 | K2CrO4 | -6.5 ± <0.1 |
| K2CrO4 | O3 | K2CrO4 | -19.6 ± <0.1 |
| K2CrO4 | O4 | K2CrO4 | -5.5 ± <0.1 |
| S43 | K1 | K2CrO4 | +11.1 ± 0.9 |
| S43 | K2 | K2CrO4 | +19.4 ± 1.9 |
| S43 | K3 | K2CrO4 | -8.3 ± 0.1 |
| S43 | K4 | K2CrO4 | +51.0 ± 0.3 |
| K2CrO4 | K1 | K2CrO4 | +6.4 ± 0.1 |
| K2CrO4 | K2 | K2CrO4 | -6.4 ± 0.1 |
| S43 | Cr1 | K2CrO4 | +99.1 ± 5.0 |
| S43 | Cr2 | K2CrO4 | +118.8 ± 12.1 |

### Pictures

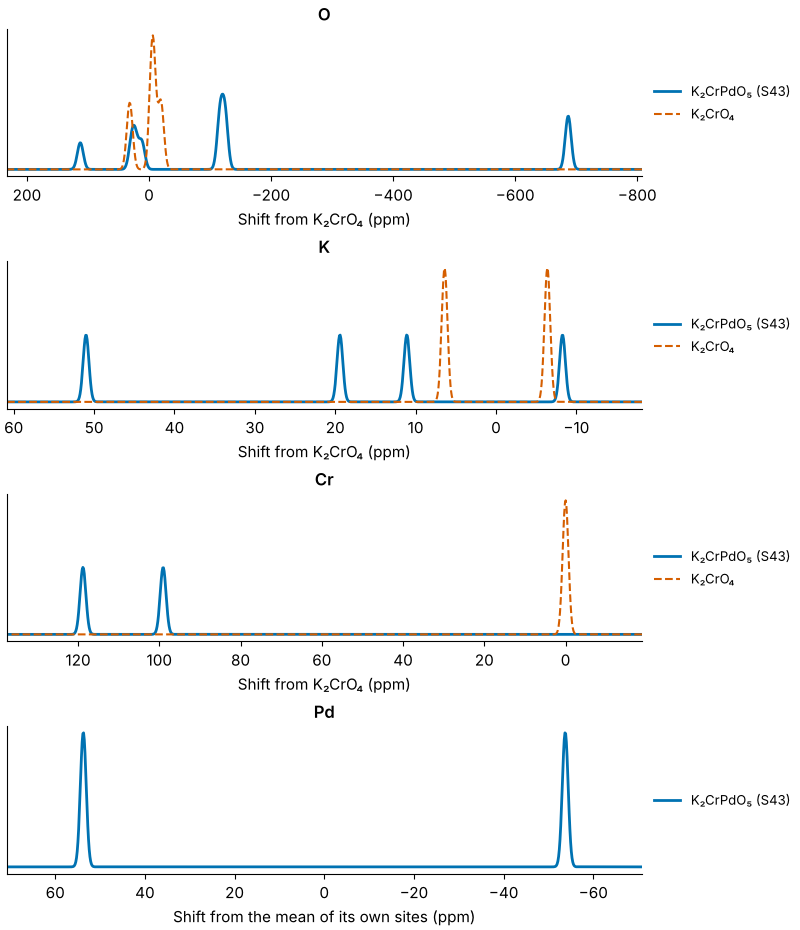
The isotropic NMR lines of K2CrPdO5 (S43) and of its competing phases, as fast spinning would leave them, in r²SCAN-L. Areas follow the numbers of atoms. The widths are only for drawing, and quadrupolar shifts and broadening are left out.

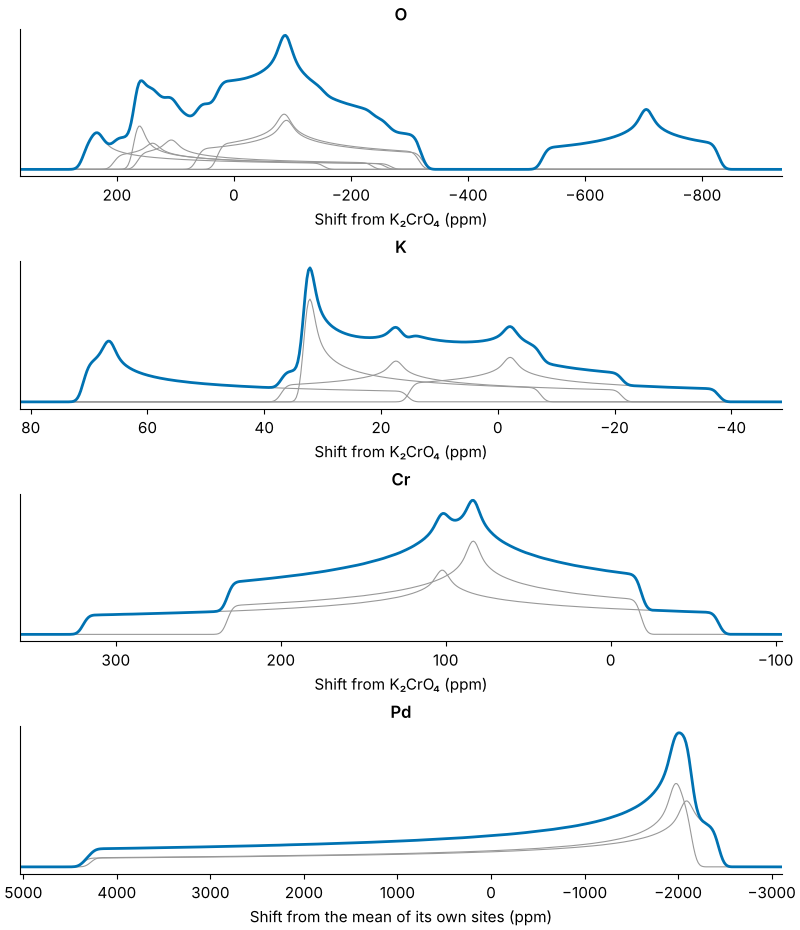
The lines of a powder of K2CrPdO5 (S43) at rest, from the shieldings' anisotropy alone. Thick lines are the sums, and thin ones single sites. Quadrupolar and dipolar broadening are left out.


Each is the whole time from the start to the converged result. Like runs can differ several times over from one machine to another.

```
```

## Core-level photoemission of K2CrPdO5, polymorph S43

A core electron's binding energy is the cost of taking it out, and has two parts. The first is the depth of its level in the ground state, which follows the electrostatic potential at the atom. The second is the energy that the other electrons gain as they screen the hole. The second's change between crystals can outweigh the first's, so both are calculated. What the hole adds to the depth is E(hole) − E(ground) + the level in that supercell + the images' correction, or in a metal less the Fermi level in place of that correction. Softer PAW files move the zero of all levels, so a supercell's level differs from that in the crystal's own cell.

The depths come from the crystal's own cell, in r²SCAN at a cutoff of 500 eV, on the structure that r²SCAN+rVV10 relaxed. They are repeated in LAK, a meta-GGA of another design, for an error bar. A level includes exchange and correlation, and feels the potential over its own shell, so its shifts differ from shell to shell, and from those of the electrostatic potential at the core. The holes are made one at a time in supercells, in the same functional at 450 eV with the atoms held, and with softer PAW files for the atoms that only screen. They are made on sites that are picked to differ in depth and in neighbours, and each other site takes the screening of the one that is most like it in both.

Every energy with a hole holds a constant of that atom's PAW file, so the sums below aren't binding energies, and only their differences between crystals or sites have meaning. Each crystal's energies are counted from its own valence top, or from its Fermi level if it has no gap. A spectrometer counts from the Fermi level, whose place in a gap depends on the sample, so a measurement would shift all of one insulator's lines together, and their spacings are the safer test. Spin–orbit partners, multiplets and satellites aren't calculated.

Polymorph S43 has the space group P21/m and 36 atoms in its cell. Taken as metals: PdO.

For reference, K2CrO4 and PdO are relaxed in the same way and put through the same calculation. They made up the lowest mixture of competing phases at 0 K in the learned potential of the structure search. DFT may favour another mixture, so a sample that split could hold other phases, with other spectra.

### K2CrPdO5, polymorph S43

Within 0.02 Å its space group is P21/m, and its cell of 36 atoms has these vectors in Å, which fix x, y and z: a₁ = (0.0000, -5.4407, 0.0000); a₂ = (-7.1805, 0.0000, 0.0132); a₃ = (0.0840, 0.0000, -13.8572). Each atom's number in VASP's tables for this cell (a supercell has its own), its site and its fractional coordinates are:

(This output is printed above, under “NMR shieldings of K2CrPdO5, polymorph S43”.)

(This table is printed above, under “NMR shieldings of K2CrPdO5, polymorph S43”.)

The ground state in r²SCAN, on a 4×3×2 mesh, where the highest filled level is at 3.6287 and the lowest empty one at 4.6518 eV. Its core levels, by atom, are:

```
       N       E                     dE             d eps       ncg     rms          rms(c)
DAV:  13    -0.402802269866E+03   -0.61108E-05   -0.89196E-06  3264   0.363E-02
   1 F= -.40280227E+03 E0= -.40280227E+03  d E =-.298361E-14

the core state eigenenergies are
   1-  1s   -515.6183
   2-  1s   -515.6183
   3-  1s   -515.3872
   4-  1s   -515.3872
   5-  1s   -515.4065
   6-  1s   -515.4065
   7-  1s   -515.5486
   8-  1s   -515.5486
   9-  1s   -514.6055
  10-  1s   -514.6055
  11-  1s   -514.6055
  12-  1s   -514.6055
  13-  1s   -515.7497
  14-  1s   -515.9913
  15-  1s   -515.9913
  16-  1s   -515.7497
  17-  1s   -515.9913
  18-  1s   -515.7497
  19-  1s   -515.7497
  20-  1s   -515.9913
  21-  1s  -3550.5755  2s   -355.0856  2p   -282.0389
  22-  1s  -3550.8445  2s   -355.3478  2p   -282.3018
  23-  1s  -3550.8445  2s   -355.3478  2p   -282.3018
  24-  1s  -3550.5755  2s   -355.0856  2p   -282.0389
  25-  1s  -3550.2225  2s   -354.7255  2p   -281.6795
  26-  1s  -3550.2225  2s   -354.7255  2p   -281.6795
  27-  1s  -3550.3852  2s   -354.9029  2p   -281.8554
  28-  1s  -3550.3852  2s   -354.9029  2p   -281.8554
  29-  1s  -5926.7977  2s   -680.4600  2p   -574.6829
  30-  1s  -5926.7446  2s   -680.4161  2p   -574.6392
  31-  1s  -5926.7446  2s   -680.4161  2p   -574.6392
  32-  1s  -5926.7977  2s   -680.4600  2p   -574.6829
  33-  1s -24264.2323  2s  -3562.0153  2p  -3198.9157  3s   -648.8992  3p   -528.2882
       3d   -336.6370
  34-  1s -24264.2323  2s  -3562.0153  2p  -3198.9157  3s   -648.8992  3p   -528.2882
       3d   -336.6370
  35-  1s -24264.2171  2s  -3562.0032  2p  -3198.9035  3s   -648.8844  3p   -528.2735
       3d   -336.6227
  36-  1s -24264.2171  2s  -3562.0032  2p  -3198.9035  3s   -648.8844  3p   -528.2735
       3d   -336.6227
```

The ground state in LAK, on a 4×3×2 mesh, where the highest filled level is at 3.7226 and the lowest empty one at 4.8344 eV. Its core levels, by atom, are:

```
       N       E                     dE             d eps       ncg     rms          rms(c)
DAV:  13    -0.660550270363E+02   -0.20011E-05   -0.35536E-05  4856   0.603E-02
   1 F= -.66055027E+02 E0= -.66055027E+02  d E =-.105025E-12

the core state eigenenergies are
   1-  1s   -516.2723
   2-  1s   -516.2723
   3-  1s   -516.0183
   4-  1s   -516.0183
   5-  1s   -516.0481
   6-  1s   -516.0481
   7-  1s   -516.1854
   8-  1s   -516.1854
   9-  1s   -515.0169
  10-  1s   -515.0169
  11-  1s   -515.0169
  12-  1s   -515.0169
  13-  1s   -516.3029
  14-  1s   -516.5543
  15-  1s   -516.5543
  16-  1s   -516.3029
  17-  1s   -516.5543
  18-  1s   -516.3029
  19-  1s   -516.3029
  20-  1s   -516.5543
  21-  1s  -3556.5645  2s   -358.0283  2p   -285.0241
  22-  1s  -3556.8448  2s   -358.3023  2p   -285.2988
  23-  1s  -3556.8448  2s   -358.3023  2p   -285.2988
  24-  1s  -3556.5645  2s   -358.0283  2p   -285.0241
  25-  1s  -3556.2343  2s   -357.6912  2p   -284.6877
  26-  1s  -3556.2343  2s   -357.6912  2p   -284.6877
  27-  1s  -3556.4148  2s   -357.8876  2p   -284.8826
  28-  1s  -3556.4148  2s   -357.8876  2p   -284.8826
  29-  1s  -5936.1825  2s   -684.8121  2p   -579.5477
  30-  1s  -5936.1148  2s   -684.7536  2p   -579.4895
  31-  1s  -5936.1148  2s   -684.7536  2p   -579.4895
  32-  1s  -5936.1825  2s   -684.8121  2p   -579.5477
  33-  1s -24284.8083  2s  -3573.2635  2p  -3211.1764  3s   -653.4001  3p   -532.7664
       3d   -341.2810
  34-  1s -24284.8083  2s  -3573.2635  2p  -3211.1764  3s   -653.4001  3p   -532.7664
       3d   -341.2810
  35-  1s -24284.7987  2s  -3573.2578  2p  -3211.1706  3s   -653.3925  3p   -532.7588
       3d   -341.2736
  36-  1s -24284.7987  2s  -3573.2578  2p  -3211.1706  3s   -653.3925  3p   -532.7588
       3d   -341.2736
```

A level's depth is the highest filled level less its own energy:

| Site | Shell | Depth in r²SCAN (eV) | Depth in LAK (eV) |
| --- | --- | --- | --- |
| O1 | 1s | 519.247 | 519.995 |
| O2 | 1s | 519.016 | 519.741 |
| O3 | 1s | 519.035 | 519.771 |
| O4 | 1s | 519.177 | 519.908 |
| O5 | 1s | 518.234 | 518.739 |
| O6 | 1s | 519.378 | 520.025 |
| O7 | 1s | 519.620 | 520.277 |
| K1 | 2p | 285.668 | 288.747 |
| K2 | 2p | 285.930 | 289.021 |
| K3 | 2p | 285.308 | 288.410 |
| K4 | 2p | 285.484 | 288.605 |
| Cr1 | 2p | 578.312 | 583.270 |
| Cr2 | 2p | 578.268 | 583.212 |
| Pd1 | 3d | 340.266 | 345.004 |
| Pd2 | 3d | 340.251 | 344.996 |

Its holes are made in a supercell of 72 atoms, in which a hole's images lie at least 9.0 Å away. The electron leaves the cell, whose charge a uniform background cancels.

The charge's images are screened by the electrons' permittivity, which r²SCAN gives, for independent particles and at zero frequency, as:

```
  frequency dependent      REAL DIELECTRIC FUNCTION (independent particle, no local field effects) density-density
     E(ev)        X           Y           Z          XY          YZ          ZX
  --------------------------------------------------------------------------------------------------------------
    0.000000    5.914453    9.012533    5.892611    0.000000    0.000000   -0.237076
```

With it, Ewald's sum for a point charge in this supercell gives 0.260 eV, which the images have taken off the hole's energy and is added back.

A hole in O1's 1s shell, on a 3×3×2 mesh. The hole pulls an empty level down to the valence top or below it, and the gap, which is negative if an empty level of one spin lies under a filled one of the other, goes from 1.02 to 0.07 eV. Electrons flow into that level, and the charge may spread. The settings with the hole are below, and then the last cycles without it and with it.

```
ENCUT = 450
LREAL = Auto
NBANDS = 275
ISMEAR = 0
SIGMA = 0.03
METAGGA = R2SCAN
ICORELEVEL = 2
CLNT = 1
CLN = 1
CLL = 0
CLZ = 1
NELECT = 528.0

       N       E                     dE             d eps       ncg     rms          rms(c)
DAV:  16    -0.760350234500E+03    0.90175E-04   -0.39771E-04  4856   0.606E-02    0.736E-02
DAV:  17    -0.760350210008E+03    0.24491E-04   -0.12611E-04  3424   0.340E-02
   1 F= -.76035021E+03 E0= -.76035021E+03  d E =-.412996E-38
the core state eigenenergies are
   1-  1s   -518.4089

       N       E                     dE             d eps       ncg     rms          rms(c)
DAV:  32    -0.888143916368E+03    0.12216E-03   -0.12854E-04  3504   0.320E-02    0.181E-01
DAV:  33    -0.888143912375E+03    0.39934E-05   -0.58667E-05  3120   0.253E-02
   1 F= -.88814391E+03 E0= -.88814164E+03  d E =-.454691E-02
```

VASP's list of core levels for the supercell without the hole has it at -518.4089 eV. So the hole adds (-888.142) − (-760.350) + (-518.409) + 0.260 = -645.940 eV to the level's depth.

The hole in O2 gave nothing, since the electrons didn't settle.

A hole in O4's 1s shell, on a 3×3×2 mesh. The hole pulls an empty level down to the valence top or below it, and the gap, which is negative if an empty level of one spin lies under a filled one of the other, goes from 1.01 to 0.07 eV. Electrons flow into that level, and the charge may spread. The settings with the hole are below, and then the last cycles without it and with it.

```
ENCUT = 450
LREAL = Auto
NBANDS = 275
ISMEAR = 0
SIGMA = 0.03
METAGGA = R2SCAN
ICORELEVEL = 2
CLNT = 1
CLN = 1
CLL = 0
CLZ = 1
NELECT = 528.0

       N       E                     dE             d eps       ncg     rms          rms(c)
DAV:  15    -0.760352866910E+03    0.31166E-03   -0.11946E-03  6112   0.100E-01    0.988E-02
DAV:  16    -0.760352845390E+03    0.21520E-04   -0.39468E-04  4800   0.593E-02
   1 F= -.76035285E+03 E0= -.76035285E+03  d E =-.950806E-35
the core state eigenenergies are
   1-  1s   -518.3354

       N       E                     dE             d eps       ncg     rms          rms(c)
DAV:  26    -0.888325879348E+03    0.14641E-03   -0.18115E-04  3832   0.400E-02    0.128E-01
DAV:  27    -0.888325840805E+03    0.38543E-04   -0.64897E-05  3136   0.260E-02
   1 F= -.88832584E+03 E0= -.88832369E+03  d E =-.430679E-02
```

VASP's list of core levels for the supercell without the hole has it at -518.3354 eV. So the hole adds (-888.324) − (-760.353) + (-518.335) + 0.260 = -646.046 eV to the level's depth.

A hole in O5's 1s shell, on a 3×3×2 mesh. The settings with the hole are below, and then the last cycles without it and with it.

```
ENCUT = 450
LREAL = Auto
NBANDS = 275
ISMEAR = 0
SIGMA = 0.03
METAGGA = R2SCAN
ICORELEVEL = 2
CLNT = 1
CLN = 1
CLL = 0
CLZ = 1
NELECT = 528.0

       N       E                     dE             d eps       ncg     rms          rms(c)
DAV:  16    -0.760330054557E+03    0.92095E-04   -0.50920E-04  5232   0.675E-02    0.751E-02
DAV:  17    -0.760330021487E+03    0.33071E-04   -0.11625E-04  3288   0.381E-02
   1 F= -.76033002E+03 E0= -.76033002E+03  d E =-.275500E-35
the core state eigenenergies are
   1-  1s   -517.4007

       N       E                     dE             d eps       ncg     rms          rms(c)
DAV:  18    -0.889317149069E+03    0.89680E-04   -0.35562E-04  4792   0.555E-02    0.357E-02
DAV:  19    -0.889317130036E+03    0.19034E-04   -0.21189E-04  3968   0.409E-02
   1 F= -.88931713E+03 E0= -.88931713E+03  d E =-.541187E-11
```

VASP's list of core levels for the supercell without the hole has it at -517.4007 eV. So the hole adds (-889.317) − (-760.330) + (-517.401) + 0.260 = -646.128 eV to the level's depth.

A hole in O6's 1s shell, on a 3×3×2 mesh. The hole pulls an empty level down to the valence top or below it, and the gap, which is negative if an empty level of one spin lies under a filled one of the other, goes from 1.02 to 0.07 eV. Electrons flow into that level, and the charge may spread. The settings with the hole are below, and then the last cycles without it and with it.

```
ENCUT = 450
LREAL = Auto
NBANDS = 275
ISMEAR = 0
SIGMA = 0.03
METAGGA = R2SCAN
ICORELEVEL = 2
CLNT = 1
CLN = 1
CLL = 0
CLZ = 1
NELECT = 528.0

       N       E                     dE             d eps       ncg     rms          rms(c)
DAV:  16    -0.760335970755E+03    0.79291E-04   -0.41391E-04  4928   0.606E-02    0.719E-02
DAV:  17    -0.760335945135E+03    0.25620E-04   -0.12002E-04  3336   0.357E-02
   1 F= -.76033595E+03 E0= -.76033595E+03  d E =-.933949E-34
the core state eigenenergies are
   1-  1s   -518.5581

       N       E                     dE             d eps       ncg     rms          rms(c)
DAV:  21    -0.887959215438E+03    0.12103E-03   -0.16786E-04  3864   0.379E-02    0.141E-01
DAV:  22    -0.887959232974E+03   -0.17536E-04   -0.69382E-05  3112   0.263E-02
   1 F= -.88795923E+03 E0= -.88795733E+03  d E =-.380878E-02
```

VASP's list of core levels for the supercell without the hole has it at -518.5581 eV. So the hole adds (-887.957) − (-760.336) + (-518.558) + 0.260 = -645.919 eV to the level's depth.

A hole in O7's 1s shell, on a 3×3×2 mesh. The hole pulls an empty level down to the valence top or below it, and the gap, which is negative if an empty level of one spin lies under a filled one of the other, goes from 1.01 to 0.07 eV. Electrons flow into that level, and the charge may spread. The settings with the hole are below, and then the last cycles without it and with it.

```
ENCUT = 450
LREAL = Auto
NBANDS = 275
ISMEAR = 0
SIGMA = 0.03
METAGGA = R2SCAN
ICORELEVEL = 2
CLNT = 1
CLN = 1
CLL = 0
CLZ = 1
NELECT = 528.0

       N       E                     dE             d eps       ncg     rms          rms(c)
DAV:  15    -0.760335769783E+03    0.18805E-03   -0.99303E-04  6004   0.913E-02    0.780E-02
DAV:  16    -0.760335750762E+03    0.19021E-04   -0.25101E-04  3960   0.494E-02
   1 F= -.76033575E+03 E0= -.76033575E+03  d E =-.524085E-35
the core state eigenenergies are
   1-  1s   -518.7947

       N       E                     dE             d eps       ncg     rms          rms(c)
DAV:  58    -0.887753224790E+03   -0.26513E-03   -0.18048E-03  5664   0.790E-02    0.593E-01
DAV:  59    -0.887753190910E+03    0.33880E-04   -0.40486E-04  5088   0.397E-02
   1 F= -.88775319E+03 E0= -.88775047E+03  d E =-.543596E-02
```

VASP's list of core levels for the supercell without the hole has it at -518.7947 eV. So the hole adds (-887.750) − (-760.336) + (-518.795) + 0.260 = -645.949 eV to the level's depth.

A hole in K1's 2p shell, on a 3×3×2 mesh. The settings with the hole are below, and then the last cycles without it and with it.

```
ENCUT = 450
LREAL = Auto
NBANDS = 276
ISMEAR = 0
SIGMA = 0.03
NELECT = 530.0
METAGGA = R2SCAN
ICORELEVEL = 2
CLNT = 2
CLN = 2
CLL = 1
CLZ = 1

       N       E                     dE             d eps       ncg     rms          rms(c)
DAV:  16    -0.762896825521E+03    0.85026E-04   -0.86222E-04  6144   0.836E-02    0.925E-02
DAV:  17    -0.762896784994E+03    0.40527E-04   -0.25696E-04  4460   0.520E-02
   1 F= -.76289678E+03 E0= -.76289678E+03  d E =-.115399E-33
the core state eigenenergies are
  41-  1s  -3553.0832  2s   -357.6003  2p   -284.5529

       N       E                     dE             d eps       ncg     rms          rms(c)
DAV:  22    -0.901590024073E+03    0.81505E-04   -0.29496E-04  4608   0.666E-02    0.439E-02
DAV:  23    -0.901590026686E+03   -0.26134E-05   -0.15853E-04  3544   0.378E-02
   1 F= -.90159003E+03 E0= -.90159003E+03  d E =-.115094E-24
```

VASP's list of core levels for the supercell without the hole has it at -284.5529 eV. So the hole adds (-901.590) − (-762.897) + (-284.553) + 0.260 = -422.986 eV to the level's depth.

A hole in K2's 2p shell, on a 3×3×2 mesh. The settings with the hole are below, and then the last cycles without it and with it.

```
ENCUT = 450
LREAL = Auto
NBANDS = 276
ISMEAR = 0
SIGMA = 0.03
NELECT = 530.0
METAGGA = R2SCAN
ICORELEVEL = 2
CLNT = 2
CLN = 2
CLL = 1
CLZ = 1

       N       E                     dE             d eps       ncg     rms          rms(c)
DAV:  17    -0.762879996927E+03    0.27797E-04   -0.88862E-04  6532   0.703E-02    0.965E-02
DAV:  18    -0.762879930295E+03    0.66632E-04   -0.12530E-04  3356   0.405E-02
   1 F= -.76287993E+03 E0= -.76287993E+03  d E =-.416143E-35
the core state eigenenergies are
  41-  1s  -3553.3532  2s   -357.8636  2p   -284.8169

       N       E                     dE             d eps       ncg     rms          rms(c)
DAV:  21    -0.901280068032E+03    0.19091E-03   -0.13402E-03  6808   0.117E-01    0.565E-02
DAV:  22    -0.901280071029E+03   -0.29969E-05   -0.47590E-04  5172   0.506E-02
   1 F= -.90128007E+03 E0= -.90128007E+03  d E =-.784268E-13
```

VASP's list of core levels for the supercell without the hole has it at -284.8169 eV. So the hole adds (-901.280) − (-762.880) + (-284.817) + 0.260 = -422.957 eV to the level's depth.

A hole in K3's 2p shell, on a 3×3×2 mesh. The settings with the hole are below, and then the last cycles without it and with it.

```
ENCUT = 450
LREAL = Auto
NBANDS = 276
ISMEAR = 0
SIGMA = 0.03
NELECT = 530.0
METAGGA = R2SCAN
ICORELEVEL = 2
CLNT = 2
CLN = 2
CLL = 1
CLZ = 1

       N       E                     dE             d eps       ncg     rms          rms(c)
DAV:  16    -0.762880412815E+03    0.15431E-03   -0.60020E-04  5760   0.726E-02    0.112E-01
DAV:  17    -0.762880367901E+03    0.44914E-04   -0.50163E-04  5632   0.581E-02
   1 F= -.76288037E+03 E0= -.76288037E+03  d E =-.507154E-30
the core state eigenenergies are
  41-  1s  -3552.7314  2s   -357.2416  2p   -284.1949

       N       E                     dE             d eps       ncg     rms          rms(c)
DAV:  21    -0.901920637740E+03    0.92190E-04   -0.25169E-04  4244   0.592E-02    0.462E-02
DAV:  22    -0.901920613098E+03    0.24642E-04   -0.41887E-04  5496   0.510E-02
   1 F= -.90192061E+03 E0= -.90192061E+03  d E =-.280383E-24
```

VASP's list of core levels for the supercell without the hole has it at -284.1949 eV. So the hole adds (-901.921) − (-762.880) + (-284.195) + 0.260 = -422.975 eV to the level's depth.

A hole in K4's 2p shell, on a 3×3×2 mesh. The settings with the hole are below, and then the last cycles without it and with it.

```
ENCUT = 450
LREAL = Auto
NBANDS = 276
ISMEAR = 0
SIGMA = 0.03
NELECT = 530.0
METAGGA = R2SCAN
ICORELEVEL = 2
CLNT = 2
CLN = 2
CLL = 1
CLZ = 1

       N       E                     dE             d eps       ncg     rms          rms(c)
DAV:  17    -0.762913163433E+03    0.10902E-03   -0.56176E-04  5872   0.715E-02    0.712E-02
DAV:  18    -0.762913126104E+03    0.37329E-04   -0.11263E-04  3256   0.383E-02
   1 F= -.76291313E+03 E0= -.76291313E+03  d E =-.403913E-34
the core state eigenenergies are
  41-  1s  -3552.8925  2s   -357.4172  2p   -284.3690

       N       E                     dE             d eps       ncg     rms          rms(c)
DAV:  21    -0.901877000761E+03    0.92335E-04   -0.52288E-04  5852   0.908E-02    0.785E-02
DAV:  22    -0.901877002330E+03   -0.15691E-05   -0.51955E-04  5320   0.600E-02
   1 F= -.90187700E+03 E0= -.90187700E+03  d E =-.493037E-33
```

VASP's list of core levels for the supercell without the hole has it at -284.3690 eV. So the hole adds (-901.877) − (-762.913) + (-284.369) + 0.260 = -423.073 eV to the level's depth.

A hole in Cr1's 2p shell, on a 3×3×2 mesh. The hole pulls an empty level down to the valence top or below it, and the gap, which is negative if an empty level of one spin lies under a filled one of the other, goes from 1.01 to 0.04 eV. Electrons flow into that level, and the charge may spread. The settings with the hole are below, and then the last cycles without it and with it.

```
ENCUT = 450
LREAL = Auto
NBANDS = 276
ISMEAR = 0
SIGMA = 0.03
NELECT = 530.0
METAGGA = R2SCAN
ICORELEVEL = 2
CLNT = 3
CLN = 2
CLL = 1
CLZ = 1

       N       E                     dE             d eps       ncg     rms          rms(c)
DAV:  15    -0.762250387891E+03    0.22472E-03   -0.16676E-03  7004   0.103E-01    0.198E-01
DAV:  16    -0.762250325056E+03    0.62835E-04   -0.47608E-04  5488   0.719E-02
   1 F= -.76225033E+03 E0= -.76225033E+03  d E =-.519391E-17
the core state eigenenergies are
  57-  1s  -5929.3930  2s   -683.0787  2p   -577.2979

       N       E                     dE             d eps       ncg     rms          rms(c)
DAV:  30    -0.109671983124E+04    0.73402E-04   -0.20671E-04  3848   0.542E-02    0.169E-01
DAV:  31    -0.109671987377E+04   -0.42530E-04   -0.81391E-05  3268   0.492E-02
   1 F= -.10967199E+04 E0= -.10967119E+04  d E =-.158893E-01
```

VASP's list of core levels for the supercell without the hole has it at -577.2979 eV. So the hole adds (-1096.712) − (-762.250) + (-577.298) + 0.260 = -911.499 eV to the level's depth.

A hole in Cr2's 2p shell, on a 3×3×2 mesh. The hole pulls an empty level down to the valence top or below it, and the gap, which is negative if an empty level of one spin lies under a filled one of the other, goes from 1.01 to 0.06 eV. Electrons flow into that level, and the charge may spread. The settings with the hole are below, and then the last cycles without it and with it.

```
ENCUT = 450
LREAL = Auto
NBANDS = 276
ISMEAR = 0
SIGMA = 0.03
NELECT = 530.0
METAGGA = R2SCAN
ICORELEVEL = 2
CLNT = 3
CLN = 2
CLL = 1
CLZ = 1

       N       E                     dE             d eps       ncg     rms          rms(c)
DAV:  16    -0.762253148028E+03    0.14055E-03   -0.40546E-04  4892   0.757E-02    0.928E-02
DAV:  17    -0.762253110892E+03    0.37136E-04   -0.22706E-04  4216   0.636E-02
   1 F= -.76225311E+03 E0= -.76225311E+03  d E =-.326870E-20
the core state eigenenergies are
  57-  1s  -5929.3340  2s   -683.0308  2p   -577.2500

       N       E                     dE             d eps       ncg     rms          rms(c)
DAV:  35    -0.109667175524E+04   -0.10950E-02   -0.19826E-04  3820   0.557E-02    0.128E+00
DAV:  36    -0.109667180707E+04   -0.51826E-04   -0.66448E-04  6132   0.723E-02
   1 F= -.10966718E+04 E0= -.10966674E+04  d E =-.873035E-02
```

VASP's list of core levels for the supercell without the hole has it at -577.2500 eV. So the hole adds (-1096.667) − (-762.253) + (-577.250) + 0.260 = -911.404 eV to the level's depth.

A hole in Pd1's 3d shell, on a 3×3×2 mesh. The hole pulls an empty level down to the valence top or below it, and the gap, which is negative if an empty level of one spin lies under a filled one of the other, goes from 1.02 to 0.04 eV. Electrons flow into that level, and the charge may spread. The settings with the hole are below, and then the last cycles without it and with it.

```
ENCUT = 450
LREAL = Auto
NBANDS = 279
ISMEAR = 0
SIGMA = 0.03
NELECT = 536.0
METAGGA = R2SCAN
ICORELEVEL = 2
CLNT = 4
CLN = 3
CLL = 2
CLZ = 1

       N       E                     dE             d eps       ncg     rms          rms(c)
DAV:  18    -0.758873429179E+03    0.99651E-04   -0.33002E-04  4944   0.537E-02    0.121E-01
DAV:  19    -0.758873383367E+03    0.45812E-04   -0.35585E-04  5192   0.547E-02
   1 F= -.75887338E+03 E0= -.75887338E+03  d E =-.109500E-62
the core state eigenenergies are
  65-  1s -24266.8406  2s  -3564.6397  2p  -3201.5374  3s   -651.5558  3p   -530.9448
       3d   -339.2912

       N       E                     dE             d eps       ncg     rms          rms(c)
DAV:  19    -0.114305403876E+04    0.14522E-03   -0.14760E-03  7176   0.110E-01    0.949E-02
DAV:  20    -0.114305407592E+04   -0.37157E-04   -0.53547E-04  5656   0.605E-02
   1 F= -.11430541E+04 E0= -.11430483E+04  d E =-.116423E-01
```

VASP's list of core levels for the supercell without the hole has it at -339.2912 eV. So the hole adds (-1143.048) − (-758.873) + (-339.291) + 0.260 = -723.206 eV to the level's depth.

A hole in Pd2's 3d shell, on a 3×3×2 mesh. The hole pulls an empty level down to the valence top or below it, and the gap, which is negative if an empty level of one spin lies under a filled one of the other, goes from 1.02 to 0.04 eV. Electrons flow into that level, and the charge may spread. The settings with the hole are below, and then the last cycles without it and with it.

```
ENCUT = 450
LREAL = Auto
NBANDS = 279
ISMEAR = 0
SIGMA = 0.03
NELECT = 536.0
METAGGA = R2SCAN
ICORELEVEL = 2
CLNT = 4
CLN = 3
CLL = 2
CLZ = 1

       N       E                     dE             d eps       ncg     rms          rms(c)
DAV:  15    -0.758873741474E+03   -0.28095E-04   -0.10075E-03  6376   0.905E-02    0.418E-01
DAV:  16    -0.758873753432E+03   -0.11959E-04   -0.14936E-04  3792   0.467E-02
   1 F= -.75887375E+03 E0= -.75887375E+03  d E =-.448039E-62
the core state eigenenergies are
  65-  1s -24266.8251  2s  -3564.6271  2p  -3201.5248  3s   -651.5407  3p   -530.9297
       3d   -339.2765

       N       E                     dE             d eps       ncg     rms          rms(c)
DAV:  24    -0.114300530468E+04    0.49511E-03   -0.84827E-04  6744   0.140E-01    0.275E-01
DAV:  25    -0.114300534122E+04   -0.36543E-04   -0.40131E-04  5480   0.449E-02
   1 F= -.11430053E+04 E0= -.11429983E+04  d E =-.141711E-01
```

VASP's list of core levels for the supercell without the hole has it at -339.2765 eV. So the hole adds (-1142.998) − (-758.874) + (-339.276) + 0.260 = -723.141 eV to the level's depth.

| Site | Depth (eV) | Hole taken from | What it adds (eV) | Sum (eV) |
| --- | --- | --- | --- | --- |
| O1 | 519.247 | O1 | -645.940 | -126.693 |
| O2 | 519.016 | O1 | -645.940 | -126.924 |
| O3 | 519.035 | O1 | -645.940 | -126.905 |
| O4 | 519.177 | O4 | -646.046 | -126.869 |
| O5 | 518.234 | O5 | -646.128 | -127.894 |
| O6 | 519.378 | O6 | -645.919 | -126.541 |
| O7 | 519.620 | O7 | -645.949 | -126.329 |
| K1 | 285.668 | K1 | -422.986 | -137.318 |
| K2 | 285.930 | K2 | -422.957 | -137.026 |
| K3 | 285.308 | K3 | -422.975 | -137.667 |
| K4 | 285.484 | K4 | -423.073 | -137.589 |
| Cr1 | 578.312 | Cr1 | -911.499 | -333.188 |
| Cr2 | 578.268 | Cr2 | -911.404 | -333.136 |
| Pd1 | 340.266 | Pd1 | -723.206 | -382.940 |
| Pd2 | 340.251 | Pd2 | -723.141 | -382.890 |

### K2CrO4, a competing phase

Within 0.02 Å its space group is P21/c, and its cell of 28 atoms has these vectors in Å, which fix x, y and z: a₁ = (5.8177, 0.0000, -0.0241); a₂ = (0.0000, 7.5676, 0.0000); a₃ = (0.3191, 0.0000, 10.2160). Each atom's number in VASP's tables for this cell (a supercell has its own), its site and its fractional coordinates are:

(This output is printed above, under “NMR shieldings of K2CrPdO5, polymorph S43”.)

(This table is printed above, under “NMR shieldings of K2CrPdO5, polymorph S43”.)

The ground state in r²SCAN, on a 4×3×3 mesh, where the highest filled level is at 1.0007 and the lowest empty one at 4.3301 eV. Its core levels, by atom, are:

```
       N       E                     dE             d eps       ncg     rms          rms(c)
DAV:  12    -0.291532199221E+03   -0.14285E-05   -0.16529E-05  3040   0.384E-02
   1 F= -.29153220E+03 E0= -.29153220E+03  d E =-.390440E-54

the core state eigenenergies are
   1-  1s   -515.9413
   2-  1s   -515.9185
   3-  1s   -515.9204
   4-  1s   -515.9100
   5-  1s   -515.9413
   6-  1s   -515.9185
   7-  1s   -515.9100
   8-  1s   -515.9204
   9-  1s   -515.9204
  10-  1s   -515.9100
  11-  1s   -515.9185
  12-  1s   -515.9413
  13-  1s   -515.9100
  14-  1s   -515.9204
  15-  1s   -515.9185
  16-  1s   -515.9413
  17-  1s  -3551.5470  2s   -356.0472  2p   -283.0016
  18-  1s  -3550.7637  2s   -355.2792  2p   -282.2320
  19-  1s  -3551.5470  2s   -356.0472  2p   -283.0016
  20-  1s  -3550.7637  2s   -355.2792  2p   -282.2320
  21-  1s  -3550.7637  2s   -355.2792  2p   -282.2320
  22-  1s  -3551.5470  2s   -356.0472  2p   -283.0016
  23-  1s  -3550.7637  2s   -355.2792  2p   -282.2320
  24-  1s  -3551.5470  2s   -356.0472  2p   -283.0016
  25-  1s  -5927.2451  2s   -680.9575  2p   -575.1776
  26-  1s  -5927.2451  2s   -680.9575  2p   -575.1776
  27-  1s  -5927.2451  2s   -680.9575  2p   -575.1776
  28-  1s  -5927.2451  2s   -680.9575  2p   -575.1776
```

The ground state in LAK, on a 4×3×3 mesh, where the highest filled level is at 1.0365 and the lowest empty one at 4.4600 eV. Its core levels, by atom, are:

```
       N       E                     dE             d eps       ncg     rms          rms(c)
DAV:  12    -0.147957305987E+03   -0.54679E-06   -0.22188E-06  2688   0.225E-02
   1 F= -.14795731E+03 E0= -.14795731E+03  d E =-.172643E-11

the core state eigenenergies are
   1-  1s   -516.6127
   2-  1s   -516.5865
   3-  1s   -516.5891
   4-  1s   -516.5820
   5-  1s   -516.6127
   6-  1s   -516.5865
   7-  1s   -516.5820
   8-  1s   -516.5891
   9-  1s   -516.5891
  10-  1s   -516.5820
  11-  1s   -516.5865
  12-  1s   -516.6127
  13-  1s   -516.5820
  14-  1s   -516.5891
  15-  1s   -516.5865
  16-  1s   -516.6127
  17-  1s  -3557.5904  2s   -359.0437  2p   -286.0406
  18-  1s  -3556.7887  2s   -358.2559  2p   -285.2515
  19-  1s  -3557.5904  2s   -359.0437  2p   -286.0406
  20-  1s  -3556.7887  2s   -358.2559  2p   -285.2515
  21-  1s  -3556.7887  2s   -358.2559  2p   -285.2515
  22-  1s  -3557.5904  2s   -359.0437  2p   -286.0406
  23-  1s  -3556.7887  2s   -358.2559  2p   -285.2515
  24-  1s  -3557.5904  2s   -359.0437  2p   -286.0406
  25-  1s  -5936.6410  2s   -685.3180  2p   -580.0512
  26-  1s  -5936.6410  2s   -685.3180  2p   -580.0512
  27-  1s  -5936.6410  2s   -685.3180  2p   -580.0512
  28-  1s  -5936.6410  2s   -685.3180  2p   -580.0512
```

A level's depth is the highest filled level less its own energy:

| Site | Shell | Depth in r²SCAN (eV) | Depth in LAK (eV) |
| --- | --- | --- | --- |
| O1 | 1s | 516.942 | 517.649 |
| O2 | 1s | 516.919 | 517.623 |
| O3 | 1s | 516.921 | 517.626 |
| O4 | 1s | 516.911 | 517.619 |
| K1 | 2p | 284.002 | 287.077 |
| K2 | 2p | 283.233 | 286.288 |
| Cr1 | 2p | 576.178 | 581.088 |

Its holes are made in a supercell of 56 atoms, in which a hole's images lie at least 9.5 Å away. The electron leaves the cell, whose charge a uniform background cancels.

The charge's images are screened by the electrons' permittivity, which r²SCAN gives, for independent particles and at zero frequency, as:

```
  frequency dependent      REAL DIELECTRIC FUNCTION (independent particle, no local field effects) density-density
     E(ev)        X           Y           Z          XY          YZ          ZX
  --------------------------------------------------------------------------------------------------------------
    0.000000    3.832988    3.892090    3.798213    0.000000    0.000000    0.008714
```

With it, Ewald's sum for a point charge in this supercell gives 0.554 eV, which the images have taken off the hole's energy and is added back.

A hole in O1's 1s shell, on a 2×2×2 mesh. The settings with the hole are below, and then the last cycles without it and with it.

```
ENCUT = 450
LREAL = Auto
NBANDS = 209
ISMEAR = 0
SIGMA = 0.03
METAGGA = R2SCAN
ICORELEVEL = 2
CLNT = 1
CLN = 1
CLL = 0
CLZ = 1
NELECT = 400.0

       N       E                     dE             d eps       ncg     rms          rms(c)
DAV:  21    -0.526164552667E+03    0.21682E-03   -0.70453E-04  3160   0.597E-02    0.581E-02
DAV:  22    -0.526164497422E+03    0.55245E-04   -0.37651E-05  1888   0.227E-02
   1 F= -.52616450E+03 E0= -.52616450E+03  d E =-.238317E-21
the core state eigenenergies are
   1-  1s   -519.3554

       N       E                     dE             d eps       ncg     rms          rms(c)
DAV:  15    -0.652637817870E+03    0.12281E-03   -0.22741E-03  3928   0.132E-01    0.201E-01
DAV:  16    -0.652637812876E+03    0.49941E-05   -0.29374E-04  3032   0.640E-02
   1 F= -.65263781E+03 E0= -.65263781E+03  d E =-.134800E-36
```

VASP's list of core levels for the supercell without the hole has it at -519.3554 eV. So the hole adds (-652.638) − (-526.164) + (-519.355) + 0.554 = -645.275 eV to the level's depth.

A hole in O2's 1s shell, on a 2×2×2 mesh. The settings with the hole are below, and then the last cycles without it and with it.

```
ENCUT = 450
LREAL = Auto
NBANDS = 209
ISMEAR = 0
SIGMA = 0.03
METAGGA = R2SCAN
ICORELEVEL = 2
CLNT = 1
CLN = 1
CLL = 0
CLZ = 1
NELECT = 400.0

       N       E                     dE             d eps       ncg     rms          rms(c)
DAV:  26    -0.526166139909E+03    0.16242E-03   -0.16236E-04  2344   0.356E-02    0.124E-01
DAV:  27    -0.526166084177E+03    0.55732E-04   -0.93777E-05  2304   0.242E-02
   1 F= -.52616608E+03 E0= -.52616608E+03  d E =-.103548E-21
the core state eigenenergies are
   1-  1s   -519.3091

       N       E                     dE             d eps       ncg     rms          rms(c)
DAV:  20    -0.652628536642E+03    0.93402E-05   -0.76065E-04  3824   0.732E-02    0.926E-02
DAV:  21    -0.652628537612E+03   -0.96954E-06   -0.11989E-04  2376   0.387E-02
   1 F= -.65262854E+03 E0= -.65262854E+03  d E =-.128200E-36
```

VASP's list of core levels for the supercell without the hole has it at -519.3091 eV. So the hole adds (-652.629) − (-526.166) + (-519.309) + 0.554 = -645.218 eV to the level's depth.

A hole in K1's 2p shell, on a 2×2×2 mesh. The settings with the hole are below, and then the last cycles without it and with it.

```
ENCUT = 450
LREAL = Auto
NBANDS = 210
ISMEAR = 0
SIGMA = 0.03
NELECT = 402.0
METAGGA = R2SCAN
ICORELEVEL = 2
CLNT = 2
CLN = 2
CLL = 1
CLZ = 1

       N       E                     dE             d eps       ncg     rms          rms(c)
DAV:  22    -0.528680769059E+03    0.79345E-04   -0.19014E-04  2518   0.365E-02    0.238E-02
DAV:  23    -0.528680734284E+03    0.34775E-04   -0.26847E-05  1920   0.297E-02
   1 F= -.52868073E+03 E0= -.52868073E+03  d E =-.780588E-21
the core state eigenenergies are
  33-  1s  -3554.6422  2s   -359.1495  2p   -286.1031

       N       E                     dE             d eps       ncg     rms          rms(c)
DAV:  19    -0.665708392269E+03    0.14825E-03   -0.64751E-04  3772   0.803E-02    0.429E-02
DAV:  20    -0.665708391673E+03    0.59594E-06   -0.14276E-04  2328   0.424E-02
   1 F= -.66570839E+03 E0= -.66570839E+03  d E =-.273775E-21
```

VASP's list of core levels for the supercell without the hole has it at -286.1031 eV. So the hole adds (-665.708) − (-528.681) + (-286.103) + 0.554 = -422.577 eV to the level's depth.

A hole in K2's 2p shell, on a 2×2×2 mesh. The settings with the hole are below, and then the last cycles without it and with it.

```
ENCUT = 450
LREAL = Auto
NBANDS = 210
ISMEAR = 0
SIGMA = 0.03
NELECT = 402.0
METAGGA = R2SCAN
ICORELEVEL = 2
CLNT = 2
CLN = 2
CLL = 1
CLZ = 1

       N       E                     dE             d eps       ncg     rms          rms(c)
DAV:  35    -0.528713953132E+03    0.36534E-03   -0.10821E-03  3656   0.870E-02    0.355E-01
DAV:  36    -0.528713955656E+03   -0.25239E-05   -0.22872E-04  2568   0.447E-02
   1 F= -.52871396E+03 E0= -.52871396E+03  d E =-.360300E-20
the core state eigenenergies are
  33-  1s  -3553.8524  2s   -358.3737  2p   -285.3258

       N       E                     dE             d eps       ncg     rms          rms(c)
DAV:  17    -0.666612824920E+03    0.93537E-04   -0.26569E-04  2872   0.647E-02    0.576E-02
DAV:  18    -0.666612787541E+03    0.37379E-04   -0.18582E-04  2600   0.530E-02
   1 F= -.66661279E+03 E0= -.66661279E+03  d E =-.785166E-33
```

VASP's list of core levels for the supercell without the hole has it at -285.3258 eV. So the hole adds (-666.613) − (-528.714) + (-285.326) + 0.554 = -422.671 eV to the level's depth.

A hole in Cr1's 2p shell, on a 2×2×2 mesh. The settings with the hole are below, and then the last cycles without it and with it.

```
ENCUT = 450
LREAL = Auto
NBANDS = 210
ISMEAR = 0
SIGMA = 0.03
NELECT = 402.0
METAGGA = R2SCAN
ICORELEVEL = 2
CLNT = 3
CLN = 2
CLL = 1
CLZ = 1

       N       E                     dE             d eps       ncg     rms          rms(c)
DAV:  19    -0.528073467089E+03    0.12704E-03   -0.57966E-05  1920   0.308E-02    0.232E-01
DAV:  20    -0.528073420866E+03    0.46223E-04   -0.12059E-05  1920   0.320E-02
   1 F= -.52807342E+03 E0= -.52807342E+03  d E =-.386850E-12
the core state eigenenergies are
  49-  1s  -5930.4684  2s   -684.2058  2p   -578.4220

       N       E                     dE             d eps       ncg     rms          rms(c)
DAV:  18    -0.860214461632E+03    0.23278E-03   -0.92348E-04  3528   0.111E-01    0.661E-02
DAV:  19    -0.860214492039E+03   -0.30407E-04   -0.47837E-04  3872   0.109E-01
   1 F= -.86021449E+03 E0= -.86021449E+03  d E =-.283233E-08
```

VASP's list of core levels for the supercell without the hole has it at -578.4220 eV. So the hole adds (-860.214) − (-528.073) + (-578.422) + 0.554 = -910.009 eV to the level's depth.

| Site | Depth (eV) | Hole taken from | What it adds (eV) | Sum (eV) |
| --- | --- | --- | --- | --- |
| O1 | 516.942 | O1 | -645.275 | -128.333 |
| O2 | 516.919 | O2 | -645.218 | -128.298 |
| O3 | 516.921 | O2 | -645.218 | -128.297 |
| O4 | 516.911 | O1 | -645.275 | -128.364 |
| K1 | 284.002 | K1 | -422.577 | -138.575 |
| K2 | 283.233 | K2 | -422.671 | -139.438 |
| Cr1 | 576.178 | Cr1 | -910.009 | -333.831 |

### PdO, a competing phase

Within 0.02 Å its space group is P42/mmc, and its cell of 4 atoms has these vectors in Å, which fix x, y and z: a₁ = (3.0405, 0.0000, 0.0000); a₂ = (0.0000, 3.0405, 0.0000); a₃ = (0.0000, 0.0000, 5.3553). Each atom's number in VASP's tables for this cell (a supercell has its own), its site and its fractional coordinates are:

```
  1 O1    0.50000 0.50000 0.75000
  2 O1    0.50000 0.50000 0.25000
  3 Pd1   0.00000 0.50000 0.50000
  4 Pd1   0.50000 0.00000 0.00000
```

| Site | Atoms in the cell | Neighbours (within 1.2 times either atom's nearest, as they are or scaled by covalent radii, with no atom but hydrogen between; a cation among anions lists only those) |
| --- | --- | --- |
| O1 | 2 | 4 Pd at 2.03 Å |
| Pd1 | 2 | 4 O at 2.03 Å |

The ground state in r²SCAN, on a 11×11×6 mesh, where the Fermi level is at 6.6175 eV. Its core levels, by atom, are:

```
       N       E                     dE             d eps       ncg     rms          rms(c)
DAV:   8    -0.573832234939E+02   -0.60346E-06   -0.47353E-07  4137   0.135E-02
   1 F= -.57383223E+02 E0= -.57381272E+02  d E =-.390234E-02

the core state eigenenergies are
   1-  1s   -513.9820
   2-  1s   -513.9820
   3-  1s -24262.0292  2s  -3559.8103  2p  -3196.7103  3s   -646.7037  3p   -526.0926
       3d   -334.4403
   4-  1s -24262.0292  2s  -3559.8103  2p  -3196.7103  3s   -646.7037  3p   -526.0926
       3d   -334.4403
```

The ground state in LAK, on a 11×11×6 mesh, where the Fermi level is at 6.9157 eV. Its core levels, by atom, are:

```
       N       E                     dE             d eps       ncg     rms          rms(c)
DAV:  11     0.393143187049E+02    0.34030E-06   -0.30538E-07  3829   0.113E-02
   1 F= 0.39314319E+02 E0= 0.39316104E+02  d E =-.357105E-02

the core state eigenenergies are
   1-  1s   -514.1523
   2-  1s   -514.1523
   3-  1s -24282.4817  2s  -3570.9354  2p  -3208.8476  3s   -651.0842  3p   -530.4504
       3d   -338.9636
   4-  1s -24282.4817  2s  -3570.9354  2p  -3208.8476  3s   -651.0842  3p   -530.4504
       3d   -338.9636
```

A level's depth is the Fermi level less its own energy:

| Site | Shell | Depth in r²SCAN (eV) | Depth in LAK (eV) |
| --- | --- | --- | --- |
| O1 | 1s | 520.600 | 521.068 |
| Pd1 | 3d | 341.058 | 345.879 |

Its holes are made in a supercell of 40 atoms, in which a hole's images lie at least 8.7 Å away. It has no gap, so the electron stays in the cell, at the Fermi level.

A hole in O1's 1s shell, on a 5×5×5 mesh. The settings with the hole are below, and then the last cycles without it and with it.

```
ENCUT = 450
LREAL = Auto
NBANDS = 178
ISMEAR = 0
SIGMA = 0.1
METAGGA = R2SCAN
ICORELEVEL = 2
CLNT = 1
CLN = 1
CLL = 0
CLZ = 1
NELECT = 321.0

       N       E                     dE             d eps       ncg     rms          rms(c)
DAV:   7    -0.602995076979E+03    0.54759E-04   -0.45530E-04  8440   0.128E-01    0.700E-02
DAV:   8    -0.602995054601E+03    0.22378E-04   -0.96312E-05  4310   0.570E-02
   1 F= -.60299505E+03 E0= -.60297701E+03  d E =-.360943E-01
the core state eigenenergies are
   1-  1s   -513.7938

       N       E                     dE             d eps       ncg     rms          rms(c)
DAV:  13    -0.728907060096E+03    0.49836E-04   -0.16983E-04  6060   0.563E-02    0.463E-02
DAV:  14    -0.728907056296E+03    0.38003E-05   -0.97858E-05  5130   0.301E-02
   1 F= -.72890706E+03 E0= -.72888751E+03  d E =-.390901E-01
```

VASP's list of core levels for the supercell without the hole has it at -513.7938 eV, and that run has its Fermi level at 6.9815 eV. So the hole adds (-728.888) − (-602.977) + (-513.794) − (6.982) = -646.686 eV to the level's depth.

A hole in Pd1's 3d shell, on a 5×5×5 mesh. The settings with the hole are below, and then the last cycles without it and with it.

```
ENCUT = 450
LREAL = Auto
NBANDS = 182
ISMEAR = 0
SIGMA = 0.1
NELECT = 329.0
METAGGA = R2SCAN
ICORELEVEL = 2
CLNT = 2
CLN = 3
CLL = 2
CLZ = 1

       N       E                     dE             d eps       ncg     rms          rms(c)
DAV:  10    -0.601540313298E+03    0.96018E-04   -0.76670E-04 23680   0.167E-01    0.632E-02
DAV:  11    -0.601540318161E+03   -0.48627E-05   -0.16321E-04 12058   0.843E-02
   1 F= -.60154032E+03 E0= -.60152233E+03  d E =-.359767E-01
the core state eigenenergies are
  21-  1s -24261.6624  2s  -3559.4590  2p  -3196.3564  3s   -646.3835  3p   -525.7725
       3d   -334.1178

       N       E                     dE             d eps       ncg     rms          rms(c)
DAV:  18    -0.984662384567E+03   -0.81852E-04   -0.73300E-04 15824   0.807E-02    0.790E-02
DAV:  19    -0.984662372784E+03    0.11783E-04   -0.22147E-04 10888   0.101E-01
   1 F= -.98466237E+03 E0= -.98463996E+03  d E =-.448298E-01
```

VASP's list of core levels for the supercell without the hole has it at -334.1178 eV, and that run has its Fermi level at 6.9179 eV. So the hole adds (-984.640) − (-601.522) + (-334.118) − (6.918) = -724.153 eV to the level's depth.

| Site | Depth (eV) | Hole taken from | What it adds (eV) | Sum (eV) |
| --- | --- | --- | --- | --- |
| O1 | 520.600 | O1 | -646.686 | -126.086 |
| Pd1 | 341.058 | Pd1 | -724.153 | -383.096 |

### Shifts

The mean of O's sums in K2CrO4, weighted by atoms, is -128.323 eV. So O1's line lies at -126.693 − (-128.323) = +1.63 eV from it. The column without the hole is the same difference of the depths alone, and the error bar is how much that changes in LAK.

| Element | Reference | Mean of its sums (eV) |
| --- | --- | --- |
| O | K2CrO4 | -128.323 |
| K | K2CrO4 | -139.006 |
| Cr | K2CrO4 | -333.831 |
| Pd | PdO | -383.096 |

| Line | Phase | Site | Atoms | Reference | Shift (eV) | That shell's level, without the hole (eV) | Own hole |
| --- | --- | --- | --- | --- | --- | --- | --- |
| O 1s | S43 | O1 | 2 | K2CrO4 | +1.63 ± 0.30 | +2.32 | yes |
| O 1s | S43 | O2 | 2 | K2CrO4 | +1.40 ± 0.28 | +2.09 | no |
| O 1s | S43 | O3 | 2 | K2CrO4 | +1.42 ± 0.29 | +2.11 | no |
| O 1s | S43 | O4 | 2 | K2CrO4 | +1.45 ± 0.28 | +2.25 | yes |
| O 1s | S43 | O5 | 4 | K2CrO4 | +0.43 ± 0.46 | +1.31 | yes |
| O 1s | S43 | O6 | 4 | K2CrO4 | +1.78 ± 0.32 | +2.46 | yes |
| O 1s | S43 | O7 | 4 | K2CrO4 | +1.99 ± 0.31 | +2.70 | yes |
| O 1s | K2CrO4 | O1 | 4 | K2CrO4 | -0.01 ± <0.01 | +0.02 | yes |
| O 1s | K2CrO4 | O2 | 4 | K2CrO4 | +0.02 ± <0.01 | +0.00 | yes |
| O 1s | K2CrO4 | O3 | 4 | K2CrO4 | +0.03 ± <0.01 | +0.00 | no |
| O 1s | K2CrO4 | O4 | 4 | K2CrO4 | -0.04 ± <0.01 | -0.01 | no |
| O 1s | PdO | O1 | 2 | K2CrO4 | +2.24 ± 0.24 | +3.68 | yes |
| K 2p | S43 | K1 | 2 | K2CrO4 | +1.69 ± 0.01 | +2.05 | yes |
| K 2p | S43 | K2 | 2 | K2CrO4 | +1.98 ± 0.03 | +2.31 | yes |
| K 2p | S43 | K3 | 2 | K2CrO4 | +1.34 ± 0.04 | +1.69 | yes |
| K 2p | S43 | K4 | 2 | K2CrO4 | +1.42 ± 0.06 | +1.87 | yes |
| K 2p | K2CrO4 | K1 | 4 | K2CrO4 | +0.43 ± 0.01 | +0.38 | yes |
| K 2p | K2CrO4 | K2 | 4 | K2CrO4 | -0.43 ± 0.01 | -0.38 | yes |
| Cr 2p | S43 | Cr1 | 2 | K2CrO4 | +0.64 ± 0.31 | +2.13 | yes |
| Cr 2p | S43 | Cr2 | 2 | K2CrO4 | +0.69 ± 0.29 | +2.09 | yes |
| Pd 3d | S43 | Pd1 | 2 | PdO | +0.16 ± 0.34 | -0.79 | yes |
| Pd 3d | S43 | Pd2 | 2 | PdO | +0.21 ± 0.34 | -0.81 | yes |

Where a hole closes the gap in one of two crystals that are compared, that crystal's correction for images is added to the ± of that line's shifts and spacings, and where it does in both, the difference between their corrections is.

The spacing of two elements' lines needs no valence top, and no correction for images while both holes stay compact, so its change from a competing phase is the surer mark. Its error bar is how much the same change, taken from the depths alone, differs in LAK.

| Lines | Phase | Competing phase | Difference of the mean sums (eV) | The same in the competing phase (eV) | Change (eV) |
| --- | --- | --- | --- | --- | --- |
| K 2p − O 1s | S43 | K2CrO4 | -10.508 | -10.683 | +0.18 ± 0.34 |
| Cr 2p − O 1s | S43 | K2CrO4 | -206.270 | -205.508 | -0.76 ± 0.35 |
| Pd 3d − O 1s | S43 | PdO | -256.023 | -257.009 | +0.99 ± 0.53 |
| Cr 2p − K 2p | S43 | K2CrO4 | -195.762 | -194.825 | -0.94 ± 0.27 |

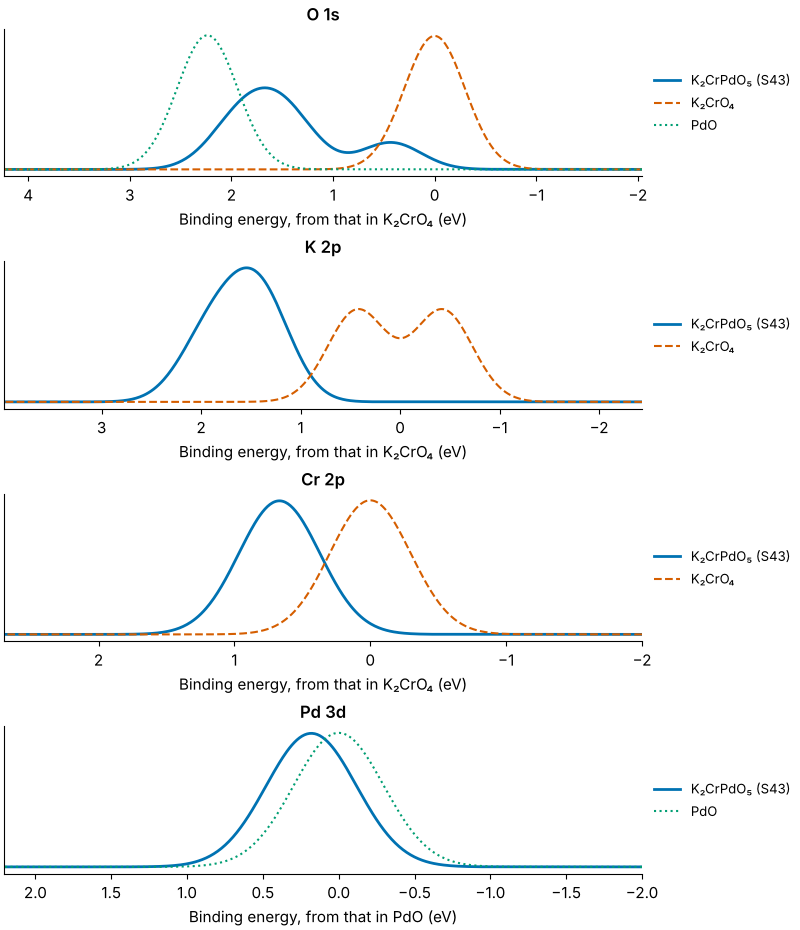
The core-level photoemission lines of K2CrPdO5 (S43) and of its competing phases, with a core hole, in r²SCAN. Each crystal's energies are counted from its own valence top, or Fermi level if it has no gap, so unless both are metals, an offset between two crystals' lines includes the difference between those zeros. Each panel's zero is the mean line of the phase that its axis names. Lines are drawn 0.7 eV wide, without spin–orbit partners or satellites.


Each is the whole time from the start to the converged result. Like runs can differ several times over from one machine to another.

```
```

## Valence photoemission of K2CrPdO5, polymorph S43

An X-ray ejects a valence electron from close to a nucleus, where its orbital is much as in the free atom. So the spectrum is the density of filled states, with each element's s, p, d and f parts weighted by that atomic shell's cross-section: I(E) = Σ (σ/s) × D(E), with s the share that is explained below. The weights fall at different rates as the photons harden, so two photon energies tell the orbitals apart.

The states are from r²SCAN, at a cutoff of 500 eV, on the structure that r²SCAN+rVV10 relaxed, and are repeated in LAK, a meta-GGA of another design, for an error bar. Their energies are Kohn–Sham levels, which put localised bands at too small a binding energy. Spin–orbit splitting, satellites, lifetimes and the angle of emission are left out. Spectra are broadened to 0.6 eV at half height.

A cross-section is for a whole electron, while D(E) counts only the part of each state that lies inside the atoms' spheres. So each cross-section is divided by the share of the free atom's orbital that lies inside the same sphere. That is rough where the share is small, as for a cation's empty outer shells.

Nothing bound by more than 34 eV is shown.

Polymorph S43 has the space group P21/m and 36 atoms in its cell. Taken as metals: PdO.

For reference, K2CrO4 and PdO are relaxed in the same way and put through the same calculation. They made up the lowest mixture of competing phases at 0 K in the learned potential of the structure search. DFT may favour another mixture, so a sample that split could hold other phases, with other spectra.

The cross-sections are calculated for free atoms in their ground configurations, in the Hartree–Fock–Slater model, without relativity. For each electron of a shell l they are σ = (4π²αω/3)[l R(l − 1)² + (l + 1) R(l + 1)²]/(2l + 1), with R the radial dipole integral to the continuum. Each orbital is given the cross-section of the element's outermost shell of that kind. Where the filled s or p shell beneath is in the valence too, states within 6 eV of that deep band's peak are given the deep shell's cross-section instead. A d or f part with no such shell in the valence is mostly the neighbours' tails, and gets no weight.

| Shell | Level in the free atom (eV) | Barns per electron at 1.5 keV | Barns per electron at 6 keV | Radius set for the sphere (Å) | Share inside it |
| --- | --- | --- | --- | --- | --- |
| O 2s | -29.2 | 934 | 18.3 | 0.85 | 0.85 |
| O 2p | -14.2 | 63.5 | 0.31 | 0.85 | 0.778 |
| K 4s | -4.2 | 92.7 | 3.65 | 1.45 | 0.0918 |
| K 3s | -40.2 | 1890 | 75.2 | 1.45 | 0.992 |
| K 4p | -2.7 | 19.1 | 0.226 | 1.45 | 0.0236 |
| K 3p | -23.6 | 799 | 9.34 | 1.45 | 0.975 |
| K 3d | -1.8 | 2.96 | 0.00784 | 1.45 | 0.185 |
| Cr 4s | -5.9 | 211 | 9.93 | 1.39 | 0.279 |
| Cr 4p | -3.2 | 46.3 | 0.737 | 1.39 | 0.0743 |
| Cr 3d | -6.5 | 173 | 0.605 | 1.39 | 0.927 |
| Pd 5s | -5.5 | 189 | 12.7 | 1.39 | 0.24 |
| Pd 5p | -3.1 | 56.7 | 2.26 | 1.39 | 0.0542 |
| Pd 4d | -8.0 | 1670 | 18.5 | 1.39 | 0.926 |

### K2CrPdO5, polymorph S43

In r²SCAN, on a 5×4×2 mesh, the highest filled level is at 3.6303 eV. The settings and the last cycles are below, and then, as a sample of VASP's projections, those of the highest filled band at the first k-point. The atoms are 20 O, 8 K, 4 Cr, 4 Pd, in that order.

```
ENCUT = 500
ISMEAR = 0
SIGMA = 0.03
METAGGA = R2SCAN
LORBIT = 1
RWIGS = 0.85 1.45 1.39 1.39

       N       E                     dE             d eps       ncg     rms          rms(c)
DAV:  11    -0.402803312119E+03    0.42856E-04   -0.77013E-04 11128   0.208E-01    0.835E-02
DAV:  12    -0.402803301535E+03    0.10584E-04   -0.50132E-05  5064   0.102E-01
   1 F= -.40280330E+03 E0= -.40280330E+03  d E =-.118223E-16

band   160 # energy    3.61129949 # occ.  2.00000000
ion      s     py     pz     px    dxy    dyz    dz2    dxz  x2-y2  fy3x2   fxyz   fyz2    fz3   fxz2   fzx2    fx3    tot
    1  0.000  0.000  0.001  0.000  0.000  0.000  0.000  0.000  0.000  0.000  0.000  0.000  0.000  0.000  0.000  0.000  0.001
    2  0.000  0.000  0.001  0.000  0.000  0.000  0.000  0.000  0.000  0.000  0.000  0.000  0.000  0.000  0.000  0.000  0.001
    3  0.000  0.000  0.000  0.001  0.000  0.000  0.000  0.000  0.000  0.000  0.000  0.000  0.000  0.000  0.000  0.000  0.001
    4  0.000  0.000  0.000  0.001  0.000  0.000  0.000  0.000  0.000  0.000  0.000  0.000  0.000  0.000  0.000  0.000  0.001
    5  0.000  0.000  0.000  0.001  0.000  0.000  0.000  0.000  0.000  0.000  0.000  0.000  0.000  0.000  0.000  0.000  0.001
    6  0.000  0.000  0.000  0.001  0.000  0.000  0.000  0.000  0.000  0.000  0.000  0.000  0.000  0.000  0.000  0.000  0.001
    7  0.000  0.000  0.000  0.003  0.000  0.000  0.000  0.000  0.000  0.000  0.000  0.000  0.000  0.000  0.000  0.000  0.003
    8  0.000  0.000  0.000  0.003  0.000  0.000  0.000  0.000  0.000  0.000  0.000  0.000  0.000  0.000  0.000  0.000  0.003
    9  0.000  0.016  0.045  0.004  0.000  0.000  0.000  0.000  0.000  0.000  0.000  0.000  0.000  0.000  0.000  0.000  0.065
   10  0.000  0.016  0.045  0.004  0.000  0.000  0.000  0.000  0.000  0.000  0.000  0.000  0.000  0.000  0.000  0.000  0.065
   11  0.000  0.016  0.045  0.004  0.000  0.000  0.000  0.000  0.000  0.000  0.000  0.000  0.000  0.000  0.000  0.000  0.065
   12  0.000  0.016  0.045  0.004  0.000  0.000  0.000  0.000  0.000  0.000  0.000  0.000  0.000  0.000  0.000  0.000  0.065
   13  0.000  0.001  0.001  0.000  0.000  0.000  0.000  0.000  0.000  0.000  0.000  0.000  0.000  0.000  0.000  0.000  0.003
   14  0.000  0.000  0.000  0.001  0.000  0.000  0.000  0.000  0.000  0.000  0.000  0.000  0.000  0.000  0.000  0.000  0.002
   15  0.000  0.000  0.000  0.001  0.000  0.000  0.000  0.000  0.000  0.000  0.000  0.000  0.000  0.000  0.000  0.000  0.002
   16  0.000  0.001  0.001  0.000  0.000  0.000  0.000  0.000  0.000  0.000  0.000  0.000  0.000  0.000  0.000  0.000  0.003
   17  0.000  0.000  0.000  0.001  0.000  0.000  0.000  0.000  0.000  0.000  0.000  0.000  0.000  0.000  0.000  0.000  0.002
   18  0.000  0.001  0.001  0.000  0.000  0.000  0.000  0.000  0.000  0.000  0.000  0.000  0.000  0.000  0.000  0.000  0.003
   19  0.000  0.001  0.001  0.000  0.000  0.000  0.000  0.000  0.000  0.000  0.000  0.000  0.000  0.000  0.000  0.000  0.003
   20  0.000  0.000  0.000  0.001  0.000  0.000  0.000  0.000  0.000  0.000  0.000  0.000  0.000  0.000  0.000  0.000  0.002
   21  0.000  0.000  0.000  0.000  0.000  0.000  0.000  0.000  0.000  0.000  0.000  0.000  0.000  0.000  0.000  0.000  0.000
   22  0.000  0.000  0.000  0.000  0.000  0.000  0.000  0.000  0.000  0.000  0.000  0.000  0.000  0.000  0.000  0.000  0.000
   23  0.000  0.000  0.000  0.000  0.000  0.000  0.000  0.000  0.000  0.000  0.000  0.000  0.000  0.000  0.000  0.000  0.000
   24  0.000  0.000  0.000  0.000  0.000  0.000  0.000  0.000  0.000  0.000  0.000  0.000  0.000  0.000  0.000  0.000  0.000
   25  0.001  0.000  0.001  0.000  0.000  0.000  0.001  0.000  0.000  0.000  0.000  0.000  0.000  0.000  0.000  0.000  0.002
   26  0.001  0.000  0.001  0.000  0.000  0.000  0.001  0.000  0.000  0.000  0.000  0.000  0.000  0.000  0.000  0.000  0.002
   27  0.001  0.000  0.001  0.000  0.000  0.000  0.001  0.000  0.000  0.000  0.000  0.000  0.000  0.000  0.000  0.000  0.003
   28  0.001  0.000  0.001  0.000  0.000  0.000  0.001  0.000  0.000  0.000  0.000  0.000  0.000  0.000  0.000  0.000  0.003
   29  0.000  0.000  0.001  0.000  0.000  0.000  0.005  0.010  0.002  0.000  0.000  0.000  0.000  0.000  0.000  0.000  0.017
   30  0.001  0.000  0.001  0.000  0.000  0.000  0.001  0.001  0.000  0.000  0.000  0.000  0.000  0.000  0.000  0.000  0.004
   31  0.001  0.000  0.001  0.000  0.000  0.000  0.001  0.001  0.000  0.000  0.000  0.000  0.000  0.000  0.000  0.000  0.004
   32  0.000  0.000  0.001  0.000  0.000  0.000  0.005  0.010  0.002  0.000  0.000  0.000  0.000  0.000  0.000  0.000  0.017
   33  0.000  0.000  0.001  0.000  0.000  0.000  0.027  0.052  0.026  0.000  0.000  0.000  0.000  0.000  0.000  0.001  0.108
   34  0.000  0.000  0.001  0.000  0.000  0.000  0.027  0.052  0.026  0.000  0.000  0.000  0.000  0.000  0.000  0.001  0.108
   35  0.001  0.000  0.001  0.000  0.000  0.000  0.095  0.044  0.003  0.000  0.000  0.000  0.000  0.000  0.000  0.000  0.145
   36  0.001  0.000  0.001  0.000  0.000  0.000  0.095  0.044  0.003  0.000  0.000  0.000  0.000  0.000  0.000  0.000  0.145
tot    0.009  0.070  0.197  0.031  0.000  0.000  0.259  0.214  0.063  0.000  0.000  0.000  0.001  0.002  0.001  0.002  0.848
```

In LAK, on a 5×4×2 mesh, the highest filled level is at 3.7214 eV. The settings and the last cycles are below, and then, as a sample of VASP's projections, those of the highest filled band at the first k-point. The atoms are 20 O, 8 K, 4 Cr, 4 Pd, in that order.

```
ENCUT = 500
ISMEAR = 0
SIGMA = 0.03
METAGGA = LAK
LORBIT = 1
RWIGS = 0.85 1.45 1.39 1.39

       N       E                     dE             d eps       ncg     rms          rms(c)
DAV:  11    -0.660559108850E+02    0.70010E-04   -0.17063E-03 11880   0.361E-01    0.890E-02
DAV:  12    -0.660558794317E+02    0.31453E-04   -0.29882E-04  8744   0.148E-01
   1 F= -.66055879E+02 E0= -.66055879E+02  d E =-.128381E-64

band   160 # energy    3.70212577 # occ.  2.00000000
ion      s     py     pz     px    dxy    dyz    dz2    dxz  x2-y2  fy3x2   fxyz   fyz2    fz3   fxz2   fzx2    fx3    tot
    1  0.000  0.000  0.000  0.000  0.000  0.000  0.000  0.000  0.000  0.000  0.000  0.000  0.000  0.000  0.000  0.000  0.001
    2  0.000  0.000  0.000  0.000  0.000  0.000  0.000  0.000  0.000  0.000  0.000  0.000  0.000  0.000  0.000  0.000  0.001
    3  0.000  0.000  0.001  0.001  0.000  0.000  0.000  0.000  0.000  0.000  0.000  0.000  0.000  0.000  0.000  0.000  0.001
    4  0.000  0.000  0.001  0.001  0.000  0.000  0.000  0.000  0.000  0.000  0.000  0.000  0.000  0.000  0.000  0.000  0.001
    5  0.000  0.000  0.000  0.001  0.000  0.000  0.000  0.000  0.000  0.000  0.000  0.000  0.000  0.000  0.000  0.000  0.001
    6  0.000  0.000  0.000  0.001  0.000  0.000  0.000  0.000  0.000  0.000  0.000  0.000  0.000  0.000  0.000  0.000  0.001
    7  0.000  0.000  0.000  0.002  0.000  0.000  0.000  0.000  0.000  0.000  0.000  0.000  0.000  0.000  0.000  0.000  0.002
    8  0.000  0.000  0.000  0.002  0.000  0.000  0.000  0.000  0.000  0.000  0.000  0.000  0.000  0.000  0.000  0.000  0.002
    9  0.000  0.016  0.047  0.004  0.000  0.000  0.000  0.000  0.000  0.000  0.000  0.000  0.000  0.000  0.000  0.000  0.067
   10  0.000  0.016  0.047  0.004  0.000  0.000  0.000  0.000  0.000  0.000  0.000  0.000  0.000  0.000  0.000  0.000  0.067
   11  0.000  0.016  0.047  0.004  0.000  0.000  0.000  0.000  0.000  0.000  0.000  0.000  0.000  0.000  0.000  0.000  0.067
   12  0.000  0.016  0.047  0.004  0.000  0.000  0.000  0.000  0.000  0.000  0.000  0.000  0.000  0.000  0.000  0.000  0.067
   13  0.000  0.001  0.001  0.000  0.000  0.000  0.000  0.000  0.000  0.000  0.000  0.000  0.000  0.000  0.000  0.000  0.003
   14  0.000  0.000  0.000  0.001  0.000  0.000  0.000  0.000  0.000  0.000  0.000  0.000  0.000  0.000  0.000  0.000  0.001
   15  0.000  0.000  0.000  0.001  0.000  0.000  0.000  0.000  0.000  0.000  0.000  0.000  0.000  0.000  0.000  0.000  0.001
   16  0.000  0.001  0.001  0.000  0.000  0.000  0.000  0.000  0.000  0.000  0.000  0.000  0.000  0.000  0.000  0.000  0.003
   17  0.000  0.000  0.000  0.001  0.000  0.000  0.000  0.000  0.000  0.000  0.000  0.000  0.000  0.000  0.000  0.000  0.001
   18  0.000  0.001  0.001  0.000  0.000  0.000  0.000  0.000  0.000  0.000  0.000  0.000  0.000  0.000  0.000  0.000  0.003
   19  0.000  0.001  0.001  0.000  0.000  0.000  0.000  0.000  0.000  0.000  0.000  0.000  0.000  0.000  0.000  0.000  0.003
   20  0.000  0.000  0.000  0.001  0.000  0.000  0.000  0.000  0.000  0.000  0.000  0.000  0.000  0.000  0.000  0.000  0.001
   21  0.000  0.000  0.000  0.000  0.000  0.000  0.000  0.000  0.000  0.000  0.000  0.000  0.000  0.000  0.000  0.000  0.000
   22  0.000  0.000  0.000  0.000  0.000  0.000  0.000  0.000  0.000  0.000  0.000  0.000  0.000  0.000  0.000  0.000  0.000
   23  0.000  0.000  0.000  0.000  0.000  0.000  0.000  0.000  0.000  0.000  0.000  0.000  0.000  0.000  0.000  0.000  0.000
   24  0.000  0.000  0.000  0.000  0.000  0.000  0.000  0.000  0.000  0.000  0.000  0.000  0.000  0.000  0.000  0.000  0.000
   25  0.001  0.000  0.001  0.000  0.000  0.000  0.001  0.000  0.000  0.000  0.000  0.000  0.000  0.000  0.000  0.000  0.002
   26  0.001  0.000  0.001  0.000  0.000  0.000  0.001  0.000  0.000  0.000  0.000  0.000  0.000  0.000  0.000  0.000  0.002
   27  0.001  0.000  0.001  0.000  0.000  0.000  0.001  0.000  0.000  0.000  0.000  0.000  0.000  0.000  0.000  0.000  0.003
   28  0.001  0.000  0.001  0.000  0.000  0.000  0.001  0.000  0.000  0.000  0.000  0.000  0.000  0.000  0.000  0.000  0.003
   29  0.000  0.000  0.001  0.000  0.000  0.000  0.004  0.008  0.001  0.000  0.000  0.000  0.000  0.000  0.000  0.000  0.014
   30  0.001  0.000  0.001  0.000  0.000  0.000  0.000  0.000  0.000  0.000  0.000  0.000  0.000  0.000  0.000  0.000  0.003
   31  0.001  0.000  0.001  0.000  0.000  0.000  0.000  0.000  0.000  0.000  0.000  0.000  0.000  0.000  0.000  0.000  0.003
   32  0.000  0.000  0.001  0.000  0.000  0.000  0.004  0.008  0.001  0.000  0.000  0.000  0.000  0.000  0.000  0.000  0.014
   33  0.000  0.000  0.001  0.000  0.000  0.000  0.030  0.052  0.024  0.000  0.000  0.000  0.000  0.000  0.000  0.001  0.108
   34  0.000  0.000  0.001  0.000  0.000  0.000  0.030  0.052  0.024  0.000  0.000  0.000  0.000  0.000  0.000  0.001  0.108
   35  0.001  0.000  0.001  0.000  0.000  0.000  0.095  0.042  0.002  0.000  0.000  0.000  0.000  0.000  0.000  0.000  0.142
   36  0.001  0.000  0.001  0.000  0.000  0.000  0.095  0.042  0.002  0.000  0.000  0.000  0.000  0.000  0.000  0.000  0.142
tot    0.008  0.070  0.204  0.031  0.000  0.000  0.263  0.205  0.056  0.000  0.000  0.000  0.001  0.002  0.001  0.002  0.843
```

The filled states of r²SCAN, per eV and atom, summed from VASP's projections with a Gaussian of standard deviation 0.15 eV, and the two spectra in barns per eV and atom, are below. Rows with next to no filled states are left out.

| Binding energy (eV) | O s | O p | K s | K p | K d | Cr s | Cr p | Cr d | Cr f | Pd s | Pd p | Pd d | Pd f | At 1.5 keV | At 6 keV |
| --- | --- | --- | --- | --- | --- | --- | --- | --- | --- | --- | --- | --- | --- | --- | --- |
| -0.4 | 0.000 | 0.001 | 0.000 | 0.000 | 0.000 | 0.000 | 0.000 | 0.000 | 0.000 | 0.000 | 0.000 | 0.002 | 0.000 | 52.5 | 0.59 |
| -0.2 | 0.000 | 0.033 | 0.000 | 0.000 | 0.000 | 0.000 | 0.000 | 0.003 | 0.000 | 0.000 | 0.000 | 0.050 | 0.000 | 171 | 1.93 |
| 0.0 | 0.000 | 0.156 | 0.001 | 0.002 | 0.002 | 0.000 | 0.001 | 0.015 | 0.001 | 0.002 | 0.002 | 0.228 | 0.002 | 326 | 3.75 |
| 0.2 | 0.001 | 0.151 | 0.001 | 0.001 | 0.002 | 0.000 | 0.001 | 0.015 | 0.001 | 0.005 | 0.002 | 0.230 | 0.002 | 417 | 5.02 |
| 0.4 | 0.001 | 0.088 | 0.000 | 0.001 | 0.001 | 0.000 | 0.001 | 0.010 | 0.001 | 0.020 | 0.003 | 0.219 | 0.001 | 445 | 5.71 |
| 0.6 | 0.002 | 0.094 | 0.000 | 0.001 | 0.001 | 0.001 | 0.001 | 0.013 | 0.001 | 0.029 | 0.004 | 0.279 | 0.001 | 426 | 5.63 |
| 0.8 | 0.001 | 0.041 | 0.000 | 0.000 | 0.001 | 0.000 | 0.001 | 0.006 | 0.001 | 0.012 | 0.002 | 0.126 | 0.001 | 396 | 5.03 |
| 1.0 | 0.001 | 0.042 | 0.000 | 0.000 | 0.000 | 0.000 | 0.001 | 0.006 | 0.002 | 0.002 | 0.001 | 0.176 | 0.000 | 520 | 6.08 |
| 1.2 | 0.002 | 0.111 | 0.000 | 0.001 | 0.001 | 0.001 | 0.003 | 0.017 | 0.005 | 0.003 | 0.002 | 0.525 | 0.001 | 759 | 8.58 |
| 1.4 | 0.002 | 0.110 | 0.000 | 0.001 | 0.001 | 0.001 | 0.004 | 0.022 | 0.004 | 0.003 | 0.002 | 0.580 | 0.001 | 784 | 8.82 |
| 1.6 | 0.001 | 0.053 | 0.000 | 0.000 | 0.000 | 0.001 | 0.002 | 0.011 | 0.002 | 0.001 | 0.001 | 0.238 | 0.001 | 521 | 5.84 |
| 1.8 | 0.000 | 0.047 | 0.000 | 0.000 | 0.000 | 0.000 | 0.001 | 0.003 | 0.001 | 0.000 | 0.000 | 0.061 | 0.001 | 242 | 2.7 |
| 2.0 | 0.000 | 0.070 | 0.000 | 0.000 | 0.000 | 0.000 | 0.000 | 0.001 | 0.002 | 0.000 | 0.001 | 0.035 | 0.001 | 113 | 1.25 |
| 2.2 | 0.000 | 0.147 | 0.000 | 0.001 | 0.001 | 0.000 | 0.001 | 0.001 | 0.007 | 0.000 | 0.001 | 0.032 | 0.001 | 96.8 | 1.05 |
| 2.4 | 0.001 | 0.418 | 0.000 | 0.002 | 0.002 | 0.001 | 0.004 | 0.003 | 0.021 | 0.001 | 0.003 | 0.043 | 0.003 | 129 | 1.4 |
| 2.6 | 0.002 | 0.584 | 0.001 | 0.004 | 0.003 | 0.002 | 0.005 | 0.006 | 0.029 | 0.001 | 0.005 | 0.066 | 0.005 | 170 | 1.88 |
| 2.8 | 0.003 | 0.580 | 0.001 | 0.005 | 0.004 | 0.002 | 0.008 | 0.008 | 0.027 | 0.001 | 0.007 | 0.079 | 0.005 | 190 | 2.16 |
| 3.0 | 0.002 | 0.397 | 0.000 | 0.003 | 0.003 | 0.001 | 0.008 | 0.008 | 0.017 | 0.001 | 0.006 | 0.070 | 0.003 | 186 | 2.18 |
| 3.2 | 0.002 | 0.256 | 0.001 | 0.003 | 0.002 | 0.001 | 0.012 | 0.006 | 0.007 | 0.001 | 0.005 | 0.067 | 0.002 | 187 | 2.27 |
| 3.4 | 0.003 | 0.311 | 0.001 | 0.004 | 0.003 | 0.002 | 0.026 | 0.009 | 0.004 | 0.002 | 0.007 | 0.082 | 0.004 | 208 | 2.61 |
| 3.6 | 0.003 | 0.379 | 0.001 | 0.005 | 0.003 | 0.004 | 0.036 | 0.013 | 0.004 | 0.002 | 0.010 | 0.094 | 0.004 | 232 | 2.99 |
| 3.8 | 0.003 | 0.374 | 0.001 | 0.005 | 0.003 | 0.006 | 0.039 | 0.015 | 0.003 | 0.001 | 0.011 | 0.086 | 0.003 | 248 | 3.3 |
| 4.0 | 0.004 | 0.427 | 0.001 | 0.006 | 0.004 | 0.013 | 0.047 | 0.023 | 0.004 | 0.001 | 0.011 | 0.088 | 0.003 | 268 | 3.69 |
| 4.2 | 0.005 | 0.472 | 0.001 | 0.007 | 0.004 | 0.022 | 0.048 | 0.040 | 0.005 | 0.003 | 0.011 | 0.105 | 0.002 | 288 | 4.08 |
| 4.4 | 0.005 | 0.410 | 0.001 | 0.007 | 0.003 | 0.022 | 0.033 | 0.052 | 0.006 | 0.005 | 0.010 | 0.110 | 0.002 | 286 | 4.11 |
| 4.6 | 0.004 | 0.308 | 0.001 | 0.006 | 0.002 | 0.017 | 0.017 | 0.054 | 0.005 | 0.006 | 0.009 | 0.100 | 0.002 | 254 | 3.67 |
| 4.8 | 0.003 | 0.233 | 0.001 | 0.004 | 0.001 | 0.014 | 0.009 | 0.057 | 0.004 | 0.005 | 0.006 | 0.074 | 0.001 | 209 | 3.04 |
| 5.0 | 0.004 | 0.224 | 0.001 | 0.005 | 0.001 | 0.021 | 0.004 | 0.089 | 0.006 | 0.003 | 0.003 | 0.048 | 0.001 | 178 | 2.54 |
| 5.2 | 0.004 | 0.298 | 0.001 | 0.007 | 0.002 | 0.021 | 0.003 | 0.172 | 0.006 | 0.002 | 0.002 | 0.044 | 0.000 | 174 | 2.24 |
| 5.4 | 0.005 | 0.380 | 0.001 | 0.008 | 0.002 | 0.012 | 0.003 | 0.275 | 0.005 | 0.001 | 0.002 | 0.041 | 0.000 | 181 | 2.01 |
| 5.6 | 0.005 | 0.443 | 0.002 | 0.010 | 0.003 | 0.003 | 0.003 | 0.346 | 0.005 | 0.001 | 0.002 | 0.044 | 0.000 | 179 | 1.76 |
| 5.8 | 0.003 | 0.357 | 0.002 | 0.007 | 0.002 | 0.002 | 0.002 | 0.271 | 0.004 | 0.001 | 0.002 | 0.040 | 0.000 | 152 | 1.46 |
| 6.0 | 0.001 | 0.153 | 0.001 | 0.003 | 0.001 | 0.001 | 0.001 | 0.111 | 0.002 | 0.001 | 0.001 | 0.020 | 0.000 | 124 | 1.34 |
| 6.2 | 0.001 | 0.124 | 0.000 | 0.001 | 0.000 | 0.005 | 0.004 | 0.075 | 0.003 | 0.003 | 0.003 | 0.033 | 0.001 | 146 | 1.91 |
| 6.4 | 0.003 | 0.292 | 0.000 | 0.002 | 0.000 | 0.013 | 0.012 | 0.169 | 0.008 | 0.011 | 0.008 | 0.082 | 0.002 | 208 | 2.94 |
| 6.6 | 0.002 | 0.354 | 0.000 | 0.002 | 0.000 | 0.014 | 0.016 | 0.202 | 0.010 | 0.019 | 0.007 | 0.106 | 0.001 | 229 | 3.3 |
| 6.8 | 0.001 | 0.208 | 0.000 | 0.001 | 0.000 | 0.007 | 0.010 | 0.120 | 0.005 | 0.013 | 0.003 | 0.063 | 0.001 | 166 | 2.41 |
| 7.0 | 0.000 | 0.038 | 0.000 | 0.000 | 0.000 | 0.001 | 0.002 | 0.023 | 0.001 | 0.003 | 0.001 | 0.011 | 0.000 | 75.2 | 1.1 |
| 7.2 | 0.000 | 0.002 | 0.000 | 0.000 | 0.000 | 0.000 | 0.000 | 0.001 | 0.000 | 0.000 | 0.000 | 0.000 | 0.000 | 20.4 | 0.299 |
| 12.2 | 0.000 | 0.000 | 0.000 | 0.015 | 0.000 | 0.000 | 0.000 | 0.000 | 0.000 | 0.000 | 0.000 | 0.000 | 0.000 | 107 | 1.25 |
| 12.4 | 0.001 | 0.001 | 0.000 | 0.243 | 0.000 | 0.000 | 0.000 | 0.000 | 0.000 | 0.000 | 0.000 | 0.000 | 0.000 | 349 | 4.1 |
| 12.6 | 0.004 | 0.003 | 0.000 | 0.956 | 0.000 | 0.000 | 0.000 | 0.001 | 0.000 | 0.000 | 0.000 | 0.000 | 0.000 | 722 | 8.48 |
| 12.8 | 0.006 | 0.005 | 0.000 | 1.457 | 0.000 | 0.000 | 0.001 | 0.002 | 0.000 | 0.000 | 0.000 | 0.000 | 0.000 | 1020 | 12 |
| 13.0 | 0.007 | 0.006 | 0.000 | 1.486 | 0.000 | 0.001 | 0.001 | 0.003 | 0.000 | 0.000 | 0.000 | 0.000 | 0.000 | 1070 | 12.5 |
| 13.2 | 0.006 | 0.005 | 0.000 | 1.102 | 0.000 | 0.000 | 0.001 | 0.002 | 0.000 | 0.000 | 0.000 | 0.000 | 0.000 | 871 | 10.2 |
| 13.4 | 0.004 | 0.003 | 0.000 | 0.691 | 0.000 | 0.000 | 0.001 | 0.002 | 0.000 | 0.000 | 0.000 | 0.000 | 0.000 | 553 | 6.5 |
| 13.6 | 0.001 | 0.001 | 0.000 | 0.156 | 0.000 | 0.000 | 0.000 | 0.000 | 0.000 | 0.000 | 0.000 | 0.000 | 0.000 | 250 | 2.95 |
| 13.8 | 0.000 | 0.000 | 0.000 | 0.008 | 0.000 | 0.000 | 0.000 | 0.000 | 0.000 | 0.000 | 0.000 | 0.000 | 0.000 | 72.7 | 0.856 |
| 17.6 | 0.003 | 0.000 | 0.000 | 0.000 | 0.000 | 0.000 | 0.000 | 0.000 | 0.000 | 0.000 | 0.000 | 0.000 | 0.000 | 38.2 | 0.746 |
| 17.8 | 0.058 | 0.000 | 0.000 | 0.000 | 0.000 | 0.000 | 0.000 | 0.000 | 0.000 | 0.000 | 0.002 | 0.004 | 0.001 | 120 | 2.37 |
| 18.0 | 0.222 | 0.001 | 0.000 | 0.002 | 0.000 | 0.000 | 0.000 | 0.000 | 0.000 | 0.002 | 0.008 | 0.013 | 0.003 | 229 | 4.56 |
| 18.2 | 0.296 | 0.001 | 0.000 | 0.003 | 0.000 | 0.000 | 0.001 | 0.001 | 0.000 | 0.006 | 0.011 | 0.013 | 0.004 | 276 | 5.55 |
| 18.4 | 0.184 | 0.001 | 0.000 | 0.002 | 0.000 | 0.000 | 0.001 | 0.001 | 0.000 | 0.005 | 0.007 | 0.005 | 0.002 | 232 | 4.69 |
| 18.6 | 0.064 | 0.000 | 0.000 | 0.001 | 0.000 | 0.000 | 0.003 | 0.004 | 0.001 | 0.001 | 0.001 | 0.001 | 0.000 | 215 | 4.25 |
| 18.8 | 0.227 | 0.002 | 0.000 | 0.002 | 0.000 | 0.002 | 0.022 | 0.029 | 0.005 | 0.000 | 0.000 | 0.000 | 0.000 | 341 | 6.59 |
| 19.0 | 0.523 | 0.004 | 0.000 | 0.004 | 0.000 | 0.005 | 0.049 | 0.063 | 0.011 | 0.000 | 0.000 | 0.001 | 0.000 | 549 | 10.6 |
| 19.2 | 0.655 | 0.004 | 0.001 | 0.004 | 0.000 | 0.007 | 0.060 | 0.075 | 0.013 | 0.001 | 0.001 | 0.003 | 0.000 | 676 | 13.1 |
| 19.4 | 0.571 | 0.003 | 0.000 | 0.003 | 0.000 | 0.008 | 0.048 | 0.061 | 0.012 | 0.002 | 0.002 | 0.005 | 0.001 | 661 | 12.9 |
| 19.6 | 0.450 | 0.002 | 0.000 | 0.001 | 0.000 | 0.020 | 0.029 | 0.036 | 0.013 | 0.003 | 0.003 | 0.005 | 0.001 | 570 | 11.5 |
| 19.8 | 0.395 | 0.002 | 0.000 | 0.001 | 0.000 | 0.042 | 0.012 | 0.015 | 0.018 | 0.003 | 0.002 | 0.004 | 0.001 | 459 | 9.62 |
| 20.0 | 0.282 | 0.002 | 0.000 | 0.001 | 0.000 | 0.039 | 0.004 | 0.005 | 0.015 | 0.002 | 0.002 | 0.002 | 0.000 | 318 | 6.86 |
| 20.2 | 0.089 | 0.001 | 0.000 | 0.000 | 0.000 | 0.013 | 0.001 | 0.001 | 0.005 | 0.001 | 0.000 | 0.001 | 0.000 | 163 | 3.56 |
| 20.4 | 0.007 | 0.000 | 0.000 | 0.000 | 0.000 | 0.001 | 0.000 | 0.000 | 0.000 | 0.000 | 0.000 | 0.000 | 0.000 | 53.9 | 1.19 |
| 29.4 | 0.000 | 0.000 | 0.001 | 0.000 | 0.000 | 0.000 | 0.000 | 0.000 | 0.000 | 0.000 | 0.000 | 0.000 | 0.000 | 52.1 | 2.07 |
| 29.6 | 0.000 | 0.000 | 0.039 | 0.000 | 0.000 | 0.000 | 0.000 | 0.000 | 0.000 | 0.000 | 0.000 | 0.000 | 0.000 | 202 | 8.04 |
| 29.8 | 0.000 | 0.000 | 0.251 | 0.000 | 0.000 | 0.000 | 0.000 | 0.000 | 0.000 | 0.000 | 0.000 | 0.000 | 0.000 | 482 | 19.2 |
| 30.0 | 0.000 | 0.000 | 0.458 | 0.000 | 0.000 | 0.000 | 0.000 | 0.000 | 0.000 | 0.000 | 0.000 | 0.000 | 0.000 | 770 | 30.6 |
| 30.2 | 0.000 | 0.000 | 0.555 | 0.000 | 0.000 | 0.000 | 0.000 | 0.000 | 0.000 | 0.000 | 0.000 | 0.000 | 0.000 | 896 | 35.6 |
| 30.4 | 0.000 | 0.000 | 0.468 | 0.000 | 0.000 | 0.000 | 0.000 | 0.000 | 0.000 | 0.000 | 0.000 | 0.000 | 0.000 | 788 | 31.3 |
| 30.6 | 0.000 | 0.000 | 0.275 | 0.000 | 0.000 | 0.000 | 0.000 | 0.000 | 0.000 | 0.000 | 0.000 | 0.000 | 0.000 | 509 | 20.2 |
| 30.8 | 0.000 | 0.000 | 0.050 | 0.000 | 0.000 | 0.000 | 0.000 | 0.000 | 0.000 | 0.000 | 0.000 | 0.000 | 0.000 | 223 | 8.85 |
| 31.0 | 0.000 | 0.000 | 0.002 | 0.000 | 0.000 | 0.000 | 0.000 | 0.000 | 0.000 | 0.000 | 0.000 | 0.000 | 0.000 | 60.2 | 2.4 |

The peaks at 1.5 keV are below. A peak's place in LAK is the energy that has the same share of the electrons above it.

| Phase | Binding energy (eV) | In LAK (eV) | Height (b/eV per atom) | Made of |
| --- | --- | --- | --- | --- |
| S43 | 1.3 ± <0.1 | 1.3 | 815 | Pd d 98% |
| S43 | 4.3 ± <0.1 | 4.3 | 291 | Pd d 64%, O p 12% |
| S43 | 6.6 ± <0.1 | 6.6 | 229 | Pd d 62%, Cr d 13% |
| S43 | 12.9 ± 0.2 | 13.1 | 1080 | K p 99% |
| S43 | 18.2 ± 0.4 | 18.6 | 276 | O s 88% |
| S43 | 19.3 ± 0.6 | 19.9 | 684 | O s 91% |
| S43 | 30.2 ± 0.5 | 30.7 | 896 | K s 100% |

### K2CrO4, a competing phase

In r²SCAN, on a 5×4×3 mesh, the highest filled level is at 1.0000 eV. The settings and the last cycles are below, and then, as a sample of VASP's projections, those of the highest filled band at the first k-point. The atoms are 16 O, 8 K, 4 Cr, in that order.

```
ENCUT = 500
ISMEAR = 0
SIGMA = 0.03
METAGGA = R2SCAN
LORBIT = 1
RWIGS = 0.85 1.45 1.39

       N       E                     dE             d eps       ncg     rms          rms(c)
DAV:   8    -0.291531225506E+03    0.97170E-04   -0.14431E-04  7176   0.190E-01    0.502E-02
DAV:   9    -0.291531211910E+03    0.13595E-04   -0.27102E-05  4784   0.734E-02
   1 F= -.29153121E+03 E0= -.29153121E+03  d E =-.358002E-12

band   112 # energy    1.00001399 # occ.  2.00000000
ion      s     py     pz     px    dxy    dyz    dz2    dxz  x2-y2  fy3x2   fxyz   fyz2    fz3   fxz2   fzx2    fx3    tot
    1  0.000  0.000  0.000  0.064  0.000  0.000  0.000  0.000  0.000  0.000  0.000  0.000  0.000  0.000  0.000  0.000  0.064
    2  0.000  0.025  0.008  0.021  0.000  0.000  0.000  0.000  0.000  0.000  0.000  0.000  0.000  0.000  0.000  0.000  0.054
    3  0.000  0.000  0.000  0.007  0.000  0.000  0.000  0.000  0.000  0.000  0.000  0.000  0.000  0.000  0.000  0.000  0.007
    4  0.000  0.029  0.007  0.019  0.000  0.000  0.000  0.000  0.000  0.000  0.000  0.000  0.000  0.000  0.000  0.000  0.054
    5  0.000  0.000  0.000  0.064  0.000  0.000  0.000  0.000  0.000  0.000  0.000  0.000  0.000  0.000  0.000  0.000  0.064
    6  0.000  0.025  0.008  0.021  0.000  0.000  0.000  0.000  0.000  0.000  0.000  0.000  0.000  0.000  0.000  0.000  0.054
    7  0.000  0.029  0.007  0.019  0.000  0.000  0.000  0.000  0.000  0.000  0.000  0.000  0.000  0.000  0.000  0.000  0.054
    8  0.000  0.000  0.000  0.007  0.000  0.000  0.000  0.000  0.000  0.000  0.000  0.000  0.000  0.000  0.000  0.000  0.007
    9  0.000  0.000  0.000  0.007  0.000  0.000  0.000  0.000  0.000  0.000  0.000  0.000  0.000  0.000  0.000  0.000  0.007
   10  0.000  0.029  0.007  0.019  0.000  0.000  0.000  0.000  0.000  0.000  0.000  0.000  0.000  0.000  0.000  0.000  0.054
   11  0.000  0.025  0.008  0.021  0.000  0.000  0.000  0.000  0.000  0.000  0.000  0.000  0.000  0.000  0.000  0.000  0.054
   12  0.000  0.000  0.000  0.064  0.000  0.000  0.000  0.000  0.000  0.000  0.000  0.000  0.000  0.000  0.000  0.000  0.064
   13  0.000  0.029  0.007  0.019  0.000  0.000  0.000  0.000  0.000  0.000  0.000  0.000  0.000  0.000  0.000  0.000  0.054
   14  0.000  0.000  0.000  0.007  0.000  0.000  0.000  0.000  0.000  0.000  0.000  0.000  0.000  0.000  0.000  0.000  0.007
   15  0.000  0.025  0.008  0.021  0.000  0.000  0.000  0.000  0.000  0.000  0.000  0.000  0.000  0.000  0.000  0.000  0.054
   16  0.000  0.000  0.000  0.064  0.000  0.000  0.000  0.000  0.000  0.000  0.000  0.000  0.000  0.000  0.000  0.000  0.064
   17  0.000  0.000  0.000  0.000  0.000  0.000  0.000  0.000  0.000  0.000  0.000  0.000  0.000  0.000  0.000  0.000  0.000
   18  0.000  0.000  0.000  0.000  0.000  0.000  0.000  0.000  0.000  0.000  0.000  0.000  0.000  0.000  0.000  0.000  0.001
   19  0.000  0.000  0.000  0.000  0.000  0.000  0.000  0.000  0.000  0.000  0.000  0.000  0.000  0.000  0.000  0.000  0.000
   20  0.000  0.000  0.000  0.000  0.000  0.000  0.000  0.000  0.000  0.000  0.000  0.000  0.000  0.000  0.000  0.000  0.001
   21  0.000  0.000  0.000  0.000  0.000  0.000  0.000  0.000  0.000  0.000  0.000  0.000  0.000  0.000  0.000  0.000  0.001
   22  0.000  0.000  0.000  0.000  0.000  0.000  0.000  0.000  0.000  0.000  0.000  0.000  0.000  0.000  0.000  0.000  0.000
   23  0.000  0.000  0.000  0.000  0.000  0.000  0.000  0.000  0.000  0.000  0.000  0.000  0.000  0.000  0.000  0.000  0.001
   24  0.000  0.000  0.000  0.000  0.000  0.000  0.000  0.000  0.000  0.000  0.000  0.000  0.000  0.000  0.000  0.000  0.000
   25  0.000  0.000  0.000  0.000  0.000  0.000  0.000  0.000  0.000  0.000  0.001  0.000  0.000  0.001  0.000  0.009  0.012
   26  0.000  0.000  0.000  0.000  0.000  0.000  0.000  0.000  0.000  0.000  0.001  0.000  0.000  0.001  0.000  0.009  0.012
   27  0.000  0.000  0.000  0.000  0.000  0.000  0.000  0.000  0.000  0.000  0.001  0.000  0.000  0.001  0.000  0.009  0.012
   28  0.000  0.000  0.000  0.000  0.000  0.000  0.000  0.000  0.000  0.000  0.001  0.000  0.000  0.001  0.000  0.009  0.012
tot    0.000  0.217  0.062  0.443  0.001  0.000  0.000  0.001  0.000  0.001  0.005  0.000  0.000  0.004  0.000  0.038  0.771
```

In LAK, on a 5×4×3 mesh, the highest filled level is at 1.0364 eV. The settings and the last cycles are below, and then, as a sample of VASP's projections, those of the highest filled band at the first k-point. The atoms are 16 O, 8 K, 4 Cr, in that order.

```
ENCUT = 500
ISMEAR = 0
SIGMA = 0.03
METAGGA = LAK
LORBIT = 1
RWIGS = 0.85 1.45 1.39

       N       E                     dE             d eps       ncg     rms          rms(c)
DAV:   9    -0.147956325548E+03   -0.11936E-03   -0.11189E-04  6504   0.109E-01    0.111E-02
DAV:  10    -0.147956350322E+03   -0.24774E-04   -0.21525E-05  4704   0.727E-02
   1 F= -.14795635E+03 E0= -.14795635E+03  d E =-.149367E-24

band   112 # energy    1.03643135 # occ.  2.00000000
ion      s     py     pz     px    dxy    dyz    dz2    dxz  x2-y2  fy3x2   fxyz   fyz2    fz3   fxz2   fzx2    fx3    tot
    1  0.000  0.000  0.000  0.064  0.000  0.000  0.000  0.000  0.000  0.000  0.000  0.000  0.000  0.000  0.000  0.000  0.064
    2  0.000  0.025  0.008  0.021  0.000  0.000  0.000  0.000  0.000  0.000  0.000  0.000  0.000  0.000  0.000  0.000  0.054
    3  0.000  0.000  0.000  0.007  0.000  0.000  0.000  0.000  0.000  0.000  0.000  0.000  0.000  0.000  0.000  0.000  0.007
    4  0.000  0.029  0.007  0.019  0.000  0.000  0.000  0.000  0.000  0.000  0.000  0.000  0.000  0.000  0.000  0.000  0.054
    5  0.000  0.000  0.000  0.064  0.000  0.000  0.000  0.000  0.000  0.000  0.000  0.000  0.000  0.000  0.000  0.000  0.064
    6  0.000  0.025  0.008  0.021  0.000  0.000  0.000  0.000  0.000  0.000  0.000  0.000  0.000  0.000  0.000  0.000  0.054
    7  0.000  0.029  0.007  0.019  0.000  0.000  0.000  0.000  0.000  0.000  0.000  0.000  0.000  0.000  0.000  0.000  0.054
    8  0.000  0.000  0.000  0.007  0.000  0.000  0.000  0.000  0.000  0.000  0.000  0.000  0.000  0.000  0.000  0.000  0.007
    9  0.000  0.000  0.000  0.007  0.000  0.000  0.000  0.000  0.000  0.000  0.000  0.000  0.000  0.000  0.000  0.000  0.007
   10  0.000  0.029  0.007  0.019  0.000  0.000  0.000  0.000  0.000  0.000  0.000  0.000  0.000  0.000  0.000  0.000  0.054
   11  0.000  0.025  0.008  0.021  0.000  0.000  0.000  0.000  0.000  0.000  0.000  0.000  0.000  0.000  0.000  0.000  0.054
   12  0.000  0.000  0.000  0.064  0.000  0.000  0.000  0.000  0.000  0.000  0.000  0.000  0.000  0.000  0.000  0.000  0.064
   13  0.000  0.029  0.007  0.019  0.000  0.000  0.000  0.000  0.000  0.000  0.000  0.000  0.000  0.000  0.000  0.000  0.054
   14  0.000  0.000  0.000  0.007  0.000  0.000  0.000  0.000  0.000  0.000  0.000  0.000  0.000  0.000  0.000  0.000  0.007
   15  0.000  0.025  0.008  0.021  0.000  0.000  0.000  0.000  0.000  0.000  0.000  0.000  0.000  0.000  0.000  0.000  0.054
   16  0.000  0.000  0.000  0.064  0.000  0.000  0.000  0.000  0.000  0.000  0.000  0.000  0.000  0.000  0.000  0.000  0.064
   17  0.000  0.000  0.000  0.000  0.000  0.000  0.000  0.000  0.000  0.000  0.000  0.000  0.000  0.000  0.000  0.000  0.000
   18  0.000  0.000  0.000  0.000  0.000  0.000  0.000  0.000  0.000  0.000  0.000  0.000  0.000  0.000  0.000  0.000  0.001
   19  0.000  0.000  0.000  0.000  0.000  0.000  0.000  0.000  0.000  0.000  0.000  0.000  0.000  0.000  0.000  0.000  0.000
   20  0.000  0.000  0.000  0.000  0.000  0.000  0.000  0.000  0.000  0.000  0.000  0.000  0.000  0.000  0.000  0.000  0.001
   21  0.000  0.000  0.000  0.000  0.000  0.000  0.000  0.000  0.000  0.000  0.000  0.000  0.000  0.000  0.000  0.000  0.001
   22  0.000  0.000  0.000  0.000  0.000  0.000  0.000  0.000  0.000  0.000  0.000  0.000  0.000  0.000  0.000  0.000  0.000
   23  0.000  0.000  0.000  0.000  0.000  0.000  0.000  0.000  0.000  0.000  0.000  0.000  0.000  0.000  0.000  0.000  0.001
   24  0.000  0.000  0.000  0.000  0.000  0.000  0.000  0.000  0.000  0.000  0.000  0.000  0.000  0.000  0.000  0.000  0.000
   25  0.000  0.000  0.000  0.000  0.000  0.000  0.000  0.000  0.000  0.000  0.001  0.000  0.000  0.001  0.000  0.009  0.012
   26  0.000  0.000  0.000  0.000  0.000  0.000  0.000  0.000  0.000  0.000  0.001  0.000  0.000  0.001  0.000  0.009  0.012
   27  0.000  0.000  0.000  0.000  0.000  0.000  0.000  0.000  0.000  0.000  0.001  0.000  0.000  0.001  0.000  0.009  0.012
   28  0.000  0.000  0.000  0.000  0.000  0.000  0.000  0.000  0.000  0.000  0.001  0.000  0.000  0.001  0.000  0.009  0.012
tot    0.000  0.215  0.062  0.443  0.001  0.000  0.000  0.001  0.000  0.001  0.005  0.000  0.000  0.004  0.000  0.038  0.770
```

The filled states of r²SCAN, per eV and atom, summed from VASP's projections with a Gaussian of standard deviation 0.15 eV, and the two spectra in barns per eV and atom, are below. Rows with next to no filled states are left out.

| Binding energy (eV) | O s | O p | O d | K s | K p | K d | Cr s | Cr p | Cr d | Cr f | At 1.5 keV | At 6 keV |
| --- | --- | --- | --- | --- | --- | --- | --- | --- | --- | --- | --- | --- |
| -0.4 | 0.000 | 0.002 | 0.000 | 0.000 | 0.000 | 0.000 | 0.000 | 0.000 | 0.000 | 0.000 | 4.19 | 0.0229 |
| -0.2 | 0.000 | 0.057 | 0.000 | 0.000 | 0.000 | 0.000 | 0.000 | 0.000 | 0.000 | 0.004 | 18 | 0.0993 |
| 0.0 | 0.000 | 0.468 | 0.000 | 0.000 | 0.002 | 0.002 | 0.000 | 0.001 | 0.001 | 0.030 | 45.8 | 0.256 |
| 0.2 | 0.000 | 1.110 | 0.000 | 0.000 | 0.005 | 0.007 | 0.000 | 0.002 | 0.003 | 0.071 | 70.6 | 0.399 |
| 0.4 | 0.000 | 0.975 | 0.000 | 0.000 | 0.005 | 0.008 | 0.000 | 0.002 | 0.003 | 0.063 | 66.8 | 0.382 |
| 0.6 | 0.000 | 0.309 | 0.000 | 0.000 | 0.002 | 0.003 | 0.000 | 0.001 | 0.001 | 0.020 | 40.6 | 0.247 |
| 0.8 | 0.000 | 0.033 | 0.000 | 0.000 | 0.000 | 0.000 | 0.000 | 0.001 | 0.000 | 0.002 | 26.8 | 0.24 |
| 1.0 | 0.001 | 0.107 | 0.000 | 0.000 | 0.001 | 0.001 | 0.000 | 0.018 | 0.001 | 0.000 | 50.6 | 0.599 |
| 1.2 | 0.004 | 0.517 | 0.000 | 0.001 | 0.008 | 0.004 | 0.002 | 0.087 | 0.006 | 0.001 | 105 | 1.3 |
| 1.4 | 0.007 | 0.867 | 0.000 | 0.002 | 0.015 | 0.008 | 0.005 | 0.148 | 0.013 | 0.002 | 150 | 1.93 |
| 1.6 | 0.006 | 0.738 | 0.000 | 0.003 | 0.014 | 0.008 | 0.006 | 0.127 | 0.014 | 0.002 | 153 | 2.3 |
| 1.8 | 0.006 | 0.408 | 0.000 | 0.002 | 0.007 | 0.004 | 0.035 | 0.053 | 0.007 | 0.006 | 135 | 2.84 |
| 2.0 | 0.012 | 0.410 | 0.000 | 0.001 | 0.006 | 0.003 | 0.111 | 0.010 | 0.006 | 0.019 | 121 | 3.38 |
| 2.2 | 0.009 | 0.302 | 0.000 | 0.001 | 0.005 | 0.002 | 0.091 | 0.003 | 0.005 | 0.016 | 92 | 2.89 |
| 2.4 | 0.002 | 0.075 | 0.000 | 0.000 | 0.001 | 0.001 | 0.023 | 0.001 | 0.001 | 0.004 | 49.1 | 1.55 |
| 2.6 | 0.000 | 0.009 | 0.000 | 0.000 | 0.000 | 0.000 | 0.002 | 0.000 | 0.002 | 0.000 | 28.5 | 0.569 |
| 2.8 | 0.000 | 0.058 | 0.001 | 0.000 | 0.001 | 0.000 | 0.000 | 0.000 | 0.055 | 0.000 | 59.1 | 0.407 |
| 3.0 | 0.005 | 0.434 | 0.004 | 0.001 | 0.009 | 0.003 | 0.000 | 0.002 | 0.414 | 0.003 | 142 | 0.817 |
| 3.2 | 0.015 | 0.973 | 0.009 | 0.002 | 0.022 | 0.006 | 0.001 | 0.005 | 0.922 | 0.012 | 223 | 1.32 |
| 3.4 | 0.018 | 0.923 | 0.008 | 0.004 | 0.021 | 0.006 | 0.001 | 0.006 | 0.869 | 0.017 | 227 | 1.41 |
| 3.6 | 0.009 | 0.489 | 0.004 | 0.005 | 0.010 | 0.002 | 0.001 | 0.004 | 0.456 | 0.011 | 155 | 1.01 |
| 3.8 | 0.002 | 0.125 | 0.001 | 0.002 | 0.002 | 0.000 | 0.000 | 0.001 | 0.116 | 0.003 | 70.6 | 0.485 |
| 4.0 | 0.000 | 0.009 | 0.000 | 0.000 | 0.000 | 0.000 | 0.000 | 0.000 | 0.008 | 0.000 | 21 | 0.149 |
| 10.0 | 0.000 | 0.000 | 0.000 | 0.000 | 0.001 | 0.000 | 0.000 | 0.000 | 0.000 | 0.000 | 62.1 | 0.73 |
| 10.2 | 0.000 | 0.000 | 0.000 | 0.000 | 0.065 | 0.000 | 0.000 | 0.000 | 0.000 | 0.000 | 286 | 3.36 |
| 10.4 | 0.004 | 0.004 | 0.000 | 0.000 | 0.814 | 0.000 | 0.000 | 0.001 | 0.002 | 0.000 | 723 | 8.5 |
| 10.6 | 0.009 | 0.010 | 0.000 | 0.000 | 2.008 | 0.000 | 0.001 | 0.002 | 0.005 | 0.001 | 1030 | 12.1 |
| 10.8 | 0.004 | 0.005 | 0.000 | 0.000 | 0.964 | 0.000 | 0.001 | 0.001 | 0.002 | 0.000 | 910 | 10.7 |
| 11.0 | 0.002 | 0.001 | 0.000 | 0.000 | 0.371 | 0.000 | 0.000 | 0.000 | 0.001 | 0.000 | 818 | 9.6 |
| 11.2 | 0.006 | 0.004 | 0.000 | 0.000 | 1.619 | 0.000 | 0.000 | 0.001 | 0.002 | 0.000 | 1000 | 11.8 |
| 11.4 | 0.006 | 0.004 | 0.000 | 0.000 | 1.693 | 0.000 | 0.000 | 0.001 | 0.003 | 0.000 | 952 | 11.2 |
| 11.6 | 0.001 | 0.001 | 0.000 | 0.000 | 0.326 | 0.000 | 0.000 | 0.000 | 0.001 | 0.000 | 523 | 6.14 |
| 11.8 | 0.000 | 0.000 | 0.000 | 0.000 | 0.011 | 0.000 | 0.000 | 0.000 | 0.000 | 0.000 | 158 | 1.86 |
| 16.2 | 0.001 | 0.000 | 0.000 | 0.000 | 0.000 | 0.000 | 0.000 | 0.000 | 0.000 | 0.000 | 73.8 | 1.4 |
| 16.4 | 0.055 | 0.000 | 0.000 | 0.000 | 0.000 | 0.000 | 0.000 | 0.006 | 0.007 | 0.001 | 335 | 6.36 |
| 16.6 | 0.669 | 0.005 | 0.000 | 0.000 | 0.003 | 0.000 | 0.000 | 0.068 | 0.087 | 0.012 | 838 | 15.9 |
| 16.8 | 1.579 | 0.012 | 0.000 | 0.001 | 0.009 | 0.000 | 0.001 | 0.159 | 0.205 | 0.029 | 1180 | 22.6 |
| 17.0 | 0.779 | 0.006 | 0.000 | 0.001 | 0.005 | 0.000 | 0.006 | 0.075 | 0.097 | 0.016 | 1010 | 19.7 |
| 17.2 | 0.362 | 0.004 | 0.000 | 0.000 | 0.003 | 0.000 | 0.053 | 0.008 | 0.010 | 0.021 | 685 | 14.2 |
| 17.4 | 0.523 | 0.006 | 0.000 | 0.001 | 0.005 | 0.000 | 0.096 | 0.001 | 0.001 | 0.035 | 477 | 10.5 |
| 17.6 | 0.165 | 0.002 | 0.000 | 0.000 | 0.001 | 0.000 | 0.030 | 0.000 | 0.000 | 0.011 | 273 | 6.12 |
| 17.8 | 0.009 | 0.000 | 0.000 | 0.000 | 0.000 | 0.000 | 0.002 | 0.000 | 0.000 | 0.001 | 95.5 | 2.15 |
| 27.4 | 0.000 | 0.000 | 0.000 | 0.007 | 0.000 | 0.000 | 0.000 | 0.000 | 0.000 | 0.000 | 163 | 6.47 |
| 27.6 | 0.000 | 0.000 | 0.000 | 0.168 | 0.000 | 0.000 | 0.000 | 0.000 | 0.000 | 0.000 | 487 | 19.4 |
| 27.8 | 0.000 | 0.000 | 0.000 | 0.669 | 0.000 | 0.000 | 0.000 | 0.000 | 0.000 | 0.000 | 795 | 31.6 |
| 28.0 | 0.000 | 0.000 | 0.000 | 0.452 | 0.000 | 0.000 | 0.000 | 0.000 | 0.000 | 0.000 | 754 | 30 |
| 28.2 | 0.000 | 0.000 | 0.000 | 0.088 | 0.000 | 0.000 | 0.000 | 0.000 | 0.000 | 0.000 | 610 | 24.3 |
| 28.4 | 0.000 | 0.000 | 0.000 | 0.390 | 0.000 | 0.000 | 0.000 | 0.000 | 0.000 | 0.000 | 734 | 29.2 |
| 28.6 | 0.000 | 0.000 | 0.000 | 0.700 | 0.000 | 0.000 | 0.000 | 0.000 | 0.000 | 0.000 | 810 | 32.2 |
| 28.8 | 0.000 | 0.000 | 0.000 | 0.213 | 0.000 | 0.000 | 0.000 | 0.000 | 0.000 | 0.000 | 529 | 21 |
| 29.0 | 0.000 | 0.000 | 0.000 | 0.011 | 0.000 | 0.000 | 0.000 | 0.000 | 0.000 | 0.000 | 189 | 7.52 |

The peaks at 1.5 keV are below. A peak's place in LAK is the energy that has the same share of the electrons above it.

| Phase | Binding energy (eV) | In LAK (eV) | Height (b/eV per atom) | Made of |
| --- | --- | --- | --- | --- |
| K2CrO4 | 0.3 ± <0.1 | 0.3 | 72.9 | O p 92% |
| K2CrO4 | 1.5 ± <0.1 | 1.5 | 156 | Cr p 45%, O p 36% |
| K2CrO4 | 3.3 ± <0.1 | 3.3 | 237 | Cr d 58%, O p 27% |
| K2CrO4 | 10.6 ± 0.1 | 10.7 | 1030 | K p 99% |
| K2CrO4 | 11.3 ± 0.2 | 11.5 | 1040 | K p 99% |
| K2CrO4 | 16.8 ± 0.5 | 17.3 | 1180 | O s 92% |
| K2CrO4 | 27.9 ± 0.4 | 28.3 | 819 | K s 100% |
| K2CrO4 | 28.5 ± 0.4 | 28.9 | 812 | K s 100% |

### PdO, a competing phase

In r²SCAN, on a 12×12×7 mesh, the Fermi level is at 6.6163 eV. The settings and the last cycles are below, and then, as a sample of VASP's projections, those of the highest filled band at the first k-point. The atoms are 2 O, 2 Pd, in that order.

```
ENCUT = 500
ISMEAR = 0
SIGMA = 0.1
METAGGA = R2SCAN
LORBIT = 1
RWIGS = 0.85 1.39

       N       E                     dE             d eps       ncg     rms          rms(c)
DAV:   6    -0.573852983497E+02   -0.65882E-05   -0.12641E-05  6916   0.515E-02    0.131E-02
DAV:   7    -0.573852993801E+02   -0.10304E-05   -0.36082E-06  5523   0.335E-02
   1 F= -.57385299E+02 E0= -.57383667E+02  d E =-.326488E-02

band    24 # energy    5.41244008 # occ.  2.00000000
ion      s     py     pz     px    dxy    dyz    dz2    dxz  x2-y2  fy3x2   fxyz   fyz2    fz3   fxz2   fzx2    fx3    tot
    1  0.000  0.000  0.058  0.000  0.000  0.000  0.000  0.000  0.001  0.000  0.000  0.000  0.000  0.000  0.000  0.000  0.059
    2  0.000  0.000  0.058  0.000  0.000  0.000  0.000  0.000  0.001  0.000  0.000  0.000  0.000  0.000  0.000  0.000  0.059
    3  0.061  0.000  0.000  0.000  0.000  0.000  0.159  0.000  0.168  0.000  0.000  0.000  0.000  0.000  0.000  0.000  0.388
    4  0.061  0.000  0.000  0.000  0.000  0.000  0.159  0.000  0.168  0.000  0.000  0.000  0.000  0.000  0.000  0.000  0.388
tot    0.122  0.000  0.116  0.000  0.000  0.000  0.319  0.000  0.337  0.000  0.000  0.000  0.000  0.000  0.000  0.000  0.894
```

In LAK, on a 12×12×7 mesh, the Fermi level is at 6.9326 eV. The settings and the last cycles are below, and then, as a sample of VASP's projections, those of the highest filled band at the first k-point. The atoms are 2 O, 2 Pd, in that order.

```
ENCUT = 500
ISMEAR = 0
SIGMA = 0.1
METAGGA = LAK
LORBIT = 1
RWIGS = 0.85 1.39

       N       E                     dE             d eps       ncg     rms          rms(c)
DAV:   8     0.393125103894E+02    0.50785E-05   -0.16397E-06  5481   0.346E-02    0.118E-02
DAV:   9     0.393125065387E+02   -0.38507E-05   -0.13147E-06  5292   0.209E-02
   1 F= 0.39312507E+02 E0= 0.39313920E+02  d E =-.282666E-02

band    24 # energy    5.60912059 # occ.  2.00000000
ion      s     py     pz     px    dxy    dyz    dz2    dxz  x2-y2  fy3x2   fxyz   fyz2    fz3   fxz2   fzx2    fx3    tot
    1  0.000  0.000  0.061  0.000  0.000  0.000  0.000  0.000  0.001  0.000  0.000  0.000  0.000  0.000  0.000  0.000  0.062
    2  0.000  0.000  0.061  0.000  0.000  0.000  0.000  0.000  0.001  0.000  0.000  0.000  0.000  0.000  0.000  0.000  0.062
    3  0.061  0.000  0.000  0.000  0.000  0.000  0.149  0.000  0.174  0.000  0.000  0.000  0.000  0.000  0.000  0.000  0.383
    4  0.061  0.000  0.000  0.000  0.000  0.000  0.149  0.000  0.174  0.000  0.000  0.000  0.000  0.000  0.000  0.000  0.383
tot    0.122  0.000  0.123  0.000  0.000  0.000  0.297  0.000  0.349  0.000  0.000  0.000  0.000  0.000  0.000  0.000  0.891
```

The filled states of r²SCAN, per eV and atom, summed from VASP's projections with a Gaussian of standard deviation 0.15 eV, and the two spectra in barns per eV and atom, are below. Rows with next to no filled states are left out.

| Binding energy (eV) | O s | O p | O d | Pd s | Pd p | Pd d | Pd f | At 1.5 keV | At 6 keV |
| --- | --- | --- | --- | --- | --- | --- | --- | --- | --- |
| -0.4 | 0.000 | 0.000 | 0.000 | 0.000 | 0.000 | 0.001 | 0.000 | 20.6 | 0.253 |
| -0.2 | 0.000 | 0.002 | 0.000 | 0.001 | 0.000 | 0.016 | 0.000 | 82.4 | 1.01 |
| 0.0 | 0.002 | 0.013 | 0.000 | 0.004 | 0.001 | 0.093 | 0.000 | 214 | 2.64 |
| 0.2 | 0.004 | 0.031 | 0.000 | 0.011 | 0.002 | 0.226 | 0.001 | 377 | 4.66 |
| 0.4 | 0.003 | 0.038 | 0.000 | 0.014 | 0.003 | 0.300 | 0.001 | 483 | 5.99 |
| 0.6 | 0.003 | 0.029 | 0.000 | 0.011 | 0.003 | 0.263 | 0.001 | 519 | 6.52 |
| 0.8 | 0.002 | 0.034 | 0.000 | 0.017 | 0.005 | 0.254 | 0.001 | 591 | 7.62 |
| 1.0 | 0.001 | 0.073 | 0.000 | 0.031 | 0.010 | 0.383 | 0.003 | 797 | 10.3 |
| 1.2 | 0.001 | 0.145 | 0.001 | 0.035 | 0.015 | 0.568 | 0.006 | 1130 | 14.4 |
| 1.4 | 0.001 | 0.214 | 0.002 | 0.041 | 0.020 | 0.830 | 0.009 | 1510 | 18.8 |
| 1.6 | 0.002 | 0.213 | 0.002 | 0.038 | 0.020 | 0.991 | 0.010 | 1860 | 22.6 |
| 1.8 | 0.002 | 0.193 | 0.002 | 0.026 | 0.020 | 1.124 | 0.010 | 2260 | 26.7 |
| 2.0 | 0.003 | 0.185 | 0.003 | 0.017 | 0.020 | 1.552 | 0.010 | 2720 | 31.4 |
| 2.2 | 0.004 | 0.135 | 0.004 | 0.010 | 0.014 | 1.818 | 0.008 | 2990 | 34 |
| 2.4 | 0.005 | 0.084 | 0.005 | 0.008 | 0.010 | 1.593 | 0.006 | 2920 | 33.1 |
| 2.6 | 0.003 | 0.069 | 0.005 | 0.010 | 0.011 | 1.511 | 0.005 | 2660 | 30.1 |
| 2.8 | 0.002 | 0.053 | 0.005 | 0.011 | 0.010 | 1.296 | 0.004 | 2240 | 25.6 |
| 3.0 | 0.001 | 0.042 | 0.003 | 0.011 | 0.008 | 0.893 | 0.003 | 1730 | 19.9 |
| 3.2 | 0.001 | 0.029 | 0.002 | 0.014 | 0.006 | 0.654 | 0.003 | 1290 | 15.1 |
| 3.4 | 0.000 | 0.021 | 0.002 | 0.016 | 0.004 | 0.507 | 0.002 | 997 | 11.9 |
| 3.6 | 0.000 | 0.026 | 0.001 | 0.022 | 0.003 | 0.453 | 0.002 | 765 | 9.34 |
| 3.8 | 0.000 | 0.033 | 0.001 | 0.016 | 0.003 | 0.271 | 0.003 | 508 | 6.33 |
| 4.0 | 0.000 | 0.038 | 0.000 | 0.006 | 0.003 | 0.090 | 0.003 | 268 | 3.4 |
| 4.2 | 0.000 | 0.053 | 0.000 | 0.001 | 0.004 | 0.031 | 0.003 | 141 | 1.85 |
| 4.4 | 0.000 | 0.120 | 0.000 | 0.001 | 0.010 | 0.047 | 0.007 | 135 | 1.84 |
| 4.6 | 0.001 | 0.207 | 0.000 | 0.001 | 0.018 | 0.087 | 0.012 | 196 | 2.72 |
| 4.8 | 0.002 | 0.289 | 0.000 | 0.003 | 0.026 | 0.121 | 0.015 | 274 | 3.88 |
| 5.0 | 0.003 | 0.400 | 0.001 | 0.006 | 0.040 | 0.163 | 0.020 | 332 | 4.79 |
| 5.2 | 0.003 | 0.381 | 0.001 | 0.006 | 0.041 | 0.156 | 0.019 | 343 | 5.02 |
| 5.4 | 0.003 | 0.289 | 0.001 | 0.006 | 0.031 | 0.131 | 0.014 | 329 | 4.85 |
| 5.6 | 0.003 | 0.291 | 0.001 | 0.011 | 0.030 | 0.147 | 0.013 | 325 | 4.83 |
| 5.8 | 0.002 | 0.278 | 0.001 | 0.011 | 0.030 | 0.144 | 0.011 | 334 | 5.04 |
| 6.0 | 0.002 | 0.299 | 0.000 | 0.008 | 0.041 | 0.143 | 0.009 | 362 | 5.56 |
| 6.2 | 0.002 | 0.386 | 0.000 | 0.013 | 0.053 | 0.182 | 0.011 | 406 | 6.29 |
| 6.4 | 0.003 | 0.381 | 0.000 | 0.021 | 0.042 | 0.203 | 0.010 | 436 | 6.63 |
| 6.6 | 0.002 | 0.296 | 0.000 | 0.017 | 0.027 | 0.183 | 0.007 | 476 | 6.89 |
| 6.8 | 0.002 | 0.330 | 0.001 | 0.019 | 0.022 | 0.247 | 0.006 | 609 | 8.28 |
| 7.0 | 0.002 | 0.517 | 0.001 | 0.028 | 0.023 | 0.445 | 0.007 | 807 | 10.6 |
| 7.2 | 0.001 | 0.603 | 0.001 | 0.034 | 0.024 | 0.534 | 0.007 | 897 | 11.9 |
| 7.4 | 0.001 | 0.520 | 0.001 | 0.050 | 0.022 | 0.411 | 0.005 | 777 | 10.8 |
| 7.6 | 0.001 | 0.310 | 0.000 | 0.039 | 0.016 | 0.223 | 0.003 | 553 | 8.08 |
| 7.8 | 0.001 | 0.198 | 0.000 | 0.025 | 0.012 | 0.149 | 0.002 | 382 | 5.8 |
| 8.0 | 0.001 | 0.184 | 0.000 | 0.024 | 0.011 | 0.146 | 0.002 | 289 | 4.45 |
| 8.2 | 0.001 | 0.129 | 0.000 | 0.019 | 0.007 | 0.101 | 0.001 | 211 | 3.33 |
| 8.4 | 0.000 | 0.071 | 0.000 | 0.013 | 0.004 | 0.052 | 0.001 | 134 | 2.19 |
| 8.6 | 0.000 | 0.040 | 0.000 | 0.009 | 0.002 | 0.028 | 0.000 | 77.9 | 1.33 |
| 8.8 | 0.000 | 0.027 | 0.000 | 0.006 | 0.001 | 0.019 | 0.000 | 45.7 | 0.813 |
| 9.0 | 0.000 | 0.015 | 0.000 | 0.004 | 0.000 | 0.011 | 0.000 | 25.8 | 0.468 |
| 9.2 | 0.000 | 0.004 | 0.000 | 0.001 | 0.000 | 0.003 | 0.000 | 11.7 | 0.214 |
| 20.0 | 0.010 | 0.000 | 0.000 | 0.000 | 0.001 | 0.000 | 0.000 | 120 | 2.41 |
| 20.2 | 0.173 | 0.000 | 0.000 | 0.001 | 0.011 | 0.007 | 0.004 | 395 | 7.92 |
| 20.4 | 0.758 | 0.000 | 0.000 | 0.005 | 0.041 | 0.038 | 0.016 | 783 | 15.7 |
| 20.6 | 0.993 | 0.000 | 0.000 | 0.012 | 0.046 | 0.062 | 0.017 | 996 | 20 |
| 20.8 | 0.711 | 0.000 | 0.000 | 0.022 | 0.026 | 0.046 | 0.009 | 913 | 18.5 |
| 21.0 | 0.568 | 0.000 | 0.000 | 0.030 | 0.016 | 0.034 | 0.005 | 680 | 14 |
| 21.2 | 0.297 | 0.000 | 0.000 | 0.020 | 0.007 | 0.016 | 0.002 | 414 | 8.7 |
| 21.4 | 0.097 | 0.000 | 0.000 | 0.008 | 0.002 | 0.005 | 0.000 | 193 | 4.12 |
| 21.6 | 0.018 | 0.000 | 0.000 | 0.002 | 0.000 | 0.001 | 0.000 | 65.5 | 1.42 |
| 21.8 | 0.001 | 0.000 | 0.000 | 0.000 | 0.000 | 0.000 | 0.000 | 15.6 | 0.341 |

The peaks at 1.5 keV are below. A peak's place in LAK is the energy that has the same share of the electrons above it.

| Phase | Binding energy (eV) | In LAK (eV) | Height (b/eV per atom) | Made of |
| --- | --- | --- | --- | --- |
| PdO | 2.3 ± 0.1 | 2.4 | 2990 | Pd d 99% |
| PdO | 7.2 ± 0.1 | 7.1 | 897 | Pd d 89% |
| PdO | 20.6 ± 0.5 | 21.1 | 996 | O s 87% |

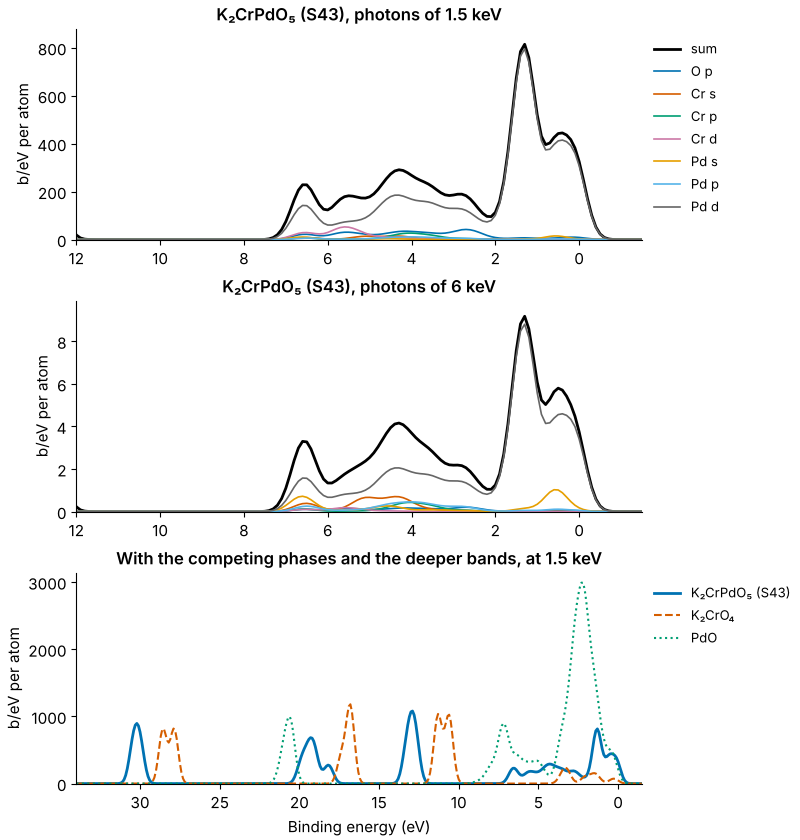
The valence photoemission of K2CrPdO5 (S43) in r²SCAN without spin–orbit coupling, by orbital at two photon energies, and beside its competing phases. Each crystal's energies are counted from its own valence top, or Fermi level if it has no gap, and lines are drawn 0.6 eV wide. The first two panels are scaled to the upper band, so a deeper peak may run off them.


Each is the whole time from the start to the converged result. Like runs can differ several times over from one machine to another.

```
```

## X-ray absorption at the K edges of K2CrPdO5, polymorph S43

At a K edge an X-ray lifts a 1s electron into the empty states that have p character at the same atom. The edge's place follows the atom's charge, and its shape the neighbours' arrangement, so it is a fingerprint of the site that needs no long-range order. An electron-loss spectrum at small angles has the same shape.

The hole pulls those states down, so it is put in. For each absorbing site a supercell is converged in r²SCAN at a cutoff of 450 eV, with the atoms held and one electron taken from that atom's 1s shell. With that density held, many more bands are found on a mesh at least as fine, and VASP sums the dipole transitions into the imaginary permittivity ε₂. It prints that multiplied by the factor CH_AMPLIFICATION, and the cross-section is σ = ωε₂V/c, with V the supercell's volume.

A transition's energy is the cost of making the hole, plus the empty level's own energy, which in a metal is counted from the Fermi level. That holds a constant of the absorber's PAW file, so only differences between crystals have meaning. The absorbing atom can have a fuller PAW file than the others, with its hole or without, so one supercell's energy and count of electrons can differ from one absorbing element to the next. The holes are made on sites that are picked to differ in the ground state's core levels and in neighbours, and each stands for the sites that are most like it in both. Quadrupole transitions, spin–orbit coupling, vibrations, multiplets and the hole's lifetime are left out.

Polymorph S43 has the space group P21/m and 36 atoms in its cell. Taken as metals: PdO.

For reference, K2CrO4 and PdO are relaxed in the same way and put through the same calculation. They made up the lowest mixture of competing phases at 0 K in the learned potential of the structure search. DFT may favour another mixture, so a sample that split could hold other phases, with other spectra.

### K2CrPdO5, polymorph S43

Within 0.02 Å its space group is P21/m, and its cell of 36 atoms has these vectors in Å, which fix x, y and z: a₁ = (0.0000, -5.4407, 0.0000); a₂ = (-7.1805, 0.0000, 0.0132); a₃ = (0.0840, 0.0000, -13.8572). Each atom's number in VASP's tables for this cell (a supercell has its own), its site and its fractional coordinates are:

(This output is printed above, under “NMR shieldings of K2CrPdO5, polymorph S43”.)

(This table is printed above, under “NMR shieldings of K2CrPdO5, polymorph S43”.)

Its holes are made in a supercell of 72 atoms, in which a hole's images lie at least 9.0 Å away. The electron leaves the cell, whose charge a uniform background cancels.

With this electronic permittivity, from r²SCAN for independent particles, the images' energy is 0.260 eV.

(This output is printed above, under “Core-level photoemission of K2CrPdO5, polymorph S43”.)

A hole in O1's 1s shell, on a 3×3×2 mesh. The hole pulls an empty level down to the valence top or below it, and the gap, which is negative if an empty level of one spin lies under a filled one of the other, goes from 1.02 to 0.07 eV. Electrons flow into that level, and the charge may spread. The settings with the hole are below, and then the last cycles without it and with it.

(This output is printed above, under “Core-level photoemission of K2CrPdO5, polymorph S43”.)

The transitions use 880 bands on a 3×3×2 mesh, and are amplified 10000 times. These are VASP's rows round the strongest, with the energy in eV on its own scale and ε₂ along xx, yy and zz, cut of the off-diagonal columns, which aren't used:

```
    515.758461599832      0.000175232654      0.009282633300      0.003448070742
    515.783449656859      0.000521528982      0.065075029292      0.011826292974
    515.808437713886      0.002047953267      0.371254573062      0.058120957981
    515.833425770914      0.009044517802      1.401725633461      0.293804547555
    515.858413827941      0.031080980282      3.332175531521      1.094931690205
    515.883401884968      0.073659822224      4.967062584893      2.766549053062
    515.908389941996      0.116715336008      4.687416758859      4.612186884969
    515.933377999023      0.121181517741      2.850740132780      4.975988270732
    515.958366056050      0.081067282723      1.144131438124      3.427535432339
    515.983354113077      0.034559977568      0.309865781457      1.496718999344
    516.008342170105      0.009340689296      0.057130948964      0.413419363092
    516.033330227132      0.001598417624      0.007090875808      0.072246067324
    516.058318284159      0.000173193294      0.000578054925      0.007989828514
```

In the strongest row the mean of xx, yy and zz is 3.14, so before any further broadening σ = 515.9 eV × (3.14/10000) × 1083 Å³/(ħc = 1973.3 eV Å) = 8.88 Mb, as 1 Å² is 100 Mb. The table's scale differs from the bands' by a constant, and on theirs that row is at 1.20 eV.

With the PAW file's arbitrary constant, the hole changes the energy by (-888.142) − (-760.350) = -127.791 eV, and the lowest empty level is at 1.177 eV. So on the scale with that constant, which isn't the photon's energy, the transitions begin at -126.614 eV. This site stands for O1, O2, O3.

The K edge of O2 gave nothing, since the electrons didn't settle.

A hole in O4's 1s shell, on a 3×3×2 mesh. The hole pulls an empty level down to the valence top or below it, and the gap, which is negative if an empty level of one spin lies under a filled one of the other, goes from 1.01 to 0.07 eV. Electrons flow into that level, and the charge may spread. The settings with the hole are below, and then the last cycles without it and with it.

(This output is printed above, under “Core-level photoemission of K2CrPdO5, polymorph S43”.)

The transitions use 880 bands on a 3×3×2 mesh, and are amplified 10000 times. These are VASP's rows round the strongest, with the energy in eV on its own scale and ε₂ along xx, yy and zz, cut of the off-diagonal columns, which aren't used:

```
    517.138097613153      0.210879917076      0.053619314043      1.144768899815
    517.163076543591      0.291221164988      0.146370639279      1.326161745414
    517.188055474029      0.455429122395      0.316687603406      1.635653267680
    517.213034404467      0.842473253484      0.484597526534      2.604429072160
    517.238013334905      1.720102868778      0.517658895953      5.219035904342
    517.262992265342      2.903616436148      0.388040905904      8.858107619619
    517.287971195780      3.426834252686      0.207416192858     10.403396580254
    517.312950126218      2.696292961296      0.081630752236      8.083227311590
    517.337929056656      1.397574109032      0.024574398548      4.125145807674
    517.362907987094      0.473384350447      0.005764680994      1.375814321667
    517.387886917531      0.104534466913      0.001115501560      0.298559474711
    517.412865847969      0.016086564021      0.000535960692      0.043747084443
    517.437844778407      0.002541057328      0.002321093605      0.005726312760
```

In the strongest row the mean of xx, yy and zz is 4.68, so before any further broadening σ = 517.3 eV × (4.68/10000) × 1083 Å³/(ħc = 1973.3 eV Å) = 13.3 Mb, as 1 Å² is 100 Mb. The table's scale differs from the bands' by a constant, and on theirs that row is at 2.58 eV.

With the PAW file's arbitrary constant, the hole changes the energy by (-888.324) − (-760.353) = -127.971 eV, and the lowest empty level is at 1.165 eV. So on the scale with that constant, which isn't the photon's energy, the transitions begin at -126.806 eV. This site stands for O4.

A hole in O5's 1s shell, on a 3×3×2 mesh. The settings with the hole are below, and then the last cycles without it and with it.

(This output is printed above, under “Core-level photoemission of K2CrPdO5, polymorph S43”.)

The transitions use 880 bands on a 3×3×2 mesh, and are amplified 10000 times. These are VASP's rows round the strongest, with the energy in eV on its own scale and ε₂ along xx, yy and zz, cut of the off-diagonal columns, which aren't used:

```
    516.195664806171      2.387970690916      0.150421991242      0.042792622243
    516.220564711708      2.883453713405      0.186154798658      0.047622713225
    516.245464617245      2.572889979279      0.207874297118      0.042482387649
    516.270364522782      2.030512374862      0.378577116511      0.077140432707
    516.295264428320      1.456132495638      1.015794154945      0.242001071727
    516.320164333857      0.814290963623      2.295334561030      0.573928160176
    516.345064239394      0.332757428804      3.554128229642      0.884578802805
    516.369964144931      0.114923950960      3.602966197715      0.876311997296
    516.394864050469      0.041007840731      2.364471100118      0.557524887872
    516.419763956006      0.013469379012      0.998920805702      0.227286660026
    516.444663861543      0.003654052832      0.275345383996      0.059924293769
    516.469563767081      0.004085664102      0.088024657666      0.016750370587
    516.494463672618      0.017298225597      0.193096356908      0.037247994598
```

In the strongest row the mean of xx, yy and zz is 1.59, so before any further broadening σ = 516.3 eV × (1.59/10000) × 1083 Å³/(ħc = 1973.3 eV Å) = 4.51 Mb, as 1 Å² is 100 Mb. The table's scale differs from the bands' by a constant, and on theirs that row is at 1.64 eV.

With the PAW file's arbitrary constant, the hole changes the energy by (-889.317) − (-760.330) = -128.987 eV, and the lowest empty level is at 1.503 eV. So on the scale with that constant, which isn't the photon's energy, the transitions begin at -127.484 eV. This site stands for O5.

A hole in O6's 1s shell, on a 3×3×2 mesh. The hole pulls an empty level down to the valence top or below it, and the gap, which is negative if an empty level of one spin lies under a filled one of the other, goes from 1.02 to 0.07 eV. Electrons flow into that level, and the charge may spread. The settings with the hole are below, and then the last cycles without it and with it.

(This output is printed above, under “Core-level photoemission of K2CrPdO5, polymorph S43”.)

The transitions use 880 bands on a 3×3×2 mesh, and are amplified 10000 times. These are VASP's rows round the strongest, with the energy in eV on its own scale and ε₂ along xx, yy and zz, cut of the off-diagonal columns, which aren't used:

```
    515.726712790571      0.012835854942      0.004154311343      0.008889963963
    515.751685743503      0.051325011196      0.017856301242      0.037446015119
    515.776658696435      0.235734437925      0.085159177928      0.176400176743
    515.801631649366      0.836869389585      0.305701849885      0.628527206627
    515.826604602298      1.928172797805      0.710242089936      1.450991462932
    515.851577555229      2.817844563894      1.062786597526      2.158660481693
    515.876550508161      2.747811565171      1.129559270656      2.294342314973
    515.901523461092      2.146986293162      1.101041294887      2.275333276633
    515.926496414024      1.762441701922      1.156857713317      2.449984333331
    515.951469366956      1.428595354382      1.046817074184      2.248833655927
    515.976442319887      0.868433319472      0.654677266013      1.416736505235
    516.001415272819      0.346049113446      0.262408543983      0.570743537600
    516.026388225750      0.087068097107      0.066114739594      0.144476306932
```

In the strongest row the mean of xx, yy and zz is 2.06, so before any further broadening σ = 515.9 eV × (2.06/10000) × 1083 Å³/(ħc = 1973.3 eV Å) = 5.82 Mb, as 1 Å² is 100 Mb. The table's scale differs from the bands' by a constant, and on theirs that row is at 1.17 eV.

With the PAW file's arbitrary constant, the hole changes the energy by (-887.957) − (-760.336) = -127.621 eV, and the lowest empty level is at 1.145 eV. So on the scale with that constant, which isn't the photon's energy, the transitions begin at -126.477 eV. This site stands for O6.

A hole in O7's 1s shell, on a 3×3×2 mesh. The hole pulls an empty level down to the valence top or below it, and the gap, which is negative if an empty level of one spin lies under a filled one of the other, goes from 1.01 to 0.07 eV. Electrons flow into that level, and the charge may spread. The settings with the hole are below, and then the last cycles without it and with it.

(This output is printed above, under “Core-level photoemission of K2CrPdO5, polymorph S43”.)

The transitions use 880 bands on a 3×3×2 mesh, and are amplified 10000 times. These are VASP's rows round the strongest, with the energy in eV on its own scale and ε₂ along xx, yy and zz, cut of the off-diagonal columns, which aren't used:

```
    515.721976720833      0.002195089740      0.005631084479      0.016591479207
    515.746947420639      0.007641840486      0.042781730296      0.119997273757
    515.771918120445      0.038184585078      0.219153823966      0.609891551918
    515.796888820251      0.191854112928      0.709830515584      1.957856013043
    515.821859520057      0.737353066368      1.458064107826      3.884992698390
    515.846830219863      1.973526806826      1.975554662260      4.758564510204
    515.871800919670      3.529572498461      1.918440887141      3.620223738515
    515.896771619476      4.154686078585      1.487903115560      1.739333885020
    515.921742319282      3.220786528829      0.960520500358      0.549183175286
    515.946713019088      1.651209676331      0.480693366472      0.123887139326
    515.971683718894      0.558542906939      0.168974835129      0.022443920550
    515.996654418700      0.123198237268      0.039072578278      0.003429501369
    516.021625118506      0.017415322401      0.005735833704      0.000407846572
```

In the strongest row the mean of xx, yy and zz is 3.02, so before any further broadening σ = 515.9 eV × (3.02/10000) × 1083 Å³/(ħc = 1973.3 eV Å) = 8.56 Mb, as 1 Å² is 100 Mb. The table's scale differs from the bands' by a constant, and on theirs that row is at 1.17 eV.

With the PAW file's arbitrary constant, the hole changes the energy by (-887.750) − (-760.336) = -127.415 eV, and the lowest empty level is at 1.134 eV. So on the scale with that constant, which isn't the photon's energy, the transitions begin at -126.281 eV. This site stands for O7.

A hole in K1's 1s shell, on a 3×3×2 mesh. The settings with the hole are below, and then the last cycles without it and with it.

```
ENCUT = 450
LREAL = Auto
NBANDS = 276
ISMEAR = 0
SIGMA = 0.03
NELECT = 530.0
METAGGA = R2SCAN
ICORELEVEL = 2
CLNT = 2
CLN = 1
CLL = 0
CLZ = 1

       N       E                     dE             d eps       ncg     rms          rms(c)
DAV:  16    -0.762896825525E+03    0.85025E-04   -0.86222E-04  6144   0.836E-02    0.925E-02
DAV:  17    -0.762896784998E+03    0.40527E-04   -0.25696E-04  4460   0.520E-02
   1 F= -.76289678E+03 E0= -.76289678E+03  d E =-.115396E-33
the core state eigenenergies are
  41-  1s  -3553.0832  2s   -357.6003  2p   -284.5529

       N       E                     dE             d eps       ncg     rms          rms(c)
DAV:  23    -0.780497412598E+03    0.10894E-03   -0.65027E-04  5576   0.655E-02    0.524E-02
DAV:  24    -0.780497409961E+03    0.26370E-05   -0.13544E-04  3488   0.334E-02
   1 F= -.78049741E+03 E0= -.78049741E+03  d E =-.344256E-11
```

The transitions use 880 bands on a 3×3×2 mesh, and are amplified 500000 times. These are VASP's rows round the strongest, with the energy in eV on its own scale and ε₂ along xx, yy and zz, cut of the off-diagonal columns, which aren't used:

```
   3532.464831522069      0.128183746856      0.383711713082      0.416474715267
   3532.489645751948      0.146942545034      0.433960935816      0.573941233922
   3532.514459981827      0.148119769251      0.458920441004      0.607457730198
   3532.539274211706      0.126286531421      0.529774178869      0.529584430953
   3532.564088441584      0.095059856387      0.763201769898      0.421860983117
   3532.588902671463      0.077848994656      1.093223458443      0.356252962953
   3532.613716901342      0.089484409206      1.227349710549      0.355503664089
   3532.638531131221      0.120609294367      1.024552915849      0.413062967643
   3532.663345361099      0.143556505843      0.692304636847      0.513595837115
   3532.688159590978      0.141365752309      0.464794254375      0.584806474843
   3532.712973820857      0.121799391992      0.386400407089      0.553390710980
   3532.737788050736      0.098652777210      0.395070757273      0.453351506676
   3532.762602280615      0.080308731387      0.438440247383      0.354052655257
```

In the strongest row the mean of xx, yy and zz is 0.557, so before any further broadening σ = 3532.6 eV × (0.557/500000) × 1083 Å³/(ħc = 1973.3 eV Å) = 0.216 Mb, as 1 Å² is 100 Mb. The table's scale differs from the bands' by a constant, and on theirs that row is at 8.40 eV.

With the PAW file's arbitrary constant, the hole changes the energy by (-780.497) − (-762.897) = -17.601 eV, and the lowest empty level is at 1.936 eV. So on the scale with that constant, which isn't the photon's energy, the transitions begin at -15.665 eV. This site stands for K1.

A hole in K2's 1s shell, on a 3×3×2 mesh. The settings with the hole are below, and then the last cycles without it and with it.

```
ENCUT = 450
LREAL = Auto
NBANDS = 276
ISMEAR = 0
SIGMA = 0.03
NELECT = 530.0
METAGGA = R2SCAN
ICORELEVEL = 2
CLNT = 2
CLN = 1
CLL = 0
CLZ = 1

       N       E                     dE             d eps       ncg     rms          rms(c)
DAV:  17    -0.762879996922E+03    0.27798E-04   -0.88862E-04  6532   0.703E-02    0.965E-02
DAV:  18    -0.762879930292E+03    0.66631E-04   -0.12530E-04  3356   0.405E-02
   1 F= -.76287993E+03 E0= -.76287993E+03  d E =-.416126E-35
the core state eigenenergies are
  41-  1s  -3553.3532  2s   -357.8636  2p   -284.8169

       N       E                     dE             d eps       ncg     rms          rms(c)
DAV:  24    -0.780184214283E+03    0.52734E-04   -0.81462E-04  6080   0.815E-02    0.602E-02
DAV:  25    -0.780184205494E+03    0.87884E-05   -0.28874E-04  4712   0.464E-02
   1 F= -.78018421E+03 E0= -.78018421E+03  d E =-.560664E-11
```

The transitions use 880 bands on a 3×3×2 mesh, and are amplified 500000 times. These are VASP's rows round the strongest, with the energy in eV on its own scale and ε₂ along xx, yy and zz, cut of the off-diagonal columns, which aren't used:

```
   3532.327064548780      0.241728749444      0.549695391999      0.424836028612
   3532.351879543915      0.156482852638      0.572159576866      0.379292306060
   3532.376694539050      0.145615734603      0.669282273818      0.418952655883
   3532.401509534185      0.204033475368      0.827383962853      0.570665539218
   3532.426324529320      0.271431321089      0.905080473215      0.740122079571
   3532.451139524454      0.309623258152      0.877280669294      0.867440419475
   3532.475954519589      0.334271988028      0.811137712697      0.971175789734
   3532.500769514724      0.335015698819      0.712188287193      0.998216207877
   3532.525584509859      0.284350681486      0.589769482836      0.883771597662
   3532.550399504994      0.208446526163      0.486681993054      0.690086286949
   3532.575214500129      0.144307075210      0.449577592521      0.523835657873
   3532.600029495264      0.104947110265      0.517084462287      0.423571176843
   3532.624844490399      0.095176402498      0.685567468907      0.356186984094
```

In the strongest row the mean of xx, yy and zz is 0.706, so before any further broadening σ = 3532.5 eV × (0.706/500000) × 1083 Å³/(ħc = 1973.3 eV Å) = 0.273 Mb, as 1 Å² is 100 Mb. The table's scale differs from the bands' by a constant, and on theirs that row is at 8.26 eV.

With the PAW file's arbitrary constant, the hole changes the energy by (-780.184) − (-762.880) = -17.304 eV, and the lowest empty level is at 1.907 eV. So on the scale with that constant, which isn't the photon's energy, the transitions begin at -15.397 eV. This site stands for K2.

A hole in K3's 1s shell, on a 3×3×2 mesh. The settings with the hole are below, and then the last cycles without it and with it.

```
ENCUT = 450
LREAL = Auto
NBANDS = 276
ISMEAR = 0
SIGMA = 0.03
NELECT = 530.0
METAGGA = R2SCAN
ICORELEVEL = 2
CLNT = 2
CLN = 1
CLL = 0
CLZ = 1

       N       E                     dE             d eps       ncg     rms          rms(c)
DAV:  16    -0.762880412814E+03    0.15431E-03   -0.60019E-04  5760   0.726E-02    0.112E-01
DAV:  17    -0.762880367900E+03    0.44915E-04   -0.50162E-04  5632   0.581E-02
   1 F= -.76288037E+03 E0= -.76288037E+03  d E =-.507094E-30
the core state eigenenergies are
  41-  1s  -3552.7314  2s   -357.2416  2p   -284.1949

       N       E                     dE             d eps       ncg     rms          rms(c)
DAV:  20    -0.780824151816E+03    0.15111E-03   -0.11346E-03  6812   0.857E-02    0.771E-02
DAV:  21    -0.780824089376E+03    0.62440E-04   -0.44831E-04  5080   0.666E-02
   1 F= -.78082409E+03 E0= -.78082409E+03  d E =-.184606E-21
```

The transitions use 880 bands on a 3×3×2 mesh, and are amplified 500000 times. These are VASP's rows round the strongest, with the energy in eV on its own scale and ε₂ along xx, yy and zz, cut of the off-diagonal columns, which aren't used:

```
   3536.216219103696      0.384533753634      0.192235370528      0.270013887697
   3536.241023501931      0.425771540697      0.189877889436      0.263750959505
   3536.265827900166      0.469751281812      0.190933595560      0.271976486227
   3536.290632298401      0.521000711782      0.169389773723      0.301264635822
   3536.315436696636      0.573658555672      0.144355599470      0.369328846996
   3536.340241094872      0.600109377193      0.141626624918      0.477768445357
   3536.365045493107      0.586972436505      0.154772506665      0.571686887474
   3536.389849891341      0.527201124227      0.163596078188      0.569080002828
   3536.414654289576      0.431174083547      0.156550200812      0.467493400976
   3536.439458687812      0.346410465918      0.137574873378      0.374525036611
   3536.464263086047      0.302344869887      0.121804705994      0.369011143955
   3536.489067484282      0.295325789362      0.122652033190      0.405390532346
   3536.513871882517      0.340857080272      0.148767540227      0.402931750332
```

In the strongest row the mean of xx, yy and zz is 0.438, so before any further broadening σ = 3536.4 eV × (0.438/500000) × 1083 Å³/(ħc = 1973.3 eV Å) = 0.17 Mb, as 1 Å² is 100 Mb. The table's scale differs from the bands' by a constant, and on theirs that row is at 12.15 eV.

With the PAW file's arbitrary constant, the hole changes the energy by (-780.824) − (-762.880) = -17.944 eV, and the lowest empty level is at 2.041 eV. So on the scale with that constant, which isn't the photon's energy, the transitions begin at -15.903 eV. This site stands for K3.

A hole in K4's 1s shell, on a 3×3×2 mesh. The settings with the hole are below, and then the last cycles without it and with it.

```
ENCUT = 450
LREAL = Auto
NBANDS = 276
ISMEAR = 0
SIGMA = 0.03
NELECT = 530.0
METAGGA = R2SCAN
ICORELEVEL = 2
CLNT = 2
CLN = 1
CLL = 0
CLZ = 1

       N       E                     dE             d eps       ncg     rms          rms(c)
DAV:  17    -0.762913163433E+03    0.10902E-03   -0.56176E-04  5872   0.715E-02    0.712E-02
DAV:  18    -0.762913126104E+03    0.37329E-04   -0.11263E-04  3256   0.383E-02
   1 F= -.76291313E+03 E0= -.76291313E+03  d E =-.403955E-34
the core state eigenenergies are
  41-  1s  -3552.8925  2s   -357.4172  2p   -284.3690

       N       E                     dE             d eps       ncg     rms          rms(c)
DAV:  21    -0.780784597513E+03    0.11762E-03   -0.43711E-04  5392   0.759E-02    0.385E-02
DAV:  22    -0.780784591295E+03    0.62180E-05   -0.30661E-04  4600   0.490E-02
   1 F= -.78078459E+03 E0= -.78078459E+03  d E =-.139521E-33
```

The transitions use 880 bands on a 3×3×2 mesh, and are amplified 500000 times. These are VASP's rows round the strongest, with the energy in eV on its own scale and ε₂ along xx, yy and zz, cut of the off-diagonal columns, which aren't used:

```
   3532.371823683246      0.311743662155      0.998618866818      0.329365360430
   3532.396640050999      0.290628032369      0.849215932741      0.288377423780
   3532.421456418752      0.277851367652      0.679530920613      0.249878811799
   3532.446272786505      0.307568410978      0.563804341310      0.249365014617
   3532.471089154258      0.370639961084      0.571084385956      0.276162572840
   3532.495905522011      0.422724693759      0.743414998019      0.288881140606
   3532.520721889764      0.444475400111      0.930184918597      0.287726790356
   3532.545538257516      0.410345652622      0.934177753126      0.289983093246
   3532.570354625269      0.302466124977      0.754133198072      0.283013831225
   3532.595170993022      0.178804699585      0.546081332226      0.255717582660
   3532.619987360775      0.110986224599      0.423681700222      0.221899074450
   3532.644803728528      0.098766583964      0.379374498351      0.206024519490
   3532.669620096281      0.098864459676      0.356403794957      0.207784680664
```

In the strongest row the mean of xx, yy and zz is 0.554, so before any further broadening σ = 3532.5 eV × (0.554/500000) × 1083 Å³/(ħc = 1973.3 eV Å) = 0.215 Mb, as 1 Å² is 100 Mb. The table's scale differs from the bands' by a constant, and on theirs that row is at 8.31 eV.

With the PAW file's arbitrary constant, the hole changes the energy by (-780.785) − (-762.913) = -17.871 eV, and the lowest empty level is at 1.963 eV. So on the scale with that constant, which isn't the photon's energy, the transitions begin at -15.908 eV. This site stands for K4.

A hole in Cr1's 1s shell, on a 3×3×2 mesh. The hole pulls an empty level down to the valence top or below it, and the gap, which is negative if an empty level of one spin lies under a filled one of the other, goes from 1.01 to 0.04 eV. Electrons flow into that level, and the charge may spread. The settings with the hole are below, and then the last cycles without it and with it.

```
ENCUT = 450
LREAL = Auto
NBANDS = 276
ISMEAR = 0
SIGMA = 0.03
NELECT = 530.0
METAGGA = R2SCAN
ICORELEVEL = 2
CLNT = 3
CLN = 1
CLL = 0
CLZ = 1

       N       E                     dE             d eps       ncg     rms          rms(c)
DAV:  15    -0.762250387891E+03    0.22473E-03   -0.16676E-03  7004   0.103E-01    0.198E-01
DAV:  16    -0.762250325055E+03    0.62837E-04   -0.47609E-04  5488   0.719E-02
   1 F= -.76225033E+03 E0= -.76225033E+03  d E =-.518994E-17
the core state eigenenergies are
  57-  1s  -5929.3930  2s   -683.0787  2p   -577.2979

       N       E                     dE             d eps       ncg     rms          rms(c)
DAV:  28    -0.951916050500E+03    0.50302E-03   -0.37112E-04  5176   0.102E-01    0.411E-01
DAV:  29    -0.951916086631E+03   -0.36131E-04   -0.20749E-04  3912   0.665E-02
   1 F= -.95191609E+03 E0= -.95190912E+03  d E =-.139360E-01
```

The transitions use 880 bands on a 3×3×2 mesh, and are amplified 1e+06 times. These are VASP's rows round the strongest, with the energy in eV on its own scale and ε₂ along xx, yy and zz, cut of the off-diagonal columns, which aren't used:

```
   5881.292249464960      0.002027818559      0.000293814318      0.002635430964
   5881.318609562936      0.002138989896      0.000134591272      0.003498539031
   5881.344969660913      0.014117891825      0.000293799916      0.028566348085
   5881.371329758890      0.089066305455      0.001595854584      0.188163527656
   5881.397689856867      0.343188586500      0.006418359638      0.739821825748
   5881.424049954843      0.782547823430      0.016926863444      1.709614580398
   5881.450410052820      1.055822303524      0.031992711957      2.322961724275
   5881.476770150797      0.848712655390      0.046170362959      1.859446346754
   5881.503130248774      0.434637416672      0.049351177981      0.883747925844
   5881.529490346750      0.233209588048      0.040264099486      0.262938918868
   5881.555850444727      0.267684255838      0.043048829933      0.067318501542
   5881.582210542704      0.323821774676      0.107408809556      0.031573376103
   5881.608570640681      0.271364088274      0.293499779319      0.023580514490
```

In the strongest row the mean of xx, yy and zz is 1.14, so before any further broadening σ = 5881.5 eV × (1.14/1e+06) × 1083 Å³/(ħc = 1973.3 eV Å) = 0.367 Mb, as 1 Å² is 100 Mb. The table's scale differs from the bands' by a constant, and on theirs that row is at 2.67 eV.

With the PAW file's arbitrary constant, the hole changes the energy by (-951.909) − (-762.250) = -189.659 eV, and the lowest empty level is at 0.950 eV. So on the scale with that constant, which isn't the photon's energy, the transitions begin at -188.709 eV. This site stands for Cr1.

A hole in Cr2's 1s shell, on a 3×3×2 mesh. The hole pulls an empty level down to the valence top or below it, and the gap, which is negative if an empty level of one spin lies under a filled one of the other, goes from 1.01 to 0.05 eV. Electrons flow into that level, and the charge may spread. The settings with the hole are below, and then the last cycles without it and with it.

```
ENCUT = 450
LREAL = Auto
NBANDS = 276
ISMEAR = 0
SIGMA = 0.03
NELECT = 530.0
METAGGA = R2SCAN
ICORELEVEL = 2
CLNT = 3
CLN = 1
CLL = 0
CLZ = 1

       N       E                     dE             d eps       ncg     rms          rms(c)
DAV:  16    -0.762253148048E+03    0.14050E-03   -0.40514E-04  4892   0.757E-02    0.928E-02
DAV:  17    -0.762253110951E+03    0.37097E-04   -0.22720E-04  4216   0.636E-02
   1 F= -.76225311E+03 E0= -.76225311E+03  d E =-.328341E-20
the core state eigenenergies are
  57-  1s  -5929.3340  2s   -683.0308  2p   -577.2500

       N       E                     dE             d eps       ncg     rms          rms(c)
DAV:  27    -0.951866050468E+03   -0.12599E-03   -0.76043E-05  3232   0.489E-02    0.224E-01
DAV:  28    -0.951866040593E+03    0.98746E-05   -0.81768E-05  3420   0.491E-02
   1 F= -.95186604E+03 E0= -.95186100E+03  d E =-.100738E-01
```

The transitions use 880 bands on a 3×3×2 mesh, and are amplified 1e+06 times. These are VASP's rows round the strongest, with the energy in eV on its own scale and ε₂ along xx, yy and zz, cut of the off-diagonal columns, which aren't used:

```
   5881.319212222505      0.000834416995      0.000381347899      0.000891583577
   5881.345577055815      0.001817757221      0.000235548115      0.004631105708
   5881.371941889125      0.016537572140      0.000751375831      0.045127452797
   5881.398306722434      0.097156911554      0.002949647158      0.267946434353
   5881.424671555745      0.351272973254      0.009684176613      0.946555699903
   5881.451036389055      0.797627637187      0.028406191851      2.002117265188
   5881.477401222364      1.159096766325      0.073707404333      2.555088555573
   5881.503766055675      1.097235867608      0.162904470537      1.985429429291
   5881.530130888985      0.703019423088      0.280548015392      0.957507810974
   5881.556495722294      0.336384199532      0.341381032204      0.310620739574
   5881.582860555604      0.138924499264      0.280305366204      0.093973604154
   5881.609225388915      0.053044945102      0.153868015087      0.041378550571
   5881.635590222224      0.017992116414      0.056794676208      0.019865248774
```

In the strongest row the mean of xx, yy and zz is 1.26, so before any further broadening σ = 5881.5 eV × (1.26/1e+06) × 1083 Å³/(ħc = 1973.3 eV Å) = 0.407 Mb, as 1 Å² is 100 Mb. The table's scale differs from the bands' by a constant, and on theirs that row is at 2.69 eV.

With the PAW file's arbitrary constant, the hole changes the energy by (-951.861) − (-762.253) = -189.608 eV, and the lowest empty level is at 0.948 eV. So on the scale with that constant, which isn't the photon's energy, the transitions begin at -188.660 eV. This site stands for Cr2.

A hole in Pd1's 1s shell, on a 3×3×2 mesh. The hole pulls an empty level down to the valence top or below it, and the gap, which is negative if an empty level of one spin lies under a filled one of the other, goes from 1.02 to 0.04 eV. Electrons flow into that level, and the charge may spread. The settings with the hole are below, and then the last cycles without it and with it.

```
ENCUT = 450
LREAL = Auto
NBANDS = 279
ISMEAR = 0
SIGMA = 0.03
NELECT = 536.0
METAGGA = R2SCAN
ICORELEVEL = 2
CLNT = 4
CLN = 1
CLL = 0
CLZ = 1

       N       E                     dE             d eps       ncg     rms          rms(c)
DAV:  18    -0.758873429183E+03    0.99652E-04   -0.32999E-04  4944   0.537E-02    0.121E-01
DAV:  19    -0.758873383366E+03    0.45817E-04   -0.35590E-04  5192   0.547E-02
   1 F= -.75887338E+03 E0= -.75887338E+03  d E =-.109480E-62
the core state eigenenergies are
  65-  1s -24266.8406  2s  -3564.6397  2p  -3201.5374  3s   -651.5558  3p   -530.9448
       3d   -339.2912

       N       E                     dE             d eps       ncg     rms          rms(c)
DAV:  24    -0.711151793633E+03   -0.81280E-04   -0.20618E-04  4232   0.374E-02    0.150E-01
DAV:  25    -0.711151830055E+03   -0.36422E-04   -0.46179E-05  3280   0.289E-02
   1 F= -.71115183E+03 E0= -.71114508E+03  d E =-.135001E-01
```

The transitions use 880 bands on a 3×3×2 mesh, and are amplified 2e+07 times. These are VASP's rows round the strongest, with the energy in eV on its own scale and ε₂ along xx, yy and zz, cut of the off-diagonal columns, which aren't used:

```
  24169.128585731727      0.049327002444      0.002536229557      0.194377000426
  24169.154030809186      0.047477914477      0.002211938254      0.178561981423
  24169.179475886645      0.086213125952      0.003533437388      0.302178748595
  24169.204920964101      0.148491851393      0.005299527806      0.499318604742
  24169.230366041560      0.210702330118      0.006506370945      0.708259883914
  24169.255811119019      0.277285224881      0.007459745862      0.946613473357
  24169.281256196478      0.317184109025      0.008016977912      1.082393143326
  24169.306701273934      0.263996778118      0.007541155033      0.887653564878
  24169.332146351393      0.147472308059      0.006755115964      0.484364751273
  24169.357591428852      0.065240054689      0.006068015817      0.201708075558
  24169.383036506311      0.052552145690      0.005782557338      0.150788144729
  24169.408481583770      0.083269118503      0.007803280622      0.264638067018
  24169.433926661226      0.117539294238      0.012295658531      0.440509505441
```

In the strongest row the mean of xx, yy and zz is 0.469, so before any further broadening σ = 24169.3 eV × (0.469/2e+07) × 1083 Å³/(ħc = 1973.3 eV Å) = 0.0311 Mb, as 1 Å² is 100 Mb. The table's scale differs from the bands' by a constant, and on theirs that row is at 7.55 eV.

With the PAW file's arbitrary constant, the hole changes the energy by (-711.145) − (-758.873) = 47.728 eV, and the lowest empty level is at 1.044 eV. So on the scale with that constant, which isn't the photon's energy, the transitions begin at 48.773 eV. This site stands for Pd1.

A hole in Pd2's 1s shell, on a 3×3×2 mesh. The hole pulls an empty level down to the valence top or below it, and the gap, which is negative if an empty level of one spin lies under a filled one of the other, goes from 1.02 to 0.04 eV. Electrons flow into that level, and the charge may spread. The settings with the hole are below, and then the last cycles without it and with it.

```
ENCUT = 450
LREAL = Auto
NBANDS = 279
ISMEAR = 0
SIGMA = 0.03
NELECT = 536.0
METAGGA = R2SCAN
ICORELEVEL = 2
CLNT = 4
CLN = 1
CLL = 0
CLZ = 1

       N       E                     dE             d eps       ncg     rms          rms(c)
DAV:  15    -0.758873741474E+03   -0.28096E-04   -0.10075E-03  6376   0.905E-02    0.418E-01
DAV:  16    -0.758873753432E+03   -0.11958E-04   -0.14936E-04  3792   0.467E-02
   1 F= -.75887375E+03 E0= -.75887375E+03  d E =-.447996E-62
the core state eigenenergies are
  65-  1s -24266.8251  2s  -3564.6271  2p  -3201.5248  3s   -651.5407  3p   -530.9297
       3d   -339.2765

       N       E                     dE             d eps       ncg     rms          rms(c)
DAV:  22    -0.711102632386E+03   -0.43895E-04   -0.94357E-04  6648   0.707E-02    0.507E-02
DAV:  23    -0.711102658650E+03   -0.26263E-04   -0.95439E-05  3288   0.501E-02
   1 F= -.71110266E+03 E0= -.71109551E+03  d E =-.143063E-01
```

The transitions use 880 bands on a 3×3×2 mesh, and are amplified 2e+07 times. These are VASP's rows round the strongest, with the energy in eV on its own scale and ε₂ along xx, yy and zz, cut of the off-diagonal columns, which aren't used:

```
  24168.893397143820      0.357116486515      0.010404965059      0.310095573686
  24168.918842690713      0.325362792454      0.018589816149      0.294792392039
  24168.944288237610      0.259058493027      0.023496669904      0.242891990702
  24168.969733784503      0.222883022956      0.023333752647      0.212676720303
  24168.995179331399      0.332164074850      0.023078499115      0.309541926112
  24169.020624878296      0.571020315522      0.022596383115      0.516240800929
  24169.046070425189      0.745094749775      0.018373951288      0.669219830767
  24169.071515972086      0.697701493922      0.013377625775      0.647977495917
  24169.096961518979      0.517968415349      0.014499031366      0.521186129398
  24169.122407065875      0.379918598416      0.022747965011      0.407172871691
  24169.147852612768      0.331808739424      0.029862549349      0.336009092320
  24169.173298159665      0.331057539659      0.029372766127      0.293600329400
  24169.198743706558      0.349033688441      0.023811557656      0.275387522649
```

In the strongest row the mean of xx, yy and zz is 0.478, so before any further broadening σ = 24169.0 eV × (0.478/2e+07) × 1083 Å³/(ħc = 1973.3 eV Å) = 0.0317 Mb, as 1 Å² is 100 Mb. The table's scale differs from the bands' by a constant, and on theirs that row is at 7.31 eV.

With the PAW file's arbitrary constant, the hole changes the energy by (-711.096) − (-758.874) = 47.778 eV, and the lowest empty level is at 1.064 eV. So on the scale with that constant, which isn't the photon's energy, the transitions begin at 48.843 eV. This site stands for Pd2.

### K2CrO4, a competing phase

Within 0.02 Å its space group is P21/c, and its cell of 28 atoms has these vectors in Å, which fix x, y and z: a₁ = (5.8177, 0.0000, -0.0241); a₂ = (0.0000, 7.5676, 0.0000); a₃ = (0.3191, 0.0000, 10.2160). Each atom's number in VASP's tables for this cell (a supercell has its own), its site and its fractional coordinates are:

(This output is printed above, under “NMR shieldings of K2CrPdO5, polymorph S43”.)

(This table is printed above, under “NMR shieldings of K2CrPdO5, polymorph S43”.)

Its holes are made in a supercell of 56 atoms, in which a hole's images lie at least 9.5 Å away. The electron leaves the cell, whose charge a uniform background cancels.

With this electronic permittivity, from r²SCAN for independent particles, the images' energy is 0.554 eV.

(This output is printed above, under “Core-level photoemission of K2CrPdO5, polymorph S43”.)

A hole in O1's 1s shell, on a 2×2×2 mesh. The settings with the hole are below, and then the last cycles without it and with it.

(This output is printed above, under “Core-level photoemission of K2CrPdO5, polymorph S43”.)

The transitions use 720 bands on a 3×3×3 mesh, and are amplified 10000 times. These are VASP's rows round the strongest, with the energy in eV on its own scale and ε₂ along xx, yy and zz, cut of the off-diagonal columns, which aren't used:

```
    514.766855427799      0.000012947636      0.003364969683      0.000004775416
    514.792228785602      0.000204869487      0.053242166130      0.000075443062
    514.817602143406      0.001937690068      0.503557034489      0.000712421763
    514.842975501210      0.010955033250      2.846833962220      0.004021306954
    514.868348859014      0.037022645482      9.620511485590      0.013567872671
    514.893722216817      0.074790675997     19.433842205746      0.027363585875
    514.919095574621      0.090314092032     23.466347304424      0.032987781782
    514.944468932425      0.065191850168     16.937930416862      0.023771364675
    514.969842290228      0.028129523280      7.308105787044      0.010239481313
    514.995215648032      0.007255446543      1.884865737466      0.002636492146
    515.020589005836      0.001118664698      0.290595235800      0.000405790072
    515.045962363640      0.000103102905      0.026781214669      0.000037333988
    515.071335721443      0.000005680389      0.001475390115      0.000002053227
```

In the strongest row the mean of xx, yy and zz is 7.86, so before any further broadening σ = 514.9 eV × (7.86/10000) × 900 Å³/(ħc = 1973.3 eV Å) = 18.5 Mb, as 1 Å² is 100 Mb. The table's scale differs from the bands' by a constant, and on theirs that row is at 0.22 eV.

With the PAW file's arbitrary constant, the hole changes the energy by (-652.638) − (-526.164) = -126.473 eV, and the lowest empty level is at -1.078 eV. So on the scale with that constant, which isn't the photon's energy, the transitions begin at -127.551 eV. This site stands for O1, O4.

A hole in O2's 1s shell, on a 2×2×2 mesh. The settings with the hole are below, and then the last cycles without it and with it.

(This output is printed above, under “Core-level photoemission of K2CrPdO5, polymorph S43”.)

The transitions use 720 bands on a 3×3×3 mesh, and are amplified 10000 times. These are VASP's rows round the strongest, with the energy in eV on its own scale and ε₂ along xx, yy and zz, cut of the off-diagonal columns, which aren't used:

```
    514.808572750216      0.001438542062      0.000287140176      0.000421889272
    514.833916734010      0.024520744888      0.004894428900      0.007190777148
    514.859260717805      0.250147943072      0.049930032825      0.073350736094
    514.884604701599      1.527271768401      0.304843803277      0.447804411828
    514.909948685394      5.580789414884      1.113915879431      1.636180967830
    514.935292669188     12.205021660614      2.436074734015      3.577973249457
    514.960636652983     15.975285380778      3.188567041831      4.682838650981
    514.985980636777     12.514953371032      2.497874542822      3.668183628828
    515.011324620572      5.867912220887      1.171167574463      1.719752555880
    515.036668604366      1.646701137457      0.328657731173      0.482566261978
    515.062012588161      0.276583085613      0.055201123509      0.081045131317
    515.087356571955      0.027804734458      0.005549244831      0.008146640907
    515.112700555750      0.001673002625      0.000333890607      0.000490133469
```

In the strongest row the mean of xx, yy and zz is 7.95, so before any further broadening σ = 515.0 eV × (7.95/10000) × 900 Å³/(ħc = 1973.3 eV Å) = 18.7 Mb, as 1 Å² is 100 Mb. The table's scale differs from the bands' by a constant, and on theirs that row is at 0.26 eV.

With the PAW file's arbitrary constant, the hole changes the energy by (-652.629) − (-526.166) = -126.462 eV, and the lowest empty level is at -1.061 eV. So on the scale with that constant, which isn't the photon's energy, the transitions begin at -127.523 eV. This site stands for O2, O3.

A hole in K1's 1s shell, on a 2×2×2 mesh. The settings with the hole are below, and then the last cycles without it and with it.

```
ENCUT = 450
LREAL = Auto
NBANDS = 210
ISMEAR = 0
SIGMA = 0.03
NELECT = 402.0
METAGGA = R2SCAN
ICORELEVEL = 2
CLNT = 2
CLN = 1
CLL = 0
CLZ = 1

       N       E                     dE             d eps       ncg     rms          rms(c)
DAV:  22    -0.528680769059E+03    0.79345E-04   -0.19014E-04  2518   0.365E-02    0.238E-02
DAV:  23    -0.528680734284E+03    0.34775E-04   -0.26847E-05  1920   0.297E-02
   1 F= -.52868073E+03 E0= -.52868073E+03  d E =-.780588E-21
the core state eigenenergies are
  33-  1s  -3554.6422  2s   -359.1495  2p   -286.1031

       N       E                     dE             d eps       ncg     rms          rms(c)
DAV:  18    -0.544623411178E+03    0.32076E-03   -0.15177E-03  3480   0.901E-02    0.179E-01
DAV:  19    -0.544623383944E+03    0.27234E-04   -0.29014E-04  3040   0.513E-02
   1 F= -.54462338E+03 E0= -.54462338E+03  d E =-.813876E-32
```

The transitions use 720 bands on a 3×3×3 mesh, and are amplified 500000 times. These are VASP's rows round the strongest, with the energy in eV on its own scale and ε₂ along xx, yy and zz, cut of the off-diagonal columns, which aren't used:

```
   3531.088600432068      0.708681192615      0.178807850558      0.855374635031
   3531.113431019503      0.867969291136      0.185228516445      1.041861952413
   3531.138261606940      0.862049494261      0.171491034252      1.121788455707
   3531.163092194376      0.824696195091      0.169906794968      1.012427089965
   3531.187922781811      1.019210344202      0.199712525592      0.809034071948
   3531.212753369247      1.407140572178      0.215357904908      0.622017590527
   3531.237583956683      1.702222468356      0.186035741835      0.493399034425
   3531.262414544119      1.643341067785      0.133519918547      0.448926896359
   3531.287245131555      1.267151859233      0.090169407693      0.506589921473
   3531.312075718991      0.860169542558      0.080772215276      0.645212126334
   3531.336906306427      0.567755094594      0.115399128946      0.767940070282
   3531.361736893863      0.360502185301      0.188917108587      0.766227607847
   3531.386567481299      0.223301055300      0.295582797624      0.637057839813
```

In the strongest row the mean of xx, yy and zz is 0.794, so before any further broadening σ = 3531.2 eV × (0.794/500000) × 900 Å³/(ħc = 1973.3 eV Å) = 0.256 Mb, as 1 Å² is 100 Mb. The table's scale differs from the bands' by a constant, and on theirs that row is at 7.03 eV.

With the PAW file's arbitrary constant, the hole changes the energy by (-544.623) − (-528.681) = -15.943 eV, and the lowest empty level is at 1.025 eV. So on the scale with that constant, which isn't the photon's energy, the transitions begin at -14.917 eV. This site stands for K1.

A hole in K2's 1s shell, on a 2×2×2 mesh. The settings with the hole are below, and then the last cycles without it and with it.

```
ENCUT = 450
LREAL = Auto
NBANDS = 210
ISMEAR = 0
SIGMA = 0.03
NELECT = 402.0
METAGGA = R2SCAN
ICORELEVEL = 2
CLNT = 2
CLN = 1
CLL = 0
CLZ = 1

       N       E                     dE             d eps       ncg     rms          rms(c)
DAV:  35    -0.528713953132E+03    0.36534E-03   -0.10821E-03  3656   0.870E-02    0.355E-01
DAV:  36    -0.528713955656E+03   -0.25239E-05   -0.22872E-04  2568   0.447E-02
   1 F= -.52871396E+03 E0= -.52871396E+03  d E =-.360300E-20
the core state eigenenergies are
  33-  1s  -3553.8524  2s   -358.3737  2p   -285.3258

       N       E                     dE             d eps       ncg     rms          rms(c)
DAV:  21    -0.545535748857E+03    0.12107E-03   -0.44645E-04  3736   0.812E-02    0.866E-02
DAV:  22    -0.545535695145E+03    0.53712E-04   -0.47714E-04  3348   0.571E-02
   1 F= -.54553570E+03 E0= -.54553570E+03  d E =-.497667E-26
```

The transitions use 720 bands on a 3×3×3 mesh, and are amplified 500000 times. These are VASP's rows round the strongest, with the energy in eV on its own scale and ε₂ along xx, yy and zz, cut of the off-diagonal columns, which aren't used:

```
   3537.685312876124      0.180578106312      0.687402058993      0.418899355345
   3537.710149647278      0.186143506848      0.771571351752      0.500376685857
   3537.734986418432      0.172213725896      0.748709181393      0.496963530303
   3537.759823189586      0.166293475575      0.855718758214      0.511747757605
   3537.784659960740      0.178200837716      1.242181019865      0.577651954283
   3537.809496731894      0.177558080716      1.690955081761      0.574125098661
   3537.834333503049      0.148266198806      1.914406916679      0.481925560926
   3537.859170274202      0.122048292160      1.870531587731      0.426945439771
   3537.884007045357      0.133035414423      1.674571618488      0.453098885415
   3537.908843816511      0.162396164646      1.406060152958      0.474660157139
   3537.933680587665      0.163214658627      1.104647624889      0.415114096081
   3537.958517358819      0.132403578480      0.844683277538      0.304279312680
   3537.983354129973      0.107553375108      0.720952781481      0.239654262320
```

In the strongest row the mean of xx, yy and zz is 0.848, so before any further broadening σ = 3537.8 eV × (0.848/500000) × 900 Å³/(ħc = 1973.3 eV Å) = 0.274 Mb, as 1 Å² is 100 Mb. The table's scale differs from the bands' by a constant, and on theirs that row is at 13.62 eV.

With the PAW file's arbitrary constant, the hole changes the energy by (-545.536) − (-528.714) = -16.822 eV, and the lowest empty level is at 1.052 eV. So on the scale with that constant, which isn't the photon's energy, the transitions begin at -15.770 eV. This site stands for K2.

A hole in Cr1's 1s shell, on a 2×2×2 mesh. The settings with the hole are below, and then the last cycles without it and with it.

```
ENCUT = 450
LREAL = Auto
NBANDS = 210
ISMEAR = 0
SIGMA = 0.03
NELECT = 402.0
METAGGA = R2SCAN
ICORELEVEL = 2
CLNT = 3
CLN = 1
CLL = 0
CLZ = 1

       N       E                     dE             d eps       ncg     rms          rms(c)
DAV:  19    -0.528073467178E+03    0.12781E-03   -0.58324E-05  1928   0.310E-02    0.232E-01
DAV:  20    -0.528073422344E+03    0.44834E-04   -0.12015E-05  1920   0.323E-02
   1 F= -.52807342E+03 E0= -.52807342E+03  d E =-.389388E-12
the core state eigenenergies are
  49-  1s  -5930.4684  2s   -684.2058  2p   -578.4220

       N       E                     dE             d eps       ncg     rms          rms(c)
DAV:  17    -0.715521584981E+03    0.96305E-04   -0.88083E-04  3944   0.940E-02    0.581E-02
DAV:  18    -0.715521563537E+03    0.21444E-04   -0.19867E-04  2560   0.544E-02
   1 F= -.71552156E+03 E0= -.71552156E+03  d E =-.129588E-10
```

The transitions use 720 bands on a 3×3×3 mesh, and are amplified 1e+06 times. These are VASP's rows round the strongest, with the energy in eV on its own scale and ε₂ along xx, yy and zz, cut of the off-diagonal columns, which aren't used:

```
   5878.465175759983      0.000122905894      0.018051001533      0.006768616900
   5878.491648390786      0.002313707427      0.154230573602      0.058294165645
   5878.518121021590      0.029074438385      0.754734348176      0.291929130065
   5878.544593652394      0.225724902474      2.128436024631      0.881954483383
   5878.571066283197      1.041672947706      3.530601000873      1.768747549585
   5878.597538914000      2.818849875624      3.667292461496      2.751980634593
   5878.624011544804      4.462098768358      2.755450634554      3.535120812127
   5878.650484175607      4.138757135350      1.740995475328      3.319578932849
   5878.676956806410      2.255465060565      0.879019010944      1.991513559058
   5878.703429437213      0.723711994188      0.299560106873      0.715503847339
   5878.729902068017      0.136829900468      0.062164353808      0.150320027229
   5878.756374698821      0.015228803854      0.007560510418      0.018298746646
   5878.782847329624      0.000995261978      0.000532049304      0.001285061160
```

In the strongest row the mean of xx, yy and zz is 3.58, so before any further broadening σ = 5878.6 eV × (3.58/1e+06) × 900 Å³/(ħc = 1973.3 eV Å) = 0.961 Mb, as 1 Å² is 100 Mb. The table's scale differs from the bands' by a constant, and on theirs that row is at -0.16 eV.

With the PAW file's arbitrary constant, the hole changes the energy by (-715.522) − (-528.073) = -187.448 eV, and the lowest empty level is at -1.866 eV. So on the scale with that constant, which isn't the photon's energy, the transitions begin at -189.314 eV. This site stands for Cr1.

### PdO, a competing phase

Within 0.02 Å its space group is P42/mmc, and its cell of 4 atoms has these vectors in Å, which fix x, y and z: a₁ = (3.0405, 0.0000, 0.0000); a₂ = (0.0000, 3.0405, 0.0000); a₃ = (0.0000, 0.0000, 5.3553). Each atom's number in VASP's tables for this cell (a supercell has its own), its site and its fractional coordinates are:

```
  1 O1    0.50000 0.50000 0.75000
  2 O1    0.50000 0.50000 0.25000
  3 Pd1   0.00000 0.50000 0.50000
  4 Pd1   0.50000 0.00000 0.00000
```

| Site | Atoms in the cell | Neighbours (within 1.2 times either atom's nearest, as they are or scaled by covalent radii, with no atom but hydrogen between; a cation among anions lists only those) |
| --- | --- | --- |
| O1 | 2 | 4 Pd at 2.03 Å |
| Pd1 | 2 | 4 O at 2.03 Å |

Its holes are made in a supercell of 40 atoms, in which a hole's images lie at least 8.7 Å away. It has no gap, so the electron stays in the cell, at the Fermi level.

A hole in O1's 1s shell, on a 5×5×5 mesh. The settings with the hole are below, and then the last cycles without it and with it.

(This output is printed above, under “Core-level photoemission of K2CrPdO5, polymorph S43”.)

The transitions use 480 bands on a 5×5×6 mesh, and are amplified 10000 times. These are VASP's rows round the strongest, with the energy in eV on its own scale and ε₂ along xx, yy and zz, cut of the off-diagonal columns, which aren't used:

```
    522.296041457905      1.091284989375      1.091284989375      2.599047305135
    522.316535030330      1.199319962923      1.199319962923      2.942276933682
    522.337028602755      1.291320709076      1.291320709076      3.113215324142
    522.357522175181      1.394224343686      1.394224343686      3.182280621587
    522.378015747606      1.513577915586      1.513577915586      3.200889985852
    522.398509320031      1.622508410573      1.622508410573      3.143342265435
    522.419002892456      1.695151290031      1.695151290031      3.000387160553
    522.439496464882      1.745354797568      1.745354797568      2.826263145687
    522.459990037307      1.805983868077      1.805983868077      2.652268797088
    522.480483609732      1.872306718955      1.872306718955      2.465514628078
    522.500977182157      1.901902720460      1.901902720460      2.287296683554
    522.521470754583      1.876653115833      1.876653115833      2.149929264064
    522.541964327008      1.835275898640      1.835275898640      2.008691584281
```

In the strongest row the mean of xx, yy and zz is 2.13, so before any further broadening σ = 522.4 eV × (2.13/10000) × 495 Å³/(ħc = 1973.3 eV Å) = 2.79 Mb, as 1 Å² is 100 Mb. The table's scale differs from the bands' by a constant, and on theirs that row is at 7.72 eV.

With the PAW file's arbitrary constant, the hole changes the energy by (-728.888) − (-602.977) = -125.911 eV, and the lowest empty level is at 7.121 eV, with the Fermi level at 7.108. So on the scale with that constant, which isn't the photon's energy, the transitions begin at -125.897 eV. This site stands for O1.

A hole in Pd1's 1s shell, on a 5×5×5 mesh. The settings with the hole are below, and then the last cycles without it and with it.

```
ENCUT = 450
LREAL = Auto
NBANDS = 182
ISMEAR = 0
SIGMA = 0.1
NELECT = 329.0
METAGGA = R2SCAN
ICORELEVEL = 2
CLNT = 2
CLN = 1
CLL = 0
CLZ = 1

       N       E                     dE             d eps       ncg     rms          rms(c)
DAV:  13    -0.601540383489E+03   -0.24798E-04   -0.66793E-04 23755   0.243E-01    0.636E-02
DAV:  14    -0.601540350878E+03    0.32611E-04   -0.18204E-04 13965   0.631E-02
   1 F= -.60154035E+03 E0= -.60152237E+03  d E =-.359595E-01
the core state eigenenergies are
  21-  1s -24261.6237  2s  -3559.4218  2p  -3196.3189  3s   -646.3514  3p   -525.7404
       3d   -334.0853

       N       E                     dE             d eps       ncg     rms          rms(c)
DAV:  22    -0.552796332365E+03    0.10593E-03   -0.96105E-04 23570   0.150E-01    0.463E-02
DAV:  23    -0.552796354209E+03   -0.21844E-04   -0.95431E-05  9815   0.360E-02
   1 F= -.55279635E+03 E0= -.55277398E+03  d E =-.447551E-01
```

The transitions use 480 bands on a 5×5×6 mesh, and are amplified 2e+07 times. These are VASP's rows round the strongest, with the energy in eV on its own scale and ε₂ along xx, yy and zz, cut of the off-diagonal columns, which aren't used:

```
  24184.410237189928      0.417535715849      1.153833742295      0.869177922309
  24184.435670744111      0.433230770885      1.102206910991      0.959882942853
  24184.461104298294      0.477260080219      1.093524839262      0.993577530376
  24184.486537852477      0.573168240047      1.198190869217      0.957677927928
  24184.511971406660      0.705658121731      1.361100524024      0.914265987788
  24184.537404960844      0.817530987350      1.486615810684      0.930945576234
  24184.562838515027      0.848449830353      1.479127606857      0.984175788316
  24184.588272069210      0.780804185035      1.329787621615      0.970804011205
  24184.613705623389      0.678177974684      1.183936910709      0.869160619249
  24184.639139177572      0.633318582915      1.175658076857      0.791011939926
  24184.664572731755      0.644928460348      1.253516827533      0.802733657649
  24184.690006285939      0.624003699570      1.305728189875      0.865305233568
  24184.715439840122      0.557677888271      1.330326437986      0.936729792383
```

In the strongest row the mean of xx, yy and zz is 1.1, so before any further broadening σ = 24184.6 eV × (1.1/2e+07) × 495 Å³/(ħc = 1973.3 eV Å) = 0.0335 Mb, as 1 Å² is 100 Mb. The table's scale differs from the bands' by a constant, and on theirs that row is at 22.83 eV.

With the PAW file's arbitrary constant, the hole changes the energy by (-552.774) − (-601.522) = 48.748 eV, and the lowest empty level is at 6.871 eV, with the Fermi level at 6.868. So on the scale with that constant, which isn't the photon's energy, the transitions begin at 48.751 eV. This site stands for Pd1.

### The spectra

Each is the mean over directions and sites, broadened by a Gaussian of 0.7 eV and a Lorentzian of 0.4 eV. Energies are counted from where the reference's curve first reaches half its greatest height. Two crystals' maxima need not be the same features. So the reference's whole curve is moved, in steps of 0.01 eV up to 4 either way, and scaled, until it fits the other best by least squares, leaving out the last 4 eV. The misfit is the root mean square of what is left, as a share of the curve's own, and the shift is given only where that is under 15%. Transitions are kept up to 20 eV above the lowest empty level, or until bands run out, so an edge with weak low states ends soon after its main peak. A charged cell's images would raise a tightly bound final state by their energy and lower a free one by as much, so they aren't corrected for. The error bar is the largest of the difference between two crystals' image energies, the fit's own uncertainty, taken as half the range of shifts whose misfit is within a tenth of the best, and the spectra's step of 0.05 eV. O's curve in S43 rests only on O1, O4, O5, O6 and O7 (of 7 sites). No edge came from O2, which may differ. A hole on O closes or all but closes the gap in K2CrPdO5, so its charge may spread there. A hole on Cr closes or all but closes the gap in K2CrPdO5, so its charge may spread there. A hole on Pd closes or all but closes the gap in K2CrPdO5, so its charge may spread there.

#### O

The curves' zero, the half height of K2CrO4's, lies at -127.80 eV on the scale with the file's constant. The cross-sections are in Mb per atom.

| Energy (eV) | K2CrPdO5 (S43) | K2CrO4 | PdO |
| --- | --- | --- | --- |
| -2.75 | 0.00783 | 0.0161 | 0.00409 |
| -2.50 | 0.00935 | 0.0188 | 0.00522 |
| -2.25 | 0.0109 | 0.0221 | 0.00633 |
| -2.00 | 0.0126 | 0.0265 | 0.00726 |
| -1.75 | 0.0148 | 0.0326 | 0.00821 |
| -1.50 | 0.0179 | 0.0414 | 0.00926 |
| -1.25 | 0.0218 | 0.0549 | 0.0105 |
| -1.00 | 0.0274 | 0.0781 | 0.012 |
| -0.75 | 0.0363 | 0.125 | 0.0139 |
| -0.50 | 0.0526 | 0.238 | 0.0162 |
| -0.25 | 0.0865 | 0.486 | 0.0193 |
| +0.00 | 0.15 | 0.854 | 0.0234 |
| +0.25 | 0.242 | 1.09 | 0.0291 |
| +0.50 | 0.351 | 0.984 | 0.0374 |
| +0.75 | 0.496 | 0.763 | 0.0502 |
| +1.00 | 0.684 | 0.81 | 0.072 |
| +1.25 | 0.818 | 1.2 | 0.114 |
| +1.50 | 0.81 | 1.61 | 0.201 |
| +1.75 | 0.74 | 1.62 | 0.373 |
| +2.00 | 0.745 | 1.29 | 0.662 |
| +2.25 | 0.828 | 0.892 | 1.03 |
| +2.50 | 0.9 | 0.546 | 1.31 |
| +2.75 | 0.913 | 0.306 | 1.38 |
| +3.00 | 0.868 | 0.174 | 1.28 |
| +3.25 | 0.752 | 0.11 | 1.12 |
| +3.50 | 0.574 | 0.0785 | 0.903 |
| +3.75 | 0.413 | 0.0658 | 0.641 |
| +4.00 | 0.338 | 0.065 | 0.404 |
| +4.25 | 0.318 | 0.0683 | 0.246 |
| +4.50 | 0.28 | 0.0664 | 0.163 |
| +4.75 | 0.212 | 0.0571 | 0.132 |
| +5.00 | 0.155 | 0.0476 | 0.134 |
| +5.25 | 0.13 | 0.0443 | 0.164 |
| +5.50 | 0.131 | 0.0483 | 0.226 |
| +5.75 | 0.148 | 0.0591 | 0.331 |
| +6.00 | 0.182 | 0.0765 | 0.486 |
| +6.25 | 0.234 | 0.105 | 0.662 |
| +6.50 | 0.304 | 0.156 | 0.773 |
| +6.75 | 0.386 | 0.227 | 0.753 |
| +7.00 | 0.473 | 0.309 | 0.641 |
| +7.25 | 0.561 | 0.405 | 0.52 |
| +7.50 | 0.647 | 0.523 | 0.449 |
| +7.75 | 0.72 | 0.653 | 0.446 |
| +8.00 | 0.757 | 0.765 | 0.491 |
| +8.25 | 0.74 | 0.809 | 0.531 |
| +8.50 | 0.687 | 0.775 | 0.521 |
| +8.75 | 0.628 | 0.703 | 0.458 |
| +9.00 | 0.582 | 0.642 | 0.373 |
| +9.25 | 0.552 | 0.601 | 0.293 |
| +9.50 | 0.532 | 0.578 | 0.24 |
| +9.75 | 0.52 | 0.571 | 0.223 |
| +10.00 | 0.523 | 0.579 | 0.237 |
| +10.25 | 0.536 | 0.602 | 0.268 |
| +10.50 | 0.548 | 0.633 | 0.297 |
| +10.75 | 0.56 | 0.651 | 0.319 |
| +11.00 | 0.57 | 0.643 | 0.341 |
| +11.25 | 0.568 | 0.619 | 0.367 |
| +11.50 | 0.541 | 0.577 | 0.4 |
| +11.75 | 0.491 | 0.511 | 0.447 |
| +12.00 | 0.437 | 0.426 | 0.503 |
| +12.25 | 0.395 | 0.349 | 0.547 |
| +12.50 | 0.366 | 0.296 | 0.579 |
| +12.75 | 0.348 | 0.273 | 0.617 |
| +13.00 | 0.34 | 0.274 | 0.67 |
| +13.25 | 0.34 | 0.296 | 0.746 |
| +13.50 | 0.345 | 0.331 | 0.855 |
| +13.75 | 0.353 | 0.371 | 0.985 |
| +14.00 | 0.364 | 0.412 | 1.08 |
| +14.25 | 0.383 | 0.451 | 1.06 |
| +14.50 | 0.411 | 0.481 | 0.917 |
| +14.75 | 0.447 | 0.501 | 0.742 |
| +15.00 | 0.477 | 0.518 | 0.609 |
| +15.25 | 0.485 | 0.539 | 0.533 |
| +15.50 | 0.471 | 0.561 | 0.501 |
| +15.75 | 0.449 | 0.565 | 0.497 |
| +16.00 | 0.433 | 0.539 | 0.505 |
| +16.25 | 0.427 | 0.492 | 0.518 |
| +16.50 | 0.437 | 0.438 | 0.535 |
| +16.75 | 0.461 | 0.392 | 0.553 |
| +17.00 | 0.486 | 0.362 | 0.571 |
| +17.25 | 0.501 | 0.342 | 0.598 |
| +17.50 | 0.503 | 0.328 | 0.637 |
| +17.75 | 0.493 | 0.323 | 0.664 |
| +18.00 | 0.471 | 0.326 | 0.652 |
| +18.25 | 0.443 | 0.327 | 0.602 |
| +18.50 | 0.422 | 0.32 | 0.542 |
| +18.75 | 0.416 | 0.308 | 0.498 |
| +19.00 | 0.42 | 0.298 | 0.471 |
| +19.25 |  |  | 0.453 |
| +19.50 |  |  | 0.437 |
| +19.75 |  |  | 0.419 |
| +20.00 |  |  | 0.395 |
| +20.25 |  |  | 0.371 |
| +20.50 |  |  | 0.348 |
| +20.75 |  |  | 0.321 |

#### K

The curves' zero, the half height of K2CrO4's, lies at -10.07 eV on the scale with the file's constant. The cross-sections are in Mb per atom.

| Energy (eV) | K2CrPdO5 (S43) | K2CrO4 |
| --- | --- | --- |
| -8.85 | 0 | 0 |
| -8.60 | 0 | 0 |
| -8.35 | 0 | 0 |
| -8.10 | 0.000121 | 0 |
| -7.85 | 0.000148 | 0 |
| -7.60 | 0.000191 | 0.000153 |
| -7.35 | 0.000242 | 0.000197 |
| -7.10 | 0.000316 | 0.000253 |
| -6.85 | 0.000441 | 0.000343 |
| -6.60 | 0.000667 | 0.000509 |
| -6.35 | 0.00116 | 0.000859 |
| -6.10 | 0.00214 | 0.00159 |
| -5.85 | 0.00363 | 0.00276 |
| -5.60 | 0.00507 | 0.0039 |
| -5.35 | 0.00575 | 0.00446 |
| -5.10 | 0.00565 | 0.0047 |
| -4.85 | 0.00538 | 0.00503 |
| -4.60 | 0.00539 | 0.00537 |
| -4.35 | 0.00561 | 0.00602 |
| -4.10 | 0.00588 | 0.00736 |
| -3.85 | 0.00618 | 0.00852 |
| -3.60 | 0.00651 | 0.00849 |
| -3.35 | 0.00696 | 0.0079 |
| -3.10 | 0.00808 | 0.0077 |
| -2.85 | 0.0105 | 0.00776 |
| -2.60 | 0.0139 | 0.00816 |
| -2.35 | 0.0168 | 0.00949 |
| -2.10 | 0.0187 | 0.0118 |
| -1.85 | 0.0203 | 0.0148 |
| -1.60 | 0.0218 | 0.0177 |
| -1.35 | 0.024 | 0.0206 |
| -1.10 | 0.0283 | 0.0243 |
| -0.85 | 0.0354 | 0.0301 |
| -0.60 | 0.0445 | 0.0378 |
| -0.35 | 0.0542 | 0.0475 |
| -0.10 | 0.0646 | 0.0598 |
| +0.15 | 0.0763 | 0.0748 |
| +0.40 | 0.0871 | 0.0898 |
| +0.65 | 0.0946 | 0.102 |
| +0.90 | 0.0985 | 0.11 |
| +1.15 | 0.099 | 0.113 |
| +1.40 | 0.0962 | 0.109 |
| +1.65 | 0.0908 | 0.0999 |
| +1.90 | 0.0843 | 0.0878 |
| +2.15 | 0.0784 | 0.0767 |
| +2.40 | 0.0741 | 0.0681 |
| +2.65 | 0.0714 | 0.0616 |
| +2.90 | 0.0706 | 0.0567 |
| +3.15 | 0.0718 | 0.0538 |
| +3.40 | 0.0741 | 0.0532 |
| +3.65 | 0.0762 | 0.0542 |
| +3.90 | 0.0776 | 0.0572 |
| +4.15 | 0.0784 | 0.0627 |
| +4.40 | 0.0789 | 0.0704 |
| +4.65 | 0.079 | 0.0805 |
| +4.90 | 0.0796 | 0.0925 |
| +5.15 | 0.0811 | 0.104 |
| +5.40 | 0.0839 | 0.112 |
| +5.65 | 0.0874 | 0.117 |
| +5.90 | 0.0915 | 0.121 |
| +6.15 | 0.0957 | 0.123 |
| +6.40 | 0.0983 | 0.126 |
| +6.65 | 0.0976 | 0.127 |
| +6.90 | 0.0945 | 0.124 |
| +7.15 | 0.0911 | 0.116 |
| +7.40 | 0.0881 | 0.103 |
| +7.65 | 0.0844 | 0.0882 |
| +7.90 | 0.0798 | 0.0764 |
| +8.15 | 0.0749 | 0.0684 |
| +8.40 | 0.0705 | 0.0633 |
| +8.65 | 0.0671 | 0.0597 |
| +8.90 | 0.0648 | 0.057 |
| +9.15 | 0.0635 | 0.0544 |
| +9.40 | 0.0634 | 0.0521 |
| +9.65 | 0.0642 | 0.0507 |
| +9.90 | 0.0649 | 0.0496 |
| +10.15 | 0.0644 | 0.0481 |
| +10.40 | 0.0627 | 0.047 |
| +10.65 | 0.0603 | 0.0467 |
| +10.90 | 0.0575 | 0.0468 |
| +11.15 | 0.0546 | 0.0466 |
| +11.40 | 0.052 | 0.0465 |
| +11.65 | 0.0496 | 0.0463 |
| +11.90 | 0.0472 | 0.0458 |
| +12.15 | 0.0451 | 0.0447 |
| +12.40 | 0.0436 | 0.0434 |
| +12.65 | 0.0426 | 0.0425 |
| +12.90 | 0.042 | 0.042 |
| +13.15 |  | 0.0415 |

#### Cr

The curves' zero, the half height of K2CrO4's, lies at -188.07 eV on the scale with the file's constant. The cross-sections are in Mb per atom.

| Energy (eV) | K2CrPdO5 (S43) | K2CrO4 |
| --- | --- | --- |
| -4.25 | 0.000213 | 0.000333 |
| -4.00 | 0.000243 | 0.000372 |
| -3.75 | 0.000272 | 0.000418 |
| -3.50 | 0.000306 | 0.000474 |
| -3.25 | 0.000356 | 0.000541 |
| -3.00 | 0.000412 | 0.000624 |
| -2.75 | 0.000474 | 0.000728 |
| -2.50 | 0.000547 | 0.00086 |
| -2.25 | 0.000639 | 0.00103 |
| -2.00 | 0.000757 | 0.00127 |
| -1.75 | 0.000915 | 0.0016 |
| -1.50 | 0.00114 | 0.00207 |
| -1.25 | 0.00147 | 0.00278 |
| -1.00 | 0.002 | 0.00394 |
| -0.75 | 0.00283 | 0.00614 |
| -0.50 | 0.00427 | 0.0112 |
| -0.25 | 0.00724 | 0.0237 |
| +0.00 | 0.0134 | 0.05 |
| +0.25 | 0.0237 | 0.0833 |
| +0.50 | 0.0372 | 0.0953 |
| +0.75 | 0.0505 | 0.0726 |
| +1.00 | 0.0584 | 0.0393 |
| +1.25 | 0.0558 | 0.0182 |
| +1.50 | 0.0435 | 0.00905 |
| +1.75 | 0.0289 | 0.00546 |
| +2.00 | 0.0186 | 0.00379 |
| +2.25 | 0.0145 | 0.00279 |
| +2.50 | 0.0143 | 0.00209 |
| +2.75 | 0.0136 | 0.00163 |
| +3.00 | 0.0104 | 0.00137 |
| +3.25 | 0.00637 | 0.00127 |
| +3.50 | 0.00364 | 0.00123 |
| +3.75 | 0.00229 | 0.00114 |
| +4.00 | 0.00174 | 0.000961 |
| +4.25 | 0.00154 | 0.000778 |
| +4.50 | 0.00153 | 0.000662 |
| +4.75 | 0.00165 | 0.000617 |
| +5.00 | 0.0019 | 0.000622 |
| +5.25 | 0.00225 | 0.000667 |
| +5.50 | 0.00271 | 0.000752 |
| +5.75 | 0.00331 | 0.000902 |
| +6.00 | 0.00409 | 0.00112 |
| +6.25 | 0.00493 | 0.00136 |
| +6.50 | 0.00559 | 0.00149 |
| +6.75 | 0.00587 | 0.00189 |
| +7.00 | 0.0058 | 0.00258 |
| +7.25 | 0.00551 | 0.00368 |
| +7.50 | 0.00521 | 0.00515 |
| +7.75 | 0.00495 | 0.00664 |
| +8.00 | 0.00476 | 0.00769 |
| +8.25 | 0.00467 | 0.00817 |
| +8.50 | 0.00471 | 0.0083 |
| +8.75 | 0.0048 | 0.00817 |
| +9.00 | 0.00484 | 0.00785 |
| +9.25 | 0.00474 | 0.0074 |
| +9.50 | 0.00463 | 0.00695 |
| +9.75 | 0.00464 | 0.00653 |
| +10.00 | 0.00473 | 0.00606 |
| +10.25 | 0.00473 | 0.00558 |
| +10.50 | 0.00462 | 0.00533 |
| +10.75 | 0.00444 | 0.00551 |
| +11.00 | 0.00425 | 0.00596 |
| +11.25 | 0.0041 | 0.00627 |
| +11.50 | 0.00409 | 0.00615 |
| +11.75 | 0.00428 | 0.00576 |
| +12.00 | 0.00469 | 0.00543 |
| +12.25 | 0.00527 | 0.00536 |
| +12.50 | 0.00608 | 0.00563 |
| +12.75 | 0.00727 | 0.00629 |
| +13.00 | 0.00904 | 0.00734 |
| +13.25 | 0.0114 | 0.00872 |
| +13.50 | 0.0143 | 0.0103 |
| +13.75 | 0.0172 | 0.0122 |
| +14.00 | 0.0196 | 0.0149 |
| +14.25 | 0.0215 | 0.0187 |
| +14.50 | 0.0237 | 0.0239 |
| +14.75 | 0.027 | 0.0303 |
| +15.00 | 0.0315 | 0.0361 |
| +15.25 | 0.0365 | 0.0401 |
| +15.50 | 0.0407 | 0.0428 |
| +15.75 | 0.0441 | 0.0449 |
| +16.00 | 0.0464 | 0.047 |
| +16.25 | 0.0473 | 0.0498 |
| +16.50 | 0.047 | 0.0525 |
| +16.75 | 0.0468 | 0.0532 |
| +17.00 | 0.0473 | 0.0517 |
| +17.25 | 0.0484 | 0.0492 |
| +17.50 | 0.0487 | 0.0461 |
| +17.75 | 0.0471 |  |
| +18.00 | 0.044 |  |
| +18.25 | 0.0406 |  |

#### Pd

The curves' zero, the half height of PdO's, lies at 62.95 eV on the scale with the file's constant. The cross-sections are in Mb per atom.

| Energy (eV) | K2CrPdO5 (S43) | PdO |
| --- | --- | --- |
| -17.20 | 0.000022 | 0 |
| -16.95 | 0.0000262 | 0 |
| -16.70 | 0.0000313 | 0 |
| -16.45 | 0.0000377 | 0 |
| -16.20 | 0.0000462 | 0 |
| -15.95 | 0.0000584 | 0 |
| -15.70 | 0.000077 | 0.0000249 |
| -15.45 | 0.000109 | 0.0000349 |
| -15.20 | 0.000172 | 0.000053 |
| -14.95 | 0.000322 | 0.0000761 |
| -14.70 | 0.000669 | 0.000113 |
| -14.45 | 0.00125 | 0.00018 |
| -14.20 | 0.00175 | 0.0003 |
| -13.95 | 0.00173 | 0.000493 |
| -13.70 | 0.00136 | 0.000741 |
| -13.45 | 0.00107 | 0.000976 |
| -13.20 | 0.000919 | 0.00112 |
| -12.95 | 0.00081 | 0.00113 |
| -12.70 | 0.00079 | 0.00105 |
| -12.45 | 0.000961 | 0.00089 |
| -12.20 | 0.00135 | 0.000684 |
| -11.95 | 0.00178 | 0.000504 |
| -11.70 | 0.00196 | 0.000414 |
| -11.45 | 0.00179 | 0.000433 |
| -11.20 | 0.00146 | 0.000563 |
| -10.95 | 0.00111 | 0.000821 |
| -10.70 | 0.000814 | 0.00124 |
| -10.45 | 0.000609 | 0.00187 |
| -10.20 | 0.000516 | 0.00289 |
| -9.95 | 0.000544 | 0.00458 |
| -9.70 | 0.000701 | 0.0068 |
| -9.45 | 0.00102 | 0.00844 |
| -9.20 | 0.00156 | 0.00831 |
| -8.95 | 0.00241 | 0.00672 |
| -8.70 | 0.00367 | 0.00496 |
| -8.45 | 0.0054 | 0.00389 |
| -8.20 | 0.00747 | 0.00366 |
| -7.95 | 0.00928 | 0.00409 |
| -7.70 | 0.0101 | 0.00474 |
| -7.45 | 0.00986 | 0.00514 |
| -7.20 | 0.009 | 0.00503 |
| -6.95 | 0.0079 | 0.00447 |
| -6.70 | 0.00692 | 0.00372 |
| -6.45 | 0.0063 | 0.00307 |
| -6.20 | 0.00595 | 0.00266 |
| -5.95 | 0.00565 | 0.00249 |
| -5.70 | 0.00535 | 0.00252 |
| -5.45 | 0.0051 | 0.00265 |
| -5.20 | 0.00488 | 0.00287 |
| -4.95 | 0.00462 | 0.00319 |
| -4.70 | 0.0044 | 0.00357 |
| -4.45 | 0.00427 | 0.00395 |
| -4.20 | 0.00427 | 0.00445 |
| -3.95 | 0.0044 | 0.00508 |
| -3.70 | 0.00462 | 0.00557 |
| -3.45 | 0.0049 | 0.00574 |
| -3.20 | 0.00523 | 0.00571 |
| -2.95 | 0.00564 | 0.00567 |
| -2.70 | 0.00615 | 0.00571 |
| -2.45 | 0.00664 | 0.00586 |
| -2.20 | 0.00697 | 0.00616 |
| -1.95 | 0.00724 | 0.00661 |
| -1.70 | 0.00763 | 0.00711 |
| -1.45 | 0.00812 | 0.00749 |
| -1.20 | 0.00848 | 0.00773 |
| -0.95 | 0.00845 | 0.00801 |
| -0.70 | 0.00816 | 0.00852 |
| -0.45 | 0.00797 | 0.00941 |
| -0.20 | 0.0081 | 0.0106 |
| +0.05 | 0.00845 | 0.0119 |
| +0.30 | 0.00888 | 0.0134 |
| +0.55 | 0.00945 | 0.015 |
| +0.80 | 0.0103 | 0.0168 |
| +1.05 | 0.0116 | 0.0183 |
| +1.30 | 0.013 | 0.0197 |
| +1.55 | 0.0144 | 0.0214 |
| +1.80 | 0.0155 | 0.0229 |
| +2.05 | 0.0162 | 0.0228 |
| +2.30 | 0.0165 | 0.0208 |
| +2.55 | 0.0167 | 0.0178 |
| +2.80 | 0.0167 | 0.0152 |
| +3.05 | 0.0168 | 0.0138 |
| +3.30 | 0.0167 | 0.0133 |
| +3.55 | 0.0162 | 0.013 |
| +3.80 | 0.0149 | 0.0125 |
| +4.05 | 0.0131 | 0.0118 |
| +4.30 | 0.0113 | 0.0111 |
| +4.55 | 0.00998 | 0.0106 |

| Element | Phase | Reference | Up to five most prominent maxima, in eV (height in Mb) | Misfit to the reference (%) | Shift that aligns them (eV) |
| --- | --- | --- | --- | --- | --- |
| O | K2CrPdO5 (S43) | K2CrO4 | +1.3 (0.831), +2.7 (0.915), +8.0 (0.758), +15.2 (0.485), +17.4 (0.504) | 38.4 | shapes differ |
| O | K2CrO4 | K2CrO4 | +0.3 (1.1), +1.6 (1.67), +8.2 (0.809), +10.8 (0.651), +15.6 (0.567) | the reference |  |
| O | PdO | K2CrO4 | +2.7 (1.38), +6.6 (0.781), +8.3 (0.534), +14.1 (1.09), +17.8 (0.665) | 59.8 | shapes differ |
| K | K2CrPdO5 (S43) | K2CrO4 | +1.0 (0.0992), +6.5 (0.0984) | 17.8 | shapes differ |
| K | K2CrO4 | K2CrO4 | +1.1 (0.113), +6.6 (0.127) | the reference |  |
| Cr | K2CrPdO5 (S43) | K2CrO4 | +1.1 (0.0588), +6.8 (0.00588), +17.4 (0.0488) | 30.5 | shapes differ |
| Cr | K2CrO4 | K2CrO4 | +0.5 (0.0959), +8.5 (0.0083), +16.7 (0.0532) | the reference |  |
| Pd | K2CrPdO5 (S43) | PdO | -14.1 (0.00181), -11.7 (0.00196), -7.6 (0.0101), -1.1 (0.00851), +3.1 (0.0168) | 15.7 | shapes differ |
| Pd | PdO | PdO | -13.0 (0.00114), -9.3 (0.00863), -7.4 (0.00516), +1.9 (0.0231) | the reference |  |

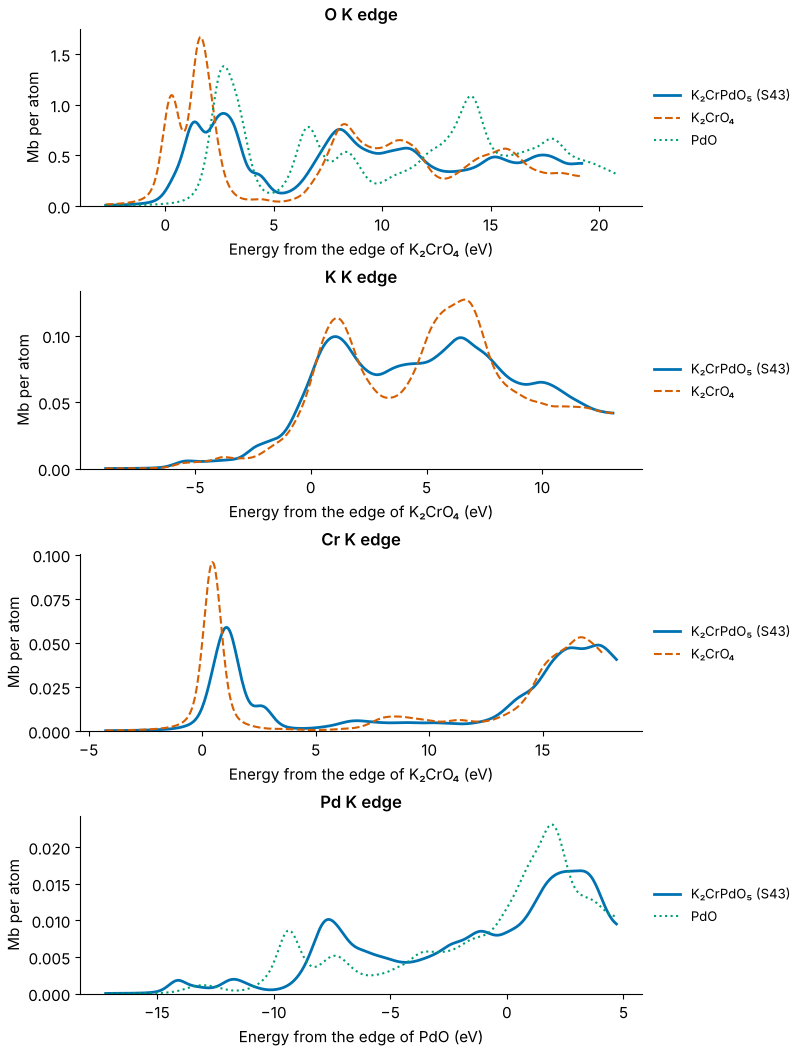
The K edges of a powder of K2CrPdO5 (S43) and of its competing phases, with a whole core hole, in r²SCAN. Lines are broadened by a Gaussian of 0.7 eV and a Lorentzian of 0.4 eV. The hole's lifetime isn't included, and would blur a heavy element's edge much more.

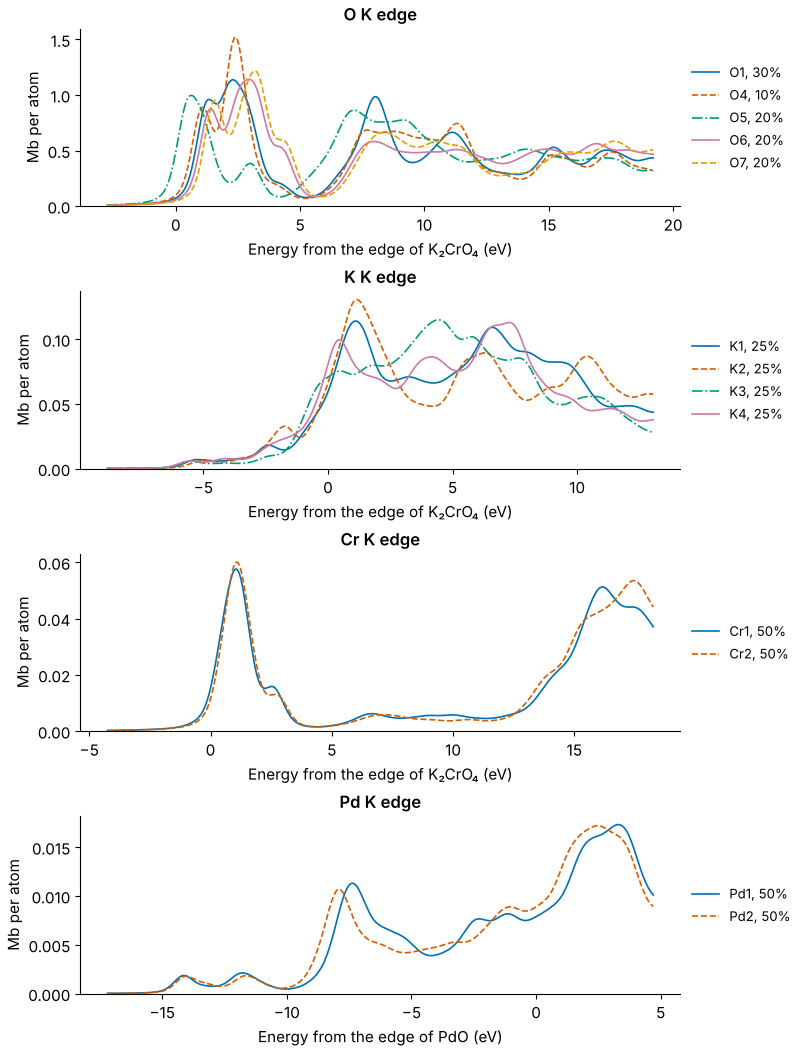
The K edges of single sites of K2CrPdO5 (S43), each with the share of the element's atoms that it stands for.


Each is the whole time from the start to the converged result. Like runs can differ several times over from one machine to another.

```
```

## Surface energies, cleavage and equilibrium shape of K₂CrPdO₅, polymorph S43

### Set-up

The slabs are cut from polymorph S43, as DFT relaxed it. Miller indices refer to the conventional P2_1/m cell with a = 7.180, b = 5.441 and c = 13.857 Å, α = 90.0°, β = 90.5° and γ = 90.0°.

A face's energy γ is what it costs to make a unit of its area, found from a slab with two faces: γ = (E_slab − N e_crystal)/2A, where the slab has N atoms and A is the area of one side. It sets which faces a crystal shows, where it cleaves, and how much small particles or thin films pay for their surface.

The many faces and cuts are ranked first in PET-MAD, an open machine-learned potential trained on r²SCAN, with the D3 dispersion correction added. D3 alone treats Cr as Cu and Pd as Ag. The faces tried are the lattice's densest planes and those whose planes of atoms lie furthest apart. Each is cut between every two planes of atoms, through a plane whose atoms can be shared between the two sides, and along the path that breaks the weakest bonds, which needn't be flat. Every slab has the crystal's own composition. The lowest cuts are relaxed with their middle held, first in their own symmetry and then after a random shake of 0.1 Å.

### The ranking in PET-MAD

| Face | Spacing of lattice planes (Å) | Widest empty space between planes of atoms (Å) | Faces of its kind, with their opposites |
| --- | --- | --- | --- |
| (001) | 13.86 | 0.91 | 2 |
| (100) | 7.18 | 0.83 | 2 |
| (1 0 −1) | 6.40 | 1.05 | 2 |
| (101) | 6.36 | 0.89 | 2 |
| (010) | 5.44 | 1.35 | 2 |
| (011) | 5.06 | 0.54 | 4 |
| (1 0 −2) | 5.01 | 0.69 | 2 |
| (102) | 4.97 | 0.75 | 2 |
| (110) | 4.34 | 0.37 | 4 |
| (012) | 4.28 | 0.41 | 4 |

For the cuts that were relaxed the program returned the following, with energies in J/m². Each relaxation has at most 90 steps, and a shake is kept only if it gains over 0.02 J/m² and 4%. A result is rejected if an atom moves over 3 Å, atoms come too close, the slab swells by 2.4 Å or its surface energy falls below −0.03 J/m², which may also drop a real reconstruction. Broken bonds are counted for one surface cell, whose area is given. A bond's cutoff is put in the widest gap among that pair's distances in the crystal, between 1.15 and 1.4 times the shortest, which gives 2.08 Å for Cr–O, 3.19 Å for K–O and 2.50 Å for Pd–O.

| Face | Atoms | Area (Å²) | Like sides | Broken bonds | Largest move (Å) | As cut | Relaxed | Shaken |
| --- | --- | --- | --- | --- | --- | --- | --- | --- |
| (001) | 36 | 39.1 | yes | 6 K–O | 0.10 | 0.500 | 0.473 | 0.473 |
| (101) | 72 | 85.2 | yes | 18 K–O | 0.56 | 0.624 | 0.498 | 0.498 |
| (100) | 72 | 75.4 | yes | 16 K–O | 1.21 | 0.747 | 0.536 | 0.536 |
| (101) | 72 | 85.2 | yes | 22 K–O | 0.63 | 0.724 | 0.539 | 0.539 |
| (001) | 36 | 39.1 | yes | 10 K–O | 0.17 | 0.616 | 0.585 | 0.585 |
| (101) | 144 | 170.4 | no | 42 K–O | 1.01 | 0.872 | 0.605 (cut to 40 steps, as more were rejected) | rejected |
| (101) | 72 | 85.2 | no | 20 K–O | 0.69 | 0.887 | 0.655 | 0.655 |
| (1 0 −1) | 72 | 84.6 | yes | 20 K–O | 0.63 | 0.925 | 0.676 | 0.676 |
| (1 0 −2) | 72 | 108.1 | yes | 26 K–O | 0.58 | 0.881 | 0.712 | 0.712 |
| (001) | 36 | 39.1 | no | 6 K–O, 2 Pd–O | 0.42 | 0.873 | 0.747 | 0.741 |
| (102) | 72 | 109.0 | yes | 28 K–O | 0.63 | 0.894 | 0.800 | 0.800 |
| (101) | 72 | 85.2 | yes | 16 K–O, 4 Pd–O | 1.24 | 1.031 | 0.805 | 0.797 |
| (012) | 108 | 126.5 | yes | 20 K–O, 6 Pd–O | 0.84 | 1.030 | 0.832 | 0.832 |
| (012) | 108 | 126.5 | yes | 20 K–O, 6 Pd–O | 0.97 | 1.047 | 0.835 | 0.834 |
| (012) | 108 | 126.5 | no | 6 Pd–O, 20 K–O | 2.65 | 1.067 | 0.837 | 0.835 |
| (012) | 108 | 126.5 | no | 20 K–O, 6 Pd–O | 1.63 | 1.073 | 0.846 | 0.846 |
| (100) | 72 | 75.4 | yes | 26 K–O | 0.87 | 1.285 | 0.872 | 0.872 |
| (010) | 72 | 99.5 | yes | 16 K–O, 4 Pd–O, 2 Cr–O | 2.03 | 1.745 | 0.910 | 0.910 |
| (110) | 108 | 124.8 | yes | 26 K–O, 6 Pd–O | 0.68 | 1.046 | 0.922 | 0.922 |
| (110) | 108 | 124.8 | yes | 22 K–O, 6 Pd–O | 1.12 | 1.075 | 0.931 | 0.931 |
| (010) | 72 | 99.5 | no | 16 K–O, 1 Cr–O, 5 Pd–O | 2.40 | 1.490 | 0.942 | 0.942 |
| (100) | 72 | 75.4 | yes | 20 K–O | 0.48 | 1.171 | 0.942 | 0.942 |
| (011) | 72 | 106.9 | yes | 18 K–O, 6 Pd–O | 0.98 | 1.161 | 0.944 | 0.943 |
| (102) | 72 | 109.0 | yes | 22 K–O, 4 Pd–O | 1.08 | 1.192 | 0.969 | 0.969 |
| (110) | 108 | 124.8 | no | 22 K–O, 6 Pd–O | 1.10 | 1.151 | 0.970 | 0.967 |
| (010) | 72 | 99.5 | yes | 16 K–O, 6 Pd–O | 1.28 | 1.212 | 0.973 | 0.972 |
| (010) | 72 | 99.5 | yes | 16 K–O, 6 Pd–O | 0.83 | 1.210 | 0.979 | 0.978 |
| (010) | 72 | 99.5 | no | 16 K–O, 5 Pd–O, 1 Cr–O | 2.34 | 1.509 | 0.995 | 0.969 |
| (102) | 72 | 109.0 | yes | 28 K–O | 0.37 | 1.086 | 1.012 | 1.012 |
| (011) | 72 | 106.9 | yes | 18 K–O, 6 Pd–O | 1.00 | 1.244 | 1.021 | 1.011 |
| (011) | 72 | 106.9 | yes | 6 Pd–O, 18 K–O | 1.19 | 1.174 | 1.030 | 1.030 |
| (100) | 72 | 75.4 | no | 16 K–O, 1 Cr–O | 1.63 | 1.385 | 1.115 | 1.115 |
| (110) | 108 | 124.8 | yes | 2 Cr–O, 18 K–O, 4 Pd–O | 0.84 | 1.436 | 1.134 | 1.133 |
| (100) | 72 | 75.4 | yes | 8 Pd–O, 10 K–O | 2.60 | 1.651 | 1.151 (cut to 40 steps, as more were rejected) | rejected |
| (102) | 72 | 109.0 | no | 24 K–O, 1 Cr–O, 2 Pd–O | 1.44 | 1.639 | 1.171 | 1.150 |
| (1 0 −2) | 144 | 216.3 | no | 50 K–O, 2 Cr–O, 4 Pd–O | 0.97 | 1.527 | 1.266 | 1.246 |
| (1 0 −2) | 72 | 108.1 | no | 25 K–O, 1 Cr–O, 2 Pd–O | 0.97 | 1.527 | 1.266 | 1.243 |
| (102) | 72 | 109.0 | no | 2 Cr–O, 20 K–O, 2 Pd–O | 1.41 | 1.721 | 1.272 | 1.265 |
| (100) | 72 | 75.4 | yes | 8 Pd–O, 10 K–O | 0.83 | 1.803 | 1.273 | 1.265 |
| (011) | 72 | 106.9 | yes | 18 K–O, 4 Pd–O, 2 Cr–O | 1.44 | 1.743 | 1.325 | 1.324 |
| (1 0 −1) | 72 | 84.6 | no | 22 K–O, 1 Cr–O | 1.72 | 1.710 | 1.342 (cut to 40 steps, as more were rejected) | rejected |
| (011) | 72 | 106.9 | yes | 4 Pd–O, 2 Cr–O, 18 K–O | 1.02 | 1.790 | 1.380 | 1.379 |
| (102) | 72 | 109.0 | no | 20 K–O, 2 Cr–O, 2 Pd–O | 2.52 | 1.714 | 1.386 | 1.376 |
| (1 0 −1) | 72 | 84.6 | no | 17 K–O, 1 Cr–O, 4 Pd–O | 1.83 | 1.895 | 1.400 | 1.393 |
| (011) | 72 | 106.9 | no | 4 Pd–O, 2 Cr–O, 18 K–O | 1.11 | 1.771 | 1.404 (cut to 40 steps, as more were rejected) | rejected |
| (1 0 −1) | 72 | 84.6 | yes | 2 Cr–O, 6 K–O, 4 Pd–O | 2.07 | 2.093 | 1.764 | 1.424 |
| (1 0 −2) | 72 | 108.1 | yes | 2 Cr–O, 4 Pd–O, 8 K–O | 1.75 | 2.125 | 1.537 | 1.534 |
| (1 0 −1) | 72 | 84.6 | no | 2 Cr–O, 15 K–O, 3 Pd–O | 1.35 | 2.087 | 1.565 | 1.560 |
| (100) | 72 | 75.4 | no | 10 K–O, 2 Cr–O | 1.08 | 1.787 | 1.569 | rejected |
| (102) | 72 | 109.0 | yes | 18 K–O, 4 Pd–O, 2 Cr–O | 0.94 | 1.965 | 1.714 | 1.709 |
| (110) | 108 | 124.8 | yes | 4 Cr–O, 20 K–O, 4 Pd–O | 1.10 | 2.385 | 1.762 | 1.761 |
| (001) | 36 | 39.1 | yes | 2 Cr–O, 4 K–O | 1.18 | 2.987 | 1.965 | 1.965 |
| (012) | 108 | 126.5 | yes | 2 Pd–O, 24 K–O, 6 Cr–O | 2.42 | 3.004 | 2.074 (cut to 40 steps, as more were rejected) | rejected |
| (001) | 36 | 39.1 | yes | 2 Cr–O, 2 K–O | 0.85 | 2.979 | 2.168 | 2.168 |

A face's best cut is its lowest, though a tie within 5% goes to one with like sides, and then to the one with fewest atoms.

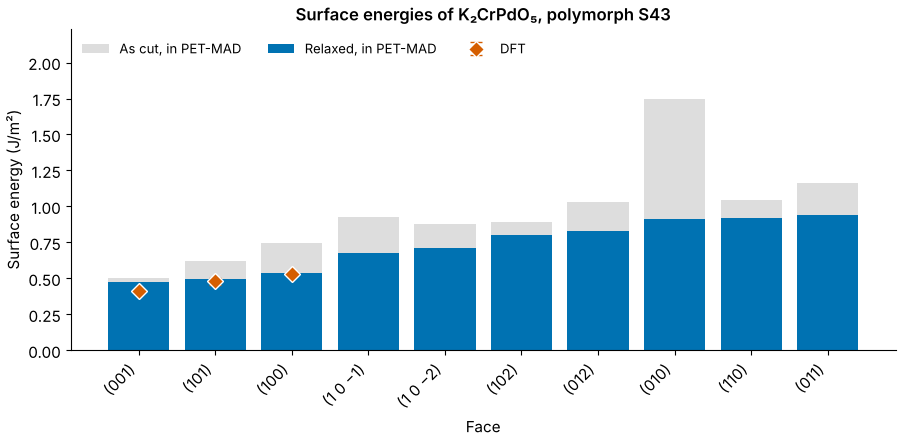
The energy of each face's best cut, before and after relaxing in PET-MAD, and in DFT for the faces that were run there, with their numerical errors where those are larger than the markers.

### The equilibrium shape

By Wulff's construction, the shape of least surface energy for its volume has each face at a distance from the centre in proportion to its γ. A face whose plane lies outside the others' doesn't appear. Where a slab's sides differ, both get their mean energy.

| Face | γ (J/m²) | Share of the area |
| --- | --- | --- |
| (001) | 0.473 | 30% |
| (101) | 0.498 | 20% |
| (100) | 0.536 | 19% |
| (1 0 −1) | 0.676 | 2% |
| (1 0 −2) | 0.712 | none |
| (102) | 0.800 | none |
| (012) | 0.832 | 16% |
| (010) | 0.910 | 6% |
| (110) | 0.922 | 7% |
| (011) | 0.944 | none |

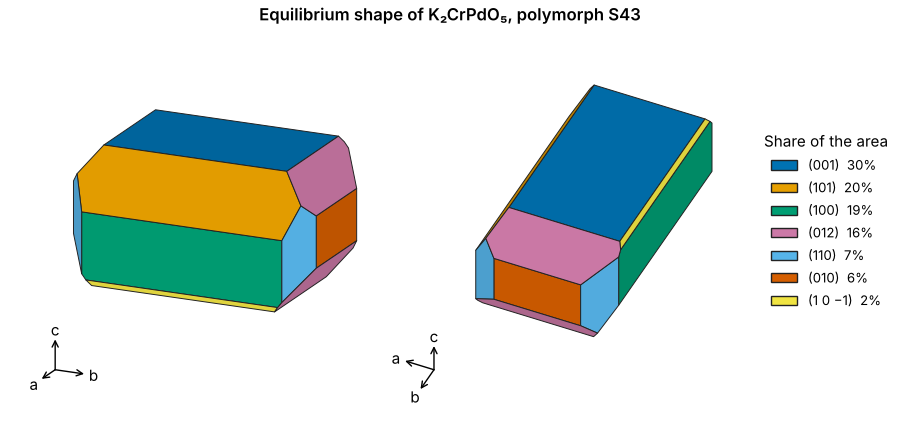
The equilibrium shape by Wulff's construction from PET-MAD's surface energies, seen from two directions. Faces that symmetry makes equal share a colour with their opposites, and the arrows are the cell's edges.

The mean over the area is Σ share × γ = 0.609 J/m², and the faces' spread about it is 28% of that. With the distances in units of γ, the shape has an area of 7.547 and a volume of 1.533, so its shape factor A/V^(2/3) is 5.68, against (36π)^(1/3) = 4.84 for a sphere. The crystal has 15.04 Å³ an atom, so a particle whose volume is that of a cube of side L has a surface energy per atom of 38.02 meV/Å² × 5.68 × 15.04 Å³/L, which is 65 meV for 5 nm, 16 meV for 20 nm and 3 meV for 100 nm.

### Slabs in DFT

The faces (001), (101) and (100) are calculated in r²SCAN+rVV10, in VASP with a 600 eV cutoff. Each run starts from PET-MAD's slab. After each DFT point, the next geometry is the least of PET-MAD's energy with its slope corrected to DFT's forces, within 0.2 Å.

#### The (001) face

The slab has 36 atoms in 1 repeat of the crystal, and as cut is 14.3 Å thick between its outermost atoms, with 15.6 Å of vacuum. Its surface cell is 5.441 by 7.180 Å at 90.0°, with an area of 39.07 Å², and its k-mesh is 4×3×1. The cut breaks 6 K–O bonds in each surface cell. A symmetry turns one side into the other, so the slab has no dipole. The 16 atoms nearest the middle are held.

The crystal itself is calculated first, in a cell with the same surface vectors and a 4×3×2 mesh, so that errors of the mesh cancel. VASP printed:

```
  FREE ENERGIE OF THE ION-ELECTRON SYSTEM (eV)
  ---------------------------------------------------
  free  energy   TOTEN  =      -393.37745469 eV

  energy  without entropy=     -393.37745469  energy(sigma->0) =     -393.37745469

 POSITION                                       TOTAL-FORCE (eV/Angst)
 -----------------------------------------------------------------------------------
      1.36017      7.01967      3.84386        -0.000000     -0.002707     -0.000877
      4.08051      7.12239      6.36062        -0.000000      0.002707      0.000877
      1.36017      6.60552      9.74992        -0.000000     -0.000801     -0.000554
      4.08051      0.35604      0.45456        -0.000000      0.000801      0.000554
      1.36017      6.00285     12.33695        -0.000000     -0.000754     -0.001770
      4.08051      0.84923     11.72453        -0.000000      0.000754      0.001770
      1.36017      2.10527      5.33310        -0.000000     -0.003119     -0.005461
      4.08051      4.85629      4.87138        -0.000000      0.003119      0.005461
      5.43545      2.36067      8.56109         0.001030      0.000905      0.004799
      2.72557      2.36067      8.56109        -0.001030      0.000905      0.004799
      0.00523      4.60088      1.64340        -0.001030     -0.000905     -0.004799
      2.71511      4.60088      1.64340         0.001030     -0.000905     -0.004799
      2.71740      2.41149     13.40243         0.007211      0.003409      0.006312
      0.01150      2.00215      3.01758        -0.001768      0.001315      0.009296
      2.73184      4.95940      7.18690        -0.001768     -0.001315     -0.009296
      5.43774      4.44059     10.65905         0.007211     -0.003409     -0.006312
      5.42918      4.95940      7.18690         0.001768     -0.001315     -0.009296
      2.72328      4.44059     10.65905        -0.007211     -0.003409     -0.006312
      0.00294      2.41149     13.40243        -0.007211      0.003409      0.006312
      2.70884      2.00215      3.01758         0.001768      0.001315      0.009296
      1.36017      0.30303      7.25023        -0.000000      0.004287      0.003832
      4.08051     -0.02272      9.30245        -0.000000     -0.000671     -0.002711
      1.36017      6.98427      0.90203        -0.000000      0.000671      0.002711
      4.08051      6.65852      2.95426        -0.000000     -0.004287     -0.003832
      1.36017      1.87423     10.99950        -0.000000     -0.000071     -0.000494
      4.08051      4.97786     13.06198        -0.000000      0.000071      0.000494
      1.36017      4.52624      4.06780        -0.000000      0.001222     -0.005484
      4.08051      2.43532      6.13668        -0.000000     -0.001222      0.005484
      4.08051      5.48495      6.38760        -0.000000      0.026359     -0.006200
      1.36017      5.37328     10.83334        -0.000000      0.005371     -0.002024
      4.08051      1.47880     13.22813        -0.000000     -0.005371      0.002024
      1.36017      1.47660      3.81688        -0.000000     -0.026359      0.006200
      4.08051      3.33375      2.26375        -0.000000      0.026627      0.008169
      1.36017      3.62781      7.94074        -0.000000     -0.026627     -0.008169
      4.08051      3.39618      9.53574        -0.000000     -0.003073      0.005668
      1.36017      3.56538      0.66874        -0.000000      0.003073     -0.005668
 -----------------------------------------------------------------------------------
    total drift:                                0.003766     -0.000727      0.001119
```

Its 36 atoms have −393.3775 eV, or −10.92715 eV each, and its largest force is 0.028 eV/Å. Those leftover forces are taken off the slab's, and the work that they do is added back to its energy, so that only the face moves the atoms.

The slab's point 1:

```
       N       E                     dE             d eps       ncg     rms          rms(c)
DAV:   1    -0.392091531750E+03   -0.39209E+03   -0.63416E+00  4248   0.278E+01    0.743E+00
DAV:   2    -0.391505612837E+03    0.58592E+00   -0.14396E+00  4680   0.250E+01    0.440E+00
DAV:   3    -0.391383294799E+03    0.12232E+00   -0.21801E-01  4696   0.839E+00    0.254E+00
DAV:   4    -0.391373298191E+03    0.99966E-02   -0.35281E-02  4848   0.136E+00    0.238E+00
DAV:   5    -0.391355907752E+03    0.17390E-01   -0.16474E-02  4680   0.152E+00    0.149E+00
DAV:   6    -0.391338998259E+03    0.16909E-01   -0.46073E-02  4664   0.171E+00    0.551E-01
DAV:   7    -0.391339247756E+03   -0.24950E-03   -0.21219E-02  4528   0.823E-01    0.475E-01
DAV:   8    -0.391339024565E+03    0.22319E-03   -0.20904E-03  4616   0.392E-01    0.390E-01
DAV:   9    -0.391338370851E+03    0.65371E-03   -0.27915E-03  4424   0.284E-01    0.211E-01
DAV:  10    -0.391337947115E+03    0.42374E-03   -0.13126E-03  4488   0.274E-01    0.950E-02
DAV:  11    -0.391338385297E+03   -0.43818E-03   -0.74396E-04  4168   0.162E-01    0.618E-02
DAV:  12    -0.391338919297E+03   -0.53400E-03   -0.19297E-04  3560   0.116E-01    0.405E-02
DAV:  13    -0.391339382199E+03   -0.46290E-03   -0.20607E-04  3728   0.826E-02    0.341E-02
DAV:  14    -0.391340011033E+03   -0.62883E-03   -0.18835E-04  3576   0.685E-02    0.169E-02
DAV:  15    -0.391340523960E+03   -0.51293E-03   -0.12662E-04  3232   0.592E-02    0.152E-02
DAV:  16    -0.391340873387E+03   -0.34943E-03   -0.83390E-05  3160   0.491E-02    0.105E-02
DAV:  17    -0.391341163023E+03   -0.28964E-03   -0.52114E-05  2816   0.399E-02    0.708E-03
DAV:  18    -0.391341364194E+03   -0.20117E-03   -0.48582E-05  2744   0.379E-02    0.563E-03
DAV:  19    -0.391341422932E+03   -0.58738E-04   -0.86839E-06  1984   0.317E-02    0.438E-03
DAV:  20    -0.391341519633E+03   -0.96700E-04   -0.16573E-05  2200   0.325E-02    0.263E-03
DAV:  21    -0.391341525283E+03   -0.56501E-05   -0.70099E-06  1928   0.340E-02
   1 F= -.39134153E+03 E0= -.39134153E+03  d E =-.435434E-14

  FREE ENERGIE OF THE ION-ELECTRON SYSTEM (eV)
  ---------------------------------------------------
  free  energy   TOTEN  =      -391.34152528 eV

  energy  without entropy=     -391.34152528  energy(sigma->0) =     -391.34152528

 POSITION                                       TOTAL-FORCE (eV/Angst)
 -----------------------------------------------------------------------------------
      4.08051      4.97360      7.86374        -0.000000      0.063449      0.022494
      4.08051      0.11813      9.27170        -0.000000     -0.042348      0.057996
      2.74242      5.14252     10.16891        -0.014768      0.019073      0.016359
      5.41860      5.14252     10.16891         0.014768      0.019073      0.016359
      5.44064      2.49234     11.44019        -0.008667     -0.027725      0.000352
      2.72039      2.49234     11.44019         0.008667     -0.027725      0.000352
      1.36017      6.71499     12.65853        -0.000000      0.037950      0.025126
      5.43774      4.55006     13.56766         0.028633     -0.026055     -0.005924
      2.72328      4.55006     13.56766        -0.028633     -0.026055     -0.005924
      4.08051      0.95870     14.63314        -0.000000      0.002407      0.000507
      1.36017      6.11232     15.24557        -0.000000     -0.002407     -0.000507
      2.71740      2.52097     16.31104         0.028633      0.026055      0.005924
      0.00294      2.52097     16.31104        -0.028633      0.026055      0.005924
      4.08051      0.35604     17.22017        -0.000000     -0.037950     -0.025126
      0.00005      4.57868     18.43852         0.008667      0.027725     -0.000352
      2.72029      4.57868     18.43852        -0.008667      0.027725     -0.000352
      0.02208      1.92850     19.70980        -0.014768     -0.019073     -0.016359
      2.69826      1.92850     19.70980         0.014768     -0.019073     -0.016359
      1.36017      6.95290     20.60701        -0.000000      0.042348     -0.057996
      1.36017      2.09743     22.01497        -0.000000     -0.063449     -0.022494
      4.08051      2.62078      9.11179        -0.000000     -0.006662      0.049954
      1.36017      0.40771     10.18717        -0.000000     -0.006291      0.014426
      4.08051      0.08675     12.21106        -0.000000     -0.034007     -0.015132
      1.36017      1.98370     13.90812        -0.000000      0.015953     -0.021348
      4.08051      5.08733     15.97059        -0.000000     -0.015953      0.021348
      1.36017      6.98427     17.66764        -0.000000      0.034007      0.015132
      4.08051      6.66331     19.69154        -0.000000      0.006291     -0.014426
      1.36017      4.45025     20.76692        -0.000000      0.006662     -0.049954
      4.08051      5.64889      9.31903        -0.000000     -0.024541     -0.123017
      1.36017      5.48275     13.74196        -0.000000     -0.014698      0.024231
      4.08051      1.58827     16.13675        -0.000000      0.014698     -0.024231
      1.36017      1.42214     20.55968        -0.000000      0.024541      0.123017
      1.36017      3.77390     10.82745        -0.000000     -0.003033      0.037397
      4.08051      3.50565     12.44436        -0.000000      0.059507     -0.110422
      1.36017      3.56538     17.43435        -0.000000     -0.059507      0.110422
      4.08051      3.29713     19.05126        -0.000000      0.003033     -0.037397
 -----------------------------------------------------------------------------------
    total drift:                                0.000000     -0.000338      0.000181
```

The slab's point 2, which is its lowest:

```
       N       E                     dE             d eps       ncg     rms          rms(c)
DAV:   1    -0.390615639908E+03   -0.39062E+03   -0.51449E+01  3592   0.508E+01    0.360E+00
DAV:   2    -0.391305269476E+03   -0.68963E+00   -0.66948E+00  4080   0.154E+01    0.702E-01
DAV:   3    -0.391347203305E+03   -0.41934E-01   -0.42670E-01  4648   0.383E+00    0.808E-01
DAV:   4    -0.391348188394E+03   -0.98509E-03   -0.29163E-02  4720   0.109E+00    0.700E-01
DAV:   5    -0.391346197769E+03    0.19906E-02   -0.67587E-03  4400   0.642E-01    0.356E-01
DAV:   6    -0.391346682761E+03   -0.48499E-03   -0.58136E-03  4432   0.410E-01    0.135E-01
DAV:   7    -0.391346817041E+03   -0.13428E-03   -0.13227E-03  4560   0.264E-01    0.114E-01
DAV:   8    -0.391346804908E+03    0.12133E-04   -0.20595E-04  3904   0.120E-01    0.850E-02
DAV:   9    -0.391346810685E+03   -0.57768E-05   -0.17355E-04  3664   0.966E-02    0.399E-02
DAV:  10    -0.391346828930E+03   -0.18245E-04   -0.13676E-04  3552   0.625E-02    0.199E-02
DAV:  11    -0.391346839489E+03   -0.10559E-04   -0.19949E-05  2160   0.414E-02
   1 F= -.39134684E+03 E0= -.39134684E+03  d E =-.392517E-22

  FREE ENERGIE OF THE ION-ELECTRON SYSTEM (eV)
  ---------------------------------------------------
  free  energy   TOTEN  =      -391.34683949 eV

  energy  without entropy=     -391.34683949  energy(sigma->0) =     -391.34683949

 POSITION                                       TOTAL-FORCE (eV/Angst)
 -----------------------------------------------------------------------------------
      4.08051      4.99230      7.86274         0.000000     -0.001457      0.002000
      4.08051      0.11448      9.30640         0.000000     -0.004304      0.000244
      2.74224      5.13370     10.17440         0.000812     -0.004124     -0.006274
      5.41878      5.13370     10.17440        -0.000812     -0.004124     -0.006274
      0.00001      2.48416     11.44860        -0.000200      0.000190      0.003428
      2.72033      2.48416     11.44860         0.000200      0.000190      0.003428
      1.36017      6.71499     12.65853         0.000000      0.026372      0.041408
      5.43774      4.55006     13.56766         0.025465     -0.020924     -0.008363
      2.72328      4.55006     13.56766        -0.025465     -0.020924     -0.008363
      4.08051      0.95870     14.63314         0.000000      0.006796      0.011193
      1.36017      6.11232     15.24557         0.000000     -0.006796     -0.011193
      2.71740      2.52097     16.31104         0.025465      0.020924      0.008363
      0.00294      2.52097     16.31104        -0.025465      0.020924      0.008363
      4.08051      0.35604     17.22017         0.000000     -0.026372     -0.041408
      5.44067      4.58686     18.43011         0.000200     -0.000190     -0.003428
      2.72035      4.58686     18.43011        -0.000200     -0.000190     -0.003428
      0.02190      1.93733     19.70431         0.000812      0.004124      0.006274
      2.69844      1.93733     19.70431        -0.000812      0.004124      0.006274
      1.36017      6.95655     20.57231         0.000000      0.004304     -0.000244
      1.36017      2.07873     22.01597         0.000000      0.001457     -0.002000
      4.08051      2.62078      9.13389         0.000000     -0.001514      0.004476
      1.36017      0.39694     10.19381         0.000000      0.010233      0.007821
      4.08051      0.08675     12.21106         0.000000     -0.035948      0.005272
      1.36017      1.98370     13.90812         0.000000      0.009824     -0.011345
      4.08051      5.08733     15.97059         0.000000     -0.009824      0.011345
      1.36017      6.98427     17.66764         0.000000      0.035948     -0.005272
      4.08051      6.67409     19.68490         0.000000     -0.010233     -0.007821
      1.36017      4.45025     20.74482         0.000000      0.001514     -0.004476
      4.08051      5.64504      9.32663         0.000000      0.042016     -0.005902
      1.36017      5.48275     13.74196         0.000000     -0.002994      0.030232
      4.08051      1.58827     16.13675         0.000000      0.002994     -0.030232
      1.36017      1.42598     20.55208         0.000000     -0.042016      0.005902
      1.36017      3.76760     10.83907         0.000000     -0.013392     -0.039631
      4.08051      3.50565     12.44436         0.000000      0.026293     -0.057949
      1.36017      3.56538     17.43435         0.000000     -0.026293      0.057949
      4.08051      3.30343     19.03964         0.000000      0.013392      0.039631
 -----------------------------------------------------------------------------------
    total drift:                                0.000000      0.000960      0.000342
```

For each point the relaxation's driver returned the following. Its force is the largest on a free atom, after the crystal's are taken off.

| Point | Energy (eV) | Work added back (eV) | Largest force (eV/Å) | Surface energy (J/m²) | Expected further fall (J/m²) | Electronic cycles |
| --- | --- | --- | --- | --- | --- | --- |
| 1 | −391.3415 | −0.0006 | 0.127 | 0.4174 | 0.0009 | 21 |
| 2 | −391.3468 | −0.0004 | 0.034 | 0.4163 | 0.0000 | 11 |

At the lowest point, γ = (E_slab + W − N e_crystal)/2A = (−391.3468 + (−0.0004) − 36 × (−10.92715))/(2 × 39.07) = 0.02598 eV/Å², or 0.416 J/m². PET-MAD gave 0.473. The largest force on a held atom is 0.06 eV/Å. The relaxation ends here, since the forces on free atoms are under 0.04 eV/Å.

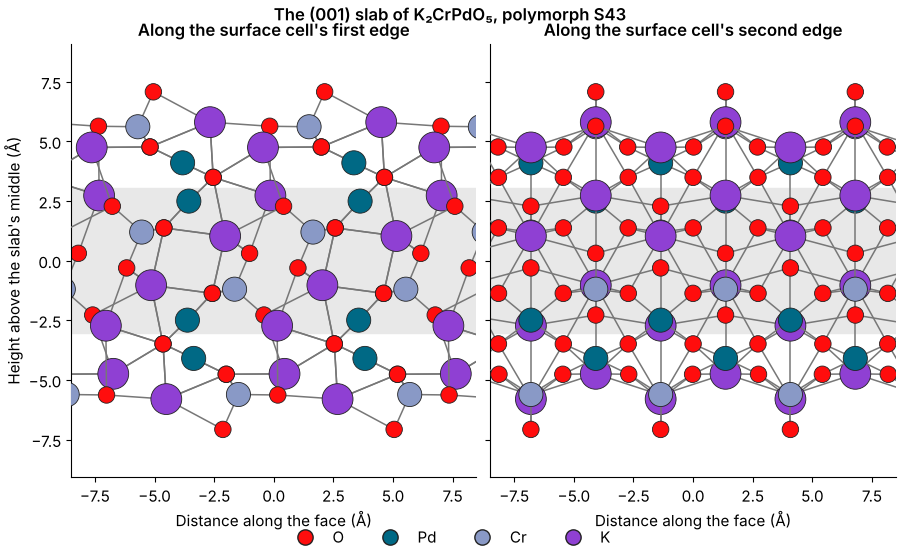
The (001) slab at its lowest point in DFT, seen edge on from two directions, with vacuum above and below. The grey band spans the atoms that were held where the crystal has them.

To test the thickness, the same cut is relaxed in PET-MAD with more repeats and a deeper skin of free atoms, in the cut's own symmetry. It returned:

| Atoms | Thickness (Å) | Energy (eV) | Crystal's energy per atom (eV) | γ (J/m²) |
| --- | --- | --- | --- | --- |
| 36 | 14.32 | −241.8764 | −6.782813 | 0.4726 |
| 72 | 28.18 | −486.0672 | −6.782813 | 0.4707 |
| 108 | 42.03 | −730.2484 | −6.782813 | 0.4707 |

To test the mesh, the first point is run again on 6×5×1, with the crystal on 6×5×3. The crystal's energy and then the slab's:

```
  FREE ENERGIE OF THE ION-ELECTRON SYSTEM (eV)
  ---------------------------------------------------
  free  energy   TOTEN  =      -393.37770184 eV

  energy  without entropy=     -393.37770184  energy(sigma->0) =     -393.37770184

  FREE ENERGIE OF THE ION-ELECTRON SYSTEM (eV)
  ---------------------------------------------------
  free  energy   TOTEN  =      -391.34228253 eV

  energy  without entropy=     -391.34228253  energy(sigma->0) =     -391.34228253
```

With −0.0009 eV of work added back, they give 0.4172 J/m² against 0.4174, a change of −0.0002.

Once relaxed it has O outermost. The atom that moved most is K 21, by 0.12 Å. The atoms are numbered in the order of VASP's output. In the table x and y lie in the face and z is the height above the slab's middle, all in Å. The move is from the atom's place in the crystal, and a positive outward move is away from the middle. Neighbours are counted out to the bonds' cutoffs.

| Atom | x | y | z | Move | Outward | Neighbours in the crystal, as cut and relaxed |
| --- | --- | --- | --- | --- | --- | --- |
| O 1 | 4.081 | 4.992 | −7.077 | 0.087 | −0.083 | 5, 2, 2 |
| O 2 | 4.081 | 0.114 | −5.633 | 0.073 | −0.037 | 5, 5, 5 |
| O 3 | 2.742 | 5.134 | −4.765 | 0.103 | −0.079 | 4, 4, 4 |
| O 4 | 5.419 | 5.134 | −4.765 | 0.103 | −0.079 | 4, 4, 4 |
| O 5 | 5.441 | 2.484 | −3.491 | 0.026 | +0.021 | 6, 6, 6 |
| O 6 | 2.720 | 2.484 | −3.491 | 0.026 | +0.021 | 6, 6, 6 |
| O 7 | 1.360 | 6.715 | −2.281 | held |  | 5, 5, 5 |
| O 8 | 5.438 | 4.550 | −1.372 | held |  | 4, 4, 4 |
| O 9 | 2.723 | 4.550 | −1.372 | held |  | 4, 4, 4 |
| O 10 | 4.081 | 0.959 | −0.306 | held |  | 4, 4, 4 |
| O 11 | 1.360 | 6.112 | 0.306 | held |  | 4, 4, 4 |
| O 12 | 2.717 | 2.521 | 1.372 | held |  | 4, 4, 4 |
| O 13 | 0.003 | 2.521 | 1.372 | held |  | 4, 4, 4 |
| O 14 | 4.081 | 0.356 | 2.281 | held |  | 5, 5, 5 |
| O 15 | 0.000 | 4.587 | 3.491 | 0.026 | +0.021 | 6, 6, 6 |
| O 16 | 2.720 | 4.587 | 3.491 | 0.026 | +0.021 | 6, 6, 6 |
| O 17 | 0.022 | 1.937 | 4.765 | 0.103 | −0.079 | 4, 4, 4 |
| O 18 | 2.698 | 1.937 | 4.765 | 0.103 | −0.079 | 4, 4, 4 |
| O 19 | 1.360 | 6.957 | 5.633 | 0.073 | −0.037 | 5, 5, 5 |
| O 20 | 1.360 | 2.079 | 7.077 | 0.087 | −0.083 | 5, 2, 2 |
| K 21 | 4.081 | 2.621 | −5.805 | 0.117 | −0.089 | 8, 6, 6 |
| K 22 | 1.360 | 0.397 | −4.746 | 0.038 | −0.035 | 8, 7, 7 |
| K 23 | 4.081 | 0.087 | −2.728 | held |  | 6, 6, 6 |
| K 24 | 1.360 | 1.984 | −1.031 | held |  | 9, 9, 9 |
| K 25 | 4.081 | 5.087 | 1.031 | held |  | 9, 9, 9 |
| K 26 | 1.360 | 6.984 | 2.728 | held |  | 6, 6, 6 |
| K 27 | 4.081 | 6.674 | 4.746 | 0.038 | −0.035 | 8, 7, 7 |
| K 28 | 1.360 | 4.450 | 5.805 | 0.117 | −0.089 | 8, 6, 6 |
| Cr 29 | 4.081 | 5.645 | −5.613 | 0.059 | −0.030 | 4, 4, 4 |
| Cr 30 | 1.360 | 5.483 | −1.197 | held |  | 4, 4, 4 |
| Cr 31 | 4.081 | 1.588 | 1.197 | held |  | 4, 4, 4 |
| Cr 32 | 1.360 | 1.426 | 5.613 | 0.059 | −0.030 | 4, 4, 4 |
| Pd 33 | 1.360 | 3.768 | −4.100 | 0.032 | +0.010 | 4, 4, 4 |
| Pd 34 | 4.081 | 3.506 | −2.495 | held |  | 4, 4, 4 |
| Pd 35 | 1.360 | 3.565 | 2.495 | held |  | 4, 4, 4 |
| Pd 36 | 4.081 | 3.303 | 4.100 | 0.032 | +0.010 | 4, 4, 4 |

These are the cut slab's bonds that have an atom within 2 Å of the outermost ones, with the same pairs of atoms after relaxing.

| Bond | Count | Mean and range as cut (Å) | Relaxed (Å) |
| --- | --- | --- | --- |
| Cr–O | 8 | 1.647 (1.64 to 1.65) | 1.646 (1.60 to 1.66) |
| K–O | 18 | 2.844 (2.50 to 3.05) | 2.811 (2.51 to 3.03) |

The surface stress f is the face's pull on the crystal along it. VASP printed these stresses for the slab's lowest point and then for the crystal, where a negative one is tension. x and y are those of the coordinates above, in which the surface cell's edges are (5.441, 0.000) and (0.000, 7.180) Å.

```
  Direction    XX          YY          ZZ          XY          YZ          ZX
  in kB      -1.68185    -6.25119    -2.39170     0.00000    -0.16085     0.00000

  Direction    XX          YY          ZZ          XY          YZ          ZX
  in kB      -5.54273    -5.38669    -5.50961     0.00000    -0.10737     0.00000
```

With the slab's cell of 1167.3 Å³, and the 541.3 Å³ that its atoms fill in the crystal, f = −0.01 (σ_slab V_slab − σ_crystal V_crystal)/2A in N/m. So f_xx = −0.01 × (−1.682 × 1167.3 − (−5.543) × 541.3)/(2 × 39.07) = −0.13 N/m, and likewise f_yy = 0.56 and f_xy = 0.00. Its principal values are −0.13 and 0.56 N/m. A positive value means that the face would shrink, and each is the mean of the slab's two sides.

At point 1, one step from the lowest, the slab's stress was:

```
  Direction    XX          YY          ZZ          XY          YZ          ZX
  in kB      -1.90890    -6.46470    -3.10501     0.00000    -0.25602     0.00000
```

That step changes a principal value by at most 0.03 N/m.

At the starting geometry the slab's stress and the crystal's on the finer mesh were:

```
  Direction    XX          YY          ZZ          XY          YZ          ZX
  in kB      -1.90638    -6.45957    -3.10822     0.00000    -0.26119     0.00000

  Direction    XX          YY          ZZ          XY          YZ          ZX
  in kB      -5.53303    -5.38864    -5.53517     0.00000    -0.12298     0.00000
```

There f_xx, f_yy and f_xy are −0.10, 0.59 and 0.00 N/m on the usual mesh, and −0.10, 0.59 and 0.00 on the finer. The largest change of a principal value is 0.00 N/m.

The error bar of this face's principal stresses, in N/m, is 0.034 for the last step and 0.001 for the mesh, which combine as √(0.034² + 0.001²) = 0.034. It leaves out the thickness and the held atoms.

By Tersoff and Hamann's rule, an STM's current follows the density of the states between the Fermi level and the bias, at the tip. The tip is set to follow the density that those states have on average 2.5 Å above the outermost atom, or 8 times their largest near 5 Å if that is more. From VASP's partial densities the program returned:

| States | Window on the slab's zero (eV) | Levels in it | Density followed (e/Å³) | Lowest and highest tip (Å) | Corrugation (Å) |
| --- | --- | --- | --- | --- | --- |
| filled | −1.50 to −0.99 | 28 | 1.31e−04 | −1.36 and 1.35 | at least 2.71 |
| empty | 0.13 to 0.64 | 48 | 5.40e−05 | −0.81 and 2.48 | at least 3.29 |

The tip is kept between −2.0 and 5 Å. An image that rests on few levels depends on the k-mesh. A crystal with a gap would have to be doped, or be a thin film on a conductor, to be imaged.

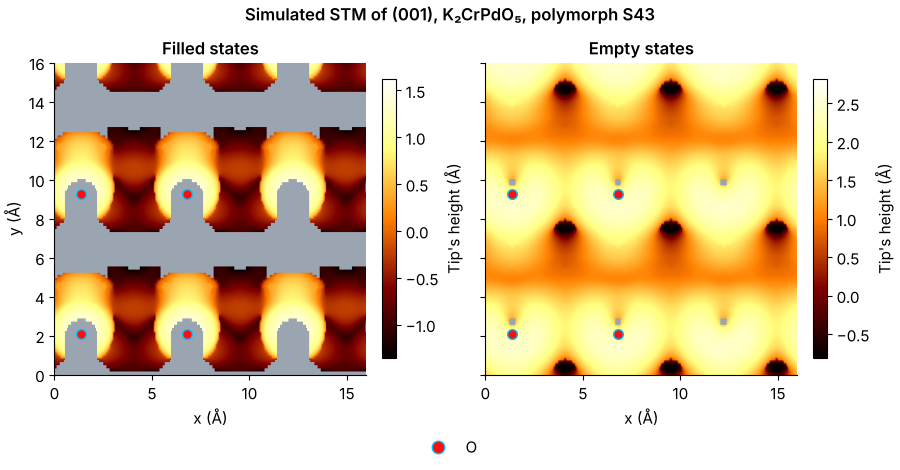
The (001) slab's upper side in a simulated constant-current STM, from its filled and empty states within 0.5 eV of the gap. Heights are from the outermost atom, and the atoms within 1.2 Å of that are marked in the left half. In the grey areas the tip came within 1.5 Å of an atom, or within 0.15 Å of its lowest allowed height, before it reached that current, and gaps of under about 1 Å between such areas are grey too.

#### The (101) face

The slab has 72 atoms in 2 repeats of the crystal, and as cut is 13.6 Å thick between its outermost atoms, with 15.6 Å of vacuum. Its surface cell is 5.441 by 15.658 Å at 90.0°, with an area of 85.19 Å², and its k-mesh is 4×2×1. The cut breaks 18 K–O bonds in each surface cell. For speed the projectors are applied in real space, here and in the crystal's run. A symmetry turns one side into the other, so the slab has no dipole. The 32 atoms nearest the middle are held.

The crystal itself is calculated first, in a cell with the same surface vectors and a 4×2×4 mesh, so that errors of the mesh cancel. VASP printed:

```
  FREE ENERGIE OF THE ION-ELECTRON SYSTEM (eV)
  ---------------------------------------------------
  free  energy   TOTEN  =      -393.38263355 eV

  energy  without entropy=     -393.38263355  energy(sigma->0) =     -393.38263355

 POSITION                                       TOTAL-FORCE (eV/Angst)
 -----------------------------------------------------------------------------------
      1.36017      4.43291      2.54604         0.000000      0.005430      0.001226
      4.08051      2.25339      3.80872         0.000000     -0.005430     -0.001226
      1.36017     14.67079      4.92930         0.000000     -0.000407     -0.000286
      4.08051      7.67309      1.42545         0.000000      0.000407      0.000286
      1.36017     12.10067      5.60043         0.000000      0.001138     -0.001813
      4.08051     10.24321      0.75433         0.000000     -0.001138      0.001813
      1.36017      4.16999      5.24491         0.000000      0.003016     -0.005203
      4.08051      2.51630      1.10985         0.000000     -0.003016      0.005203
      5.43545     13.74657      0.61910         0.003074     -0.003267      0.002569
      2.72557     13.74657      0.61910        -0.003074     -0.003267      0.002569
      0.00523      8.59731      5.73566        -0.003074      0.003267     -0.002569
      2.71511      8.59731      5.73566         0.003074      0.003267     -0.002569
      2.71740      9.48563      2.91814         0.007317     -0.003813      0.005319
      0.01150      6.17122      4.07558        -0.001812     -0.006838      0.004784
      2.73184     16.17266      2.27918        -0.001812      0.006838     -0.004784
      5.43774     12.85825      3.43661         0.007317      0.003813     -0.005319
      5.42918     16.17266      2.27918         0.001812      0.006838     -0.004784
      2.72328     12.85825      3.43661        -0.007317      0.003813     -0.005319
      0.00294      9.48563      2.91814        -0.007317     -0.003813      0.005319
      2.70884      6.17122      4.07558         0.001812     -0.006838      0.004784
      1.36017     17.29182      4.54252         0.000000     -0.002365      0.006056
      4.08051     15.32393      5.20972         0.000000      0.002180     -0.001647
      1.36017      7.01995      1.14504         0.000000     -0.002180      0.001647
      4.08051      5.05206      1.81224         0.000000      0.002365     -0.006056
      1.36017     11.36208      1.32389         0.000000     -0.000091      0.001270
      4.08051     10.98180      5.03087         0.000000      0.000091     -0.001270
      1.36017      3.07381      0.44361         0.000000      0.005980     -0.002207
      4.08051      3.61249      5.91114         0.000000     -0.005980      0.002207
      4.08051      1.46715      2.37215         0.000000      0.014361      0.009962
      1.36017     13.13825      4.34320         0.000000      0.003160      0.002602
      4.08051      9.20563      2.01156         0.000000     -0.003160     -0.002602
      1.36017      5.21915      3.98261         0.000000     -0.014361     -0.009962
      4.08051      7.45834      4.90307         0.000000      0.003078      0.027184
      1.36017     14.88554      1.45169         0.000000     -0.003078     -0.027184
      4.08051     13.36611      1.98931         0.000000     -0.007153      0.001470
      1.36017      8.97777      4.36544         0.000000      0.007153     -0.001470
 -----------------------------------------------------------------------------------
    total drift:                               -0.003766      0.003253     -0.001031
```

Its 36 atoms have −393.3826 eV, or −10.92730 eV each, and its largest force is 0.027 eV/Å. Those leftover forces are taken off the slab's, and the work that they do is added back to its energy, so that only the face moves the atoms.

The slab's point 1:

```
       N       E                     dE             d eps       ncg     rms          rms(c)
DAV:   1    -0.782178722880E+03   -0.78218E+03   -0.12423E+01  8160   0.215E+01    0.724E+00
DAV:   2    -0.781777731208E+03    0.40099E+00   -0.16576E+00  9168   0.174E+01    0.556E+00
DAV:   3    -0.781647448914E+03    0.13028E+00   -0.27143E-01  9288   0.642E+00    0.377E+00
DAV:   4    -0.781649017949E+03   -0.15690E-02   -0.42536E-02  9400   0.121E+00    0.376E+00
DAV:   5    -0.781650431802E+03   -0.14139E-02   -0.52397E-03  9368   0.426E-01    0.363E+00
DAV:   6    -0.781735267628E+03   -0.84836E-01   -0.43300E-01  8296   0.245E+00    0.284E+00
DAV:   7    -0.781708147766E+03    0.27120E-01   -0.47985E-02  9360   0.152E+00    0.300E+00
DAV:   8    -0.781683163501E+03    0.24984E-01   -0.17883E-02  9192   0.691E-01    0.252E+00
DAV:   9    -0.781671552425E+03    0.11611E-01   -0.72085E-03  9232   0.338E-01    0.219E+00
DAV:  10    -0.781648008384E+03    0.23544E-01   -0.33436E-02  8328   0.716E-01    0.126E+00
DAV:  11    -0.781642478762E+03    0.55296E-02   -0.19354E-02  9392   0.460E-01    0.648E-01
DAV:  12    -0.781641313991E+03    0.11648E-02   -0.34538E-03  9024   0.258E-01    0.385E-01
DAV:  13    -0.781641189467E+03    0.12452E-03   -0.56875E-04  6608   0.116E-01    0.330E-01
DAV:  14    -0.781641038789E+03    0.15068E-03   -0.66102E-04  7600   0.100E-01    0.208E-01
DAV:  15    -0.781641062990E+03   -0.24201E-04   -0.12850E-03  8176   0.145E-01    0.233E-02
DAV:  16    -0.781641099193E+03   -0.36204E-04   -0.13608E-04  5488   0.675E-02    0.157E-02
DAV:  17    -0.781641171803E+03   -0.72610E-04   -0.16882E-05  3736   0.387E-02    0.123E-02
DAV:  18    -0.781641256835E+03   -0.85031E-04   -0.18313E-05  3736   0.338E-02    0.145E-02
DAV:  19    -0.781641294171E+03   -0.37337E-04   -0.19059E-05  3576   0.428E-02    0.230E-02
DAV:  20    -0.781641379468E+03   -0.85296E-04   -0.38152E-05  4000   0.369E-02    0.303E-02
DAV:  21    -0.781641446973E+03   -0.67505E-04   -0.27149E-05  3824   0.490E-02    0.144E-02
DAV:  22    -0.781641462079E+03   -0.15107E-04   -0.24227E-05  3624   0.321E-02
   1 F= -.78164146E+03 E0= -.78164146E+03  d E =-.341075E-21

  FREE ENERGIE OF THE ION-ELECTRON SYSTEM (eV)
  ---------------------------------------------------
  free  energy   TOTEN  =      -781.64146208 eV

  energy  without entropy=     -781.64146208  energy(sigma->0) =     -781.64146208

 POSITION                                       TOTAL-FORCE (eV/Angst)
 -----------------------------------------------------------------------------------
      0.00743     13.75227      8.92739        -0.025194     -0.003722     -0.116167
      2.71291     13.75227      8.92739         0.025194     -0.003722     -0.116167
      4.08051     10.20905      8.95050         0.000000     -0.151091      0.085062
      4.08051      2.34011      9.27610         0.000000      0.084754     -0.067578
      4.08051      7.61611      9.61702         0.000000     -0.016425     -0.025283
      2.74316      0.43834     10.61094         0.044446      0.039499     -0.005986
      5.41786      0.43834     10.61094        -0.044446      0.039499     -0.005986
      1.36017      4.49026     10.73601         0.000000      0.013712      0.096581
      2.70290      9.44319     11.08599        -0.022099     -0.022291      0.043157
      0.01744      9.44319     11.08599         0.022099     -0.022291      0.043157
      5.43740     12.82662     11.67528         0.047027      0.001018      0.002359
      2.72362     12.82662     11.67528        -0.047027      0.001018      0.002359
      4.08051      2.25339     12.03233         0.000000      0.353333     -0.207424
      0.01150      6.17122     12.29919        -0.080911      0.098363      0.019478
      2.70884      6.17122     12.29919         0.080911      0.098363      0.019478
      1.36017     14.67079     13.15291         0.000000      0.070664      0.042447
      1.36017      4.16999     13.46852         0.000000     -0.030099     -0.132734
      1.36017     12.10067     13.82404         0.000000     -0.086829      0.159858
      0.00523      8.59731     13.95927         0.000974     -0.031136     -0.103266
      2.71511      8.59731     13.95927        -0.000974     -0.031136     -0.103266
      5.43545      1.43213     15.19747        -0.000974      0.031136      0.103266
      2.72557      1.43213     15.19747         0.000974      0.031136      0.103266
      4.08051     13.58636     15.33270         0.000000      0.086829     -0.159858
      4.08051      5.85945     15.68821         0.000000      0.030099      0.132734
      4.08051     11.01623     16.00382         0.000000     -0.070664     -0.042447
      2.73184      3.85822     16.85755        -0.080911     -0.098363     -0.019478
      5.42918      3.85822     16.85755         0.080911     -0.098363     -0.019478
      1.36017      7.77606     17.12441         0.000000     -0.353333      0.207424
      2.71706     12.86041     17.48146         0.047027     -0.001018     -0.002359
      0.00328     12.86041     17.48146        -0.047027     -0.001018     -0.002359
      5.42324      0.58626     18.07075        -0.022099      0.022291     -0.043157
      2.73778      0.58626     18.07075         0.022099      0.022291     -0.043157
      4.08051      5.53918     18.42072         0.000000     -0.013712     -0.096581
      0.02282      9.59110     18.54580         0.044446     -0.039499      0.005986
      2.69752      9.59110     18.54580        -0.044446     -0.039499      0.005986
      1.36017      2.41333     19.53972         0.000000      0.016425      0.025283
      1.36017      7.68934     19.88064         0.000000     -0.084754      0.067578
      1.36017     15.47798     20.20624         0.000000      0.151091     -0.085062
      5.43325     11.93476     20.22935         0.025194      0.003722      0.116167
      2.72777     11.93476     20.22935        -0.025194      0.003722      0.116167
      4.08051     15.53984      7.74577         0.000000     -0.084617      0.130909
      1.36017      7.33937      9.83382         0.000000      0.050520      0.057782
      1.36017     11.50510      9.41174         0.000000      0.073546      0.071351
      4.08051      4.79638     10.26336         0.000000     -0.071966      0.042801
      1.36017      1.63423     12.76613         0.000000     -0.102456     -0.126874
      4.08051     10.98180     13.25448         0.000000      0.096882      0.026308
      4.08051     15.32393     13.43333         0.000000     -0.067462     -0.092496
      4.08051      3.61249     14.13476         0.000000     -0.102001     -0.021504
      1.36017      6.41696     15.02198         0.000000      0.102001      0.021504
      1.36017     10.36310     15.72341         0.000000      0.067462      0.092496
      1.36017     14.70523     15.90226         0.000000     -0.096882     -0.026308
      4.08051      8.39521     16.39061         0.000000      0.102456      0.126874
      1.36017      5.23307     18.89338         0.000000      0.071966     -0.042801
      4.08051     14.18193     19.74500         0.000000     -0.073546     -0.071351
      4.08051      2.69007     19.32292         0.000000     -0.050520     -0.057782
      1.36017     10.14719     21.41097         0.000000      0.084617     -0.130909
      4.08051      9.17339     10.18918         0.000000      0.154787     -0.056697
      4.08051      1.40631     10.61321         0.000000     -0.144542     -0.078048
      1.36017      5.21915     12.20622         0.000000     -0.314741     -0.242250
      1.36017     13.13825     12.56681         0.000000     -0.248013      0.158392
      4.08051     12.54878     16.58993         0.000000      0.248013     -0.158392
      4.08051      4.81030     16.95052         0.000000      0.314741      0.242250
      1.36017      8.62314     18.54353         0.000000      0.144542      0.078048
      1.36017      0.85605     18.96756         0.000000     -0.154787      0.056697
      1.36017     14.88588      9.74538         0.000000      0.010030      0.075589
      4.08051     13.33894     10.26063         0.000000      0.009103      0.079330
      1.36017      8.97777     12.58906         0.000000      0.079782     -0.004716
      4.08051      7.45834     13.12668         0.000000      0.106583      0.110161
      1.36017      2.57110     16.03006         0.000000     -0.106583     -0.110161
      4.08051      1.05168     16.56768         0.000000     -0.079782      0.004716
      1.36017     12.34808     18.89611         0.000000     -0.009103     -0.079330
      4.08051     10.80114     19.41136         0.000000     -0.010030     -0.075589
 -----------------------------------------------------------------------------------
    total drift:                               -0.000000      0.000110      0.001621
```

The slab's point 2, which is its lowest:

```
       N       E                     dE             d eps       ncg     rms          rms(c)
DAV:   1    -0.780496584633E+03   -0.78050E+03   -0.20046E+02  7680   0.583E+01    0.442E+00
DAV:   2    -0.781593418046E+03   -0.10968E+01   -0.90956E+00  8232   0.113E+01    0.951E-01
DAV:   3    -0.781660791029E+03   -0.67373E-01   -0.65289E-01  9312   0.321E+00    0.104E+00
DAV:   4    -0.781661828899E+03   -0.10379E-02   -0.40094E-02  9232   0.896E-01    0.914E-01
DAV:   5    -0.781660177354E+03    0.16515E-02   -0.12972E-02  8944   0.583E-01    0.454E-01
DAV:   6    -0.781661076831E+03   -0.89948E-03   -0.78376E-03  9088   0.432E-01    0.173E-01
DAV:   7    -0.781661278888E+03   -0.20206E-03   -0.12667E-03  8944   0.222E-01    0.126E-01
DAV:   8    -0.781661265852E+03    0.13036E-04   -0.32944E-04  7512   0.113E-01    0.867E-02
DAV:   9    -0.781661273929E+03   -0.80767E-05   -0.38058E-04  6512   0.918E-02    0.458E-02
DAV:  10    -0.781661328851E+03   -0.54922E-04   -0.18043E-04  6376   0.616E-02    0.288E-02
DAV:  11    -0.781661363400E+03   -0.34549E-04   -0.14850E-05  3640   0.356E-02    0.195E-02
DAV:  12    -0.781661402238E+03   -0.38838E-04   -0.19464E-05  3656   0.350E-02    0.871E-03
DAV:  13    -0.781661439805E+03   -0.37567E-04   -0.14243E-05  3488   0.324E-02    0.528E-03
DAV:  14    -0.781661492303E+03   -0.52498E-04   -0.17861E-05  3696   0.292E-02    0.582E-03
DAV:  15    -0.781661534173E+03   -0.41870E-04   -0.18215E-05  3472   0.360E-02    0.515E-03
DAV:  16    -0.781661584929E+03   -0.50756E-04   -0.52087E-05  4240   0.278E-02    0.511E-03
DAV:  17    -0.781661608199E+03   -0.23270E-04   -0.14925E-05  3528   0.356E-02    0.464E-03
DAV:  18    -0.781661645672E+03   -0.37473E-04   -0.11778E-05  3496   0.214E-02    0.382E-03
DAV:  19    -0.781661686121E+03   -0.40450E-04   -0.10783E-05  3480   0.283E-02    0.229E-03
DAV:  20    -0.781661717793E+03   -0.31672E-04   -0.94612E-06  3576   0.205E-02    0.204E-03
DAV:  21    -0.781661732907E+03   -0.15114E-04   -0.80456E-06  3448   0.233E-02
   1 F= -.78166173E+03 E0= -.78166173E+03  d E =-.603662E-31

  FREE ENERGIE OF THE ION-ELECTRON SYSTEM (eV)
  ---------------------------------------------------
  free  energy   TOTEN  =      -781.66173291 eV

  energy  without entropy=     -781.66173291  energy(sigma->0) =     -781.66173291

 POSITION                                       TOTAL-FORCE (eV/Angst)
 -----------------------------------------------------------------------------------
      0.00726     13.74535      8.92321         0.003683     -0.003056      0.008337
      2.71308     13.74535      8.92321        -0.003683     -0.003056      0.008337
      4.08051     10.18673      8.95339        -0.000000      0.001168     -0.010042
      4.08051      2.34772      9.27384        -0.000000     -0.006379      0.011395
      4.08051      7.61334      9.64490        -0.000000     -0.004162      0.002948
      2.74525      0.43912     10.60377        -0.006350     -0.002077     -0.008447
      5.41577      0.43912     10.60377         0.006350     -0.002077     -0.008447
      1.36017      4.47742     10.74666        -0.000000      0.003774     -0.014665
      2.70201      9.45379     11.09929         0.001863     -0.007294      0.001649
      0.01833      9.45379     11.09929        -0.001863     -0.007294      0.001649
      5.43905     12.82498     11.67517         0.002283      0.002777     -0.010671
      2.72197     12.82498     11.67517        -0.002283      0.002777     -0.010671
      4.08051      2.25339     12.03233        -0.000000      0.285886     -0.329805
      0.01150      6.17122     12.29919        -0.084093      0.095378      0.010793
      2.70884      6.17122     12.29919         0.084093      0.095378      0.010793
      1.36017     14.67079     13.15291        -0.000000      0.063490      0.030048
      1.36017      4.16999     13.46852        -0.000000     -0.015984     -0.102363
      1.36017     12.10067     13.82404        -0.000000     -0.076445      0.151739
      0.00523      8.59731     13.95927        -0.003207     -0.040080     -0.095381
      2.71511      8.59731     13.95927         0.003207     -0.040080     -0.095381
      5.43545      1.43213     15.19747         0.003207      0.040080      0.095381
      2.72557      1.43213     15.19747        -0.003207      0.040080      0.095381
      4.08051     13.58636     15.33270        -0.000000      0.076445     -0.151739
      4.08051      5.85945     15.68821        -0.000000      0.015984      0.102363
      4.08051     11.01623     16.00382        -0.000000     -0.063490     -0.030048
      2.73184      3.85822     16.85755        -0.084093     -0.095378     -0.010793
      5.42918      3.85822     16.85755         0.084093     -0.095378     -0.010793
      1.36017      7.77606     17.12441        -0.000000     -0.285886      0.329805
      2.71871     12.86205     17.48157         0.002283     -0.002777      0.010671
      0.00163     12.86205     17.48157        -0.002283     -0.002777      0.010671
      5.42235      0.57566     18.05745         0.001863      0.007294     -0.001649
      2.73867      0.57566     18.05745        -0.001863      0.007294     -0.001649
      4.08051      5.55202     18.41008        -0.000000     -0.003774      0.014665
      0.02491      9.59033     18.55297        -0.006350      0.002077      0.008447
      2.69543      9.59033     18.55297         0.006350      0.002077      0.008447
      1.36017      2.41611     19.51184        -0.000000      0.004162     -0.002948
      1.36017      7.68173     19.88290        -0.000000      0.006379     -0.011395
      1.36017     15.50030     20.20335        -0.000000     -0.001168      0.010042
      5.43342     11.94168     20.23353        -0.003683      0.003056     -0.008337
      2.72760     11.94168     20.23353         0.003683      0.003056     -0.008337
      4.08051     15.52734      7.78193        -0.000000      0.002216     -0.020562
      1.36017      7.35850      9.85795        -0.000000      0.002219      0.006668
      1.36017     11.52014      9.46016        -0.000000     -0.012941     -0.000167
      4.08051      4.76606     10.29894        -0.000000     -0.000131     -0.003414
      1.36017      1.63423     12.76613        -0.000000     -0.083568     -0.118143
      4.08051     10.98180     13.25448        -0.000000      0.075283      0.032629
      4.08051     15.32393     13.43333        -0.000000     -0.047008     -0.080854
      4.08051      3.61249     14.13476        -0.000000     -0.097840     -0.008347
      1.36017      6.41696     15.02198        -0.000000      0.097840      0.008347
      1.36017     10.36310     15.72341        -0.000000      0.047008      0.080854
      1.36017     14.70523     15.90226        -0.000000     -0.075283     -0.032629
      4.08051      8.39521     16.39061        -0.000000      0.083568      0.118143
      1.36017      5.26339     18.85780        -0.000000      0.000131      0.003414
      4.08051     14.16689     19.69658        -0.000000      0.012941      0.000167
      4.08051      2.67095     19.29879        -0.000000     -0.002219     -0.006668
      1.36017     10.15969     21.37480        -0.000000     -0.002216      0.020562
      4.08051      9.17408     10.20439        -0.000000     -0.014826     -0.002846
      4.08051      1.40691     10.60807        -0.000000      0.026897      0.010136
      1.36017      5.21915     12.20622        -0.000000     -0.324092     -0.090167
      1.36017     13.13825     12.56681        -0.000000     -0.226599      0.245923
      4.08051     12.54878     16.58993        -0.000000      0.226599     -0.245923
      4.08051      4.81030     16.95052        -0.000000      0.324092      0.090167
      1.36017      8.62254     18.54867        -0.000000     -0.026897     -0.010136
      1.36017      0.85537     18.95235        -0.000000      0.014826      0.002846
      1.36017     14.87771      9.75052        -0.000000      0.014714     -0.037054
      4.08051     13.33768     10.26187        -0.000000     -0.003340      0.002591
      1.36017      8.97777     12.58906        -0.000000      0.101754      0.107393
      4.08051      7.45834     13.12668        -0.000000      0.101903      0.113010
      1.36017      2.57110     16.03006        -0.000000     -0.101903     -0.113010
      4.08051      1.05168     16.56768        -0.000000     -0.101754     -0.107393
      1.36017     12.34935     18.89487        -0.000000      0.003340     -0.002591
      4.08051     10.80931     19.40622        -0.000000     -0.014714      0.037054
 -----------------------------------------------------------------------------------
    total drift:                               -0.000000      0.000195      0.001163
```

For each point the relaxation's driver returned the following. Its force is the largest on a free atom, after the crystal's are taken off.

| Point | Energy (eV) | Work added back (eV) | Largest force (eV/Å) | Surface energy (J/m²) | Expected further fall (J/m²) | Electronic cycles |
| --- | --- | --- | --- | --- | --- | --- |
| 1 | −781.6415 | −0.0083 | 0.181 | 0.4810 | 0.0022 | 22 |
| 2 | −781.6617 | −0.0085 | 0.022 | 0.4791 | 0.0001 | 21 |

At the lowest point, γ = (E_slab + W − N e_crystal)/2A = (−781.6617 + (−0.0085) − 72 × (−10.92730))/(2 × 85.19) = 0.02990 eV/Å², or 0.479 J/m². PET-MAD gave 0.498. The largest force on a held atom is 0.44 eV/Å. The relaxation ends here, since the forces on free atoms are under 0.04 eV/Å.

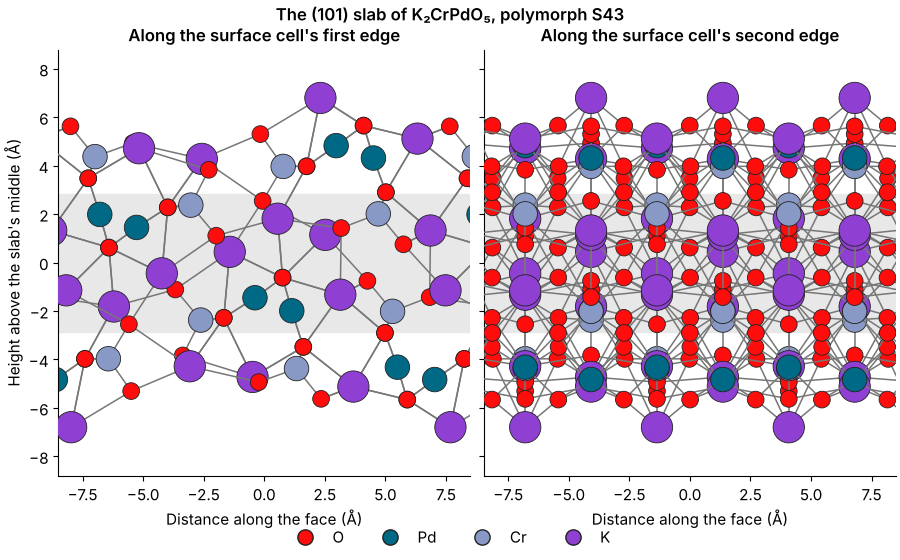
The (101) slab at its lowest point in DFT, seen edge on from two directions, with vacuum above and below. The grey band spans the atoms that were held where the crystal has them.

To test the thickness, the same cut is relaxed in PET-MAD with more repeats and a deeper skin of free atoms, in the cut's own symmetry. It returned:

| Atoms | Thickness (Å) | Energy (eV) | Crystal's energy per atom (eV) | γ (J/m²) |
| --- | --- | --- | --- | --- |
| 72 | 13.60 | −483.0764 | −6.782942 | 0.4980 |
| 108 | 19.95 | −727.5287 | −6.782942 | 0.4729 |

Once relaxed it has K outermost. The atom that moved most is K 42, by 0.60 Å. The atoms are numbered in the order of VASP's output. In the table x and y lie in the face and z is the height above the slab's middle, all in Å. The move is from the atom's place in the crystal, and a positive outward move is away from the middle. Neighbours are counted out to the bonds' cutoffs.

| Atom | x | y | z | Move | Outward | Neighbours in the crystal, as cut and relaxed |
| --- | --- | --- | --- | --- | --- | --- |
| O 1 | 5.448 | 13.745 | −5.655 | 0.081 | −0.080 | 6, 4, 4 |
| O 2 | 2.713 | 13.745 | −5.655 | 0.081 | −0.080 | 6, 4, 4 |
| O 3 | 4.081 | 10.187 | −5.625 | 0.062 | +0.025 | 4, 3, 3 |
| O 4 | 4.081 | 2.348 | −5.305 | 0.179 | +0.060 | 5, 3, 3 |
| O 5 | 4.081 | 7.613 | −4.933 | 0.060 | +0.004 | 5, 4, 4 |
| O 6 | 2.745 | 0.439 | −3.975 | 0.127 | −0.101 | 4, 4, 4 |
| O 7 | 5.416 | 0.439 | −3.975 | 0.127 | −0.101 | 4, 4, 4 |
| O 8 | 1.360 | 4.477 | −3.832 | 0.050 | +0.023 | 5, 4, 4 |
| O 9 | 2.702 | 9.454 | −3.479 | 0.055 | +0.042 | 4, 4, 5 |
| O 10 | 0.018 | 9.454 | −3.479 | 0.055 | +0.042 | 4, 4, 5 |
| O 11 | 5.439 | 12.825 | −2.903 | 0.036 | −0.015 | 4, 4, 4 |
| O 12 | 2.722 | 12.825 | −2.903 | 0.036 | −0.015 | 4, 4, 4 |
| O 13 | 4.081 | 2.253 | −2.546 | held |  | 5, 5, 6 |
| O 14 | 0.011 | 6.171 | −2.279 | held |  | 4, 4, 5 |
| O 15 | 2.709 | 6.171 | −2.279 | held |  | 4, 4, 5 |
| O 16 | 1.360 | 14.671 | −1.425 | held |  | 5, 5, 5 |
| O 17 | 1.360 | 4.170 | −1.110 | held |  | 5, 5, 5 |
| O 18 | 1.360 | 12.101 | −0.754 | held |  | 4, 4, 4 |
| O 19 | 0.005 | 8.597 | −0.619 | held |  | 6, 6, 6 |
| O 20 | 2.715 | 8.597 | −0.619 | held |  | 6, 6, 6 |
| O 21 | 5.435 | 1.432 | 0.619 | held |  | 6, 6, 6 |
| O 22 | 2.726 | 1.432 | 0.619 | held |  | 6, 6, 6 |
| O 23 | 4.081 | 13.586 | 0.754 | held |  | 4, 4, 4 |
| O 24 | 4.081 | 5.859 | 1.110 | held |  | 5, 5, 5 |
| O 25 | 4.081 | 11.016 | 1.425 | held |  | 5, 5, 5 |
| O 26 | 2.732 | 3.858 | 2.279 | held |  | 4, 4, 5 |
| O 27 | 5.429 | 3.858 | 2.279 | held |  | 4, 4, 5 |
| O 28 | 1.360 | 7.776 | 2.546 | held |  | 5, 5, 6 |
| O 29 | 2.719 | 12.862 | 2.903 | 0.036 | −0.015 | 4, 4, 4 |
| O 30 | 0.002 | 12.862 | 2.903 | 0.036 | −0.015 | 4, 4, 4 |
| O 31 | 5.422 | 0.576 | 3.479 | 0.055 | +0.042 | 4, 4, 5 |
| O 32 | 2.739 | 0.576 | 3.479 | 0.055 | +0.042 | 4, 4, 5 |
| O 33 | 4.081 | 5.552 | 3.832 | 0.050 | +0.023 | 5, 4, 4 |
| O 34 | 0.025 | 9.590 | 3.975 | 0.127 | −0.101 | 4, 4, 4 |
| O 35 | 2.695 | 9.590 | 3.975 | 0.127 | −0.101 | 4, 4, 4 |
| O 36 | 1.360 | 2.416 | 4.933 | 0.060 | +0.004 | 5, 4, 4 |
| O 37 | 1.360 | 7.682 | 5.305 | 0.179 | +0.060 | 5, 3, 3 |
| O 38 | 1.360 | 15.500 | 5.625 | 0.062 | +0.025 | 4, 3, 3 |
| O 39 | −0.007 | 11.942 | 5.655 | 0.081 | −0.080 | 6, 4, 4 |
| O 40 | 2.728 | 11.942 | 5.655 | 0.081 | −0.080 | 6, 4, 4 |
| K 41 | 4.081 | −0.130 | −6.796 | 0.400 | −0.002 | 8, 5, 5 |
| K 42 | 1.360 | 7.359 | −4.720 | 0.595 | −0.489 | 6, 3, 7 |
| K 43 | 1.360 | 11.520 | −5.118 | 0.181 | +0.087 | 9, 8, 8 |
| K 44 | 4.081 | 4.766 | −4.279 | 0.389 | −0.263 | 8, 6, 7 |
| K 45 | 1.360 | 1.634 | −1.812 | held |  | 8, 8, 8 |
| K 46 | 4.081 | 10.982 | −1.324 | held |  | 9, 9, 9 |
| K 47 | 4.081 | 15.324 | −1.145 | held |  | 6, 6, 6 |
| K 48 | 4.081 | 3.612 | −0.444 | held |  | 8, 8, 8 |
| K 49 | 1.360 | 6.417 | 0.444 | held |  | 8, 8, 8 |
| K 50 | 1.360 | 10.363 | 1.145 | held |  | 6, 6, 6 |
| K 51 | 1.360 | 14.705 | 1.324 | held |  | 9, 9, 9 |
| K 52 | 4.081 | 8.395 | 1.812 | held |  | 8, 8, 8 |
| K 53 | 1.360 | 5.263 | 4.279 | 0.389 | −0.263 | 8, 6, 7 |
| K 54 | 4.081 | 14.167 | 5.118 | 0.181 | +0.087 | 9, 8, 8 |
| K 55 | 4.081 | 2.671 | 4.720 | 0.595 | −0.489 | 6, 3, 7 |
| K 56 | 1.360 | 10.160 | 6.796 | 0.400 | −0.002 | 8, 5, 5 |
| Cr 57 | 4.081 | 9.174 | −4.374 | 0.044 | +0.031 | 4, 4, 4 |
| Cr 58 | 4.081 | 1.407 | −3.970 | 0.061 | −0.012 | 4, 4, 4 |
| Cr 59 | 1.360 | 5.219 | −2.372 | held |  | 4, 4, 4 |
| Cr 60 | 1.360 | 13.138 | −2.012 | held |  | 4, 4, 4 |
| Cr 61 | 4.081 | 12.549 | 2.012 | held |  | 4, 4, 4 |
| Cr 62 | 4.081 | 4.810 | 2.372 | held |  | 4, 4, 4 |
| Cr 63 | 1.360 | 8.623 | 3.970 | 0.061 | −0.012 | 4, 4, 4 |
| Cr 64 | 1.360 | 0.855 | 4.374 | 0.044 | +0.031 | 4, 4, 4 |
| Pd 65 | 1.360 | 14.878 | −4.828 | 0.076 | −0.075 | 4, 4, 4 |
| Pd 66 | 4.081 | 13.338 | −4.316 | 0.057 | −0.049 | 4, 4, 4 |
| Pd 67 | 1.360 | 8.978 | −1.989 | held |  | 4, 4, 4 |
| Pd 68 | 4.081 | 7.458 | −1.452 | held |  | 4, 4, 4 |
| Pd 69 | 1.360 | 2.571 | 1.452 | held |  | 4, 4, 4 |
| Pd 70 | 4.081 | 1.052 | 1.989 | held |  | 4, 4, 4 |
| Pd 71 | 1.360 | 12.349 | 4.317 | 0.057 | −0.049 | 4, 4, 4 |
| Pd 72 | 4.081 | 10.809 | 4.828 | 0.076 | −0.075 | 4, 4, 4 |

These are the cut slab's bonds that have an atom within 2 Å of the outermost ones, with the same pairs of atoms after relaxing.

| Bond | Count | Mean and range as cut (Å) | Relaxed (Å) |
| --- | --- | --- | --- |
| Cr–O | 6 | 1.637 (1.63 to 1.64) | 1.633 (1.61 to 1.66) |
| K–O | 34 | 2.849 (2.63 to 3.05) | 2.853 (2.52 to 3.17) |
| Pd–O | 12 | 1.994 (1.96 to 2.05) | 1.979 (1.95 to 2.03) |

The surface stress f is the face's pull on the crystal along it. VASP printed these stresses for the slab's lowest point and then for the crystal, where a negative one is tension. x and y are those of the coordinates above, in which the surface cell's edges are (5.441, 0.000) and (0.000, 15.658) Å.

```
  Direction    XX          YY          ZZ          XY          YZ          ZX
  in kB       0.80699    -0.93837    -1.54861     0.00000    -0.04593     0.00000

  Direction    XX          YY          ZZ          XY          YZ          ZX
  in kB      -5.55324    -5.42642    -5.50973     0.00000     0.12369     0.00000
```

With the slab's cell of 2483.8 Å³, and the 1082.7 Å³ that its atoms fill in the crystal, f = −0.01 (σ_slab V_slab − σ_crystal V_crystal)/2A in N/m. So f_xx = −0.01 × (0.807 × 2483.8 − (−5.553) × 1082.7)/(2 × 85.19) = −0.47 N/m, and likewise f_yy = −0.21 and f_xy = 0.00. Its principal values are −0.47 and −0.21 N/m. A positive value means that the face would shrink, and each is the mean of the slab's two sides.

At point 1, one step from the lowest, the slab's stress was:

```
  Direction    XX          YY          ZZ          XY          YZ          ZX
  in kB       0.06495    -1.63519    -2.28411     0.00000     0.23116     0.00000
```

That step changes a principal value by at most 0.11 N/m.

The error bar of this face's principal stresses, in N/m, is 0.108 for the last step and 0.001 for the mesh, as tested on (001), which combine as √(0.108² + 0.001²) = 0.108. It leaves out the thickness and the held atoms.

By Tersoff and Hamann's rule, an STM's current follows the density of the states between the Fermi level and the bias, at the tip. The tip is set to follow the density that those states have on average 2.5 Å above the outermost atom, or 8 times their largest near 5 Å if that is more. From VASP's partial densities the program returned:

| States | Window on the slab's zero (eV) | Levels in it | Density followed (e/Å³) | Lowest and highest tip (Å) | Corrugation (Å) |
| --- | --- | --- | --- | --- | --- |
| empty | 0.34 to 0.85 | 50 | 4.85e−05 | −1.54 and 1.80 | at least 3.34 |

The tip is kept between −2.0 and 5 Å. An image that rests on few levels depends on the k-mesh. A crystal with a gap would have to be doped, or be a thin film on a conductor, to be imaged.

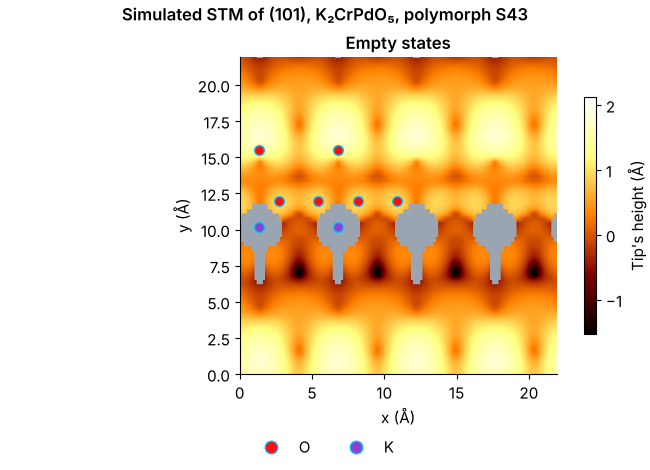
The (101) slab's upper side in a simulated constant-current STM, from its empty states within 0.5 eV of the gap. Heights are from the outermost atom, and the atoms within 1.2 Å of that are marked in the left half. In the grey areas the tip came within 1.5 Å of an atom, or within 0.15 Å of its lowest allowed height, before it reached that current, and gaps of under about 1 Å between such areas are grey too.

#### The (100) face

The slab has 72 atoms in 2 repeats of the crystal, and as cut is 15.2 Å thick between its outermost atoms, with 15.6 Å of vacuum. Its surface cell is 5.441 by 13.857 Å at 90.0°, with an area of 75.39 Å², and its k-mesh is 4×2×1. The cut breaks 16 K–O bonds in each surface cell. For speed the projectors are applied in real space, here and in the crystal's run. A symmetry turns one side into the other, so the slab has no dipole. The 32 atoms nearest the middle are held.

The crystal itself is calculated first, in a cell with the same surface vectors and a 4×2×3 mesh, so that errors of the mesh cancel. VASP printed:

```
  FREE ENERGIE OF THE ION-ELECTRON SYSTEM (eV)
  ---------------------------------------------------
  free  energy   TOTEN  =      -393.38280222 eV

  energy  without entropy=     -393.38280222  energy(sigma->0) =     -393.38280222

 POSITION                                       TOTAL-FORCE (eV/Angst)
 -----------------------------------------------------------------------------------
      1.36017      1.31466      4.11540         0.000000      0.001733      0.000462
      4.08051     12.65621      4.23800         0.000000     -0.001733     -0.000462
      1.36017      9.26294      3.74792         0.000000     -0.000499     -0.001928
      4.08051      4.70793      4.60548        -0.000000      0.000499      0.001928
      1.36017      6.67123      3.16571        -0.000000      0.001263     -0.001027
      4.08051      7.29965      5.18769         0.000000     -0.001263      0.001027
      1.36017     13.70080      6.39319         0.000000      0.005469     -0.003757
      4.08051      0.27008      1.96021        -0.000000     -0.005469      0.003757
      5.43545     10.47493      6.67409         0.001284     -0.003545      0.001134
      2.72557     10.47493      6.67409        -0.001284     -0.003545      0.001134
      0.00523      3.49595      1.67931        -0.001284      0.003545     -0.001134
      2.71511      3.49595      1.67931         0.001284      0.003545     -0.001134
      2.71740      5.63414      6.76316         0.007341     -0.005367      0.003051
      0.01150      2.15800      6.27179        -0.002233     -0.008139      0.002062
      2.73184     11.81287      2.08161        -0.002233      0.008139     -0.002062
      5.43774      8.33674      1.59024         0.007341      0.005367     -0.003051
      5.42918     11.81287      2.08161         0.002233      0.008139     -0.002062
      2.72328      8.33674      1.59024        -0.007341      0.005367     -0.003051
      0.00294      5.63414      6.76316        -0.007341     -0.005367      0.003051
      2.70884      2.15800      6.27179         0.002233     -0.008139      0.002062
      1.36017     11.76949      4.60616        -0.000000     -0.003555      0.004564
      4.08051      9.71476      4.29663         0.000000      0.002543     -0.001332
      1.36017      4.25612      4.05677         0.000000     -0.002543      0.001332
      4.08051      2.20139      3.74724         0.000000      0.003555     -0.004564
      1.36017      8.03275      6.20692         0.000000      0.000038      0.000203
      4.08051      5.93813      2.14648         0.000000     -0.000038     -0.000203
      1.36017      1.07103      1.62382        -0.000000      0.005521      0.000771
      4.08051     12.89985      6.72958        -0.000000     -0.005521     -0.000771
      4.08051     12.61630      2.60083        -0.000000      0.006829      0.020905
      1.36017      8.16982      2.52428        -0.000000      0.001695      0.004047
      4.08051      5.80106      5.82912        -0.000000     -0.001695     -0.004047
      1.36017      1.35458      5.75257         0.000000     -0.006829     -0.020905
      4.08051      2.86561      0.41712         0.000000     -0.007540      0.026417
      1.36017     11.04854      0.75601         0.000000      0.007540     -0.026417
      4.08051      9.45175      0.53699        -0.000000     -0.006068     -0.003195
      1.36017      4.46240      0.63614        -0.000000      0.006068      0.003195
 -----------------------------------------------------------------------------------
    total drift:                               -0.003766      0.000502      0.000631
```

Its 36 atoms have −393.3828 eV, or −10.92730 eV each, and its largest force is 0.027 eV/Å. Those leftover forces are taken off the slab's, and the work that they do is added back to its energy, so that only the face moves the atoms.

The slab's point 1:

```
       N       E                     dE             d eps       ncg     rms          rms(c)
DAV:   1    -0.782283175720E+03   -0.78228E+03   -0.12349E+01  8152   0.221E+01    0.718E+00
DAV:   2    -0.781834625277E+03    0.44855E+00   -0.17562E+00  9352   0.172E+01    0.538E+00
DAV:   3    -0.781713885288E+03    0.12074E+00   -0.27820E-01  9392   0.609E+00    0.367E+00
DAV:   4    -0.781711846124E+03    0.20392E-02   -0.48316E-02  9560   0.127E+00    0.353E+00
DAV:   5    -0.781703085045E+03    0.87611E-02   -0.31084E-02  8800   0.999E-01    0.211E+00
DAV:   6    -0.781692473683E+03    0.10611E-01   -0.62226E-02  8792   0.126E+00    0.100E+00
DAV:   7    -0.781691145458E+03    0.13282E-02   -0.16634E-02  9016   0.672E-01    0.898E-01
DAV:   8    -0.781691617740E+03   -0.47228E-03   -0.17397E-03  9216   0.220E-01    0.965E-01
DAV:   9    -0.781691073460E+03    0.54428E-03   -0.48175E-04  7504   0.115E-01    0.940E-01
DAV:  10    -0.781688874072E+03    0.21994E-02   -0.75873E-03  7744   0.416E-01    0.451E-01
DAV:  11    -0.781689108215E+03   -0.23414E-03   -0.30002E-03  9112   0.222E-01    0.407E-01
DAV:  12    -0.781689114631E+03   -0.64162E-05   -0.26588E-04  5624   0.936E-02    0.339E-01
DAV:  13    -0.781689268560E+03   -0.15393E-03   -0.49225E-04  7648   0.980E-02    0.132E-01
DAV:  14    -0.781689390517E+03   -0.12196E-03   -0.12188E-04  5272   0.570E-02    0.822E-02
DAV:  15    -0.781689460757E+03   -0.70240E-04   -0.25034E-05  3616   0.394E-02    0.464E-02
DAV:  16    -0.781689704763E+03   -0.24401E-03   -0.17741E-04  5624   0.581E-02    0.688E-02
DAV:  17    -0.781689751588E+03   -0.46825E-04   -0.61849E-05  4144   0.459E-02    0.657E-02
DAV:  18    -0.781689803080E+03   -0.51491E-04   -0.15539E-05  3480   0.330E-02    0.585E-02
DAV:  19    -0.781689962681E+03   -0.15960E-03   -0.28263E-05  3704   0.402E-02    0.280E-02
DAV:  20    -0.781690054589E+03   -0.91908E-04   -0.32123E-05  3800   0.374E-02    0.170E-02
DAV:  21    -0.781690168800E+03   -0.11421E-03   -0.51913E-05  4064   0.402E-02    0.927E-03
DAV:  22    -0.781690218112E+03   -0.49312E-04   -0.20236E-05  3704   0.366E-02    0.606E-03
DAV:  23    -0.781690318118E+03   -0.10001E-03   -0.45739E-05  4088   0.340E-02    0.118E-02
DAV:  24    -0.781690381465E+03   -0.63347E-04   -0.21671E-05  3832   0.361E-02    0.769E-03
DAV:  25    -0.781690398002E+03   -0.16538E-04   -0.14795E-05  3488   0.274E-02
   1 F= -.78169040E+03 E0= -.78169040E+03  d E =-.513317E-08

  FREE ENERGIE OF THE ION-ELECTRON SYSTEM (eV)
  ---------------------------------------------------
  free  energy   TOTEN  =      -781.69039800 eV

  energy  without entropy=     -781.69039800  energy(sigma->0) =     -781.69039800

 POSITION                                       TOTAL-FORCE (eV/Angst)
 -----------------------------------------------------------------------------------
      1.36017      2.33175      8.18028         0.000000     -0.020766     -0.042532
      4.08051      4.77605      8.57384         0.000000     -0.023826     -0.073977
      4.08051      7.34442      9.24708         0.000000     -0.132561      0.044308
      5.43407      1.78567     10.45737         0.031191      0.032228     -0.011955
      2.72695      1.78567     10.45737        -0.031191      0.032228     -0.011955
      1.36017     13.71661      9.22019         0.000000      0.060742     -0.015177
      5.43537     10.49894     10.78679        -0.014154      0.023623     -0.140535
      2.72565     10.49894     10.78679         0.014154      0.023623     -0.140535
      2.70150      5.63605     10.75201        -0.020500     -0.029946     -0.002889
      0.01884      5.63605     10.75201         0.020500     -0.029946     -0.002889
      5.43774      8.39346     12.80328         0.111299     -0.088117      0.054836
      2.72328      8.39346     12.80328        -0.111299     -0.088117      0.054836
      0.00523      3.55267     12.89234        -0.060382      0.006148     -0.241182
      2.71511      3.55267     12.89234         0.060382      0.006148     -0.241182
      4.08051      0.32680     13.17324         0.000000      0.026760     -0.126491
      2.73184     11.86960     13.29465         0.103870      0.170913      0.243701
      5.42918     11.86960     13.29465        -0.103870      0.170913      0.243701
      1.36017      6.72795     14.37874         0.000000     -0.201674      0.030733
      1.36017      9.31967     14.96096         0.000000      0.064775      0.112225
      1.36017      1.37139     15.32844         0.000000      0.042018     -0.231296
      4.08051     12.71294     15.45103         0.000000     -0.042018      0.231296
      4.08051      4.76466     15.81851         0.000000     -0.064775     -0.112225
      4.08051      7.35637     16.40072         0.000000      0.201674     -0.030733
      0.01150      2.21473     17.48482         0.103870     -0.170913     -0.243701
      2.70884      2.21473     17.48482        -0.103870     -0.170913     -0.243701
      1.36017     13.75752     17.60623         0.000000     -0.026760      0.126491
      5.43545     10.53165     17.88713         0.060382     -0.006148      0.241182
      2.72557     10.53165     17.88713        -0.060382     -0.006148      0.241182
      2.71740      5.69086     17.97619         0.111299      0.088117     -0.054836
      0.00294      5.69086     17.97619        -0.111299      0.088117     -0.054836
      5.42184      8.44827     20.02746        -0.020500      0.029946      0.002889
      2.73919      8.44827     20.02746         0.020500      0.029946      0.002889
      0.00531      3.58538     19.99268         0.014154     -0.023623      0.140535
      2.71503      3.58538     19.99268        -0.014154     -0.023623      0.140535
      4.08051      0.36772     21.55928         0.000000     -0.060742      0.015177
      2.71373     12.29866     20.32210         0.031191     -0.032228      0.011955
      0.00661     12.29866     20.32210        -0.031191     -0.032228      0.011955
      1.36017      6.73991     21.53238         0.000000      0.132561     -0.044308
      1.36017      9.30827     22.20563         0.000000      0.023826      0.073977
      4.08051     11.75258     22.59919         0.000000      0.020766      0.042532
      4.08051      2.22755      8.09479         0.000000      0.097142      0.030645
      1.36017      4.93908      8.41732         0.000000     -0.099516      0.049477
      1.36017      8.32064     10.21741         0.000000      0.045913      0.130885
      4.08051     12.67790     10.29724         0.000000     -0.055975      0.123789
      1.36017      1.12775     12.83685         0.000000     -0.212500     -0.109685
      4.08051      5.99485     13.35951         0.000000      0.072917      0.088882
      4.08051      2.25811     14.96028         0.000000     -0.071545      0.147602
      1.36017      4.31284     15.26980         0.000000     -0.001549      0.111836
      4.08051      9.77148     15.50967         0.000000      0.001549     -0.111836
      1.36017     11.82621     15.81919         0.000000      0.071545     -0.147602
      1.36017      8.08947     17.41996         0.000000     -0.072917     -0.088882
      4.08051     12.95657     17.94262         0.000000      0.212500      0.109685
      1.36017      1.40642     20.48223         0.000000      0.055975     -0.123789
      4.08051      5.76369     20.56206         0.000000     -0.045913     -0.130885
      4.08051      9.14524     22.36215         0.000000      0.099516     -0.049477
      1.36017     11.85677     22.68467         0.000000     -0.097142     -0.030645
      1.36017      1.43474      9.58328         0.000000      0.006490      0.172639
      4.08051      5.84372      9.84931         0.000000      0.170176      0.119247
      1.36017      8.22654     13.73732         0.000000      0.040547     -0.078000
      4.08051     12.67302     13.81387         0.000000      0.055834     -0.557709
      1.36017      1.41130     16.96560         0.000000     -0.055834      0.557709
      4.08051      5.85778     17.04215         0.000000     -0.040547      0.078000
      1.36017      8.24060     20.93016         0.000000     -0.170176     -0.119247
      4.08051     12.64959     21.19619         0.000000     -0.006490     -0.172639
      4.08051      2.80218     11.68019         0.000000     -0.047451      0.017063
      4.08051      9.52370     11.79419         0.000000     -0.066154      0.054156
      1.36017      4.49573     11.83220         0.000000      0.030032      0.018166
      1.36017     11.15257     11.99777         0.000000      0.002451      0.053073
      4.08051      2.93175     18.78169         0.000000     -0.002451     -0.053073
      4.08051      9.58859     18.94727         0.000000     -0.030032     -0.018166
      1.36017      4.56062     18.98528         0.000000      0.066154     -0.054156
      1.36017     11.28214     19.09927         0.000000      0.047451     -0.017063
 -----------------------------------------------------------------------------------
    total drift:                                0.000000      0.000101      0.003122
```

The slab's point 2:

```
       N       E                     dE             d eps       ncg     rms          rms(c)
DAV:   1    -0.746117892048E+03   -0.74612E+03   -0.28778E+03  7144   0.224E+02    0.205E+01
DAV:   2    -0.780740061237E+03   -0.34622E+02   -0.33813E+02  9168   0.755E+01    0.568E+00
DAV:   3    -0.781842090177E+03   -0.11020E+01   -0.13647E+01  9256   0.200E+01    0.423E+00
DAV:   4    -0.781869981989E+03   -0.27892E-01   -0.12666E+00  9288   0.720E+00    0.396E+00
DAV:   5    -0.781832906705E+03    0.37075E-01   -0.18931E-01  9328   0.247E+00    0.348E+00
DAV:   6    -0.781752783670E+03    0.80123E-01   -0.15985E-01  8744   0.204E+00    0.194E+00
DAV:   7    -0.781756624677E+03   -0.38410E-02   -0.24492E-01  8728   0.165E+00    0.111E+00
DAV:   8    -0.781759238772E+03   -0.26141E-02   -0.46498E-02  9272   0.108E+00    0.877E-01
DAV:   9    -0.781757730237E+03    0.15085E-02   -0.83042E-03  8856   0.518E-01    0.581E-01
DAV:  10    -0.781757123723E+03    0.60651E-03   -0.50888E-03  9000   0.335E-01    0.280E-01
DAV:  11    -0.781757663673E+03   -0.53995E-03   -0.26779E-03  8544   0.246E-01    0.128E-01
DAV:  12    -0.781757938197E+03   -0.27452E-03   -0.64219E-04  7888   0.183E-01    0.762E-02
DAV:  13    -0.781758061941E+03   -0.12374E-03   -0.11599E-04  5848   0.922E-02    0.379E-02
DAV:  14    -0.781758195780E+03   -0.13384E-03   -0.43890E-05  4232   0.428E-02    0.274E-02
DAV:  15    -0.781758365847E+03   -0.17007E-03   -0.85076E-05  5080   0.474E-02    0.136E-02
DAV:  16    -0.781758495899E+03   -0.13005E-03   -0.34162E-05  3872   0.379E-02    0.118E-02
DAV:  17    -0.781758622653E+03   -0.12675E-03   -0.70401E-05  4536   0.391E-02    0.110E-02
DAV:  18    -0.781758707539E+03   -0.84886E-04   -0.32931E-05  3968   0.340E-02    0.778E-03
DAV:  19    -0.781758882108E+03   -0.17457E-03   -0.10107E-04  4976   0.357E-02    0.110E-02
DAV:  20    -0.781758904259E+03   -0.22152E-04   -0.27832E-05  3952   0.349E-02    0.545E-03
DAV:  21    -0.781758952474E+03   -0.48215E-04   -0.17749E-05  3784   0.281E-02    0.466E-03
DAV:  22    -0.781759009367E+03   -0.56894E-04   -0.16869E-05  3712   0.330E-02    0.372E-03
DAV:  23    -0.781759070089E+03   -0.60721E-04   -0.12275E-05  3632   0.234E-02    0.259E-03
DAV:  24    -0.781759143003E+03   -0.72915E-04   -0.96305E-06  3488   0.275E-02    0.270E-03
DAV:  25    -0.781759177914E+03   -0.34910E-04   -0.83905E-06  3552   0.193E-02    0.232E-03
DAV:  26    -0.781759205018E+03   -0.27105E-04   -0.70032E-06  3464   0.227E-02    0.113E-03
DAV:  27    -0.781759215310E+03   -0.10292E-04   -0.57222E-06  3440   0.163E-02
   1 F= -.78175922E+03 E0= -.78175922E+03  d E =-.820587E-11

  FREE ENERGIE OF THE ION-ELECTRON SYSTEM (eV)
  ---------------------------------------------------
  free  energy   TOTEN  =      -781.75921531 eV

  energy  without entropy=     -781.75921531  energy(sigma->0) =     -781.75921531
```

The slab's point 3, which is its lowest:

```
       N       E                     dE             d eps       ncg     rms          rms(c)
DAV:   1    -0.776884825474E+03   -0.77688E+03   -0.30652E+02  6208   0.633E+01    0.724E+00
DAV:   2    -0.781622142107E+03   -0.47373E+01   -0.47987E+01  8872   0.265E+01    0.161E+00
DAV:   3    -0.781779112362E+03   -0.15697E+00   -0.17824E+00  9112   0.644E+00    0.156E+00
DAV:   4    -0.781783052609E+03   -0.39402E-02   -0.16713E-01  9176   0.199E+00    0.145E+00
DAV:   5    -0.781770891209E+03    0.12161E-01   -0.25850E-02  8856   0.839E-01    0.112E+00
DAV:   6    -0.781761774401E+03    0.91168E-02   -0.46824E-02  8640   0.752E-01    0.419E-01
DAV:   7    -0.781764317640E+03   -0.25432E-02   -0.16398E-02  9000   0.454E-01    0.262E-01
DAV:   8    -0.781764773849E+03   -0.45621E-03   -0.15758E-03  7896   0.189E-01    0.201E-01
DAV:   9    -0.781764468188E+03    0.30566E-03   -0.94575E-04  7400   0.161E-01    0.119E-01
DAV:  10    -0.781764544301E+03   -0.76113E-04   -0.58636E-04  7240   0.110E-01    0.618E-02
DAV:  11    -0.781764571291E+03   -0.26990E-04   -0.70640E-05  4672   0.587E-02    0.446E-02
DAV:  12    -0.781764593995E+03   -0.22703E-04   -0.28185E-05  4000   0.391E-02    0.275E-02
DAV:  13    -0.781764617850E+03   -0.23856E-04   -0.66142E-05  4520   0.420E-02    0.141E-02
DAV:  14    -0.781764640163E+03   -0.22312E-04   -0.26035E-05  3728   0.327E-02    0.109E-02
DAV:  15    -0.781764652679E+03   -0.12517E-04   -0.13019E-05  3480   0.293E-02
   1 F= -.78176465E+03 E0= -.78176465E+03  d E =-.205493E-11

  FREE ENERGIE OF THE ION-ELECTRON SYSTEM (eV)
  ---------------------------------------------------
  free  energy   TOTEN  =      -781.76465268 eV

  energy  without entropy=     -781.76465268  energy(sigma->0) =     -781.76465268

 POSITION                                       TOTAL-FORCE (eV/Angst)
 -----------------------------------------------------------------------------------
      1.36017      2.13414      8.07892        -0.000000     -0.023827      0.023677
      4.08051      4.83884      8.59995        -0.000000      0.000495      0.013058
      4.08051      7.39760      9.32377        -0.000000      0.002356     -0.000274
      0.00302      1.93909     10.40497        -0.001176      0.008230     -0.003939
      2.71732      1.93909     10.40497         0.001176      0.008230     -0.003939
      1.36017     13.68643      9.48645        -0.000000     -0.001752      0.012661
      5.43520     10.49502     10.77634         0.004268     -0.005519      0.003464
      2.72583     10.49502     10.77634        -0.004268     -0.005519      0.003464
      2.70036      5.66709     10.79153         0.005184     -0.006990      0.008613
      0.01998      5.66709     10.79153        -0.005184     -0.006990      0.008613
      5.43774      8.39346     12.80328         0.113868     -0.093187      0.067769
      2.72328      8.39346     12.80328        -0.113868     -0.093187      0.067769
      0.00523      3.55267     12.89234        -0.031025      0.026365     -0.105082
      2.71511      3.55267     12.89234         0.031025      0.026365     -0.105082
      4.08051      0.32680     13.17324        -0.000000      0.076829     -0.188519
      2.73184     11.86960     13.29465         0.107788      0.158114      0.206823
      5.42918     11.86960     13.29465        -0.107788      0.158114      0.206823
      1.36017      6.72795     14.37874        -0.000000     -0.203693      0.034774
      1.36017      9.31967     14.96096        -0.000000      0.067653      0.115442
      1.36017      1.37139     15.32844        -0.000000      0.035668     -0.243036
      4.08051     12.71294     15.45103        -0.000000     -0.035668      0.243036
      4.08051      4.76466     15.81851        -0.000000     -0.067653     -0.115442
      4.08051      7.35637     16.40072        -0.000000      0.203693     -0.034774
      0.01150      2.21473     17.48482         0.107788     -0.158114     -0.206823
      2.70884      2.21473     17.48482        -0.107788     -0.158114     -0.206823
      1.36017     13.75752     17.60623        -0.000000     -0.076829      0.188519
      5.43545     10.53165     17.88713         0.031025     -0.026365      0.105082
      2.72557     10.53165     17.88713        -0.031025     -0.026365      0.105082
      2.71740      5.69086     17.97619         0.113868      0.093187     -0.067769
      0.00294      5.69086     17.97619        -0.113868      0.093187     -0.067769
      5.42070      8.41724     19.98794         0.005184      0.006990     -0.008613
      2.74032      8.41724     19.98794        -0.005184      0.006990     -0.008613
      0.00548      3.58931     20.00313        -0.004268      0.005519     -0.003464
      2.71486      3.58931     20.00313         0.004268      0.005519     -0.003464
      4.08051      0.39789     21.29302        -0.000000      0.001752     -0.012661
      2.72336     12.14523     20.37450        -0.001176     -0.008230      0.003939
      5.43767     12.14523     20.37450         0.001176     -0.008230      0.003939
      1.36017      6.68672     21.45570        -0.000000     -0.002356      0.000274
      1.36017      9.24548     22.17952        -0.000000     -0.000495     -0.013058
      4.08051     11.95018     22.70054        -0.000000      0.023827     -0.023677
      4.08051      2.30436      8.05450        -0.000000     -0.007033     -0.009769
      1.36017      4.73816      8.57811        -0.000000     -0.001006      0.016417
      1.36017      8.31403     10.26073        -0.000000     -0.004423      0.005886
      4.08051     12.67450     10.40311        -0.000000     -0.002388      0.005259
      1.36017      1.12775     12.83685        -0.000000     -0.175364     -0.179854
      4.08051      5.99485     13.35951        -0.000000      0.092619      0.139853
      4.08051      2.25811     14.96028        -0.000000     -0.055675      0.124605
      1.36017      4.31284     15.26980        -0.000000      0.005884      0.121576
      4.08051      9.77148     15.50967        -0.000000     -0.005884     -0.121576
      1.36017     11.82621     15.81919        -0.000000      0.055675     -0.124605
      1.36017      8.08947     17.41996        -0.000000     -0.092619     -0.139853
      4.08051     12.95657     17.94262        -0.000000      0.175364      0.179854
      1.36017      1.40982     20.37636        -0.000000      0.002388     -0.005259
      4.08051      5.77030     20.51874        -0.000000      0.004423     -0.005886
      4.08051      9.34616     22.20136        -0.000000      0.001006     -0.016417
      1.36017     11.77997     22.72497        -0.000000      0.007033      0.009769
      1.36017      1.44093      9.59633        -0.000000      0.004721     -0.037650
      4.08051      5.89208      9.89283        -0.000000     -0.004587     -0.006120
      1.36017      8.22654     13.73732        -0.000000      0.044274     -0.058185
      4.08051     12.67302     13.81387        -0.000000     -0.005391     -0.455037
      1.36017      1.41130     16.96560        -0.000000      0.005391      0.455037
      4.08051      5.85778     17.04215        -0.000000     -0.044274      0.058185
      1.36017      8.19224     20.88664        -0.000000      0.004587      0.006120
      4.08051     12.64339     21.18314        -0.000000     -0.004721      0.037650
      4.08051      2.84972     11.66356        -0.000000      0.016794      0.024422
      4.08051      9.51869     11.78835        -0.000000     -0.004270     -0.003486
      1.36017      4.52474     11.86239        -0.000000      0.008413      0.003768
      1.36017     11.14255     11.99666        -0.000000      0.005641     -0.020564
      4.08051      2.94177     18.78281        -0.000000     -0.005641      0.020564
      4.08051      9.55959     18.91707        -0.000000     -0.008413     -0.003768
      1.36017      4.56564     18.99112        -0.000000      0.004270      0.003486
      1.36017     11.23461     19.11591        -0.000000     -0.016794     -0.024422
 -----------------------------------------------------------------------------------
    total drift:                                0.000000     -0.000200      0.002868
```

For each point the relaxation's driver returned the following. Its force is the largest on a free atom, after the crystal's are taken off.

| Point | Energy (eV) | Work added back (eV) | Largest force (eV/Å) | Surface energy (J/m²) | Expected further fall (J/m²) | Electronic cycles |
| --- | --- | --- | --- | --- | --- | --- |
| 1 | −781.6904 | 0.0176 | 0.212 | 0.5411 | 0.0070 | 25 |
| 2 | −781.7592 | 0.0167 | 0.102 | 0.5337 | 0.0004 | 27 |
| 3 | −781.7647 | 0.0153 | 0.033 | 0.5330 | 0.0009 | 15 |

At the lowest point, γ = (E_slab + W − N e_crystal)/2A = (−781.7647 + (0.0153) − 72 × (−10.92730))/(2 × 75.39) = 0.03327 eV/Å², or 0.533 J/m². PET-MAD gave 0.536. The largest force on a held atom is 0.46 eV/Å. The relaxation ends here, since the forces on free atoms are under 0.04 eV/Å.

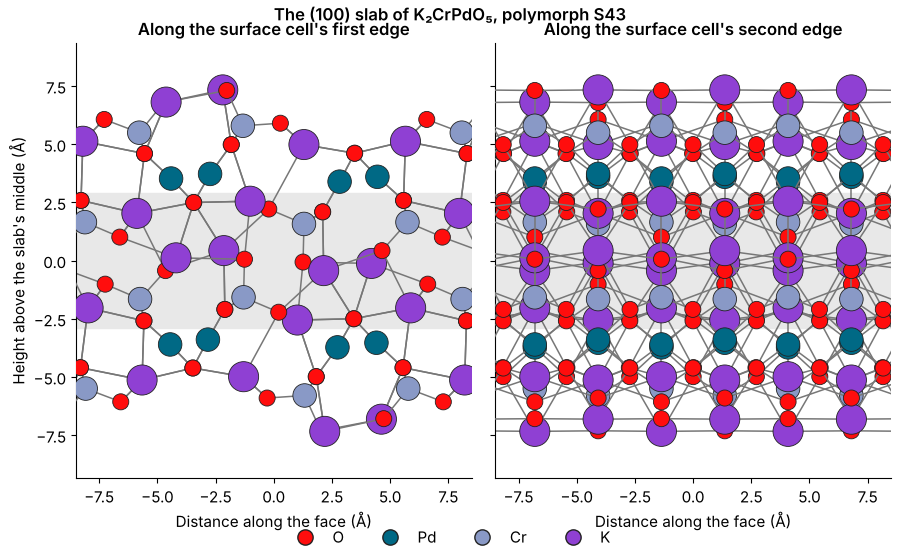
The (100) slab at its lowest point in DFT, seen edge on from two directions, with vacuum above and below. The grey band spans the atoms that were held where the crystal has them.

To test the thickness, the same cut is relaxed in PET-MAD with more repeats and a deeper skin of free atoms, in the cut's own symmetry. It returned:

| Atoms | Thickness (Å) | Energy (eV) | Crystal's energy per atom (eV) | γ (J/m²) |
| --- | --- | --- | --- | --- |
| 72 | 15.22 | −483.3468 | −6.783195 | 0.5359 |
| 108 | 22.40 | −727.6787 | −6.783195 | 0.5213 |

Once relaxed it has K and O outermost. The atom that moved most is O 35, by 0.94 Å. The atoms are numbered in the order of VASP's output. In the table x and y lie in the face and z is the height above the slab's middle, all in Å. The move is from the atom's place in the crystal, and a positive outward move is away from the middle. Neighbours are counted out to the bonds' cutoffs.

| Atom | x | y | z | Move | Outward | Neighbours in the crystal, as cut and relaxed |
| --- | --- | --- | --- | --- | --- | --- |
| O 1 | 1.360 | 2.134 | −7.311 | 0.822 | +0.069 | 5, 4, 4 |
| O 2 | 4.081 | 4.839 | −6.790 | 0.136 | +0.038 | 5, 4, 4 |
| O 3 | 4.081 | 7.398 | −6.066 | 0.142 | −0.103 | 4, 3, 3 |
| O 4 | 0.003 | 1.939 | −4.985 | 0.241 | −0.100 | 4, 4, 4 |
| O 5 | 2.717 | 1.939 | −4.985 | 0.241 | −0.100 | 4, 4, 4 |
| O 6 | 1.360 | 13.686 | −5.903 | 0.940 | +0.940 | 5, 4, 3 |
| O 7 | 5.435 | 10.495 | −4.613 | 0.072 | −0.069 | 6, 4, 4 |
| O 8 | 2.726 | 10.495 | −4.613 | 0.072 | −0.069 | 6, 4, 4 |
| O 9 | 2.700 | 5.667 | −4.598 | 0.037 | +0.004 | 4, 4, 5 |
| O 10 | 0.020 | 5.667 | −4.598 | 0.037 | +0.004 | 4, 4, 5 |
| O 11 | 5.438 | 8.393 | −2.586 | held |  | 4, 4, 4 |
| O 12 | 2.723 | 8.393 | −2.586 | held |  | 4, 4, 4 |
| O 13 | 0.005 | 3.553 | −2.497 | held |  | 6, 6, 6 |
| O 14 | 2.715 | 3.553 | −2.497 | held |  | 6, 6, 6 |
| O 15 | 4.081 | 0.327 | −2.216 | held |  | 5, 5, 5 |
| O 16 | 2.732 | 11.870 | −2.095 | held |  | 4, 4, 3 |
| O 17 | 5.429 | 11.870 | −2.095 | held |  | 4, 4, 3 |
| O 18 | 1.360 | 6.728 | −1.011 | held |  | 4, 4, 4 |
| O 19 | 1.360 | 9.320 | −0.429 | held |  | 5, 5, 5 |
| O 20 | 1.360 | 1.371 | −0.061 | held |  | 5, 5, 5 |
| O 21 | 4.081 | 12.713 | 0.061 | held |  | 5, 5, 5 |
| O 22 | 4.081 | 4.765 | 0.429 | held |  | 5, 5, 5 |
| O 23 | 4.081 | 7.356 | 1.011 | held |  | 4, 4, 4 |
| O 24 | 0.011 | 2.215 | 2.095 | held |  | 4, 4, 3 |
| O 25 | 2.709 | 2.215 | 2.095 | held |  | 4, 4, 3 |
| O 26 | 1.360 | 13.758 | 2.216 | held |  | 5, 5, 5 |
| O 27 | 5.435 | 10.532 | 2.497 | held |  | 6, 6, 6 |
| O 28 | 2.726 | 10.532 | 2.497 | held |  | 6, 6, 6 |
| O 29 | 2.717 | 5.691 | 2.586 | held |  | 4, 4, 4 |
| O 30 | 0.003 | 5.691 | 2.586 | held |  | 4, 4, 4 |
| O 31 | 5.421 | 8.417 | 4.598 | 0.037 | +0.004 | 4, 4, 5 |
| O 32 | 2.740 | 8.417 | 4.598 | 0.037 | +0.004 | 4, 4, 5 |
| O 33 | 0.005 | 3.589 | 4.613 | 0.072 | −0.069 | 6, 4, 4 |
| O 34 | 2.715 | 3.589 | 4.613 | 0.072 | −0.069 | 6, 4, 4 |
| O 35 | 4.081 | 0.398 | 5.903 | 0.940 | +0.940 | 5, 4, 3 |
| O 36 | 2.723 | 12.145 | 4.985 | 0.241 | −0.100 | 4, 4, 4 |
| O 37 | 5.438 | 12.145 | 4.985 | 0.241 | −0.100 | 4, 4, 4 |
| O 38 | 1.360 | 6.687 | 6.066 | 0.142 | −0.103 | 4, 3, 3 |
| O 39 | 1.360 | 9.245 | 6.790 | 0.136 | +0.038 | 5, 4, 4 |
| O 40 | 4.081 | 11.950 | 7.311 | 0.822 | +0.069 | 5, 4, 4 |
| K 41 | 4.081 | 2.304 | −7.335 | 0.293 | −0.275 | 8, 5, 5 |
| K 42 | 1.360 | 4.738 | −6.812 | 0.686 | −0.489 | 6, 3, 5 |
| K 43 | 1.360 | 8.314 | −5.129 | 0.282 | −0.021 | 9, 8, 8 |
| K 44 | 4.081 | 12.675 | −4.987 | 0.424 | +0.359 | 8, 7, 5 |
| K 45 | 1.360 | 1.128 | −2.553 | held |  | 8, 8, 7 |
| K 46 | 4.081 | 5.995 | −2.030 | held |  | 9, 9, 9 |
| K 47 | 4.081 | 2.258 | −0.429 | held |  | 8, 8, 8 |
| K 48 | 1.360 | 4.313 | −0.120 | held |  | 6, 6, 6 |
| K 49 | 4.081 | 9.771 | 0.120 | held |  | 6, 6, 6 |
| K 50 | 1.360 | 11.826 | 0.429 | held |  | 8, 8, 8 |
| K 51 | 1.360 | 8.089 | 2.030 | held |  | 9, 9, 9 |
| K 52 | 4.081 | 12.957 | 2.553 | held |  | 8, 8, 7 |
| K 53 | 1.360 | 1.410 | 4.987 | 0.424 | +0.359 | 8, 7, 5 |
| K 54 | 4.081 | 5.770 | 5.129 | 0.282 | −0.021 | 9, 8, 8 |
| K 55 | 4.081 | 9.346 | 6.812 | 0.686 | −0.489 | 6, 3, 5 |
| K 56 | 1.360 | 11.780 | 7.335 | 0.293 | −0.274 | 8, 5, 5 |
| Cr 57 | 1.360 | 1.441 | −5.793 | 0.208 | +0.189 | 4, 4, 4 |
| Cr 58 | 4.081 | 5.892 | −5.497 | 0.096 | −0.031 | 4, 4, 4 |
| Cr 59 | 1.360 | 8.227 | −1.652 | held |  | 4, 4, 4 |
| Cr 60 | 4.081 | 12.673 | −1.576 | held |  | 4, 4, 4 |
| Cr 61 | 1.360 | 1.411 | 1.576 | held |  | 4, 4, 4 |
| Cr 62 | 4.081 | 5.858 | 1.652 | held |  | 4, 4, 4 |
| Cr 63 | 1.360 | 8.192 | 5.497 | 0.096 | −0.031 | 4, 4, 4 |
| Cr 64 | 4.081 | 12.643 | 5.793 | 0.208 | +0.189 | 4, 4, 4 |
| Pd 65 | 4.081 | 2.850 | −3.726 | 0.080 | −0.033 | 4, 4, 4 |
| Pd 66 | 4.081 | 9.519 | −3.601 | 0.040 | −0.038 | 4, 4, 4 |
| Pd 67 | 1.360 | 4.525 | −3.527 | 0.014 | −0.013 | 4, 4, 4 |
| Pd 68 | 1.360 | 11.143 | −3.393 | 0.046 | −0.028 | 4, 4, 4 |
| Pd 69 | 4.081 | 2.942 | 3.393 | 0.046 | −0.028 | 4, 4, 4 |
| Pd 70 | 4.081 | 9.560 | 3.527 | 0.014 | −0.013 | 4, 4, 4 |
| Pd 71 | 1.360 | 4.566 | 3.601 | 0.040 | −0.038 | 4, 4, 4 |
| Pd 72 | 1.360 | 11.235 | 3.726 | 0.080 | −0.033 | 4, 4, 4 |

These are the cut slab's bonds that have an atom within 2 Å of the outermost ones, with the same pairs of atoms after relaxing.

| Bond | Count | Mean and range as cut (Å) | Relaxed (Å) |
| --- | --- | --- | --- |
| Cr–O | 16 | 1.647 (1.63 to 1.66) | 1.650 (1.61 to 1.67) |
| K–O | 26 | 2.859 (2.65 to 3.00) | 2.873 (2.59 to 3.59) |

The surface stress f is the face's pull on the crystal along it. VASP printed these stresses for the slab's lowest point and then for the crystal, where a negative one is tension. x and y are those of the coordinates above, in which the surface cell's edges are (5.441, 0.000) and (0.000, 13.857) Å.

```
  Direction    XX          YY          ZZ          XY          YZ          ZX
  in kB      -1.25142    -1.98702    -1.94583     0.00000     0.17564     0.00000

  Direction    XX          YY          ZZ          XY          YZ          ZX
  in kB      -5.54221    -5.51736    -5.39011     0.00000     0.10353     0.00000
```

With the slab's cell of 2320.6 Å³, and the 1082.7 Å³ that its atoms fill in the crystal, f = −0.01 (σ_slab V_slab − σ_crystal V_crystal)/2A in N/m. So f_xx = −0.01 × (−1.251 × 2320.6 − (−5.542) × 1082.7)/(2 × 75.39) = −0.21 N/m, and likewise f_yy = −0.09 and f_xy = 0.00. Its principal values are −0.21 and −0.09 N/m. A positive value means that the face would shrink, and each is the mean of the slab's two sides.

At point 2, one step from the lowest, the slab's stress was:

```
  Direction    XX          YY          ZZ          XY          YZ          ZX
  in kB      -1.22347    -2.14844    -2.04519     0.00000     0.10538     0.00000
```

That step changes a principal value by at most 0.02 N/m.

The error bar of this face's principal stresses, in N/m, is 0.025 for the last step and 0.001 for the mesh, as tested on (001), which combine as √(0.025² + 0.001²) = 0.025. It leaves out the thickness and the held atoms.

By Tersoff and Hamann's rule, an STM's current follows the density of the states between the Fermi level and the bias, at the tip. The tip is set to follow the density that those states have on average 2.5 Å above the outermost atom, or 8 times their largest near 5 Å if that is more. From VASP's partial densities the program returned:

| States | Window on the slab's zero (eV) | Levels in it | Density followed (e/Å³) | Lowest and highest tip (Å) | Corrugation (Å) |
| --- | --- | --- | --- | --- | --- |
| empty | 0.55 to 1.06 | 48 | 4.80e−05 | −1.84 and 2.70 | at least 4.54 |

The tip is kept between −2.0 and 5 Å. An image that rests on few levels depends on the k-mesh. A crystal with a gap would have to be doped, or be a thin film on a conductor, to be imaged.

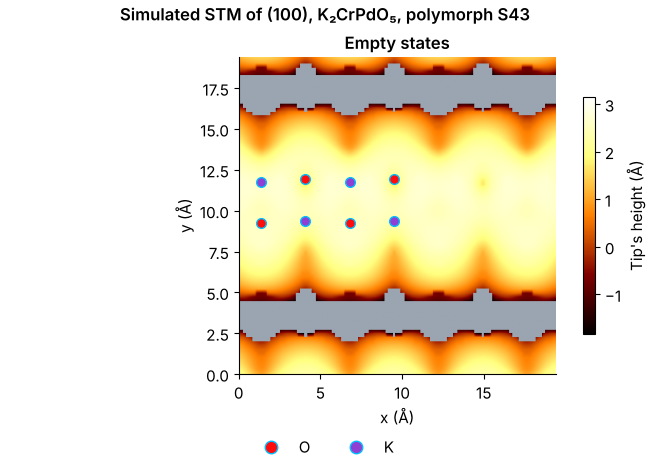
The (100) slab's upper side in a simulated constant-current STM, from its empty states within 0.5 eV of the gap. Heights are from the outermost atom, and the atoms within 1.2 Å of that are marked in the left half. In the grey areas the tip came within 1.5 Å of an atom, or within 0.15 Å of its lowest allowed height, before it reached that current, and gaps of under about 1 Å between such areas are grey too.

### What the slabs give

| Face | DFT (J/m²) | PET-MAD (J/m²) | Ratio | 2γ in DFT (meV/Å²) |
| --- | --- | --- | --- | --- |
| (001) | 0.416 | 0.473 | 0.88 | 52.0 |
| (101) | 0.479 | 0.498 | 0.96 | 59.8 |
| (100) | 0.533 | 0.536 | 0.99 | 66.5 |

The errors of (001) in J/m² are 0.000 for further relaxation, 0.002 for the thickness and 0.000 for the mesh, which combine as √(0.000² + 0.002² + 0.000²) = 0.002 (rounded up to 0.01). The errors of (101) in J/m² are 0.000 for further relaxation, 0.025 for the thickness and 0.000 for the mesh, which combine as √(0.000² + 0.025² + 0.000²) = 0.025. The errors of (100) in J/m² are 0.001 for further relaxation, 0.015 for the thickness and 0.000 for the mesh, which combine as √(0.001² + 0.015² + 0.000²) = 0.015. The mesh's was found on (001), and is taken for every face. The error bars cover further relaxation, the thickness and the mesh. They don't cover the functional's own error.

The least work that parts the crystal along (001) is that of making two faces, 2γ = 0.833 J/m². A real crack takes more.

### Result

Of the 3 faces calculated in r²SCAN+rVV10, the lowest is (001) at 0.42 ± 0.01 J/m², with O outermost. Its cut breaks 6 K–O bonds in each surface cell. Making two such faces takes 2γ = 0.83 J/m², or 52 meV/Å². Next come (101) at 0.48 ± 0.03 and (100) at 0.53 ± 0.02 J/m². PET-MAD gives 0.47, 0.50 and 0.54 for these. The error bars cover further relaxation, the thickness and the mesh. They don't cover the functional's own error. In PET-MAD the 10 faces run from 0.47 to 0.94 J/m².

By PET-MAD's energies the equilibrium crystal has the most area on (001) (30% of its area), (101) (20%) and (100) (19%), with a mean of 0.61 J/m².

### Limits

The faces are clean, in vacuum and at 0 K, and have the crystal's own composition. A rearrangement that one shake missed, a reconstruction in a larger cell, another termination or adsorbed molecules could lower them. In PET-MAD an atom moves over 2 Å on (010), which may be a reaction. DFT didn't check that, and the ranking depends on it.

Further known sources of error: the slab's atoms that were held still.

## Band edges against the vacuum of K₂CrPdO₅, polymorph S43

### Set-up

The slabs are cut from polymorph S43, as DFT relaxed it. The slabs are those of the surface energies, with the same indices.

A crystal's levels have no zero of their own, so a slab ties them to the vacuum. A thin slab's own levels are moved by its faces and by confinement, so the crystal's edges are carried into it instead, by the potential at the cores of the atoms in its middle. The ionisation energy runs from the valence top to the vacuum, and the electron affinity from the conduction bottom. Both depend on the face, through its dipole.

### The crystal

In r²SCAN+rVV10 on a 4×3×2 mesh, VASP printed the potential at each atom's core, and the levels at the k-points of the two edges:

```
 average (electrostatic) potential at core
       1-120.9367       2-120.9367       3-120.6950       4-120.6950       5-120.7008
       6-120.7008       7-120.8539       8-120.8539       9-119.6492      10-119.6492
      11-119.6492      12-119.6492      13-121.0587      14-121.2979      15-121.2979
      16-121.0587      17-121.2979      18-121.0587      19-121.0587      20-121.2979
      21 -81.7875      22 -82.0293      23 -82.0293      24 -81.7875      25 -81.4104
      26 -81.4104      27 -81.6222      28 -81.6222      29-102.5461      30-102.4493
      31-102.4493      32-102.5461      33 -98.8756      34 -98.8756      35 -98.8546
      36 -98.8546

 k-point     7 :       0.0000    0.0000    0.5000
  band No.  band energies     occupation 
    158       3.5167      2.00000
    159       3.5616      2.00000
    160       3.6051      2.00000
    161       4.7262      0.00000
    162       4.7367      0.00000
    163       4.8332      0.00000

 k-point     5 :       0.2500    0.3333    0.0000
  band No.  band energies     occupation 
    158       3.5231      2.00000
    159       3.5376      2.00000
    160       3.5584      2.00000
    161       4.6298      0.00000
    162       4.6916      0.00000
    163       4.7992      0.00000
```

The highest filled level is 3.605 eV and the lowest empty one 4.630, on the crystal's own zero. The band structure of this state, which has more k-points and is given with its DFT results, found its top 0.000 eV above the mesh's, so at 3.605 eV, and a gap of 1.025.

### The (001) face

The slab has 36 atoms in 1 repeat of the crystal, and as cut is 14.3 Å thick. No thicker one was run in DFT.

This is VASP's electrostatic energy of an electron, averaged over planes, on the slab's own zero. Each pair is a height above the slab's middle in Å and the energy in eV.

```
−14.44 4.042; −13.94 4.043; −13.44 4.043; −12.94 4.044; −12.44 4.045; −11.94 4.047; −11.44 4.049; −10.94 4.050; −10.44 4.052; −9.94 4.054; −9.44 4.055; −8.94 4.052; −8.44 4.024; −7.94 3.838; −7.44 2.475; −6.94 0.743; −6.44 0.357; −5.94 −5.773; −5.44 −7.041; −4.94 −7.565; −4.44 −5.984; −3.94 −2.901; −3.44 −4.314; −2.94 −3.786; −2.44 −6.078; −1.94 −3.232; −1.44 −7.838; −0.94 −5.722; −0.44 −1.591; 0.06 −0.539; 0.56 −2.233; 1.06 −7.297; 1.56 −6.341; 2.06 −3.937; 2.56 −5.939; 3.06 −3.471; 3.56 −4.406; 4.06 −2.838; 4.56 −7.329; 5.06 −6.684; 5.56 −7.702; 6.06 −4.065; 6.56 0.971; 7.06 0.769; 7.56 3.104; 8.06 3.918; 8.56 4.036; 9.06 4.054; 9.56 4.055; 10.06 4.054; 10.56 4.052; 11.06 4.050; 11.56 4.048; 12.06 4.047; 12.56 4.045; 13.06 4.044; 13.56 4.043; 14.06 4.042; 14.56 4.042
```

The vacuum level, read 1.5 Å from the cell's edge, is 4.043 eV. It changes by 0.002 eV over the next 0.7 Å inward.

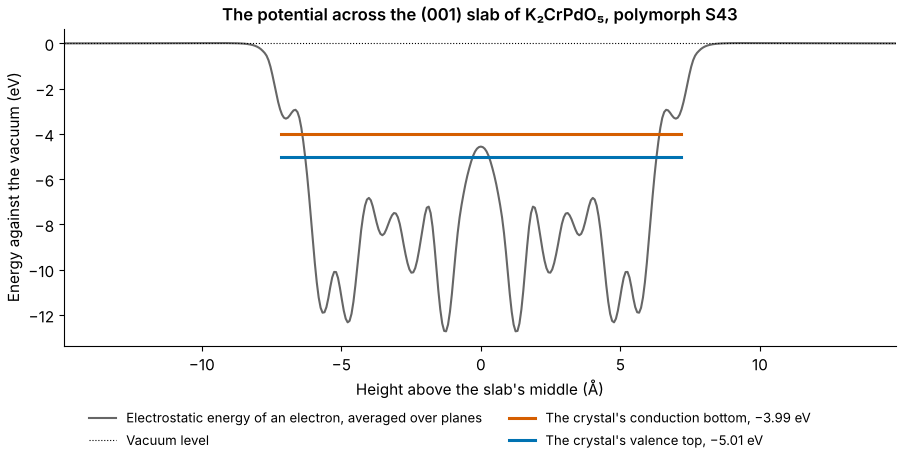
The potential across the (001) slab in r²SCAN+rVV10, with the crystal's band edges placed on it.

VASP printed the potential at each atom's core, and the levels at the k-points of the slab's highest filled one and its lowest empty one:

```
 average (electrostatic) potential at core
       1-125.2286       2-125.1394       3-125.4919       4-125.4919       5-124.2151
       6-124.2151       7-125.2740       8-125.6452       9-125.6452      10-125.2851
      11-125.2851      12-125.6452      13-125.6452      14-125.2740      15-124.2151
      16-124.2151      17-125.4920      18-125.4920      19-125.1394      20-125.2286
      21 -86.5549      22 -86.7046      23 -86.5502      24 -86.0232      25 -86.0232
      26 -86.5502      27 -86.7046      28 -86.5549      29-106.8562      30-107.0327
      31-107.0327      32-106.8565      33-103.4534      34-103.4053      35-103.4053
      36-103.4534

 k-point     1 :       0.0000    0.0000    0.0000
  band No.  band energies     occupation 
    158      -1.0881      2.00000
    159      -1.0181      2.00000
    160      -0.9988      2.00000
    161       0.2328      0.00000
    162       0.2553      0.00000
    163       0.3369      0.00000

 k-point     5 :       0.2500    0.3333    0.0000
  band No.  band energies     occupation 
    158      -1.0934      2.00000
    159      -1.0143      2.00000
    160      -1.0089      2.00000
    161       0.1386      0.00000
    162       0.1889      0.00000
    163       0.3557      0.00000
```

The potential at each atom's core, in eV, is compared with that at the same site of the crystal. The atoms marked as inner give the shift between the two zeros, and the others show how far the face's influence reaches.

| Atom | Height (Å) | In the slab | In the crystal | Shift | Inner |
| --- | --- | --- | --- | --- | --- |
| O 1 | −7.08 | −125.229 | −120.854 | −4.375 |  |
| K 21 | −5.81 | −86.555 | −81.622 | −4.933 |  |
| O 2 | −5.63 | −125.139 | −120.937 | −4.203 |  |
| Cr 29 | −5.61 | −106.856 | −102.546 | −4.310 |  |
| O 3 | −4.76 | −125.492 | −121.298 | −4.194 |  |
| O 4 | −4.76 | −125.492 | −121.298 | −4.194 |  |
| K 22 | −4.75 | −86.705 | −81.787 | −4.917 |  |
| Pd 33 | −4.10 | −103.453 | −98.876 | −4.578 |  |
| O 5 | −3.49 | −124.215 | −119.649 | −4.566 |  |
| O 6 | −3.49 | −124.215 | −119.649 | −4.566 |  |
| K 23 | −2.73 | −86.550 | −82.029 | −4.521 | yes |
| Pd 34 | −2.49 | −103.405 | −98.855 | −4.551 | yes |
| O 7 | −2.28 | −125.274 | −120.695 | −4.579 | yes |
| O 8 | −1.37 | −125.645 | −121.059 | −4.587 | yes |
| O 9 | −1.37 | −125.645 | −121.059 | −4.587 | yes |
| Cr 30 | −1.20 | −107.033 | −102.449 | −4.583 | yes |
| K 24 | −1.03 | −86.023 | −81.410 | −4.613 | yes |
| O 10 | −0.31 | −125.285 | −120.701 | −4.584 | yes |
| O 11 | 0.31 | −125.285 | −120.701 | −4.584 | yes |
| K 25 | 1.03 | −86.023 | −81.410 | −4.613 | yes |
| Cr 31 | 1.20 | −107.033 | −102.449 | −4.583 | yes |
| O 12 | 1.37 | −125.645 | −121.059 | −4.587 | yes |
| O 13 | 1.37 | −125.645 | −121.059 | −4.587 | yes |
| O 14 | 2.28 | −125.274 | −120.695 | −4.579 | yes |
| Pd 35 | 2.49 | −103.405 | −98.855 | −4.551 | yes |
| K 26 | 2.73 | −86.550 | −82.029 | −4.521 | yes |
| O 15 | 3.49 | −124.215 | −119.649 | −4.566 |  |
| O 16 | 3.49 | −124.215 | −119.649 | −4.566 |  |
| Pd 36 | 4.10 | −103.453 | −98.876 | −4.578 |  |
| K 27 | 4.75 | −86.705 | −81.787 | −4.917 |  |
| O 17 | 4.76 | −125.492 | −121.298 | −4.194 |  |
| O 18 | 4.76 | −125.492 | −121.298 | −4.194 |  |
| Cr 32 | 5.61 | −106.856 | −102.546 | −4.310 |  |
| O 19 | 5.63 | −125.139 | −120.937 | −4.203 |  |
| K 28 | 5.81 | −86.555 | −81.622 | −4.933 |  |
| O 20 | 7.08 | −125.229 | −120.854 | −4.375 |  |

The 16 inner atoms' mean shift is −4.576 eV, with a scatter of 0.026.

So the crystal's valence top lies at 3.605 + (−4.576) = −0.971 eV on the slab's zero. The ionisation energy is 4.043 − (−0.971) = 5.014 eV. The electron affinity is that less the gap, 5.014 − 1.025 = 3.989 eV.

To test the mesh, the slab's starting geometry is run on 4×3×1 and on 6×5×1. The cores' potentials and the planar averages, on each in turn:

```
 average (electrostatic) potential at core
       1-125.2197       2-125.1356       3-125.4912       4-125.4912       5-124.2087
       6-124.2087       7-125.2721       8-125.6443       9-125.6443      10-125.2844
      11-125.2845      12-125.6443      13-125.6443      14-125.2721      15-124.2087
      16-124.2087      17-125.4912      18-125.4912      19-125.1356      20-125.2197
      21 -86.5496      22 -86.7135      23 -86.5725      24 -86.0328      25 -86.0328
      26 -86.5725      27 -86.7134      28 -86.5496      29-106.8540      30-107.0313
      31-107.0313      32-106.8543      33-103.4504      34-103.4036      35-103.4036
      36-103.4504

−13.44 4.048; −11.94 4.048; −10.44 4.050; −8.94 4.046; −7.44 2.471; −5.94 −6.032; −4.44 −5.926; −2.94 −3.735; −1.44 −7.844; 0.06 −0.542; 1.56 −6.347; 3.06 −3.380; 4.56 −7.287; 6.06 −4.355; 7.56 3.099; 9.06 4.048; 10.56 4.050; 12.06 4.048; 13.56 4.048

 average (electrostatic) potential at core
       1-125.2193       2-125.1352       3-125.4909       4-125.4909       5-124.2088
       6-124.2088       7-125.2722       8-125.6444       9-125.6444      10-125.2844
      11-125.2844      12-125.6445      13-125.6445      14-125.2722      15-124.2088
      16-124.2088      17-125.4909      18-125.4909      19-125.1352      20-125.2193
      21 -86.5496      22 -86.7134      23 -86.5726      24 -86.0329      25 -86.0329
      26 -86.5726      27 -86.7134      28 -86.5496      29-106.8537      30-107.0313
      31-107.0313      32-106.8539      33-103.4502      34-103.4043      35-103.4043
      36-103.4501

−13.44 4.048; −11.94 4.048; −10.44 4.050; −8.94 4.046; −7.44 2.471; −5.94 −6.031; −4.44 −5.926; −2.94 −3.735; −1.44 −7.844; 0.06 −0.542; 1.56 −6.347; 3.06 −3.380; 4.56 −7.287; 6.06 −4.355; 7.56 3.100; 9.06 4.048; 10.56 4.050; 12.06 4.048; 13.56 4.048
```

The vacuum level less the inner cores' mean is 4.048 − (−110.611) = 114.659 eV on the first, and 4.048 − (−110.611) = 114.659 on the second.

At each point of the relaxation the driver returned the mean vacuum level and the held cores' mean potential, in eV.

| Point | Vacuum | Cores | Difference |
| --- | --- | --- | --- |
| 1 | 4.048 | −110.611 | 114.659 |
| 2 | 4.043 | −110.608 | 114.651 |

For both energies the error in eV is 0.026 for the inner cores' scatter, 0.008 for the last step of the relaxation and 0.000 for the mesh, which combine as √(0.026² + 0.008² + 0.000²) = 0.027. The slab's highest filled level lies 0.03 eV below the crystal's valence top. Within the atoms' spheres it is 58% Pd d, 34% O p and 3% Cr d, with 6% on the 39% of the atoms that lie within 2.5 Å of the outermost. The slab's lowest empty level lies 0.08 eV above the crystal's conduction bottom. Within the atoms' spheres it is 56% Cr d, 24% O p and 15% Pd d, with 12% on the 39% of the atoms that lie within 2.5 Å of the outermost.

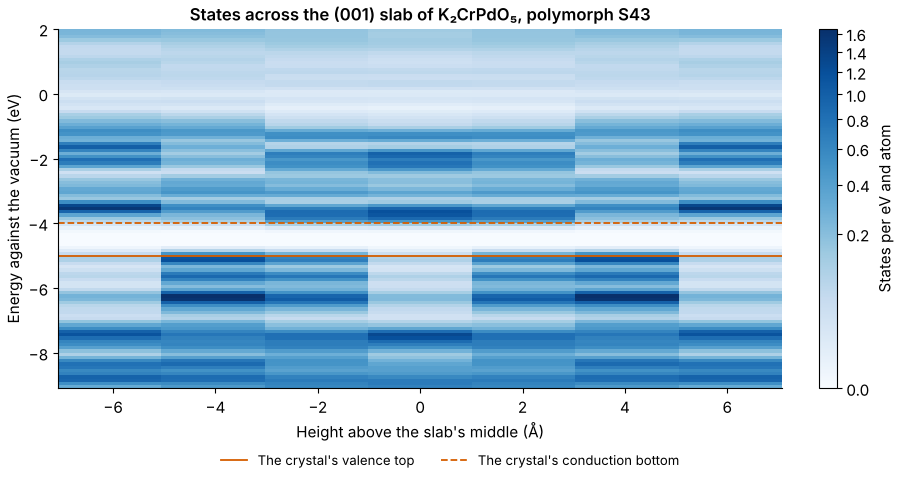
The density of states in slices across the (001) slab in r²SCAN+rVV10, counting only what lies within the atoms' spheres, with each atom shared between its two nearest slices. It comes from a 4×3×1 mesh with each level broadened by a Gaussian of 0.1 eV, so edges are blurred and a wide band can show false dips. The colour scale is stretched at its low end, so that faint states show.

These are the states per eV and atom near the edges, by slices of height in Å, for the upper half of the slab. Energies are in eV from the crystal's valence top.

| Energy | −1.0 to 1.0 | 1.0 to 3.0 | 3.0 to 5.1 | 5.1 to 7.1 |
| --- | --- | --- | --- | --- |
| −2.43 | 1.285 | 0.825 | 0.746 | 1.153 |
| −2.23 | 0.350 | 0.275 | 0.452 | 0.552 |
| −2.03 | 0.090 | 0.122 | 0.249 | 0.172 |
| −1.83 | 0.030 | 0.075 | 0.117 | 0.039 |
| −1.63 | 0.060 | 0.246 | 0.342 | 0.061 |
| −1.43 | 0.153 | 0.747 | 0.985 | 0.136 |
| −1.23 | 0.215 | 0.938 | 1.657 | 0.264 |
| −1.03 | 0.058 | 0.272 | 0.363 | 0.062 |
| −0.83 | 0.036 | 0.243 | 0.333 | 0.023 |
| −0.63 | 0.097 | 0.745 | 0.893 | 0.077 |
| −0.43 | 0.024 | 0.230 | 0.348 | 0.035 |
| −0.23 | 0.058 | 0.371 | 0.610 | 0.047 |
| −0.03 | 0.089 | 0.625 | 1.140 | 0.107 |
| 0.17 | 0.007 | 0.046 | 0.088 | 0.009 |
| 0.37 | 0.000 | 0.000 | 0.000 | 0.000 |
| 0.57 | 0.000 | 0.000 | 0.000 | 0.000 |
| 0.77 | 0.001 | 0.000 | 0.000 | 0.000 |
| 0.97 | 0.128 | 0.107 | 0.034 | 0.021 |
| 1.17 | 0.888 | 0.714 | 0.189 | 0.151 |
| 1.37 | 1.175 | 0.855 | 0.428 | 0.935 |
| 1.57 | 0.462 | 0.342 | 0.533 | 1.326 |
| 1.77 | 0.103 | 0.112 | 0.128 | 0.156 |
| 1.97 | 0.355 | 0.436 | 0.485 | 0.348 |
| 2.17 | 0.153 | 0.209 | 0.319 | 0.227 |
| 2.37 | 0.194 | 0.239 | 0.271 | 0.158 |
| 2.57 | 0.215 | 0.163 | 0.043 | 0.033 |
| 2.77 | 0.738 | 0.508 | 0.151 | 0.357 |
| 2.97 | 0.688 | 0.471 | 0.288 | 0.825 |
| 3.17 | 0.965 | 0.683 | 0.128 | 0.289 |
| 3.37 | 0.123 | 0.097 | 0.287 | 1.003 |

### The (101) face

The slab has 72 atoms in 2 repeats of the crystal, and as cut is 13.6 Å thick. No thicker one was run in DFT.

This is VASP's electrostatic energy of an electron, averaged over planes, on the slab's own zero. Each pair is a height above the slab's middle in Å and the energy in eV.

```
−14.08 3.131; −13.58 3.131; −13.08 3.131; −12.58 3.132; −12.08 3.132; −11.58 3.132; −11.08 3.133; −10.58 3.133; −10.08 3.133; −9.58 3.133; −9.08 3.133; −8.58 3.130; −8.08 3.110; −7.58 2.938; −7.08 2.046; −6.58 2.010; −6.08 1.838; −5.58 −2.434; −5.08 −4.983; −4.58 −6.868; −4.08 −7.108; −3.58 −3.176; −3.08 −0.858; −2.58 −3.899; −2.08 −6.479; −1.58 −6.929; −1.08 −5.698; −0.58 −3.032; −0.08 0.782; 0.42 −1.636; 0.92 −5.133; 1.42 −6.921; 1.92 −6.509; 2.42 −5.077; 2.92 −1.373; 3.42 −1.705; 3.92 −6.387; 4.42 −7.047; 4.92 −5.859; 5.42 −3.357; 5.92 0.606; 6.42 2.261; 6.92 1.833; 7.42 2.752; 7.92 3.088; 8.42 3.127; 8.92 3.132; 9.42 3.133; 9.92 3.133; 10.42 3.133; 10.92 3.133; 11.42 3.132; 11.92 3.132; 12.42 3.132; 12.92 3.131; 13.42 3.131; 13.92 3.131
```

The vacuum level, read 1.5 Å from the cell's edge, is 3.131 eV. It changes by 0.001 eV over the next 0.7 Å inward.

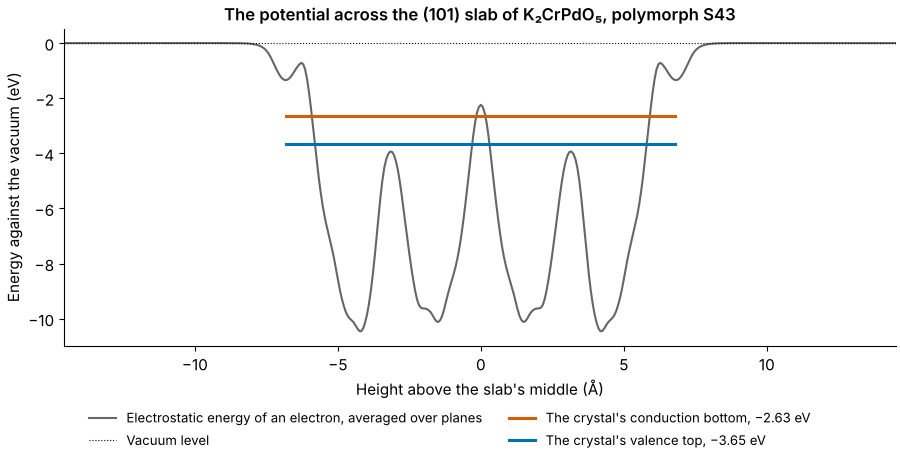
The potential across the (101) slab in r²SCAN+rVV10, with the crystal's band edges placed on it.

VASP printed the potential at each atom's core, and the levels at the k-points of the slab's highest filled one and its lowest empty one:

```
 average (electrostatic) potential at core
       1-123.3407       2-123.3407       3-124.9890       4-124.6822       5-124.8814
       6-125.0768       7-125.0768       8-125.2311       9-125.3097      10-125.3097
      11-124.9721      12-124.9721      13-124.6848      14-125.6609      15-125.6609
      16-124.5654      17-125.1623      18-124.5754      19-123.9164      20-123.9164
      21-123.9164      22-123.9164      23-124.5754      24-125.1623      25-124.5653
      26-125.6609      27-125.6609      28-124.6848      29-124.9721      30-124.9721
      31-125.3097      32-125.3097      33-125.2311      34-125.0768      35-125.0768
      36-124.8814      37-124.6822      38-124.9890      39-123.3407      40-123.3407
      41 -86.3626      42 -87.1534      43 -85.5907      44 -86.6022      45 -85.7465
      46 -85.4760      47 -85.9597      48 -85.8811      49 -85.8811      50 -85.9596
      51 -85.4760      52 -85.7465      53 -86.6022      54 -85.5907      55 -87.1534
      56 -86.3626      57-106.6729      58-106.3298      59-106.8500      60-106.2991
      61-106.2990      62-106.8501      63-106.3297      64-106.6728      65-102.7526
      66-102.6562      67-103.1347      68-103.1768      69-103.1768      70-103.1347
      71-102.6562      72-102.7526

 k-point     2 :       0.2500    0.0000    0.0000
  band No.  band energies     occupation 
    318      -0.2751      2.00000
    319      -0.1553      2.00000
    320      -0.1550      2.00000
    321       0.3525      0.00000
    322       0.3619      0.00000
    323       0.4957      0.00000

 k-point     5 :       0.2500    0.5000    0.0000
  band No.  band energies     occupation 
    318      -0.2752      2.00000
    319      -0.1555      2.00000
    320      -0.1551      2.00000
    321       0.3519      0.00000
    322       0.3585      0.00000
    323       0.4959      0.00000
```

The potential at each atom's core, in eV, is compared with that at the same site of the crystal. The atoms marked as inner give the shift between the two zeros, and the others show how far the face's influence reaches.

| Atom | Height (Å) | In the slab | In the crystal | Shift | Inner |
| --- | --- | --- | --- | --- | --- |
| K 41 | −6.80 | −86.363 | −81.622 | −4.740 |  |
| O 1 | −5.66 | −123.341 | −119.649 | −3.692 |  |
| O 2 | −5.66 | −123.341 | −119.649 | −3.692 |  |
| O 3 | −5.62 | −124.989 | −120.701 | −4.288 |  |
| O 4 | −5.30 | −124.682 | −120.854 | −3.828 |  |
| K 43 | −5.12 | −85.591 | −81.410 | −4.180 |  |
| O 5 | −4.93 | −124.881 | −120.695 | −4.186 |  |
| Pd 65 | −4.83 | −102.753 | −98.876 | −3.877 |  |
| K 42 | −4.72 | −87.153 | −82.029 | −5.124 |  |
| Cr 57 | −4.37 | −106.673 | −102.449 | −4.224 |  |
| Pd 66 | −4.32 | −102.656 | −98.855 | −3.802 |  |
| K 44 | −4.28 | −86.602 | −81.787 | −4.815 |  |
| O 6 | −3.97 | −125.077 | −121.298 | −3.779 |  |
| O 7 | −3.97 | −125.077 | −121.298 | −3.779 |  |
| Cr 58 | −3.97 | −106.330 | −102.546 | −3.784 |  |
| O 8 | −3.83 | −125.231 | −120.937 | −4.294 |  |
| O 9 | −3.48 | −125.310 | −121.059 | −4.251 |  |
| O 10 | −3.48 | −125.310 | −121.059 | −4.251 |  |
| O 11 | −2.90 | −124.972 | −121.059 | −3.913 |  |
| O 12 | −2.90 | −124.972 | −121.059 | −3.913 |  |
| O 13 | −2.55 | −124.685 | −120.937 | −3.748 | yes |
| Cr 59 | −2.37 | −106.850 | −102.546 | −4.304 | yes |
| O 14 | −2.28 | −125.661 | −121.298 | −4.363 | yes |
| O 15 | −2.28 | −125.661 | −121.298 | −4.363 | yes |
| Cr 60 | −2.01 | −106.299 | −102.449 | −3.850 | yes |
| Pd 67 | −1.99 | −103.135 | −98.855 | −4.280 | yes |
| K 45 | −1.81 | −85.746 | −81.787 | −3.959 | yes |
| Pd 68 | −1.45 | −103.177 | −98.876 | −4.301 | yes |
| O 16 | −1.43 | −124.565 | −120.695 | −3.870 | yes |
| K 46 | −1.32 | −85.476 | −81.410 | −4.066 | yes |
| K 47 | −1.15 | −85.960 | −82.029 | −3.930 | yes |
| O 17 | −1.11 | −125.162 | −120.854 | −4.308 | yes |
| O 18 | −0.75 | −124.575 | −120.701 | −3.875 | yes |
| O 19 | −0.62 | −123.916 | −119.649 | −4.267 | yes |
| O 20 | −0.62 | −123.916 | −119.649 | −4.267 | yes |
| K 48 | −0.44 | −85.881 | −81.622 | −4.259 | yes |
| K 49 | 0.44 | −85.881 | −81.622 | −4.259 | yes |
| O 21 | 0.62 | −123.916 | −119.649 | −4.267 | yes |
| O 22 | 0.62 | −123.916 | −119.649 | −4.267 | yes |
| O 23 | 0.75 | −124.575 | −120.701 | −3.875 | yes |
| O 24 | 1.11 | −125.162 | −120.854 | −4.308 | yes |
| K 50 | 1.15 | −85.960 | −82.029 | −3.930 | yes |
| K 51 | 1.32 | −85.476 | −81.410 | −4.066 | yes |
| O 25 | 1.43 | −124.565 | −120.695 | −3.870 | yes |
| Pd 69 | 1.45 | −103.177 | −98.876 | −4.301 | yes |
| K 52 | 1.81 | −85.746 | −81.787 | −3.959 | yes |
| Pd 70 | 1.99 | −103.135 | −98.855 | −4.280 | yes |
| Cr 61 | 2.01 | −106.299 | −102.449 | −3.850 | yes |
| O 26 | 2.28 | −125.661 | −121.298 | −4.363 | yes |
| O 27 | 2.28 | −125.661 | −121.298 | −4.363 | yes |
| Cr 62 | 2.37 | −106.850 | −102.546 | −4.304 | yes |
| O 28 | 2.55 | −124.685 | −120.937 | −3.748 | yes |
| O 29 | 2.90 | −124.972 | −121.059 | −3.913 |  |
| O 30 | 2.90 | −124.972 | −121.059 | −3.913 |  |
| O 31 | 3.48 | −125.310 | −121.059 | −4.251 |  |
| O 32 | 3.48 | −125.310 | −121.059 | −4.251 |  |
| O 33 | 3.83 | −125.231 | −120.937 | −4.294 |  |
| Cr 63 | 3.97 | −106.330 | −102.546 | −3.784 |  |
| O 34 | 3.97 | −125.077 | −121.298 | −3.779 |  |
| O 35 | 3.97 | −125.077 | −121.298 | −3.779 |  |
| K 53 | 4.28 | −86.602 | −81.787 | −4.815 |  |
| Pd 71 | 4.32 | −102.656 | −98.855 | −3.802 |  |
| Cr 64 | 4.37 | −106.673 | −102.449 | −4.224 |  |
| K 55 | 4.72 | −87.153 | −82.029 | −5.124 |  |
| Pd 72 | 4.83 | −102.753 | −98.876 | −3.877 |  |
| O 36 | 4.93 | −124.881 | −120.695 | −4.186 |  |
| K 54 | 5.12 | −85.591 | −81.410 | −4.180 |  |
| O 37 | 5.30 | −124.682 | −120.854 | −3.828 |  |
| O 38 | 5.62 | −124.989 | −120.701 | −4.288 |  |
| O 39 | 5.66 | −123.341 | −119.649 | −3.692 |  |
| O 40 | 5.66 | −123.341 | −119.649 | −3.692 |  |
| K 56 | 6.80 | −86.363 | −81.622 | −4.740 |  |

The 32 inner atoms' mean shift is −4.126 eV, with a scatter of 0.210.

So the crystal's valence top lies at 3.605 + (−4.126) = −0.521 eV on the slab's zero. The ionisation energy is 3.131 − (−0.521) = 3.652 eV. The electron affinity is that less the gap, 3.652 − 1.025 = 2.627 eV.

At each point of the relaxation the driver returned the mean vacuum level and the held cores' mean potential, in eV.

| Point | Vacuum | Cores | Difference |
| --- | --- | --- | --- |
| 1 | 3.088 | −109.995 | 113.083 |
| 2 | 3.131 | −110.042 | 113.173 |

For both energies the error in eV is 0.210 for the inner cores' scatter, 0.090 for the last step of the relaxation and 0.000 for the mesh, which combine as √(0.210² + 0.090² + 0.000²) = 0.228, with the mesh's taken from (001). The slab's highest filled level lies 0.37 eV above the crystal's valence top. Within the atoms' spheres it is 51% Pd d, 40% O p and 4% Cr d, with 90% on the 31% of the atoms that lie within 2.5 Å of the outermost. The slab's lowest empty level lies 0.15 eV below the crystal's conduction bottom. Within the atoms' spheres it is 56% Cr d, 25% O p and 14% Pd d, with 19% on the 31% of the atoms that lie within 2.5 Å of the outermost.

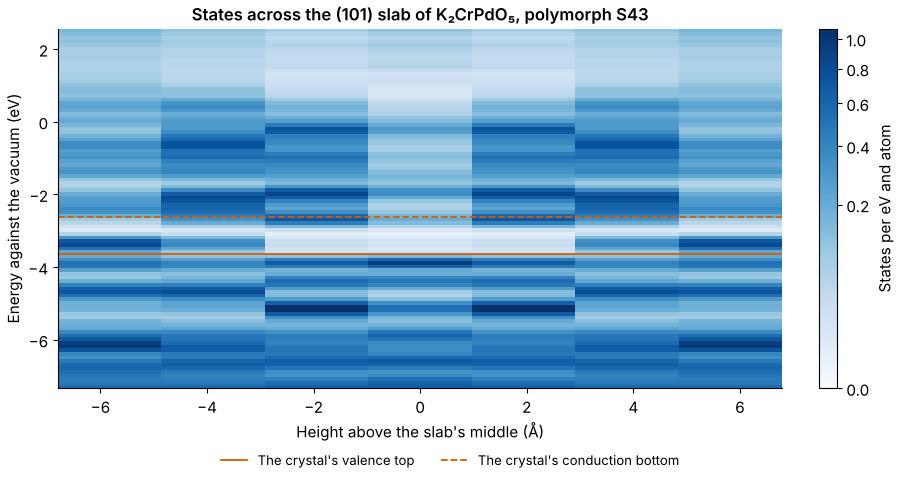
The density of states in slices across the (101) slab in r²SCAN+rVV10, counting only what lies within the atoms' spheres, with each atom shared between its two nearest slices. It comes from a 4×2×1 mesh with each level broadened by a Gaussian of 0.1 eV, so edges are blurred and a wide band can show false dips. The colour scale is stretched at its low end, so that faint states show.

These are the states per eV and atom near the edges, by slices of height in Å, for the upper half of the slab. Energies are in eV from the crystal's valence top.

| Energy | −1.0 to 1.0 | 1.0 to 2.9 | 2.9 to 4.9 | 4.9 to 6.8 |
| --- | --- | --- | --- | --- |
| −2.43 | 0.369 | 0.415 | 0.572 | 0.920 |
| −2.23 | 0.620 | 0.451 | 0.475 | 0.542 |
| −2.03 | 0.276 | 0.200 | 0.233 | 0.216 |
| −1.83 | 0.128 | 0.204 | 0.127 | 0.170 |
| −1.63 | 0.310 | 0.694 | 0.111 | 0.100 |
| −1.43 | 0.544 | 1.073 | 0.230 | 0.181 |
| −1.23 | 0.127 | 0.278 | 0.344 | 0.284 |
| −1.03 | 0.078 | 0.139 | 0.801 | 0.717 |
| −0.83 | 0.406 | 0.492 | 0.431 | 0.417 |
| −0.63 | 0.385 | 0.425 | 0.154 | 0.097 |
| −0.43 | 0.205 | 0.166 | 0.202 | 0.257 |
| −0.23 | 0.935 | 0.684 | 0.418 | 0.525 |
| −0.03 | 0.158 | 0.123 | 0.119 | 0.200 |
| 0.17 | 0.011 | 0.018 | 0.232 | 0.512 |
| 0.37 | 0.014 | 0.025 | 0.338 | 0.713 |
| 0.57 | 0.002 | 0.004 | 0.029 | 0.058 |
| 0.77 | 0.053 | 0.149 | 0.068 | 0.020 |
| 0.97 | 0.194 | 0.699 | 0.334 | 0.090 |
| 1.17 | 0.101 | 0.347 | 0.568 | 0.331 |
| 1.37 | 0.064 | 0.279 | 0.608 | 0.305 |
| 1.57 | 0.207 | 0.671 | 0.848 | 0.254 |
| 1.77 | 0.334 | 0.692 | 0.360 | 0.112 |
| 1.97 | 0.105 | 0.146 | 0.086 | 0.057 |
| 2.17 | 0.159 | 0.262 | 0.290 | 0.224 |
| 2.37 | 0.100 | 0.342 | 0.393 | 0.284 |
| 2.57 | 0.108 | 0.452 | 0.430 | 0.246 |
| 2.77 | 0.121 | 0.461 | 0.524 | 0.295 |
| 2.97 | 0.074 | 0.305 | 0.737 | 0.358 |
| 3.17 | 0.107 | 0.396 | 0.607 | 0.246 |
| 3.37 | 0.261 | 0.688 | 0.349 | 0.115 |

### The (100) face

The slab has 72 atoms in 2 repeats of the crystal, and as cut is 15.2 Å thick. No thicker one was run in DFT.

This is VASP's electrostatic energy of an electron, averaged over planes, on the slab's own zero. Each pair is a height above the slab's middle in Å and the energy in eV.

```
−14.89 3.232; −14.39 3.232; −13.89 3.232; −13.39 3.232; −12.89 3.232; −12.39 3.232; −11.89 3.232; −11.39 3.232; −10.89 3.232; −10.39 3.232; −9.89 3.232; −9.39 3.228; −8.89 3.209; −8.39 3.085; −7.89 2.191; −7.39 −0.688; −6.89 −1.578; −6.39 −0.824; −5.89 −2.838; −5.39 −3.681; −4.89 −6.359; −4.39 −3.270; −3.89 −2.827; −3.39 −3.737; −2.89 −3.511; −2.39 −7.283; −1.89 −4.638; −1.39 −1.349; −0.89 −0.929; −0.39 −3.880; 0.11 −5.652; 0.61 −2.140; 1.11 −0.850; 1.61 −2.331; 2.11 −6.386; 2.61 −5.882; 3.11 −2.854; 3.61 −3.908; 4.11 −1.901; 4.61 −5.384; 5.11 −5.279; 5.61 −2.995; 6.11 −2.002; 6.61 −0.915; 7.11 −1.662; 7.61 0.605; 8.11 2.792; 8.61 3.168; 9.11 3.222; 9.61 3.230; 10.11 3.232; 10.61 3.232; 11.11 3.232; 11.61 3.232; 12.11 3.232; 12.61 3.232; 13.11 3.232; 13.61 3.232; 14.11 3.232; 14.61 3.232; 15.11 3.232
```

The vacuum level, read 1.5 Å from the cell's edge, is 3.232 eV. It changes by 0.000 eV over the next 0.7 Å inward.

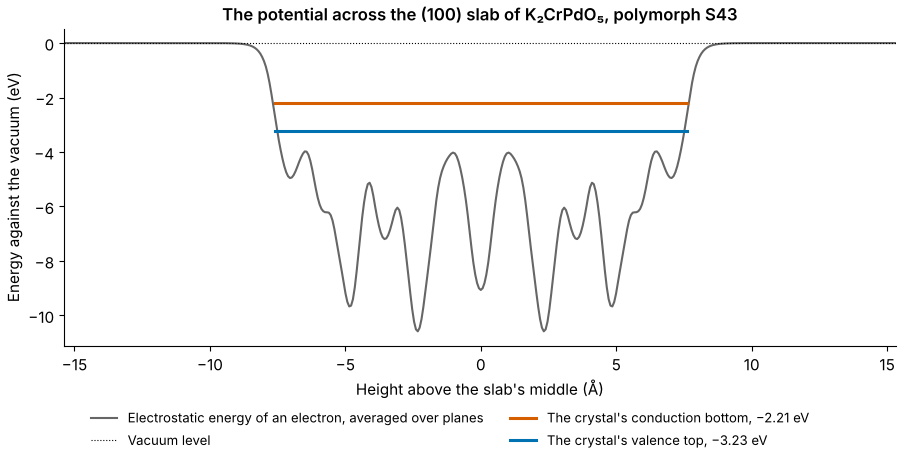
The potential across the (100) slab in r²SCAN+rVV10, with the crystal's band edges placed on it.

VASP printed the potential at each atom's core, and the levels at the k-points of the slab's highest filled one and its lowest empty one:

```
 average (electrostatic) potential at core
       1-124.7889       2-124.7096       3-124.8498       4-125.3280       5-125.3280
       6-124.8562       7-122.9291       8-122.9291       9-125.1724      10-125.1724
      11-124.5997      12-124.5997      13-123.6276      14-123.6276      15-124.3243
      16-124.7675      17-124.7675      18-124.2371      19-124.2263      20-124.3889
      21-124.3888      22-124.2265      23-124.2371      24-124.7676      25-124.7676
      26-124.3243      27-123.6275      28-123.6275      29-124.5998      30-124.5998
      31-125.1724      32-125.1724      33-122.9291      34-122.9291      35-124.8562
      36-125.3280      37-125.3280      38-124.8498      39-124.7096      40-124.7889
      41 -86.9849      42 -86.8903      43 -85.2710      44 -85.5651      45 -85.4187
      46 -85.1765      47 -85.4159      48 -85.6704      49 -85.6703      50 -85.4158
      51 -85.1764      52 -85.4186      53 -85.5651      54 -85.2710      55 -86.8903
      56 -86.9849      57-106.5676      58-106.4888      59-105.9425      60-105.9606
      61-105.9606      62-105.9427      63-106.4887      64-106.5673      65-102.8439
      66-102.2672      67-102.9094      68-102.3855      69-102.3856      70-102.9093
      71-102.2673      72-102.8438

 k-point     4 :       0.0000    0.5000    0.0000
  band No.  band energies     occupation 
    318       0.1179      2.00000
    319       0.2714      2.00000
    320       0.2748      2.00000
    321       0.7514      0.00000
    322       0.7533      0.00000
    323       0.7811      0.00000

 k-point     5 :       0.2500    0.5000    0.0000
  band No.  band energies     occupation 
    318       0.1698      2.00000
    319       0.2480      2.00000
    320       0.2513      2.00000
    321       0.5622      0.00000
    322       0.5638      0.00000
    323       0.8238      0.00000
```

The potential at each atom's core, in eV, is compared with that at the same site of the crystal. The atoms marked as inner give the shift between the two zeros, and the others show how far the face's influence reaches.

| Atom | Height (Å) | In the slab | In the crystal | Shift | Inner |
| --- | --- | --- | --- | --- | --- |
| K 41 | −7.34 | −86.985 | −81.787 | −5.197 |  |
| O 1 | −7.31 | −124.789 | −120.937 | −3.852 |  |
| K 42 | −6.81 | −86.890 | −82.029 | −4.861 |  |
| O 2 | −6.79 | −124.710 | −120.695 | −4.015 |  |
| O 3 | −6.07 | −124.850 | −120.701 | −4.149 |  |
| O 6 | −5.90 | −124.856 | −120.854 | −4.002 |  |
| Cr 57 | −5.79 | −106.568 | −102.546 | −4.022 |  |
| Cr 58 | −5.50 | −106.489 | −102.449 | −4.040 |  |
| K 43 | −5.13 | −85.271 | −81.410 | −3.861 |  |
| K 44 | −4.99 | −85.565 | −81.622 | −3.943 |  |
| O 4 | −4.98 | −125.328 | −121.298 | −4.030 |  |
| O 5 | −4.98 | −125.328 | −121.298 | −4.030 |  |
| O 7 | −4.61 | −122.929 | −119.649 | −3.280 |  |
| O 8 | −4.61 | −122.929 | −119.649 | −3.280 |  |
| O 9 | −4.60 | −125.172 | −121.059 | −4.114 |  |
| O 10 | −4.60 | −125.172 | −121.059 | −4.114 |  |
| Pd 65 | −3.73 | −102.844 | −98.876 | −3.968 |  |
| Pd 66 | −3.60 | −102.267 | −98.855 | −3.413 |  |
| Pd 67 | −3.53 | −102.909 | −98.855 | −4.055 |  |
| Pd 68 | −3.39 | −102.385 | −98.876 | −3.510 |  |
| O 11 | −2.59 | −124.600 | −121.059 | −3.541 | yes |
| O 12 | −2.59 | −124.600 | −121.059 | −3.541 | yes |
| K 45 | −2.55 | −85.419 | −81.622 | −3.796 | yes |
| O 13 | −2.50 | −123.628 | −119.649 | −3.978 | yes |
| O 14 | −2.50 | −123.628 | −119.649 | −3.978 | yes |
| O 15 | −2.22 | −124.324 | −120.854 | −3.470 | yes |
| O 16 | −2.10 | −124.767 | −121.298 | −3.470 | yes |
| O 17 | −2.10 | −124.767 | −121.298 | −3.470 | yes |
| K 46 | −2.03 | −85.177 | −81.410 | −3.766 | yes |
| Cr 59 | −1.65 | −105.942 | −102.449 | −3.493 | yes |
| Cr 60 | −1.58 | −105.961 | −102.546 | −3.415 | yes |
| O 18 | −1.01 | −124.237 | −120.701 | −3.536 | yes |
| K 47 | −0.43 | −85.416 | −81.787 | −3.628 | yes |
| O 19 | −0.43 | −124.226 | −120.695 | −3.531 | yes |
| K 48 | −0.12 | −85.670 | −82.029 | −3.641 | yes |
| O 20 | −0.06 | −124.389 | −120.937 | −3.452 | yes |
| O 21 | 0.06 | −124.389 | −120.937 | −3.452 | yes |
| K 49 | 0.12 | −85.670 | −82.029 | −3.641 | yes |
| O 22 | 0.43 | −124.227 | −120.695 | −3.532 | yes |
| K 50 | 0.43 | −85.416 | −81.787 | −3.628 | yes |
| O 23 | 1.01 | −124.237 | −120.701 | −3.536 | yes |
| Cr 61 | 1.58 | −105.961 | −102.546 | −3.415 | yes |
| Cr 62 | 1.65 | −105.943 | −102.449 | −3.493 | yes |
| K 51 | 2.03 | −85.176 | −81.410 | −3.766 | yes |
| O 24 | 2.10 | −124.768 | −121.298 | −3.470 | yes |
| O 25 | 2.10 | −124.768 | −121.298 | −3.470 | yes |
| O 26 | 2.22 | −124.324 | −120.854 | −3.470 | yes |
| O 27 | 2.50 | −123.627 | −119.649 | −3.978 | yes |
| O 28 | 2.50 | −123.627 | −119.649 | −3.978 | yes |
| K 52 | 2.55 | −85.419 | −81.622 | −3.796 | yes |
| O 29 | 2.59 | −124.600 | −121.059 | −3.541 | yes |
| O 30 | 2.59 | −124.600 | −121.059 | −3.541 | yes |
| Pd 69 | 3.39 | −102.386 | −98.876 | −3.510 |  |
| Pd 70 | 3.53 | −102.909 | −98.855 | −4.055 |  |
| Pd 71 | 3.60 | −102.267 | −98.855 | −3.413 |  |
| Pd 72 | 3.73 | −102.844 | −98.876 | −3.968 |  |
| O 31 | 4.60 | −125.172 | −121.059 | −4.114 |  |
| O 32 | 4.60 | −125.172 | −121.059 | −4.114 |  |
| O 33 | 4.61 | −122.929 | −119.649 | −3.280 |  |
| O 34 | 4.61 | −122.929 | −119.649 | −3.280 |  |
| O 36 | 4.98 | −125.328 | −121.298 | −4.030 |  |
| O 37 | 4.98 | −125.328 | −121.298 | −4.030 |  |
| K 53 | 4.99 | −85.565 | −81.622 | −3.943 |  |
| K 54 | 5.13 | −85.271 | −81.410 | −3.861 |  |
| Cr 63 | 5.50 | −106.489 | −102.449 | −4.039 |  |
| Cr 64 | 5.79 | −106.567 | −102.546 | −4.021 |  |
| O 35 | 5.90 | −124.856 | −120.854 | −4.002 |  |
| O 38 | 6.07 | −124.850 | −120.701 | −4.149 |  |
| O 39 | 6.79 | −124.710 | −120.695 | −4.015 |  |
| K 55 | 6.81 | −86.890 | −82.029 | −4.861 |  |
| O 40 | 7.31 | −124.789 | −120.937 | −3.852 |  |
| K 56 | 7.34 | −86.985 | −81.787 | −5.197 |  |

The 32 inner atoms' mean shift is −3.607 eV, with a scatter of 0.175.

So the crystal's valence top lies at 3.605 + (−3.607) = −0.002 eV on the slab's zero. The ionisation energy is 3.232 − (−0.002) = 3.234 eV. The electron affinity is that less the gap, 3.234 − 1.025 = 2.209 eV.

At each point of the relaxation the driver returned the mean vacuum level and the held cores' mean potential, in eV.

| Point | Vacuum | Cores | Difference |
| --- | --- | --- | --- |
| 1 | 3.132 | −112.175 | 115.307 |
| 2 | 3.240 | −112.309 | 115.549 |
| 3 | 3.232 | −112.297 | 115.529 |

For both energies the error in eV is 0.175 for the inner cores' scatter, 0.020 for the last step of the relaxation and 0.000 for the mesh, which combine as √(0.175² + 0.020² + 0.000²) = 0.176, with the mesh's taken from (001). The slab's highest filled level lies 0.28 eV above the crystal's valence top. Within the atoms' spheres it is 53% Pd d, 37% O p and 6% Cr d, with 4% on the 33% of the atoms that lie within 2.5 Å of the outermost. The slab's lowest empty level lies 0.46 eV below the crystal's conduction bottom. Within the atoms' spheres it is 55% Cr d, 24% O p and 16% Pd d, with 72% on the 33% of the atoms that lie within 2.5 Å of the outermost.

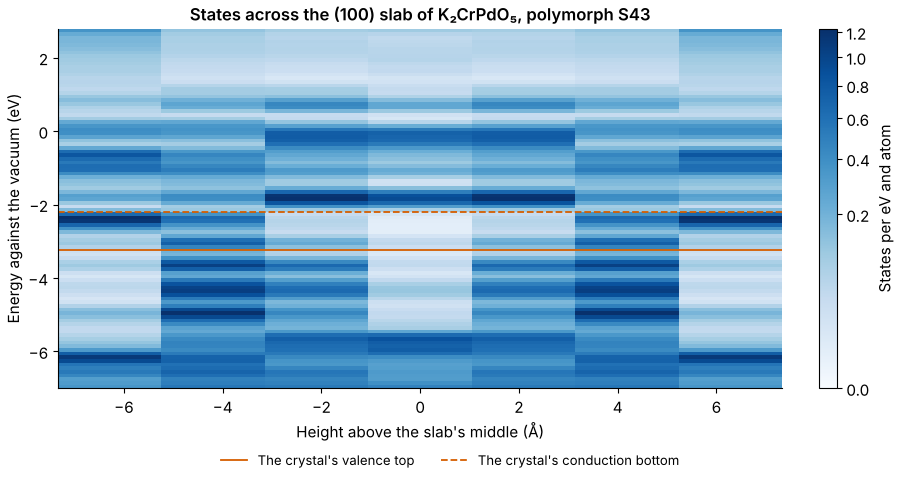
The density of states in slices across the (100) slab in r²SCAN+rVV10, counting only what lies within the atoms' spheres, with each atom shared between its two nearest slices. It comes from a 4×2×1 mesh with each level broadened by a Gaussian of 0.1 eV, so edges are blurred and a wide band can show false dips. The colour scale is stretched at its low end, so that faint states show.

These are the states per eV and atom near the edges, by slices of height in Å, for the upper half of the slab. Energies are in eV from the crystal's valence top.

| Energy | −1.0 to 1.0 | 1.0 to 3.1 | 3.1 to 5.2 | 5.2 to 7.3 |
| --- | --- | --- | --- | --- |
| −2.32 | 0.652 | 0.624 | 0.336 | 0.062 |
| −2.12 | 0.088 | 0.193 | 0.273 | 0.044 |
| −1.92 | 0.056 | 0.258 | 0.625 | 0.091 |
| −1.72 | 0.044 | 0.442 | 1.212 | 0.182 |
| −1.52 | 0.022 | 0.206 | 0.502 | 0.068 |
| −1.32 | 0.058 | 0.314 | 0.531 | 0.015 |
| −1.12 | 0.120 | 0.655 | 1.060 | 0.042 |
| −0.92 | 0.084 | 0.495 | 0.852 | 0.049 |
| −0.72 | 0.019 | 0.149 | 0.251 | 0.013 |
| −0.52 | 0.027 | 0.531 | 0.746 | 0.075 |
| −0.32 | 0.042 | 0.434 | 0.796 | 0.078 |
| −0.12 | 0.010 | 0.073 | 0.186 | 0.021 |
| 0.08 | 0.029 | 0.141 | 0.457 | 0.068 |
| 0.28 | 0.041 | 0.199 | 0.601 | 0.092 |
| 0.48 | 0.004 | 0.036 | 0.141 | 0.167 |
| 0.68 | 0.004 | 0.055 | 0.370 | 0.690 |
| 0.88 | 0.006 | 0.055 | 0.652 | 1.230 |
| 1.08 | 0.083 | 0.106 | 0.113 | 0.161 |
| 1.28 | 0.674 | 0.842 | 0.230 | 0.112 |
| 1.48 | 0.882 | 1.180 | 0.416 | 0.295 |
| 1.68 | 0.146 | 0.230 | 0.136 | 0.100 |
| 1.88 | 0.022 | 0.099 | 0.176 | 0.145 |
| 2.08 | 0.203 | 0.299 | 0.405 | 0.414 |
| 2.28 | 0.154 | 0.219 | 0.448 | 0.626 |
| 2.48 | 0.139 | 0.208 | 0.386 | 0.643 |
| 2.68 | 0.220 | 0.306 | 0.345 | 0.636 |
| 2.88 | 0.533 | 0.610 | 0.093 | 0.085 |
| 3.08 | 0.694 | 0.771 | 0.258 | 0.273 |
| 3.28 | 0.532 | 0.556 | 0.369 | 0.406 |
| 3.48 | 0.060 | 0.126 | 0.249 | 0.242 |

### The hybrid's correction

A semilocal functional usually puts a crystal's filled levels too high and its gap too narrow. The effect of the hybrid HSE06 is found on a thin slab of 36 atoms cut on (001) and relaxed in PET-MAD, and on the crystal. Each is run in both functionals at one geometry, cutoff (500 eV) and mesh, so that those errors cancel. The slab gives the move of the valence top against the vacuum, and the crystal the change of the gap.

The thin slab in r²SCAN+rVV10, with its cycles, its levels at the two edges and its planar average:

```
       N       E                     dE             d eps       ncg     rms          rms(c)
DAV:   1    -0.391654084151E+03   -0.39165E+03   -0.65791E+00  2580   0.219E+01    0.601E+00
DAV:   2    -0.391333416487E+03    0.32067E+00   -0.12129E+00  2805   0.189E+01    0.379E+00
DAV:   3    -0.391257712441E+03    0.75704E-01   -0.20567E-01  2895   0.646E+00    0.237E+00
DAV:   4    -0.391254966597E+03    0.27458E-02   -0.23044E-02  3015   0.864E-01    0.201E+00
DAV:   5    -0.391252867879E+03    0.20987E-02   -0.19032E-02  2715   0.121E+00    0.706E-01
DAV:   6    -0.391252036278E+03    0.83160E-03   -0.76242E-03  2955   0.863E-01    0.368E-01
DAV:   7    -0.391251918612E+03    0.11767E-03   -0.83907E-04  2895   0.239E-01    0.324E-01
DAV:   8    -0.391251906234E+03    0.12378E-04   -0.38742E-04  2760   0.129E-01    0.219E-01
DAV:   9    -0.391251860404E+03    0.45830E-04   -0.55892E-04  2805   0.134E-01    0.442E-02
DAV:  10    -0.391251909472E+03   -0.49068E-04   -0.12095E-04  2100   0.955E-02    0.265E-02
DAV:  11    -0.391251970204E+03   -0.60732E-04   -0.56189E-05  1590   0.454E-02    0.207E-02
DAV:  12    -0.391252000565E+03   -0.30361E-04   -0.20684E-05  1335   0.382E-02    0.147E-02
DAV:  13    -0.391252116994E+03   -0.11643E-03   -0.50849E-05  1845   0.460E-02    0.738E-03
DAV:  14    -0.391252210928E+03   -0.93934E-04   -0.67772E-05  1590   0.406E-02    0.612E-03
DAV:  15    -0.391252256723E+03   -0.45795E-04   -0.83858E-06  1200   0.295E-02    0.484E-03
DAV:  16    -0.391252451137E+03   -0.19441E-03   -0.14284E-05  1395   0.261E-02    0.307E-03
DAV:  17    -0.391252418258E+03    0.32879E-04   -0.79239E-06  1245   0.290E-02    0.260E-03
DAV:  18    -0.391252467911E+03   -0.49653E-04   -0.15401E-05  1365   0.246E-02    0.211E-03
DAV:  19    -0.391252455775E+03    0.12136E-04   -0.59649E-06  1185   0.267E-02    0.139E-03
DAV:  20    -0.391252463399E+03   -0.76243E-05   -0.54103E-06  1170   0.221E-02
   1 F= -.39125246E+03 E0= -.39125246E+03  d E =-.971669E-67

 k-point     1 :       0.0000    0.0000    0.0000
  band No.  band energies     occupation 
    158      -1.0882      2.00000
    159      -1.0193      2.00000
    160      -0.9997      2.00000
    161       0.2331      0.00000
    162       0.2549      0.00000
    163       0.3356      0.00000

 k-point     2 :       0.3333    0.0000    0.0000
  band No.  band energies     occupation 
    158      -1.1113      2.00000
    159      -1.0223      2.00000
    160      -1.0175      2.00000
    161       0.1592      0.00000
    162       0.2180      0.00000
    163       0.3070      0.00000

−14.44 4.051; −13.94 4.051; −13.44 4.051; −12.94 4.052; −12.44 4.052; −11.94 4.052; −11.44 4.053; −10.94 4.053; −10.44 4.053; −9.94 4.053; −9.44 4.052; −8.94 4.047; −8.44 4.018; −7.94 3.831; −7.44 2.470; −6.94 0.712; −6.44 0.214; −5.94 −6.035; −5.44 −6.787; −4.94 −7.564; −4.44 −5.929; −3.94 −2.915; −3.44 −4.234; −2.94 −3.738; −2.44 −6.080; −1.94 −3.241; −1.44 −7.847; −0.94 −5.728; −0.44 −1.596; 0.06 −0.543; 0.56 −2.238; 1.06 −7.303; 1.56 −6.350; 2.06 −3.947; 2.56 −5.937; 3.06 −3.382; 3.56 −4.366; 4.06 −2.827; 4.56 −7.290; 5.06 −6.633; 5.56 −7.545; 6.06 −4.359; 6.56 0.875; 7.06 0.748; 7.56 3.098; 8.06 3.911; 8.56 4.030; 9.06 4.049; 9.56 4.052; 10.06 4.053; 10.56 4.053; 11.06 4.053; 11.56 4.053; 12.06 4.052; 12.56 4.052; 13.06 4.052; 13.56 4.051; 14.06 4.051; 14.56 4.051
```

The crystal in r²SCAN+rVV10:

```
       N       E                     dE             d eps       ncg     rms          rms(c)
DAV:   1    -0.393778165134E+03   -0.39378E+03   -0.68053E+00  2730   0.228E+01    0.645E+00
DAV:   2    -0.395434493469E+03   -0.16563E+01   -0.84429E+00  2730   0.395E+01    0.162E+01
DAV:   3    -0.393267476199E+03    0.21670E+01   -0.97627E+00  2775   0.316E+01    0.281E+00
DAV:   4    -0.393279273205E+03   -0.11797E-01   -0.31784E-01  2985   0.455E+00    0.196E+00
DAV:   5    -0.393275580663E+03    0.36925E-02   -0.76283E-02  2850   0.346E+00    0.152E+00
DAV:   6    -0.393268476348E+03    0.71043E-02   -0.61940E-02  2715   0.322E+00    0.712E-01
DAV:   7    -0.393265502115E+03    0.29742E-02   -0.12883E-02  2880   0.110E+00    0.407E-01
DAV:   8    -0.393265026617E+03    0.47550E-03   -0.31597E-03  2820   0.523E-01    0.182E-01
DAV:   9    -0.393264997229E+03    0.29388E-04   -0.53725E-04  2475   0.270E-01    0.745E-02
DAV:  10    -0.393264973947E+03    0.23281E-04   -0.16662E-04  2550   0.135E-01    0.169E-02
DAV:  11    -0.393264969145E+03    0.48022E-05   -0.35090E-05  1470   0.447E-02
   1 F= -.39326497E+03 E0= -.39326497E+03  d E =-.723851E-73

 k-point     1 :       0.0000    0.0000    0.0000
  band No.  band energies     occupation 
    158       3.5163      2.00000
    159       3.5798      2.00000
    160       3.5857      2.00000
    161       4.7308      0.00000
    162       4.7384      0.00000
    163       4.8426      0.00000

 k-point     2 :       0.3333    0.0000    0.0000
  band No.  band energies     occupation 
    158       3.4947      2.00000
    159       3.5076      2.00000
    160       3.5386      2.00000
    161       4.6538      0.00000
    162       4.7104      0.00000
    163       4.7632      0.00000
```

The thin slab in HSE06, with its cycles, its levels at the two edges and its planar average:

```
       N       E                     dE             d eps       ncg     rms          rms(c)
DAV:   1    -0.291021335435E+03   -0.29102E+03   -0.10161E+01  2865   0.397E+01    0.102E+01
DAV:   2    -0.289588358710E+03    0.14330E+01   -0.29108E+00  2790   0.285E+01    0.356E+00
DAV:   3    -0.289951280165E+03   -0.36292E+00   -0.66334E-01  3030   0.558E+00    0.419E+00
DAV:   4    -0.289818906729E+03    0.13237E+00   -0.11668E-01  2835   0.518E+00    0.266E+00
DAV:   5    -0.289821507675E+03   -0.26009E-02   -0.76234E-02  2910   0.194E+00    0.133E+00
DAV:   6    -0.289816356247E+03    0.51514E-02   -0.29519E-02  3015   0.120E+00    0.732E-01
DAV:   7    -0.289817289487E+03   -0.93324E-03   -0.26173E-03  2970   0.410E-01    0.595E-01
DAV:   8    -0.289815347468E+03    0.19420E-02   -0.70625E-03  2835   0.937E-01    0.250E-01
DAV:   9    -0.289815509648E+03   -0.16218E-03   -0.15334E-03  3045   0.474E-01    0.140E-01
DAV:  10    -0.289815567030E+03   -0.57383E-04   -0.18550E-03  2790   0.342E-01    0.921E-02
DAV:  11    -0.289815669521E+03   -0.10249E-03   -0.36671E-04  2985   0.167E-01    0.797E-02
DAV:  12    -0.289815688593E+03   -0.19072E-04   -0.61501E-04  2550   0.282E-01    0.482E-02
DAV:  13    -0.289815794737E+03   -0.10614E-03   -0.13246E-04  2775   0.619E-02    0.527E-02
DAV:  14    -0.289815784087E+03    0.10650E-04   -0.70304E-05  2055   0.794E-02    0.235E-02
DAV:  15    -0.289815881319E+03   -0.97233E-04   -0.90273E-05  2820   0.951E-02    0.202E-02
DAV:  16    -0.289815937742E+03   -0.56423E-04   -0.72355E-06  1305   0.293E-02    0.149E-02
DAV:  17    -0.289816025272E+03   -0.87530E-04   -0.16493E-05  1770   0.267E-02    0.112E-02
DAV:  18    -0.289816090712E+03   -0.65441E-04   -0.89628E-06  1545   0.383E-02    0.156E-02
DAV:  19    -0.289816103277E+03   -0.12564E-04   -0.16711E-06  1140   0.168E-02    0.131E-02
DAV:  20    -0.289816142974E+03   -0.39698E-04   -0.81446E-06  1680   0.229E-02    0.741E-03
DAV:  21    -0.289816161119E+03   -0.18145E-04   -0.17457E-06  1185   0.216E-02    0.579E-03
DAV:  22    -0.289816169901E+03   -0.87821E-05   -0.27277E-06  1230   0.151E-02    0.409E-03
DAV:  23    -0.289816172390E+03   -0.24881E-05   -0.14066E-06  1140   0.141E-02
   1 F= -.28981617E+03 E0= -.28981617E+03  d E =-.112319E-33

 k-point     1 :       0.0000    0.0000    0.0000
  band No.  band energies     occupation 
    158      -1.7327      2.00000
    159      -1.6971      2.00000
    160      -1.6752      2.00000
    161       0.6322      0.00000
    162       0.6666      0.00000
    163       0.6774      0.00000

 k-point     2 :       0.3333    0.0000    0.0000
  band No.  band energies     occupation 
    158      -1.7495      2.00000
    159      -1.6867      2.00000
    160      -1.6859      2.00000
    161       0.5410      0.00000
    162       0.5977      0.00000
    163       0.6816      0.00000

−14.44 4.023; −13.94 4.023; −13.44 4.023; −12.94 4.023; −12.44 4.023; −11.94 4.023; −11.44 4.023; −10.94 4.022; −10.44 4.022; −9.94 4.021; −9.44 4.020; −8.94 4.014; −8.44 3.984; −7.94 3.796; −7.44 2.434; −6.94 0.674; −6.44 0.182; −5.94 −6.076; −5.44 −6.802; −4.94 −7.502; −4.44 −5.799; −3.94 −2.754; −3.44 −4.063; −2.94 −3.588; −2.44 −5.980; −1.94 −3.211; −1.44 −7.891; −0.94 −5.797; −0.44 −1.658; 0.06 −0.609; 0.56 −2.302; 1.06 −7.370; 1.56 −6.378; 2.06 −3.900; 2.56 −5.821; 3.06 −3.224; 3.56 −4.195; 4.06 −2.671; 4.56 −7.172; 5.06 −6.592; 5.56 −7.573; 6.06 −4.398; 6.56 0.843; 7.06 0.710; 7.56 3.062; 8.06 3.877; 8.56 3.997; 9.06 4.016; 9.56 4.020; 10.06 4.021; 10.56 4.022; 11.06 4.022; 11.56 4.023; 12.06 4.023; 12.56 4.023; 13.06 4.023; 13.56 4.023; 14.06 4.023; 14.56 4.023
```

The crystal in HSE06:

```
       N       E                     dE             d eps       ncg     rms          rms(c)
DAV:   1    -0.292194665431E+03   -0.29219E+03   -0.72465E+00  2680   0.399E+01    0.107E+01
DAV:   2    -0.290504652548E+03    0.16900E+01   -0.29488E+00  2800   0.298E+01    0.366E+00
DAV:   3    -0.290924963836E+03   -0.42031E+00   -0.64916E-01  3080   0.519E+00    0.438E+00
DAV:   4    -0.290761261756E+03    0.16370E+00   -0.13567E-01  2860   0.639E+00    0.251E+00
DAV:   5    -0.290793516939E+03   -0.32255E-01   -0.91858E-02  2820   0.391E+00    0.167E+00
DAV:   6    -0.290767986103E+03    0.25531E-01   -0.36959E-02  2800   0.249E+00    0.827E-01
DAV:   7    -0.290771060963E+03   -0.30749E-02   -0.79523E-03  3160   0.915E-01    0.472E-01
DAV:   8    -0.290771059037E+03    0.19262E-05   -0.27971E-03  2960   0.493E-01    0.206E-01
DAV:   9    -0.290772048132E+03   -0.98910E-03   -0.15372E-03  2820   0.560E-01    0.272E-01
DAV:  10    -0.290771258976E+03    0.78916E-03   -0.43156E-04  2700   0.303E-01    0.187E-01
DAV:  11    -0.290771203984E+03    0.54993E-04   -0.72337E-04  2740   0.356E-01    0.891E-02
DAV:  12    -0.290771237663E+03   -0.33679E-04   -0.25319E-04  2700   0.163E-01    0.417E-02
DAV:  13    -0.290771390585E+03   -0.15292E-03   -0.33182E-04  2720   0.171E-01    0.102E-01
DAV:  14    -0.290771200749E+03    0.18984E-03   -0.25183E-04  2680   0.222E-01    0.156E-02
DAV:  15    -0.290771275176E+03   -0.74427E-04   -0.13726E-04  2440   0.759E-02    0.444E-02
DAV:  16    -0.290771274281E+03    0.89480E-06   -0.28818E-06  1280   0.238E-02
   1 F= -.29077127E+03 E0= -.29077127E+03  d E =-.433973E-17

 k-point     1 :       0.0000    0.0000    0.0000
  band No.  band energies     occupation 
    158       2.8863      2.00000
    159       2.9300      2.00000
    160       2.9306      2.00000
    161       5.0637      0.00000
    162       5.0696      0.00000
    163       5.0928      0.00000

 k-point     2 :       0.3333    0.0000    0.0000
  band No.  band energies     occupation 
    158       2.8660      2.00000
    159       2.8685      2.00000
    160       2.9024      2.00000
    161       4.9605      0.00000
    162       5.0402      0.00000
    163       5.0513      0.00000
```

| eV | r²SCAN+rVV10 | HSE06 |
| --- | --- | --- |
| Slab (3×3×1): vacuum level | 4.051 | 4.023 |
| Slab: highest filled level | −1.000 | −1.675 |
| Slab: their difference | 5.051 | 5.698 |
| Crystal (3×2×1): highest filled level | 3.586 | 2.931 |
| Crystal: lowest empty level | 4.654 | 4.960 |
| Crystal: gap on that mesh | 1.068 | 2.029 |

HSE06 changes the ionisation energy by 5.698 − 5.051 = +0.647 eV, and the gap by +0.961 eV, to 1.99. The electron affinity therefore changes by −0.314 eV. These changes are applied to every face, which assumes that the thin slab's levels respond as the crystal's do. As a test, the thin slab's own gap goes from 1.159 to 2.216 eV, a change that differs from the crystal's by 0.096 eV. That is taken as the error of the shift, though it tests the gap and not the valence top alone.

### The alignment

| Face | Ionisation energy, r²SCAN+rVV10 (eV) | Electron affinity (eV) | Ionisation energy, shifted by HSE06 (eV) | Electron affinity (eV) |
| --- | --- | --- | --- | --- |
| (001) | 5.01 | 3.99 | 5.66 | 3.67 |
| (101) | 3.65 | 2.63 | 4.30 | 2.31 |
| (100) | 3.23 | 2.21 | 3.88 | 1.90 |

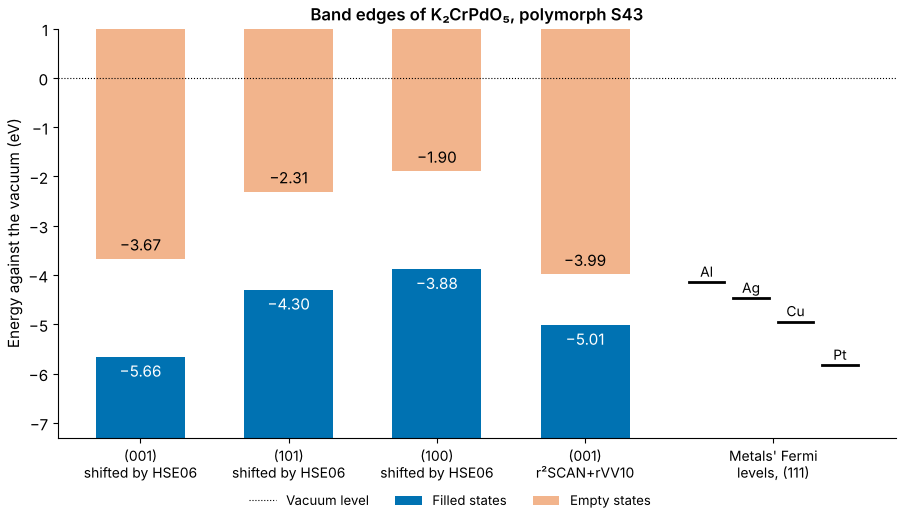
The band edges against the vacuum, face by face, beside the Fermi levels of metals as calculated in r²SCAN+rVV10.

In r²SCAN+rVV10 the (001) slab has no state as much as 0.15 eV inside the crystal's gap, on its k-mesh.

By the Schottky–Mott rule a metal of work function Φ has a barrier of Φ less the affinity for electrons, and of the ionisation energy less Φ for holes. A negative barrier means that carriers spill in. Real interfaces have states of their own, which draw the barriers toward a common value. The metals' work functions come from (111) slabs, calculated in r²SCAN+rVV10 by the same method. For each, the Fermi level and the planar average were:

```
Al, 9 layers, 20×20×1 mesh

 E-fermi :   4.0038     XC(G=0):  -7.6679     alpha+bet : -9.9940

−14.64 8.146; −13.14 8.146; −11.64 8.032; −10.14 3.371; −8.64 −3.695; −7.14 −11.490; −5.64 3.044; −4.14 −6.661; −2.64 −9.401; −1.14 3.188; 0.36 −9.142; 1.86 −6.858; 3.36 3.047; 4.86 −11.383; 6.36 −4.547; 7.86 2.814; 9.36 −13.411; 10.86 7.278; 12.36 8.130; 13.86 8.147; 15.36 8.145
```

So Al has 8.146 − (4.004) = 4.14 eV.

```
Ag, 9 layers, 20×20×1 mesh

 E-fermi :   3.0705     XC(G=0):  -8.9833     alpha+bet : -6.3007

−15.12 7.538; −13.62 7.537; −12.12 7.489; −10.62 5.384; −9.12 −10.134; −7.62 −4.396; −6.12 2.654; −4.62 −13.264; −3.12 0.235; −1.62 −0.237; −0.12 −13.071; 1.38 2.918; 2.88 −5.026; 4.38 −9.917; 5.88 3.656; 7.38 −9.875; 8.88 −4.741; 10.38 3.585; 11.88 7.450; 13.38 7.536; 14.88 7.538
```

So Ag has 7.538 − (3.070) = 4.47 eV.

```
Cu, 10 layers, 22×22×1 mesh

 E-fermi :   1.7365     XC(G=0):  -9.4817     alpha+bet : -7.3724

−14.81 6.679; −13.31 6.674; −11.81 6.627; −10.31 4.255; −8.81 −5.879; −7.31 −8.695; −5.81 −1.137; −4.31 0.255; −2.81 −7.567; −1.31 −7.301; 0.19 0.661; 1.69 −1.623; 3.19 −9.003; 4.69 −5.147; 6.19 1.355; 7.69 −3.765; 9.19 −9.046; 10.69 5.743; 12.19 6.656; 13.69 6.675; 15.19 6.680
```

So Cu has 6.679 − (1.736) = 4.94 eV.

```
Pt, 9 layers, 20×20×1 mesh

 E-fermi :   4.3449     XC(G=0): -10.1580     alpha+bet : -9.2344

−14.69 10.172; −13.19 10.170; −11.69 10.127; −10.19 6.765; −8.69 −10.223; −7.19 −10.721; −5.69 3.965; −4.19 −12.144; −2.69 −10.215; −1.19 3.995; 0.31 −12.902; 1.81 −9.117; 3.31 3.831; 4.81 −13.684; 6.31 −8.427; 7.81 4.113; 9.31 −14.334; 10.81 9.616; 12.31 10.164; 13.81 10.171; 15.31 10.172
```

So Pt has 10.172 − (4.345) = 5.83 eV.

The barriers are those on (001) in the HSE06-shifted levels, whose ionisation energy is 5.66 eV and affinity 3.67 eV. Another face's differ as its edges do.

| Metal | Φ on (111) (eV) | Barrier for electrons (eV) | Barrier for holes (eV) |
| --- | --- | --- | --- |
| Al | 4.14 | 0.47 | 1.52 |
| Ag | 4.47 | 0.79 | 1.19 |
| Cu | 4.94 | 1.27 | 0.72 |
| Pt | 5.83 | 2.15 | −0.17 |



### Result

On (001), the lowest of the faces that give band edges in DFT, the ionisation energy is 5.66 ± 0.10 eV and the electron affinity 3.67 ± 0.10 eV in the HSE06-shifted levels, with a gap of 1.99 eV. The error in eV is 0.026 for the inner cores' scatter, 0.008 for the last step of the relaxation, 0.000 for the mesh and 0.096 for the hybrid's shift, which combine as √(0.026² + 0.008² + 0.000² + 0.096²) = 0.100, and leaves out the functional's own. In r²SCAN+rVV10 they are 5.01 and 3.99 eV, which shows how much the functional matters. In the HSE06-shifted levels they are 4.30 and 2.31 eV on (101) and 3.88 and 1.90 eV on (100).

By the Schottky–Mott rule, which ignores the interface's own states, the barrier for electrons from Al is 0.47 eV, and that for holes from Pt is none. Water's redox levels weren't simulated, so nothing is claimed about splitting it.

### Limits

The faces are clean and in vacuum. Water, adsorbates or another termination add dipoles, which would move these levels. Spin–orbit coupling is left out, and would move an edge that lies on a heavy element.

## Adsorption of small molecules on K₂CrPdO₅, polymorph S43

### Set-up

The slabs are cut from polymorph S43, as DFT relaxed it. Its indices are those of the surface energies.

The adsorption energy is E = E_both − E_slab − E_molecule, which is negative where the molecule binds. It bears on how the crystal takes to air, and on its use as a sensor or a catalyst.

The face is (001), on its best cut. It is in a slab of 72 atoms whose surface cell is 10.88 by 7.18 Å at 90.0°, with one molecule in it. The sites are searched in PET-MAD, an open machine-learned potential trained on r²SCAN, with the D3 dispersion correction added. D3 alone treats Cr as Cu and Pd as Ag. In each try the molecule is turned at random, lowered at a random place until it touches, and relaxed together with 20 of the slab's atoms. Those over 4 Å under the top are held. Water is also started split, as OH and H. A molecule counts as split if its own bonds have changed. After each try the molecule is taken away and the face relaxed again. If that lies over 0.05 eV under the clean face, the molecule has also set off a change of the face, and E_slab is the changed face's energy. A try doesn't count if it gains over 6 eV, if it only swaps an H with the slab, or if the molecule or a piece of it ends over 4.5 Å from the slab.

### The search

PET-MAD returned −483.7472 eV for the clean slab, and the following for the molecules alone.

| Molecule | Energy (eV) | Bonds (Å) |
| --- | --- | --- |
| H₂O | −15.3019 | O–H 0.96, O–H 0.96 |
| CO₂ | −24.7570 | C–O 1.16, C–O 1.16 |
| CO | −16.0395 | O–C 1.13 |
| NH₃ | −20.7768 | N–H 1.01, N–H 1.01, N–H 1.01 |

#### H₂O

The contacts are the shortest distance from each of the molecule's elements to the slab, and name the molecule's atom first. The height is its mean above the face's outermost atom.

| Started | Ended | Energy (eV) | E_slab (eV) | Adsorption energy (eV) | Its bonds (Å) | Closest contacts (Å) | Height (Å) | Face's largest move (Å) | Counts |
| --- | --- | --- | --- | --- | --- | --- | --- | --- | --- |
| split | whole | −499.9495 | −483.7472 | −0.900 | O–H 0.97, O–H 0.97 | H–O 2.01, O–K 2.71 | 0.34 | 0.47 | yes |
| whole | whole | −499.9488 | −483.7472 | −0.900 | O–H 0.97, O–H 0.97 | H–O 2.01, O–K 2.71 | 0.35 | 0.48 | yes |
| split | whole | −499.9485 | −483.7472 | −0.899 | O–H 0.97, O–H 0.97 | H–O 2.01, O–K 2.70 | 0.34 | 0.52 | yes |
| split | whole | −499.9480 | −483.7472 | −0.899 | O–H 0.97, O–H 0.97 | H–O 2.02, O–K 2.70 | 0.34 | 0.52 | yes |
| whole | whole | −499.8989 | −483.7472 | −0.850 | O–H 0.96, O–H 0.97 | H–O 2.65, O–K 2.94 | 0.14 | 0.53 | yes |
| whole | whole | −499.8983 | −483.7472 | −0.849 | O–H 0.96, O–H 0.97 | H–O 2.57, O–K 2.94 | 0.13 | 0.55 | yes |
| whole | whole | −499.8971 | −483.7472 | −0.848 | O–H 0.96, O–H 0.97 | H–O 2.55, O–K 2.95 | 0.18 | 0.56 | yes |
| split | whole | −499.8961 | −483.7472 | −0.847 | O–H 0.96, O–H 0.97 | H–O 2.45, O–K 2.94 | 0.16 | 0.59 | yes |
| split | whole | −499.8796 | −483.7472 | −0.830 | O–H 0.96, O–H 0.98 | H–O 1.93, O–K 2.78 | 0.49 | 0.61 | yes |
| whole | whole | −499.8791 | −483.7472 | −0.830 | O–H 0.96, O–H 0.98 | H–O 1.94, O–K 2.79 | 0.47 | 0.56 | yes |
| whole | whole | −499.8787 | −483.7472 | −0.829 | O–H 0.96, O–H 0.98 | H–O 1.93, O–K 2.79 | 0.48 | 0.59 | yes |
| split | whole | −499.8751 | −483.7472 | −0.826 | O–H 0.96, O–H 0.98 | H–O 1.95, O–K 2.77 | 0.47 | 0.59 | yes |
| whole | whole | −499.8739 | −483.7472 | −0.825 | O–H 0.96, O–H 0.98 | H–O 1.93, O–K 2.83 | 0.53 | 0.60 | yes |
| whole | whole | −499.8738 | −483.7472 | −0.825 | O–H 0.96, O–H 0.98 | H–O 1.93, O–K 2.79 | 0.49 | 0.59 | yes |
| split | whole | −499.8738 | −483.7472 | −0.825 | O–H 0.96, O–H 0.97 | H–O 2.28, O–K 2.86 | 0.24 | 0.68 | yes, though still falling |
| split | whole | −499.8737 | −483.7472 | −0.824 | O–H 0.96, O–H 0.98 | H–O 1.94, O–K 2.79 | 0.48 | 0.56 | yes |
| whole | whole | −499.8718 | −483.7472 | −0.823 | O–H 0.96, O–H 0.98 | H–O 1.95, O–K 2.80 | 0.49 | 0.61 | yes |
| whole | whole | −499.8321 | −483.7472 | −0.783 | O–H 0.97, O–H 0.97 | H–O 1.98, O–O 2.84 | −0.06 | 0.26 | yes |
| whole | whole | −499.7320 | −483.7472 | −0.683 | O–H 0.96, O–H 0.97 | H–O 1.94, O–K 2.75 | 1.08 | 0.40 | yes |
| split | whole | −499.7183 | −483.7472 | −0.669 | O–H 0.96, O–H 0.97 | H–O 1.94, O–K 2.77 | 1.16 | 0.36 | yes |
| split | whole | −499.5941 | −483.7472 | −0.545 | O–H 0.96, O–H 0.97 | H–O 1.86, O–K 2.68 | 1.64 | 0.15 | yes |
| whole | whole | −499.5940 | −483.7472 | −0.545 | O–H 0.96, O–H 0.97 | H–O 1.84, O–K 2.65 | 1.61 | 0.21 | yes |
| whole | whole | −499.4436 | −483.7472 | −0.394 | O–H 0.96, O–H 0.97 | H–O 1.88, O–O 2.84 | 1.26 | 0.13 | yes, though still falling |
| whole | whole | −499.2866 | −483.7472 | −0.237 | O–H 0.96, O–H 0.97 | H–O 1.91, O–O 2.87 | 2.66 | 0.05 | yes |
| split | split | −498.6382 | −483.7472 | 0.411 | O–H 0.96 | H–O 0.97, O–Cr 2.07 | 0.02 | 0.53 | yes |
| split | split | −498.5020 | −483.7472 | 0.547 | O–H 0.97 | H–O 0.97, O–Cr 1.88 | 0.03 | 1.17 | yes |
| split | split | −498.4697 | −483.7472 | 0.579 | O–H 0.96 | H–O 0.96, O–Cr 1.95 | −0.73 | 1.72 | yes |
| split | split | −494.5612 | −483.7472 | 4.488 | O–H 0.98 | O–O 1.45, H–Cr 1.65 | 0.68 | 1.35 | yes |

#### CO₂

| Started | Ended | Energy (eV) | E_slab (eV) | Adsorption energy (eV) | Its bonds (Å) | Closest contacts (Å) | Height (Å) | Face's largest move (Å) | Counts |
| --- | --- | --- | --- | --- | --- | --- | --- | --- | --- |
| whole | whole | −509.2889 | −483.7472 | −0.785 | C–O 1.16, C–O 1.16 | C–O 2.82, O–O 3.03 | 0.37 | 0.09 | yes |
| whole | whole | −509.2884 | −483.7472 | −0.784 | C–O 1.16, C–O 1.16 | C–O 2.81, O–O 3.04 | 0.37 | 0.09 | yes |
| whole | whole | −509.2867 | −483.7472 | −0.782 | C–O 1.16, C–O 1.16 | C–O 2.81, O–O 3.02 | 0.40 | 0.12 | yes |
| whole | whole | −509.1723 | −483.7472 | −0.668 | C–O 1.15, C–O 1.17 | C–O 2.83, O–K 2.84 | 0.98 | 0.24 | yes |
| whole | whole | −509.1507 | −483.7472 | −0.646 | C–O 1.15, C–O 1.17 | C–O 2.90, O–K 3.04 | 1.02 | 0.45 | yes |
| whole | whole | −509.1506 | −483.7472 | −0.646 | C–O 1.15, C–O 1.17 | C–O 2.89, O–K 3.04 | 1.05 | 0.41 | yes, though still falling |
| whole | whole | −509.0914 | −483.7472 | −0.587 | C–O 1.15, C–O 1.17 | O–K 2.77, C–O 3.18 | 1.24 | 0.46 | yes |
| whole | whole | −509.0435 | −483.7472 | −0.539 | C–O 1.15, C–O 1.17 | O–K 2.79, C–O 3.57 | 1.21 | 0.26 | yes |
| whole | whole | −509.0353 | −483.7472 | −0.531 | C–O 1.15, C–O 1.17 | O–K 2.80, C–O 3.43 | 1.14 | 0.34 | yes |
| whole | whole | −509.0136 | −483.7472 | −0.509 | C–O 1.16, C–O 1.17 | C–O 2.73, O–K 2.88 | 2.22 | 0.08 | yes |
| whole | whole | −509.0124 | −483.7472 | −0.508 | C–O 1.16, C–O 1.17 | C–O 2.76, O–K 2.88 | 2.34 | 0.07 | yes |
| whole | whole | −508.9952 | −483.7472 | −0.491 | C–O 1.16, C–O 1.17 | C–O 2.83, O–O 2.97 | 1.81 | 0.31 | yes |
| whole | whole | −508.9696 | −483.7472 | −0.465 | C–O 1.16, C–O 1.16 | C–O 2.88, O–O 3.04 | 1.32 | 0.10 | yes |
| whole | whole | −508.8840 | −483.7472 | −0.380 | C–O 1.16, C–O 1.16 | C–O 2.74, O–O 2.97 | 2.73 | 0.10 | yes |

#### CO

| Started | Ended | Energy (eV) | E_slab (eV) | Adsorption energy (eV) | Its bonds (Å) | Closest contacts (Å) | Height (Å) | Face's largest move (Å) | Counts |
| --- | --- | --- | --- | --- | --- | --- | --- | --- | --- |
| whole | whole | −500.1012 | −483.7472 | −0.314 | O–C 1.12 | O–O 2.92, C–O 2.94 | 0.48 | 0.18 | yes |
| whole | whole | −500.0968 | −483.7472 | −0.310 | O–C 1.12 | C–O 2.87, O–O 3.20 | 1.15 | 0.29 | yes |
| whole | whole | −500.0360 | −483.7472 | −0.249 | O–C 1.13 | C–O 3.01, O–K 3.04 | 0.88 | 0.10 | yes |
| whole | whole | −500.0264 | −483.7472 | −0.240 | O–C 1.12 | C–K 3.12, O–O 3.52 | 1.11 | 0.21 | yes |
| whole | whole | −500.0098 | −483.7472 | −0.223 | O–C 1.12 | C–K 3.24, O–O 3.54 | 0.91 | 0.18 | yes |
| whole | whole | −500.0029 | −483.7472 | −0.216 | O–C 1.12 | O–O 3.02, C–O 3.04 | 1.49 | 0.06 | yes |
| whole | whole | −499.9926 | −483.7472 | −0.206 | O–C 1.12 | C–O 3.03, O–O 3.14 | 1.07 | 0.19 | yes |
| whole | whole | −499.9773 | −483.7472 | −0.191 | O–C 1.13 | C–O 2.90, O–O 3.12 | 2.43 | 0.03 | yes |
| whole | whole | −499.9760 | −483.7472 | −0.189 | O–C 1.13 | C–O 2.99, O–O 3.03 | 1.45 | 0.13 | yes |
| whole | whole | −499.9708 | −483.7472 | −0.184 | O–C 1.13 | C–O 2.96, O–O 3.28 | 1.57 | 0.05 | yes |
| whole | whole | −499.9470 | −483.7472 | −0.160 | O–C 1.13 | C–O 2.91, O–O 3.10 | 2.35 | 0.12 | yes |
| whole | whole | −499.9450 | −483.7472 | −0.158 | O–C 1.13 | C–O 2.87, O–O 3.12 | 2.92 | 0.08 | yes |
| whole | whole | −499.9282 | −483.7472 | −0.142 | O–C 1.13 | C–O 2.91, O–O 3.09 | 2.84 | 0.03 | yes |
| whole | whole | −499.8963 | −483.7472 | −0.110 | O–C 1.13 | C–O 2.83, O–O 3.09 | 1.65 | 0.12 | yes |

#### NH₃

| Started | Ended | Energy (eV) | E_slab (eV) | Adsorption energy (eV) | Its bonds (Å) | Closest contacts (Å) | Height (Å) | Face's largest move (Å) | Counts |
| --- | --- | --- | --- | --- | --- | --- | --- | --- | --- |
| whole | whole | −505.2664 | −483.7472 | −0.742 | N–H 1.01, N–H 1.02, N–H 1.02 | H–O 2.39, N–K 2.84 | 0.68 | 0.46 | yes |
| whole | whole | −505.2661 | −483.7472 | −0.742 | N–H 1.01, N–H 1.02, N–H 1.02 | H–O 2.49, N–K 2.84 | 0.67 | 0.49 | yes |
| whole | whole | −505.2648 | −483.7472 | −0.741 | N–H 1.01, N–H 1.02, N–H 1.02 | H–O 2.36, N–K 2.85 | 0.68 | 0.45 | yes |
| whole | whole | −505.2647 | −483.7472 | −0.741 | N–H 1.01, N–H 1.02, N–H 1.02 | H–O 2.61, N–K 2.85 | 0.66 | 0.42 | yes |
| whole | whole | −505.2626 | −483.7472 | −0.739 | N–H 1.02, N–H 1.02, N–H 1.02 | H–O 2.08, N–O 3.09 | 0.54 | 0.26 | yes |
| whole | whole | −505.2597 | −483.7472 | −0.736 | N–H 1.02, N–H 1.02, N–H 1.02 | H–O 2.09, N–O 3.10 | 0.51 | 0.31 | yes |
| whole | whole | −505.2586 | −483.7472 | −0.735 | N–H 1.02, N–H 1.02, N–H 1.02 | H–O 2.09, N–O 3.10 | 0.51 | 0.23 | yes, though still falling |
| whole | whole | −505.2140 | −483.7472 | −0.690 | N–H 1.02, N–H 1.02, N–H 1.02 | H–O 2.35, N–O 3.13 | 0.34 | 0.11 | yes |
| whole | whole | −505.1850 | −483.7472 | −0.661 | N–H 1.01, N–H 1.01, N–H 1.02 | H–O 2.64, N–K 2.85 | 0.57 | 0.23 | yes |
| whole | whole | −505.0097 | −483.7472 | −0.486 | N–H 1.01, N–H 1.01, N–H 1.02 | H–O 2.30, N–K 2.94 | 1.47 | 0.27 | yes |
| whole | whole | −504.9533 | −483.7472 | −0.429 | N–H 1.01, N–H 1.01, N–H 1.01 | H–O 2.48, N–K 2.83 | 1.79 | 0.14 | yes |
| whole | whole | −504.8504 | −483.7472 | −0.326 | N–H 1.01, N–H 1.01, N–H 1.01 | H–O 2.26, N–K 3.17 | 0.43 | 0.30 | yes |
| whole | whole | −504.8468 | −483.7472 | −0.323 | N–H 1.01, N–H 1.01, N–H 1.01 | H–O 2.20, N–O 3.15 | 0.47 | 0.27 | yes |
| whole | whole | −504.6230 | −483.7472 | −0.099 | N–H 1.01, N–H 1.01, N–H 1.01 | H–O 2.22, N–O 3.19 | 3.07 | 0.05 | yes |

For the most strongly bound try, H₂O, E = −499.9495 − (−483.7472) − (−15.3019) = −0.900 eV.

### The check in DFT

These lowest tries are run as they are in r²SCAN+rVV10, with a dipole correction, a 600 eV cutoff and a 2×3×1 mesh. Forces remain, since DFT relaxes nothing here and the held atoms never moved. For the clean slab VASP printed:

```
       N       E                     dE             d eps       ncg     rms          rms(c)
DAV:   1    -0.783493379665E+03   -0.78349E+03   -0.12305E+01  5272   0.237E+01    0.851E+00
DAV:   2    -0.786199659362E+03   -0.27063E+01   -0.57402E+00  5912   0.397E+01    0.192E+01
DAV:   3    -0.782641958495E+03    0.35577E+01   -0.23615E+00  5736   0.304E+01    0.358E+00
DAV:   4    -0.782695022902E+03   -0.53064E-01   -0.43799E-01  6192   0.307E+00    0.303E+00
DAV:   5    -0.782694974394E+03    0.48508E-04   -0.48616E-02  5880   0.196E+00    0.236E+00
DAV:   6    -0.782718170721E+03   -0.23196E-01   -0.83765E-02  5744   0.436E+00    0.214E+00
DAV:   7    -0.782690910635E+03    0.27260E-01   -0.39595E-02  5928   0.275E+00    0.131E+00
DAV:   8    -0.782688461810E+03    0.24488E-02   -0.75408E-03  5784   0.605E-01    0.115E+00
DAV:   9    -0.782688183853E+03    0.27796E-03   -0.62534E-04  4096   0.171E-01    0.114E+00
DAV:  10    -0.782687933178E+03    0.25067E-03   -0.53777E-05  2296   0.106E-01    0.111E+00
DAV:  11    -0.782684996878E+03    0.29363E-02   -0.66999E-03  5472   0.678E-01    0.728E-01
DAV:  12    -0.782684167855E+03    0.82902E-03   -0.99776E-03  5640   0.743E-01    0.497E-01
DAV:  13    -0.782683762869E+03    0.40499E-03   -0.15222E-03  5192   0.318E-01    0.404E-01
DAV:  14    -0.782683311792E+03    0.45108E-03   -0.12784E-03  4864   0.250E-01    0.272E-01
DAV:  15    -0.782683314103E+03   -0.23110E-05   -0.87591E-05  2080   0.108E-01
   1 F= -.78268331E+03 E0= -.78268331E+03  d E =-.419520E-17

  FREE ENERGIE OF THE ION-ELECTRON SYSTEM (eV)
  ---------------------------------------------------
  free  energy   TOTEN  =      -782.68331410 eV

  energy  without entropy=     -782.68331410  energy(sigma->0) =     -782.68331410

 dipolmoment           0.000000      0.000000      0.058337 electrons x Angstroem
```

With H₂O:

```
       N       E                     dE             d eps       ncg     rms          rms(c)
DAV:   1    -0.799273516703E+03   -0.79927E+03   -0.12627E+01  5344   0.235E+01    0.812E+00
DAV:   2    -0.801696823439E+03   -0.24233E+01   -0.53916E+00  5912   0.376E+01    0.182E+01
DAV:   3    -0.798506874567E+03    0.31899E+01   -0.24970E+00  5808   0.287E+01    0.362E+00
DAV:   4    -0.798553719676E+03   -0.46845E-01   -0.40010E-01  6168   0.295E+00    0.311E+00
DAV:   5    -0.798552299686E+03    0.14200E-02   -0.45567E-02  5944   0.192E+00    0.240E+00
DAV:   6    -0.798583482688E+03   -0.31183E-01   -0.92094E-02  5888   0.464E+00    0.226E+00
DAV:   7    -0.798550031607E+03    0.33451E-01   -0.43181E-02  5984   0.304E+00    0.136E+00
DAV:   8    -0.798547557516E+03    0.24741E-02   -0.73145E-03  5688   0.590E-01    0.121E+00
DAV:   9    -0.798548213460E+03   -0.65594E-03   -0.86401E-04  4320   0.201E-01    0.126E+00
DAV:  10    -0.798546013628E+03    0.21998E-02   -0.18122E-03  4864   0.406E-01    0.100E+00
DAV:  11    -0.798541956697E+03    0.40569E-02   -0.83193E-03  5592   0.846E-01    0.348E-01
DAV:  12    -0.798541797120E+03    0.15958E-03   -0.19921E-03  5232   0.316E-01    0.220E-01
DAV:  13    -0.798541838169E+03   -0.41049E-04   -0.10017E-04  2472   0.112E-01
   1 F= -.79854184E+03 E0= -.79854184E+03  d E =-.398743E-52

  FREE ENERGIE OF THE ION-ELECTRON SYSTEM (eV)
  ---------------------------------------------------
  free  energy   TOTEN  =      -798.54183817 eV

  energy  without entropy=     -798.54183817  energy(sigma->0) =     -798.54183817

 dipolmoment           0.000000      0.000000      0.024528 electrons x Angstroem

 POSITION                                       TOTAL-FORCE (eV/Angst)
 -----------------------------------------------------------------------------------
      3.33072      0.69643     22.66849        -0.038089      0.011496      0.033330
      4.85290      0.67962     22.68853         0.052274      0.033230      0.020068
      4.08051      4.97360      8.09773        -0.000061      0.063209      0.023762
      4.08051      0.11813      9.50569         0.000646     -0.044192      0.057285
      2.74242      5.14252     10.40290        -0.013679      0.019393      0.018641
      5.41860      5.14252     10.40290         0.013897      0.017885      0.019651
      5.44064      2.49234     11.67418        -0.009622     -0.022505      0.001389
      2.72039      2.49234     11.67418         0.009444     -0.022079      0.001892
      1.36017      6.71499     12.89252        -0.001178      0.036414      0.026120
      5.43774      4.55006     13.80165         0.027147     -0.026015     -0.009390
      2.72328      4.55006     13.80165        -0.027016     -0.027192     -0.010311
      4.08051      0.95870     14.86713        -0.000557     -0.003445     -0.022990
      1.36017      6.11232     15.47956         0.002406     -0.005893     -0.005766
      2.71740      2.52097     16.54503        -0.001100      0.032764     -0.034836
      0.00294      2.52097     16.54503        -0.066670      0.029509      0.047798
      4.08051      0.35604     17.45416         0.001258     -0.019616     -0.160893
      0.00294      4.60013     18.66254         0.063923      0.029049      0.011291
      2.72740      4.54533     18.68716        -0.079183      0.016050      0.012510
      0.04343      2.17227     20.30532        -0.126211      0.063625     -0.126371
      2.65809      1.81920     19.77818         0.101475      0.096130     -0.136127
      1.22345      6.98064     20.79273         0.006746      0.041375     -0.053952
      1.82489      1.98125     22.29563         0.010973     -0.002995      0.063967
      9.52119      4.97360      8.09773        -0.000085      0.063751      0.027344
      9.52119      0.11813      9.50569         0.000653     -0.045312      0.056967
      8.18310      5.14252     10.40290        -0.013099      0.020734      0.018066
     10.85928      5.14252     10.40290         0.013489      0.019256      0.019138
     10.88132      2.49234     11.67418        -0.010558     -0.024337      0.001252
      8.16107      2.49234     11.67418         0.010333     -0.023942      0.001842
      6.80085      6.71499     12.89252         0.001561      0.036448      0.026240
     10.87842      4.55006     13.80165         0.029604     -0.026223     -0.011450
      8.16396      4.55006     13.80165        -0.029509     -0.027164     -0.012272
      9.52119      0.95870     14.86713        -0.000672      0.006426      0.024276
      6.80085      6.11232     15.47956        -0.002585     -0.004970     -0.003883
      8.15808      2.52097     16.54503         0.064682      0.032646      0.048382
      5.44362      2.52097     16.54503         0.001000      0.032722     -0.034442
      9.52119      0.35604     17.45416        -0.001034     -0.035341      0.143144
      5.43212      4.54525     18.68866         0.070703      0.017033     -0.002104
      8.15482      4.60027     18.66361        -0.035010      0.019679      0.027434
      5.51238      1.83241     19.77452        -0.111931      0.087155     -0.112310
      8.13054      2.16705     20.30284         0.104963      0.067811     -0.125409
      6.93146      6.99020     20.79928         0.007425      0.011685     -0.052127
      6.34987      2.00156     22.29396        -0.021606     -0.008814      0.066659
      4.08792      0.10291     22.53888        -0.019205      0.005982     -0.021122
      4.08051      2.62078      9.34578         0.000141     -0.011212      0.052675
      1.36017      0.40771     10.42116        -0.000618     -0.008372      0.019466
      4.08051      0.08675     12.44505         0.000014     -0.033264     -0.012296
      1.36017      1.98370     14.14211         0.003957      0.014722     -0.019348
      4.08051      5.08733     16.20458        -0.000730     -0.013180      0.017435
      1.36017      6.98427     17.90163         0.045584      0.001727      0.023167
      4.08391      6.60938     19.91351        -0.000036     -0.028393     -0.025001
      1.46271      4.47906     21.07921        -0.020084      0.006563     -0.050865
      9.52119      2.62078      9.34578         0.000111     -0.009756      0.050433
      6.80085      0.40771     10.42116         0.001304     -0.008392      0.019395
      9.52119      0.08675     12.44505         0.000115     -0.035377     -0.017121
      6.80085      1.98370     14.14211        -0.003759      0.014791     -0.019258
      9.52119      5.08733     16.20458        -0.000767     -0.018044      0.045487
      6.80085      6.98427     17.90163        -0.045991      0.006496      0.023825
      9.51832      6.75374     19.95024         0.004030      0.004669      0.008870
      6.69456      4.48975     21.07931         0.026064     -0.009968     -0.053900
      4.08051      5.64889      9.55302         0.000369     -0.028618     -0.124354
      1.36017      5.48275     13.97595         0.000126     -0.019128      0.021440
      4.08051      1.58827     16.37074         0.001395     -0.072391      0.045390
      1.43122      1.43448     20.82863        -0.013558     -0.119703      0.049846
      9.52119      5.64889      9.55302         0.000047     -0.032406     -0.120860
      6.80085      5.48275     13.97595         0.000626     -0.019837      0.019727
      9.52119      1.58827     16.37074         0.001283      0.155035     -0.132789
      6.73559      1.44526     20.82878        -0.015881     -0.133212      0.046657
      1.36017      3.77390     11.06144        -0.002793     -0.008837      0.035896
      4.08051      3.50565     12.67835         0.000288      0.053524     -0.112960
      1.36017      3.56538     17.66834        -0.173269     -0.089325      0.201216
      4.07864      3.22391     19.22520         0.040725     -0.012351      0.006145
      6.80085      3.77390     11.06144         0.000229     -0.008894      0.036359
      9.52119      3.50565     12.67835        -0.000110      0.053366     -0.115922
      6.80085      3.56538     17.66834         0.138029     -0.088179      0.203585
      9.52103      3.39866     19.40406         0.027216     -0.043472      0.014969
 -----------------------------------------------------------------------------------
    total drift:                                0.001941     -0.073847     -0.012570
```

For H₂O alone:

```
  FREE ENERGIE OF THE ION-ELECTRON SYSTEM (eV)
  ---------------------------------------------------
  free  energy   TOTEN  =       -15.06444121 eV

  energy  without entropy=      -15.06444121  energy(sigma->0) =      -15.06444121
```

So E = −798.5418 − (−782.6833) − (−15.0644) = −0.794 eV, against PET-MAD's −0.900. The largest force on the molecule's atoms is 0.07 eV/Å.

With CO₂:

```
       N       E                     dE             d eps       ncg     rms          rms(c)
DAV:   1    -0.809209247722E+03   -0.80921E+03   -0.12794E+01  5360   0.238E+01    0.815E+00
DAV:   2    -0.811636871866E+03   -0.24276E+01   -0.53279E+00  5976   0.375E+01    0.183E+01
DAV:   3    -0.808437097485E+03    0.31998E+01   -0.21719E+00  5784   0.286E+01    0.367E+00
DAV:   4    -0.808481088314E+03   -0.43991E-01   -0.40254E-01  6224   0.304E+00    0.309E+00
DAV:   5    -0.808487036958E+03   -0.59486E-02   -0.54339E-02  6016   0.233E+00    0.253E+00
DAV:   6    -0.808495163238E+03   -0.81263E-02   -0.81438E-02  5784   0.452E+00    0.201E+00
DAV:   7    -0.808475469793E+03    0.19693E-01   -0.37798E-02  6152   0.248E+00    0.124E+00
DAV:   8    -0.808472775726E+03    0.26941E-02   -0.80096E-03  5840   0.652E-01    0.106E+00
DAV:   9    -0.808472636096E+03    0.13963E-03   -0.82775E-04  4552   0.185E-01    0.105E+00
DAV:  10    -0.808473185158E+03   -0.54906E-03   -0.17072E-04  2792   0.131E-01    0.110E+00
DAV:  11    -0.808472069428E+03    0.11157E-02   -0.12247E-03  4968   0.503E-01    0.940E-01
DAV:  12    -0.808471601954E+03    0.46747E-03   -0.28845E-02  5776   0.133E+00    0.957E-01
DAV:  13    -0.808471515577E+03    0.86376E-04   -0.76348E-03  5584   0.564E-01    0.888E-01
DAV:  14    -0.808469015948E+03    0.24996E-02   -0.30128E-03  5328   0.492E-01    0.518E-01
DAV:  15    -0.808468814792E+03    0.20116E-03   -0.30030E-03  4728   0.218E-01    0.341E-01
DAV:  16    -0.808469008293E+03   -0.19350E-03   -0.31176E-04  3288   0.179E-01    0.365E-01
DAV:  17    -0.808469006668E+03    0.16251E-05   -0.63582E-05  2128   0.106E-01
   1 F= -.80846901E+03 E0= -.80846901E+03  d E =-.778037E-35

  FREE ENERGIE OF THE ION-ELECTRON SYSTEM (eV)
  ---------------------------------------------------
  free  energy   TOTEN  =      -808.46900667 eV

  energy  without entropy=     -808.46900667  energy(sigma->0) =     -808.46900667

 dipolmoment           0.000000      0.000000      0.000161 electrons x Angstroem

 POSITION                                       TOTAL-FORCE (eV/Angst)
 -----------------------------------------------------------------------------------
      9.52721      2.09537     22.64799        -0.023782      0.125148     -0.102906
      4.08051      4.97360      8.09773        -0.000162      0.062084      0.023638
      4.08051      0.11813      9.50569         0.000472     -0.042156      0.057174
      2.74242      5.14252     10.40290        -0.016157      0.018304      0.019307
      5.41860      5.14252     10.40290         0.016395      0.016685      0.019822
      5.44064      2.49234     11.67418        -0.009012     -0.022832     -0.001062
      2.72039      2.49234     11.67418         0.007481     -0.022567     -0.000353
      1.36017      6.71499     12.89252         0.000276      0.038143      0.022741
      5.43774      4.55006     13.80165         0.025545     -0.028971     -0.009576
      2.72328      4.55006     13.80165        -0.025877     -0.029973     -0.010065
      4.08051      0.95870     14.86713        -0.001245      0.000476     -0.003494
      1.36017      6.11232     15.47956         0.001801     -0.004058      0.002756
      2.71740      2.52097     16.54503         0.031113      0.031695      0.001419
      0.00294      2.52097     16.54503        -0.015859      0.022068     -0.006121
      4.08051      0.35604     17.45416         0.000156     -0.037848     -0.036505
     10.87018      4.57024     18.66199         0.080209      0.041496      0.006184
      2.72039      4.57615     18.67336        -0.056662      0.009340      0.028227
      0.02767      1.93064     20.02680        -0.176485      0.089700     -0.136403
      2.69988      1.90652     19.92617         0.169434      0.120903     -0.139556
      1.39450      6.93240     20.82405        -0.025053      0.004853     -0.041841
      1.44460      2.04364     22.27802         0.027149      0.053573      0.115227
      9.52119      4.97360      8.09773         0.000064      0.062313      0.023914
      9.52119      0.11813      9.50569         0.000716     -0.042279      0.056307
      8.18310      5.14252     10.40290        -0.016075      0.018156      0.018901
     10.85928      5.14252     10.40290         0.016503      0.016901      0.020119
     10.88132      2.49234     11.67418        -0.007661     -0.023222     -0.000707
      8.16107      2.49234     11.67418         0.008637     -0.022684     -0.000293
      6.80085      6.71499     12.89252         0.000082      0.035884      0.024067
     10.87842      4.55006     13.80165         0.028803     -0.028231     -0.010995
      8.16396      4.55006     13.80165        -0.027984     -0.029551     -0.012147
      9.52119      0.95870     14.86713         0.000292     -0.000749     -0.001323
      6.80085      6.11232     15.47956        -0.002077     -0.005420     -0.000282
      8.15808      2.52097     16.54503         0.016308      0.024998     -0.010127
      5.44362      2.52097     16.54503        -0.030901      0.032280      0.004574
      9.52119      0.35604     17.45416         0.000572     -0.042540      0.037585
      5.44253      4.57242     18.68206         0.041028      0.023118      0.004897
      8.16981      4.57199     18.66222        -0.076762      0.026258      0.002378
      5.46142      1.91247     19.93266        -0.183778      0.118271     -0.139874
      8.13569      1.92506     20.01711         0.155710      0.099356     -0.124865
      6.76657      6.93540     20.82444         0.019516      0.006916     -0.039618
      6.73020      2.04837     22.27707        -0.022643      0.050437      0.100225
      9.53325      3.25558     22.58890         0.008431      0.205973      0.080192
      9.51695      0.94001     22.70854         0.020718     -0.319887      0.044345
      4.08051      2.62078      9.34578         0.000045     -0.004973      0.049244
      1.36017      0.40771     10.42116         0.000331     -0.010041      0.012899
      4.08051      0.08675     12.44505        -0.001316     -0.034387     -0.016193
      1.36017      1.98370     14.14211        -0.000066      0.015572     -0.025610
      4.08051      5.08733     16.20458        -0.000796     -0.015703      0.014630
      1.36017      6.98427     17.90163        -0.006717      0.017961      0.012002
      4.07630      6.63514     19.91998         0.016545     -0.017403     -0.011498
      1.29709      4.43564     21.03201        -0.012321     -0.028157     -0.043529
      9.52119      2.62078      9.34578         0.000033     -0.005218      0.049282
      6.80085      0.40771     10.42116         0.000311     -0.009353      0.011400
      9.52119      0.08675     12.44505         0.001386     -0.034577     -0.015847
      6.80085      1.98370     14.14211         0.000407      0.015340     -0.025150
      9.52119      5.08733     16.20458         0.000981     -0.013675      0.022616
      6.80085      6.98427     17.90163         0.004218      0.017317      0.016505
      9.52031      6.67301     19.96438         0.003335     -0.013291     -0.009775
      6.86192      4.43976     21.03999         0.012287     -0.028984     -0.056216
      4.08051      5.64889      9.55302        -0.000887     -0.035671     -0.101535
      1.36017      5.48275     13.97595        -0.002137     -0.021054      0.015151
      4.08051      1.58827     16.37074         0.000064      0.000326     -0.005320
      1.39512      1.39939     20.80869        -0.017041     -0.118655      0.047326
      9.52119      5.64889      9.55302         0.001143     -0.035577     -0.101032
      6.80085      5.48275     13.97595         0.002391     -0.020054      0.015596
      9.52119      1.58827     16.37074        -0.000969      0.027056     -0.005586
      6.76985      1.40229     20.80774        -0.010547     -0.128567      0.061130
      1.36017      3.77390     11.06144        -0.001556      0.000198      0.034422
      4.08051      3.50565     12.67835         0.000454      0.061996     -0.111407
      1.36017      3.56538     17.66834        -0.037854     -0.102214      0.114928
      4.07788      3.28937     19.27734         0.043489     -0.034437      0.024223
      6.80085      3.77390     11.06144        -0.001002     -0.000380      0.033734
      9.52119      3.50565     12.67835        -0.000272      0.063146     -0.110364
      6.80085      3.56538     17.66834         0.009009     -0.095674      0.137252
      9.51881      3.28581     19.27890         0.037819     -0.063229      0.080837
 -----------------------------------------------------------------------------------
    total drift:                                0.002539     -0.024535     -0.062336
```

For CO₂ alone:

```
  FREE ENERGIE OF THE ION-ELECTRON SYSTEM (eV)
  ---------------------------------------------------
  free  energy   TOTEN  =       -25.19075556 eV

  energy  without entropy=      -25.19075556  energy(sigma->0) =      -25.19075556
```

So E = −808.4690 − (−782.6833) − (−25.1908) = −0.595 eV, against PET-MAD's −0.785. The largest force on the molecule's atoms is 0.32 eV/Å.

With NH₃:

```
       N       E                     dE             d eps       ncg     rms          rms(c)
DAV:   1    -0.804237073089E+03   -0.80424E+03   -0.12737E+01  5376   0.234E+01    0.799E+00
DAV:   2    -0.806600108625E+03   -0.23630E+01   -0.50592E+00  5912   0.367E+01    0.180E+01
DAV:   3    -0.803502917891E+03    0.30972E+01   -0.29165E+00  5792   0.280E+01    0.363E+00
DAV:   4    -0.803550675463E+03   -0.47758E-01   -0.40770E-01  6240   0.298E+00    0.313E+00
DAV:   5    -0.803557316618E+03   -0.66412E-02   -0.46557E-02  6000   0.216E+00    0.262E+00
DAV:   6    -0.803567721976E+03   -0.10405E-01   -0.74616E-02  5680   0.437E+00    0.212E+00
DAV:   7    -0.803548756445E+03    0.18966E-01   -0.40610E-02  6064   0.251E+00    0.133E+00
DAV:   8    -0.803546250799E+03    0.25056E-02   -0.79732E-03  5872   0.638E-01    0.116E+00
DAV:   9    -0.803547273098E+03   -0.10223E-02   -0.10619E-03  4680   0.222E-01    0.124E+00
DAV:  10    -0.803543435018E+03    0.38381E-02   -0.51191E-03  5416   0.667E-01    0.777E-01
DAV:  11    -0.803540845023E+03    0.25900E-02   -0.40214E-03  5576   0.714E-01    0.319E-01
DAV:  12    -0.803540673653E+03    0.17137E-03   -0.11336E-03  5056   0.244E-01    0.204E-01
DAV:  13    -0.803540655547E+03    0.18106E-04   -0.82604E-05  2408   0.995E-02
   1 F= -.80354066E+03 E0= -.80354066E+03  d E =-.543360E-24

  FREE ENERGIE OF THE ION-ELECTRON SYSTEM (eV)
  ---------------------------------------------------
  free  energy   TOTEN  =      -803.54065555 eV

  energy  without entropy=     -803.54065555  energy(sigma->0) =     -803.54065555

 dipolmoment           0.000000      0.000000     -0.207059 electrons x Angstroem

 POSITION                                       TOTAL-FORCE (eV/Angst)
 -----------------------------------------------------------------------------------
      3.25552      0.18424     22.80113        -0.031195      0.028046      0.018647
      4.08344      6.20594     23.57962        -0.008333     -0.022242      0.036789
      4.86795      0.20343     22.78982         0.035392      0.032913      0.010448
      4.06866      6.75468     22.72727         0.005834     -0.000687     -0.027373
      4.08051      4.97360      8.09773        -0.000062      0.065045      0.029872
      4.08051      0.11813      9.50569         0.000580     -0.045431      0.056020
      2.74242      5.14252     10.40290        -0.016048      0.018379      0.018492
      5.41860      5.14252     10.40290         0.016202      0.016960      0.019403
      5.44064      2.49234     11.67418        -0.008850     -0.026735     -0.000292
      2.72039      2.49234     11.67418         0.008568     -0.026281      0.000279
      1.36017      6.71499     12.89252        -0.000927      0.041974      0.020448
      5.43774      4.55006     13.80165         0.024009     -0.028877     -0.007745
      2.72328      4.55006     13.80165        -0.023364     -0.030199     -0.008410
      4.08051      0.95870     14.86713        -0.000325     -0.002158     -0.020266
      1.36017      6.11232     15.47956         0.002863     -0.003291      0.003019
      2.71740      2.52097     16.54503        -0.002737      0.020675     -0.039594
      0.00294      2.52097     16.54503        -0.075557      0.027435      0.050802
      4.08051      0.35604     17.45416        -0.001103     -0.023781     -0.187837
      0.00699      4.60401     18.66317         0.049001      0.045772      0.008579
      2.73217      4.54094     18.67909        -0.070830      0.028472      0.029158
      0.03500      2.17421     20.28664        -0.122670      0.059939     -0.133742
      2.65753      1.80821     19.79059         0.089667      0.091718     -0.117336
      1.20283      6.98662     20.81696         0.005615     -0.000531     -0.036868
      1.79093      2.00179     22.29429         0.016881      0.031837      0.158581
      9.52119      4.97360      8.09773        -0.000072      0.065086      0.029206
      9.52119      0.11813      9.50569         0.000601     -0.045167      0.056806
      8.18310      5.14252     10.40290        -0.015210      0.018678      0.017979
     10.85928      5.14252     10.40290         0.015462      0.017224      0.019085
     10.88132      2.49234     11.67418        -0.009786     -0.027322      0.000151
      8.16107      2.49234     11.67418         0.009435     -0.027051      0.000763
      6.80085      6.71499     12.89252         0.001221      0.041749      0.020482
     10.87842      4.55006     13.80165         0.025667     -0.029294     -0.010240
      8.16396      4.55006     13.80165        -0.025886     -0.030290     -0.011175
      9.52119      0.95870     14.86713        -0.000618      0.006642      0.026660
      6.80085      6.11232     15.47956        -0.003509     -0.002025      0.006529
      8.15808      2.52097     16.54503         0.072667      0.032875      0.047333
      5.44362      2.52097     16.54503         0.005408      0.019342     -0.035154
      9.52119      0.35604     17.45416        -0.001896     -0.030107      0.132114
      5.42700      4.53715     18.68710         0.093015      0.029692     -0.014257
      8.15179      4.61023     18.65879        -0.037166      0.018806      0.024270
      5.49743      1.81312     19.78037        -0.096418      0.063775     -0.098745
      8.11612      2.17610     20.28645         0.122454      0.070981     -0.121675
      6.93855      6.99879     20.83585         0.005000     -0.001508     -0.043880
      6.34636      2.03175     22.28857        -0.003025      0.015596      0.135788
      4.08051      2.62078      9.34578         0.000074     -0.010565      0.056385
      1.36017      0.40771     10.42116         0.000571     -0.007029      0.018798
      4.08051      0.08675     12.44505        -0.000015     -0.031168     -0.013776
      1.36017      1.98370     14.14211         0.003860      0.014064     -0.022910
      4.08051      5.08733     16.20458         0.000072     -0.018467      0.007675
      1.36017      6.98427     17.90163         0.030604      0.011323      0.029690
      4.07904      6.59686     19.88959         0.000360     -0.036126     -0.011357
      1.49207      4.48686     21.06315        -0.018623      0.003387     -0.073287
      9.52119      2.62078      9.34578         0.000202     -0.010315      0.056043
      6.80085      0.40771     10.42116        -0.000037     -0.007031      0.018753
      9.52119      0.08675     12.44505         0.000072     -0.032322     -0.016943
      6.80085      1.98370     14.14211        -0.003613      0.013911     -0.023005
      9.52119      5.08733     16.20458         0.000357     -0.014179      0.042628
      6.80085      6.98427     17.90163        -0.037492      0.018071      0.032087
      9.51348      6.76543     19.95164         0.000885     -0.003957      0.001620
      6.67523      4.49809     21.06393         0.013363     -0.001870     -0.071816
      4.08051      5.64889      9.55302         0.000163     -0.029324     -0.129093
      1.36017      5.48275     13.97595         0.000381     -0.018382      0.023066
      4.08051      1.58827     16.37074         0.000196     -0.060862      0.038115
      1.41605      1.44059     20.83492         0.020092     -0.118255     -0.022262
      9.52119      5.64889      9.55302         0.000052     -0.029971     -0.128610
      6.80085      5.48275     13.97595        -0.000075     -0.019341      0.021374
      9.52119      1.58827     16.37074         0.002234      0.151552     -0.126682
      6.73010      1.45339     20.83744        -0.024573     -0.129321     -0.022750
      1.36017      3.77390     11.06144        -0.000899     -0.006233      0.035463
      4.08051      3.50565     12.67835        -0.000011      0.057815     -0.114267
      1.36017      3.56538     17.66834        -0.173434     -0.111508      0.161944
      4.07668      3.21233     19.22382         0.008590      0.009826      0.025490
      6.80085      3.77390     11.06144        -0.001640     -0.006425      0.035508
      9.52119      3.50565     12.67835         0.000103      0.058681     -0.114889
      6.80085      3.56538     17.66834         0.121040     -0.086613      0.184618
      9.51733      3.40816     19.39892         0.007187     -0.056002      0.039274
 -----------------------------------------------------------------------------------
    total drift:                                0.005124     -0.013810      0.007166
```

For NH₃ alone:

```
  FREE ENERGIE OF THE ION-ELECTRON SYSTEM (eV)
  ---------------------------------------------------
  free  energy   TOTEN  =       -20.19720939 eV

  energy  without entropy=      -20.19720939  energy(sigma->0) =      -20.19720939
```

So E = −803.5407 − (−782.6833) − (−20.1972) = −0.660 eV, against PET-MAD's −0.742. The largest force on the molecule's atoms is 0.05 eV/Å.

### Result

| Molecule | PET-MAD (eV) | DFT at that geometry, where checked (eV) | Closest contacts (Å) |
| --- | --- | --- | --- |
| H₂O | −0.90 | −0.79 | H–O 2.01, O–K 2.71 |
| CO₂ | −0.78 | −0.59 | C–O 2.82, O–O 3.03 |
| NH₃ | −0.74 | −0.66 | H–O 2.39, N–K 2.84 |
| CO | −0.31 |  | O–O 2.92, C–O 2.94 |
| H₂O, split | 0.41 |  | H–O 0.97, O–Cr 2.07 |

DFT differs from PET-MAD by +0.11, +0.19 and +0.08 eV. The largest in size, 0.19 eV, is taken as PET-MAD's error bar for the molecules that were checked.

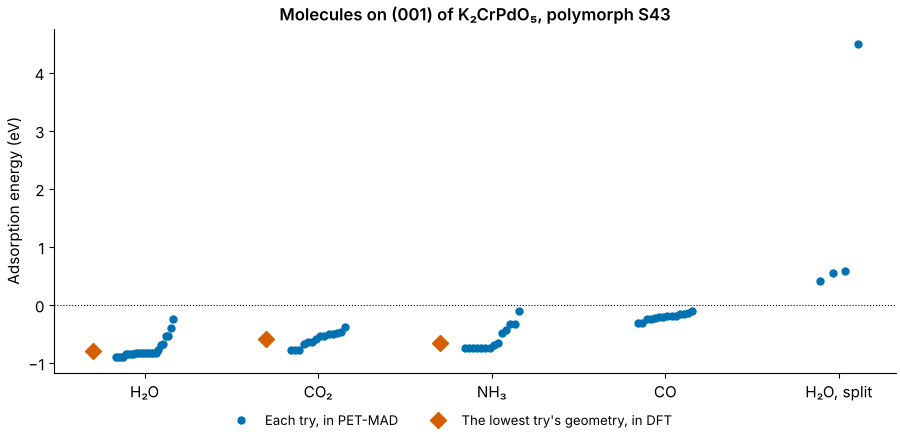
The adsorption energy at the end of each try that counts. Below zero the molecule is bound.

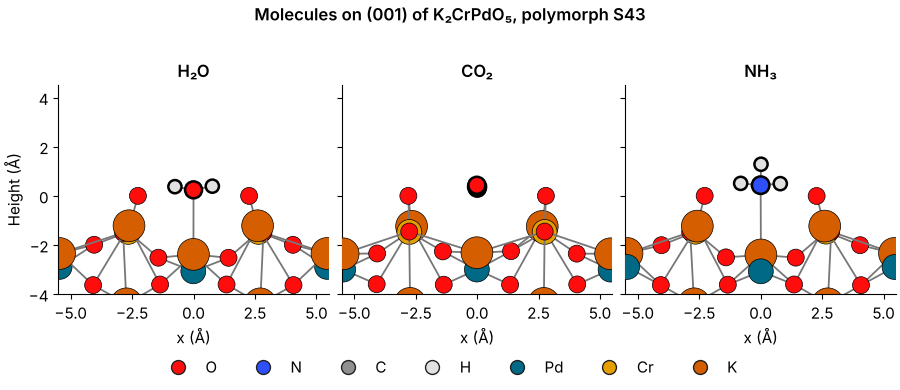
The geometries of the most strongly bound molecules in PET-MAD, seen along y, with a slice of the slab 7.2 Å deep. The molecule's atoms have heavy outlines and are drawn in front, and heights are from the face's outermost atom, which can lie outside the slice.

### Limits

These are static energies at 0 K for one molecule in each cell, with no zero-point energy or entropy. No barrier to splitting was calculated, and a search from random starts can miss the lowest site. Molecules with a spin, such as O₂, were left out, as PET-MAD has none. CO₂ was only started straight, and its lowest try stayed nearly so. Bent and bonded to the face, it might bind far more strongly.
